# Simulated properties of Ba5MgZnFeAgBr18, polymorph F1 (part 1 of 2)

The nominal charges in Ba5MgZnFeAgBr18 are Ba +2, Mg +2, Zn +2, Fe +2, Ag +2 and Br -1. A structure search gave the polymorphs and their orderings their names. “The learned potential” is the interatomic potential of that search. PET-MAD and PET-OMat are open learned potentials, and are named wherever they're used. Our DFT code, like VASP, is a plane-wave DFT code. These logs supplement a report on the compound, whose other calculations supply the inputs that aren't derived here.

F3-1, one ordering of polymorph F1, as relaxed in r²SCAN+rVV10 with no U, in fractional coordinates:
P1; a 9.176, b 9.642, c 9.772, α 100.5, β 98.6, γ 95.7
Ba 0.824 0.892 0.914
Ba 0.105 0.740 0.416
Ba 0.955 0.266 0.618
Ba 0.462 0.276 0.761
Ba 0.283 0.231 0.236
Mg 0.650 0.922 0.333
Zn 0.831 0.374 0.200
Fe 0.315 0.819 0.921
Ag 0.567 0.632 0.564
Br 0.082 0.739 0.754
Br 0.712 0.551 0.778
Br 0.057 0.477 0.137
Br 0.906 0.147 0.246
Br 0.209 0.076 0.502
Br 0.832 0.918 0.562
Br 0.445 0.727 0.346
Br 0.266 0.456 0.535
Br 0.376 0.599 0.951
Br 0.181 0.165 0.889
Br 0.523 0.991 0.092
Br 0.159 0.885 0.112
Br 0.796 0.754 0.188
Br 0.572 0.377 0.118
Br 0.838 0.506 0.444
Br 0.592 0.175 0.459
Br 0.783 0.203 0.867
Br 0.451 0.880 0.734
Ba has 8 or 9 Br at 3.16–3.77 Å; Mg has 5 Br at 2.56–2.69 Å; Zn has 4 Br at 2.40–2.48 Å; Fe has 5 Br at 2.31–2.57 Å; Ag has 4 Br at 2.59–3.04 Å.
By those neighbours, the Ba polyhedra share corners, edges and faces with one another and form a three-dimensional network; no two Mg share an anion; no two Zn share an anion; no two Fe share an anion; no two Ag share an anion. All the bonds between cations and anions together form a three-dimensional network.

F1-1, one ordering of polymorph F1, as relaxed in r²SCAN+rVV10 with no U, in fractional coordinates:
P1; a 9.176, b 9.645, c 9.773, α 100.5, β 98.7, γ 95.7
Ba 0.826 0.894 0.913
Ba 0.108 0.743 0.415
Ba 0.958 0.269 0.617
Ba 0.465 0.278 0.760
Ba 0.285 0.234 0.235
Mg 0.652 0.924 0.332
Zn 0.834 0.376 0.200
Fe 0.317 0.822 0.920
Ag 0.569 0.635 0.564
Br 0.084 0.741 0.753
Br 0.714 0.553 0.777
Br 0.059 0.479 0.136
Br 0.909 0.149 0.246
Br 0.211 0.079 0.502
Br 0.834 0.920 0.562
Br 0.447 0.729 0.345
Br 0.269 0.459 0.535
Br 0.379 0.601 0.951
Br 0.183 0.167 0.888
Br 0.526 0.994 0.091
Br 0.161 0.887 0.112
Br 0.798 0.757 0.187
Br 0.574 0.379 0.117
Br 0.841 0.509 0.444
Br 0.594 0.178 0.458
Br 0.785 0.206 0.866
Br 0.454 0.882 0.733
Ba has 8 or 9 Br at 3.16–3.77 Å; Mg has 5 Br at 2.56–2.69 Å; Zn has 4 Br at 2.40–2.48 Å; Fe has 5 Br at 2.31–2.57 Å; Ag has 4 Br at 2.59–3.03 Å.
By those neighbours, the Ba polyhedra share corners, edges and faces with one another and form a three-dimensional network; no two Mg share an anion; no two Zn share an anion; no two Fe share an anion; no two Ag share an anion. All the bonds between cations and anions together form a three-dimensional network.

A calculation below may use another cell or other axes, or relax the structure again.

## Magnetism of Ba5MgZnFeAgBr18, polymorph F1

The report has this polymorph's magnetic study, which fixed its Hubbard U as follows.

Our DFT code, linear response in r²SCAN+U, polymorph F1, in a first state, with U in = Ag 4.0 eV, Fe 4.0 eV, cell repeated 1×1×1
Crystal: 27 atoms, lattice volume = 833.241 Å³
Fe (atom 1 and its equivalents): n₀ = 5.9677, χ₀ = -0.3529 eV⁻¹, χ = -0.1429 eV⁻¹, U = 4.162 eV
Ag (atom 21 and its equivalents): n₀ = 9.9602, χ₀ = -0.0078 eV⁻¹, χ = -0.0071 eV⁻¹, U = 12.735 eV

Our DFT code, linear response in r²SCAN+U, polymorph F1, in the lowest state of that study, with U in = Ag 1.39 eV, Fe 4.16 eV, cell repeated 1×1×1
Crystal: 27 atoms, lattice volume = 833.241 Å³
Fe (atom 1 and its equivalents): n₀ = 5.9632, χ₀ = -0.3502 eV⁻¹, χ = -0.1426 eV⁻¹, U = 4.157 eV
Ag (atom 21 and its equivalents): n₀ = 9.9490, χ₀ = -0.0122 eV⁻¹, χ = -0.0109 eV⁻¹, U = 10.274 eV

U by element, polymorph F1. The U used comes from the state before the last search, as the mean over that element's sites, and the last column is how far it moves when recalculated in that search's lowest state
element  U used (eV)  from              change (eV)
Ag       1.39         matched to HSE06  -0.04
Fe       4.16         linear response   0.0

## The Hubbard U of Ba5MgZnFeAgBr18, polymorph F1

Semilocal functionals spread the electrons of a partly filled d or f shell too far, because each electron partly repels itself. DFT+U adds a penalty on fractional occupations of that shell, and its strength U has to come from somewhere. Here it is calculated in two ways, in VASP 6.6.1 with r²SCAN.

The structure is state F3-1 of polymorph F1. These are its lattice vectors in Å, and its atoms with their fractional coordinates:

```
   9.1759   -0.0241   -0.0067
  -0.9349    9.5969   -0.0161
  -1.4660   -1.9188    9.4691
1 Mg 0.6499 0.9222 0.3327
2 Fe 0.3150 0.8191 0.9211
3 Zn 0.8313 0.3744 0.2004
4 Br 0.0818 0.7387 0.7537
5 Br 0.7117 0.5513 0.7780
6 Br 0.0572 0.4769 0.1367
7 Br 0.9063 0.1469 0.2461
8 Br 0.2088 0.0764 0.5019
9 Br 0.8318 0.9180 0.5622
10 Br 0.4449 0.7270 0.3455
11 Br 0.2664 0.4565 0.5353
12 Br 0.3763 0.5986 0.9513
13 Br 0.1811 0.1651 0.8886
14 Br 0.5234 0.9912 0.0918
15 Br 0.1590 0.8847 0.1124
16 Br 0.7962 0.7544 0.1879
17 Br 0.5719 0.3768 0.1177
18 Br 0.8384 0.5063 0.4442
19 Br 0.5924 0.1753 0.4590
20 Br 0.7833 0.2034 0.8669
21 Br 0.4515 0.8802 0.7340
22 Ag 0.5672 0.6320 0.5639
23 Ba 0.8237 0.8918 0.9135
24 Ba 0.1053 0.7405 0.4159
25 Ba 0.9555 0.2664 0.6177
26 Ba 0.4624 0.2757 0.7606
27 Ba 0.2825 0.2314 0.2359
```

### The U that matches a hybrid functional

A hybrid functional removes part of the same self-interaction error as a U does, with no parameter for each element. So one way to fix U is to ask at which value r²SCAN+U leaves the same moment on the open shell as HSE06 does. That moment measures how far the shell's electrons are shared with its neighbours. All these runs have the cell of 27 atoms, a 2×2×2 k-mesh and a cutoff of 500 eV, so that they can be compared directly. The U has Dudarev's form, in which it stands for U − J, and is the same on every open shell. Every run starts from the orbitals at U = 4 eV, directly or through its neighbours in U, and is restarted if it doesn't settle, sometimes from free atoms. The inputs shown are excerpts, and the cycles shown are the last start's last. HSE06 has PRECFOCK = Fast. In the tables of moments, ion 2 is Fe, ion 22 is Ag.

#### r²SCAN+U at U = 0 eV

```
DAV:   8    -0.474675654768E+03    0.11283E-03   -0.62986E-04  8730   0.201E-01    0.725E-02
DAV:   9    -0.474675652582E+03    0.21860E-05   -0.79383E-05  5430   0.941E-02
   1 F= -.47467565E+03 E0= -.47467565E+03  d E =-.636485E-27  mag=     5.0000

 magnetization (x)
# of ion       s       p       d       f       tot
    2        0.017   0.029   3.789  -0.000   3.835
   22       -0.000   0.000   0.011   0.000   0.010
```

| Spin | Highest filled level (eV) | Lowest empty level (eV) |
| --- | --- | --- |
| 1 | 1.4172 | 5.2291 |
| 2 | 1.3945 | 2.4180 |

The gap is 2.4180 − (1.4172) = 1.0008 eV.

#### r²SCAN+U at U = 2 eV

```
DAV:   9    -0.472630086238E+03    0.33734E-04   -0.12591E-04  5505   0.585E-02    0.256E-02
DAV:  10    -0.472630078713E+03    0.75251E-05   -0.69926E-05  4125   0.426E-02
   1 F= -.47263008E+03 E0= -.47263008E+03  d E =-.757084E-21  mag=     5.0000

 magnetization (x)
# of ion       s       p       d       f       tot
    2        0.018   0.029   3.916  -0.000   3.964
   22       -0.000   0.000   0.006   0.000   0.006
```

| Spin | Highest filled level (eV) | Lowest empty level (eV) |
| --- | --- | --- |
| 1 | 1.3116 | 5.2359 |
| 2 | 1.2920 | 2.7158 |

The gap is 2.7158 − (1.3116) = 1.4042 eV.

#### r²SCAN+U at U = 4 eV

```
ENCUT = 500
LASPH = True
LMAXMIX = 6
EDIFF = 2.7e-05
ISMEAR = 0
SIGMA = 0.03
ISPIN = 2
LDAU = True
LDAUTYPE = 2
LDAUL = -1 2 -1 -1 2 -1
LDAUU = 0 4 0 0 4 0
LDAUJ = 0 0 0 0 0 0
METAGGA = R2SCAN
ISTART = 0
ICHARG = 2
```

```
DAV:  17    -0.470709929559E+03   -0.20923E-04   -0.32109E-04  7920   0.813E-02    0.607E-02
DAV:  18    -0.470709954098E+03   -0.24539E-04   -0.47208E-05  4920   0.628E-02
   1 F= -.47070995E+03 E0= -.47070995E+03  d E =-.108510E-38  mag=     4.9999

 magnetization (x)
# of ion       s       p       d       f       tot
    2        0.020   0.031   4.032  -0.000   4.082
   22       -0.000   0.000   0.004   0.000   0.003
```

| Spin | Highest filled level (eV) | Lowest empty level (eV) |
| --- | --- | --- |
| 1 | 1.2132 | 5.2380 |
| 2 | 1.1965 | 3.0027 |

The gap is 3.0027 − (1.2132) = 1.7895 eV.

#### r²SCAN+U at U = 6 eV

```
DAV:   8    -0.468908073223E+03    0.85401E-05   -0.61341E-04  7470   0.253E-01    0.376E-02
DAV:   9    -0.468908086881E+03   -0.13658E-04   -0.99395E-05  5835   0.815E-02
   1 F= -.46890809E+03 E0= -.46890809E+03  d E =-.338298E-44  mag=     5.0000

 magnetization (x)
# of ion       s       p       d       f       tot
    2        0.022   0.032   4.142  -0.000   4.195
   22       -0.000   0.000   0.002   0.000   0.002
```

| Spin | Highest filled level (eV) | Lowest empty level (eV) |
| --- | --- | --- |
| 1 | 1.1268 | 5.2363 |
| 2 | 1.1143 | 3.2090 |

The gap is 3.2090 − (1.1268) = 2.0822 eV.

#### r²SCAN+U at U = 8 eV

```
DAV:   8    -0.467219144852E+03   -0.29468E-04   -0.39364E-04  7695   0.187E-01    0.439E-02
DAV:   9    -0.467219145429E+03   -0.57702E-06   -0.25150E-05  4215   0.596E-02
   1 F= -.46721915E+03 E0= -.46721915E+03  d E =-.462603E-51  mag=     5.0000

 magnetization (x)
# of ion       s       p       d       f       tot
    2        0.023   0.033   4.248  -0.000   4.304
   22       -0.000   0.000   0.001   0.000   0.001
```

| Spin | Highest filled level (eV) | Lowest empty level (eV) |
| --- | --- | --- |
| 1 | 1.0565 | 5.2292 |
| 2 | 1.0444 | 3.4701 |

The gap is 3.4701 − (1.0565) = 2.4136 eV.

#### r²SCAN+U at U = 10 eV

```
DAV:   8    -0.465639950688E+03   -0.48469E-04   -0.35149E-04  7440   0.157E-01    0.486E-02
DAV:   9    -0.465639951012E+03   -0.32387E-06   -0.59144E-05  5070   0.843E-02
   1 F= -.46563995E+03 E0= -.46563995E+03  d E =-.188518E-53  mag=     5.0000

 magnetization (x)
# of ion       s       p       d       f       tot
    2        0.026   0.035   4.349  -0.000   4.410
   22       -0.000   0.000   0.001   0.000   0.001
```

| Spin | Highest filled level (eV) | Lowest empty level (eV) |
| --- | --- | --- |
| 1 | 1.0033 | 5.2169 |
| 2 | 0.9897 | 3.8197 |

The gap is 3.8197 − (1.0033) = 2.8164 eV.

#### HSE06

```
ENCUT = 500
LASPH = True
LMAXMIX = 6
EDIFF = 0.000108
ISMEAR = 0
SIGMA = 0.03
ISPIN = 2
GGA = PE
LHFCALC = True
HFSCREEN = 0.20787
PRECFOCK = Fast
ISTART = 1
ICHARG = 0
```

```
DAV:   4    -0.120550205535E+03    0.86740E-04   -0.16976E-04  3770   0.170E-01    0.505E-02
DAV:   5    -0.120550145868E+03    0.59667E-04   -0.23087E-04  4020   0.174E-01
   1 F= -.12055015E+03 E0= -.12055015E+03  d E =-.621946E-70  mag=     5.0000

 magnetization (x)
# of ion       s       p       d       f       tot
    2        0.013   0.031   3.937  -0.000   3.982
   22       -0.000   0.000   0.004   0.000   0.004
```

| Spin | Highest filled level (eV) | Lowest empty level (eV) |
| --- | --- | --- |
| 1 | 0.8556 | 5.3675 |
| 2 | 0.8389 | 3.0026 |

The gap is 3.0026 − (0.8556) = 2.1470 eV.

#### Matching

The gap matches HSE06's at U = 6 + 2 × (2.1470 − 2.0822) / (2.4136 − 2.0822) = 6.39 eV. Between those runs, 0.1 eV of gap is worth 0.60 eV of U.

The gap reaches half of HSE06's at U = 0 + 2 × (1.0735 − 1.0008) / (1.4042 − 1.0008) = 0.36 eV. No shell that gets a U is given a lower one, so that the crystal stays clearly an insulator, as it is in HSE06.

Fe's mean moment is 3.9370 μB in HSE06, and 3.9160 and 4.0320 at U = 2 and 4 eV. So U = 2 + 2 × (3.9370 − 3.9160) / (4.0320 − 3.9160) = 2.36 eV. The moment changes by 0.0580 μB per eV there, so its last printed digit is worth 0.02 eV. In quadrature these give ± 0.02 eV, which is numerical only.

Every Ag has under 0.3 μB in HSE06, which is too little to match.

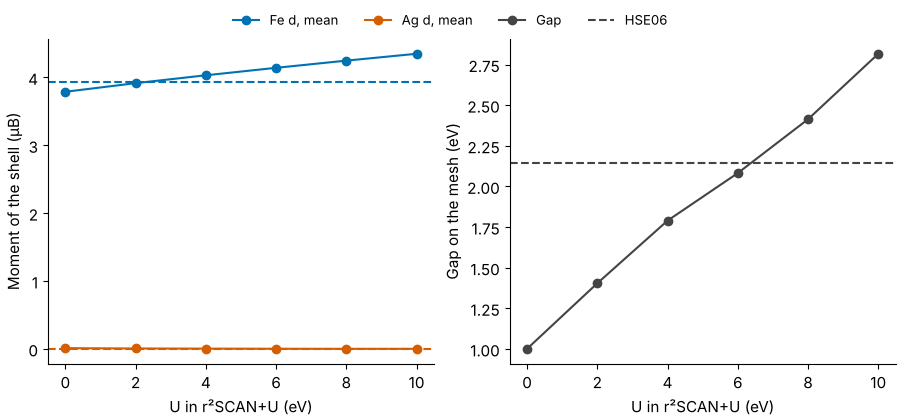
The open shell's moment (left) and the gap (right) in r²SCAN+U against U. The dashed lines are HSE06's values on the same cell and k-mesh.

### Linear response

The exact energy is straight between whole numbers of electrons, and a semilocal functional's is curved. DFT+U assumes that the same should hold for one shell. Linear response measures that curvature. The levels of one atom's shell are lowered by a small amount α, and the shell's electrons N are counted. With the density held the answer is χ₀ = dN/dα, which comes from the orbitals mixing anew, and in a metal also from their refilling. Once the density is self-consistent it is χ, which the electrons' repulsion has made smaller. Then U = 1/χ − 1/χ₀. In VASP the shift is LDAUTYPE = 3, whose LDAUU and LDAUJ lower the two spins' levels. It can't be joined with a U, so the state that answers is plain r²SCAN's. A meta-GGA's potential depends on the kinetic-energy density too, so that is held along with the density. The occupation matrices are held with them, which is why the bare count is read from the table of charges. Only the shifted atom's own answer is inverted, and not the matrix over all sites.

#### Fe (atom 2), in a cell of 27 atoms

The cell is the primitive one, which puts the shifted atom's nearest image 9.18 Å away, and the k-mesh is 2×2×2. The shifted atom is made a species of its own, so these outputs number the ions anew, with it as ion 1.

The main lines of the ground state's input and its cycles, both from its last start if it needed several, the shell's occupation matrix for each spin, and the charges and moments:

```
ENCUT = 500
LASPH = True
LMAXMIX = 6
EDIFF = 5.4e-07
ISMEAR = 0
SIGMA = 0.03
ISPIN = 2
METAGGA = R2SCAN
LDAU = True
LDAUTYPE = 3
LDAUL = 2 -1 -1 -1 -1 -1
LDAUU = 0 0 0 0 0 0
LDAUJ = 0 0 0 0 0 0
ISTART = 0
ICHARG = 2
```

```
       N       E                     dE             d eps       ncg     rms          rms(c)
DAV:   1     0.286712869728E+04    0.28671E+04   -0.85757E+04  5370   0.148E+03
DAV:   2     0.182320512994E+03   -0.26848E+04   -0.25937E+04  7200   0.620E+02
DAV:   3    -0.460532094555E+03   -0.64285E+03   -0.61924E+03  9030   0.302E+02
DAV:   4    -0.535020073641E+03   -0.74488E+02   -0.71095E+02  9525   0.132E+02
DAV:   5    -0.540739113893E+03   -0.57190E+01   -0.54898E+01  9060   0.336E+01
DAV:   6    -0.541349531200E+03   -0.61042E+00   -0.59288E+00  9060   0.805E+00    0.232E+01
DAV:   7    -0.476874740836E+03    0.64475E+02   -0.50760E+01  8625   0.754E+01    0.109E+01
DAV:   8    -0.475139247326E+03    0.17355E+01   -0.86509E+00  9375   0.448E+01    0.926E+00
DAV:   9    -0.474965059309E+03    0.17419E+00   -0.15544E+00  8835   0.132E+01    0.731E+00
DAV:  10    -0.474526727799E+03    0.43833E+00   -0.20584E+00  7905   0.918E+00    0.334E+00
DAV:  11    -0.474659422181E+03   -0.13269E+00   -0.74126E-01  8595   0.432E+00    0.170E+00
DAV:  12    -0.474663314389E+03   -0.38922E-02   -0.46502E-02  8475   0.166E+00    0.124E+00
DAV:  13    -0.474671679785E+03   -0.83654E-02   -0.46845E-02  8280   0.185E+00    0.413E-01
DAV:  14    -0.474675228867E+03   -0.35491E-02   -0.11712E-02  7920   0.713E-01    0.203E-01
DAV:  15    -0.474675718836E+03   -0.48997E-03   -0.23342E-03  8835   0.385E-01    0.135E-01
DAV:  16    -0.474675531372E+03    0.18746E-03   -0.10628E-03  8280   0.258E-01    0.560E-02
DAV:  17    -0.474675627136E+03   -0.95764E-04   -0.30070E-04  7575   0.995E-02    0.311E-02
DAV:  18    -0.474675647142E+03   -0.20007E-04   -0.63233E-05  8670   0.679E-02    0.156E-02
DAV:  19    -0.474675648707E+03   -0.15648E-05   -0.12432E-05  8580   0.202E-02    0.867E-03
DAV:  20    -0.474675648100E+03    0.60721E-06   -0.60943E-06  7095   0.214E-02    0.483E-03
DAV:  21    -0.474675648368E+03   -0.26819E-06   -0.24586E-06  5970   0.100E-02
   1 F= -.47467565E+03 E0= -.47467565E+03  d E =-.146338E-23  mag=     5.0000
```

```
spin component  1
  0.9299  0.0014  0.0010  0.0023  0.0011
  0.0014  0.9305  0.0000  0.0050  0.0007
  0.0010  0.0000  0.9282 -0.0013  0.0013
  0.0023  0.0050 -0.0013  0.9430 -0.0001
  0.0011  0.0007  0.0013 -0.0001  0.9294
spin component  2
  0.1617 -0.0077  0.0399  0.0162  0.0230
 -0.0077  0.1605 -0.0014  0.0398  0.0187
  0.0399 -0.0014  0.0999 -0.0112  0.0649
  0.0162  0.0398 -0.0112  0.2601  0.0122
  0.0230  0.0187  0.0649  0.0122  0.1805
```

```
 total charge
# of ion       s       p       d       f       tot
    1        2.144   6.343   5.502   0.008  13.997

 magnetization (x)
# of ion       s       p       d       f       tot
    1        0.017   0.028   3.790  -0.000   3.835
```

The two traces add to 4.6610 + 0.8627 = 5.5237 d electrons. The table of charges is a slightly different projection, and has 5.502. A run with the density held has this input, and a self-consistent one ICHARG = 1 in place of 11:

```
ENCUT = 500
LASPH = True
LMAXMIX = 6
EDIFF = 5.4e-07
ISMEAR = 0
SIGMA = 0.03
ISPIN = 2
METAGGA = R2SCAN
LDAU = True
LDAUTYPE = 3
LDAUL = 2 -1 -1 -1 -1 -1
LDAUU = 0.2 0.0 0.0 0.0 0.0 0.0
LDAUJ = 0.2 0.0 0.0 0.0 0.0 0.0
ISTART = 1
ICHARG = 11
```

With the density held, and LDAUU = 0 and LDAUJ = 0, which should give back the ground state:

```
DAV:   5    -0.474675648086E+03   -0.61373E-08   -0.60607E-08  3090   0.293E-03
DAV:   6    -0.474675648090E+03   -0.43183E-08   -0.44579E-08  3120   0.249E-03
   1 F= -.47467565E+03 E0= -.47467565E+03  d E =-.286818E-16  mag=     5.0000

 total charge
# of ion       s       p       d       f       tot
    1        2.144   6.343   5.501   0.008  13.997

 magnetization (x)
# of ion       s       p       d       f       tot
    1        0.017   0.028   3.790  -0.000   3.835
```

With the density held, and LDAUU = 0.2 and LDAUJ = 0.2:

```
DAV:   5    -0.475788222085E+03   -0.44085E-07   -0.44126E-07  3135   0.610E-03
DAV:   6    -0.475788222115E+03   -0.29602E-07   -0.29718E-07  3120   0.524E-03
   1 F= -.47578822E+03 E0= -.47578822E+03  d E =-.162183E-16  mag=     5.0000

 total charge
# of ion       s       p       d       f       tot
    1        2.144   6.343   5.581   0.008  14.076

 magnetization (x)
# of ion       s       p       d       f       tot
    1        0.017   0.029   3.721  -0.000   3.767
```

With the density held, and LDAUU = -0.2 and LDAUJ = -0.2:

```
DAV:   5    -0.473578241477E+03   -0.42259E-07   -0.42373E-07  3090   0.584E-03
DAV:   6    -0.473578241506E+03   -0.28289E-07   -0.27957E-07  3120   0.530E-03
   1 F= -.47357824E+03 E0= -.47357824E+03  d E =-.177286E-16  mag=     5.0000

 total charge
# of ion       s       p       d       f       tot
    1        2.144   6.344   5.430   0.008  13.926

 magnetization (x)
# of ion       s       p       d       f       tot
    1        0.017   0.028   3.850  -0.000   3.895
```

Self-consistent, with LDAUU = 0.2 and LDAUJ = 0.2:

```
DAV:  10    -0.475782190597E+03    0.10240E-05   -0.72908E-07  3810   0.530E-03    0.895E-04
DAV:  11    -0.475782190266E+03    0.33060E-06   -0.21042E-07  3120   0.478E-03
   1 F= -.47578219E+03 E0= -.47578219E+03  d E =-.734240E-17  mag=     5.0000

spin component  1
  0.9300  0.0014  0.0010  0.0023  0.0011
  0.0014  0.9305  0.0000  0.0050  0.0007
  0.0010  0.0000  0.9283 -0.0013  0.0013
  0.0023  0.0050 -0.0013  0.9429 -0.0001
  0.0011  0.0007  0.0013 -0.0001  0.9294
spin component  2
  0.1651 -0.0085  0.0405  0.0164  0.0229
 -0.0085  0.1644 -0.0015  0.0402  0.0190
  0.0405 -0.0015  0.1018 -0.0112  0.0661
  0.0164  0.0402 -0.0112  0.2648  0.0126
  0.0229  0.0190  0.0661  0.0126  0.1841
```

The traces are 4.6611 + 0.8802 = 5.5413.

Self-consistent, with LDAUU = -0.2 and LDAUJ = -0.2:

```
DAV:  10    -0.473572600803E+03   -0.14128E-05   -0.35562E-07  3360   0.514E-03    0.850E-04
DAV:  11    -0.473572600839E+03   -0.36385E-07   -0.21143E-07  3120   0.544E-03
   1 F= -.47357260E+03 E0= -.47357260E+03  d E =-.189460E-11  mag=     5.0000

spin component  1
  0.9299  0.0014  0.0010  0.0023  0.0010
  0.0014  0.9305  0.0000  0.0050  0.0007
  0.0010  0.0000  0.9281 -0.0013  0.0012
  0.0023  0.0050 -0.0013  0.9430 -0.0001
  0.0010  0.0007  0.0012 -0.0001  0.9293
spin component  2
  0.1583 -0.0069  0.0393  0.0159  0.0231
 -0.0069  0.1567 -0.0013  0.0394  0.0184
  0.0393 -0.0013  0.0981 -0.0111  0.0637
  0.0159  0.0394 -0.0111  0.2554  0.0118
  0.0231  0.0184  0.0637  0.0118  0.1769
```

The traces are 4.6608 + 0.8454 = 5.5062.

With the density held, and LDAUU = 0.1 and LDAUJ = 0.1:

```
DAV:   5    -0.475229936402E+03   -0.23978E-07   -0.23901E-07  3120   0.559E-03
DAV:   6    -0.475229936418E+03   -0.16400E-07   -0.16570E-07  3120   0.429E-03
   1 F= -.47522994E+03 E0= -.47522994E+03  d E =-.294198E-16  mag=     5.0000

 total charge
# of ion       s       p       d       f       tot
    1        2.144   6.343   5.540   0.008  14.035

 magnetization (x)
# of ion       s       p       d       f       tot
    1        0.017   0.029   3.757  -0.000   3.802
```

With the density held, and LDAUU = -0.1 and LDAUJ = -0.1:

```
DAV:   5    -0.474125147448E+03   -0.25488E-07   -0.25255E-07  3105   0.542E-03
DAV:   6    -0.474125147466E+03   -0.17353E-07   -0.17444E-07  3120   0.443E-03
   1 F= -.47412515E+03 E0= -.47412515E+03  d E =-.181210E-16  mag=     5.0000

 total charge
# of ion       s       p       d       f       tot
    1        2.144   6.344   5.465   0.008  13.960

 magnetization (x)
# of ion       s       p       d       f       tot
    1        0.017   0.028   3.821  -0.000   3.866
```

Self-consistent, with LDAUU = 0.1 and LDAUJ = 0.1:

```
DAV:   9    -0.475228481693E+03    0.32998E-06   -0.26060E-07  3120   0.429E-03    0.125E-03
DAV:  10    -0.475228481331E+03    0.36163E-06   -0.20478E-07  3120   0.474E-03
   1 F= -.47522848E+03 E0= -.47522848E+03  d E =-.130674E-15  mag=     5.0000

spin component  1
  0.9300  0.0014  0.0010  0.0023  0.0011
  0.0014  0.9305  0.0000  0.0050  0.0007
  0.0010  0.0000  0.9282 -0.0013  0.0013
  0.0023  0.0050 -0.0013  0.9430 -0.0001
  0.0011  0.0007  0.0013 -0.0001  0.9294
spin component  2
  0.1634 -0.0081  0.0402  0.0163  0.0230
 -0.0081  0.1625 -0.0015  0.0400  0.0188
  0.0402 -0.0015  0.1009 -0.0112  0.0655
  0.0163  0.0400 -0.0112  0.2625  0.0124
  0.0230  0.0188  0.0655  0.0124  0.1823
```

The traces are 4.6611 + 0.8716 = 5.5327.

Self-consistent, with LDAUU = -0.1 and LDAUJ = -0.1:

```
DAV:  10    -0.474123688419E+03   -0.56629E-06   -0.13329E-07  3120   0.419E-03    0.625E-04
DAV:  11    -0.474123688501E+03   -0.81827E-07   -0.93400E-08  3120   0.389E-03
   1 F= -.47412369E+03 E0= -.47412369E+03  d E =-.154500E-12  mag=     5.0000

spin component  1
  0.9299  0.0014  0.0010  0.0023  0.0010
  0.0014  0.9305  0.0000  0.0050  0.0007
  0.0010  0.0000  0.9282 -0.0013  0.0012
  0.0023  0.0050 -0.0013  0.9430 -0.0001
  0.0010  0.0007  0.0012 -0.0001  0.9293
spin component  2
  0.1600 -0.0073  0.0396  0.0160  0.0231
 -0.0073  0.1586 -0.0014  0.0396  0.0185
  0.0396 -0.0014  0.0990 -0.0111  0.0643
  0.0160  0.0396 -0.0111  0.2578  0.0120
  0.0231  0.0185  0.0643  0.0120  0.1787
```

The traces are 4.6609 + 0.8541 = 5.5150.

With the density held, and LDAUU = 0.2 and LDAUJ = -0.2:

```
DAV:   5    -0.475442614298E+03   -0.39905E-07   -0.40075E-07  3090   0.588E-03
DAV:   6    -0.475442614325E+03   -0.26830E-07   -0.26744E-07  3120   0.514E-03
   1 F= -.47544261E+03 E0= -.47544261E+03  d E =-.930237E-17  mag=     5.0000

 total charge
# of ion       s       p       d       f       tot
    1        2.144   6.344   5.441   0.008  13.937

 magnetization (x)
# of ion       s       p       d       f       tot
    1        0.017   0.028   3.861  -0.000   3.906
```

With the density held, and LDAUU = -0.2 and LDAUJ = 0.2:

```
DAV:   5    -0.473923849265E+03   -0.46763E-07   -0.46422E-07  3135   0.606E-03
DAV:   6    -0.473923849295E+03   -0.30719E-07   -0.30929E-07  3120   0.540E-03
   1 F= -.47392385E+03 E0= -.47392385E+03  d E =-.307587E-16  mag=     5.0000

 total charge
# of ion       s       p       d       f       tot
    1        2.144   6.343   5.570   0.008  14.065

 magnetization (x)
# of ion       s       p       d       f       tot
    1        0.017   0.029   3.710  -0.000   3.756
```

Self-consistent, with LDAUU = 0.2 and LDAUJ = -0.2:

```
DAV:   9    -0.475439030317E+03    0.14675E-06   -0.62682E-07  4125   0.764E-03    0.115E-03
DAV:  10    -0.475439030585E+03   -0.26764E-06   -0.45925E-07  3360   0.616E-03
   1 F= -.47543903E+03 E0= -.47543903E+03  d E =-.507518E-12  mag=     5.0000

spin component  1
  0.9321  0.0013  0.0010  0.0022  0.0011
  0.0013  0.9326  0.0000  0.0049  0.0007
  0.0010  0.0000  0.9304 -0.0013  0.0013
  0.0022  0.0049 -0.0013  0.9447 -0.0001
  0.0011  0.0007  0.0013 -0.0001  0.9316
spin component  2
  0.1563 -0.0064  0.0389  0.0157  0.0232
 -0.0064  0.1544 -0.0012  0.0392  0.0182
  0.0389 -0.0012  0.0971 -0.0110  0.0630
  0.0157  0.0392 -0.0110  0.2526  0.0116
  0.0232  0.0182  0.0630  0.0116  0.1747
```

The traces are 4.6714 + 0.8351 = 5.5065.

Self-consistent, with LDAUU = -0.2 and LDAUJ = 0.2:

```
DAV:   9    -0.473920036141E+03   -0.13521E-05   -0.87582E-07  4770   0.815E-03    0.164E-03
DAV:  10    -0.473920035841E+03    0.29993E-06   -0.33431E-07  3315   0.632E-03
   1 F= -.47392004E+03 E0= -.47392004E+03  d E =-.255468E-17  mag=     5.0000

spin component  1
  0.9276  0.0014  0.0009  0.0024  0.0010
  0.0014  0.9282  0.0000  0.0052  0.0007
  0.0009  0.0000  0.9259 -0.0013  0.0011
  0.0024  0.0052 -0.0013  0.9411 -0.0001
  0.0010  0.0007  0.0011 -0.0001  0.9269
spin component  2
  0.1672 -0.0091  0.0408  0.0166  0.0227
 -0.0091  0.1670 -0.0016  0.0404  0.0192
  0.0408 -0.0016  0.1029 -0.0113  0.0668
  0.0166  0.0404 -0.0113  0.2678  0.0128
  0.0227  0.0192  0.0668  0.0128  0.1863
```

The traces are 4.6497 + 0.8912 = 5.5409.

For shifts of ±0.2 eV, χ₀ = (5.581 − 5.430) / 0.4 = 0.37750 and χ = (5.5413 − 5.5062) / 0.4 = 0.08775 electrons per eV. So U = 1/χ − 1/χ₀ = 11.40 − 2.65 = 8.75 eV, which the rounding of the printed numbers leaves uncertain by 0.04.

The energy falls by Nα + χα²/2, so the last cycles' energies give the same quantities by another road: χ₀ = (2 × (-474.6756481) − (-475.7882221) − (-473.5782415)) / 0.2² = 0.37919, and χ = (2 × (-474.6756484) − (-475.7821903) − (-473.5726008)) / 0.2² = 0.08736. From these U = 8.81 eV.

For shifts of ±0.1 eV, χ₀ = (5.540 − 5.465) / 0.2 = 0.37500 and χ = (5.5327 − 5.5150) / 0.2 = 0.08850 electrons per eV. So U = 1/χ − 1/χ₀ = 11.30 − 2.67 = 8.63 eV, which the rounding of the printed numbers leaves uncertain by 0.08.

The energy falls by Nα + χα²/2, so the last cycles' energies give the same quantities by another road: χ₀ = (2 × (-474.6756481) − (-475.2299364) − (-474.1251475)) / 0.1² = 0.37877, and χ = (2 × (-474.6756484) − (-475.2284813) − (-474.1236885)) / 0.1² = 0.08731. From these U = 8.81 eV.

For Hund's J the two spins are counted apart. With the density held they are half the sum and half the difference of the charge and the moment.

| Run | Lowering of ↑ (eV) | Of ↓ (eV) | ↑ electrons | ↓ electrons |
| --- | --- | --- | --- | --- |
| bare | 0.2 | 0.2 | 4.6510 | 0.9300 |
| bare | -0.2 | -0.2 | 4.6400 | 0.7900 |
| bare | 0.2 | -0.2 | 4.6510 | 0.7900 |
| bare | -0.2 | 0.2 | 4.6400 | 0.9300 |
| screened | 0.2 | 0.2 | 4.6611 | 0.8802 |
| screened | -0.2 | -0.2 | 4.6608 | 0.8454 |
| screened | 0.2 | -0.2 | 4.6714 | 0.8351 |
| screened | -0.2 | 0.2 | 4.6497 | 0.8912 |

Half the sum of the two kinds of shift's slopes is the answer to ↑ alone, and half their difference that to ↓ alone. With a row for each spin that answers and a column for each that is shifted, χ₀ = [[0.0275, 0.0000], [0.0000, 0.3500]] and χ = [[0.0275, -0.0267], [-0.0266, 0.1136]]. Then f = χ⁻¹ − χ₀⁻¹ = [[10.74, 11.09], [11.04, 8.54]] eV, and J = (f↑↓ + f↓↑ − f↑↑ − f↓↓) / 4 = 0.71 eV. With no numerical error f↑↓ and f↓↑ would be equal. That formula weighs the two spins equally. Under opposite shifts they really change by a = 0.0543 and b = -0.1403 per eV, and with those weights J = −((f↑↑ − f↓↑)a + (f↑↓ − f↓↓)b) / (2(a − b)) = 0.96 eV. The latter is the one quoted, and moving the printed numbers at random by their rounding moves it by 0.097 eV.

#### Ag (atom 22), in a cell of 27 atoms

The cell is the primitive one, which puts the shifted atom's nearest image 9.18 Å away, and the k-mesh is 2×2×2. The shifted atom is made a species of its own, so these outputs number the ions anew, with it as ion 1.

The main lines of the ground state's input and its cycles, both from its last start if it needed several, the shell's occupation matrix for each spin, and the charges and moments:

```
ENCUT = 500
LASPH = True
LMAXMIX = 6
EDIFF = 5.4e-07
ISMEAR = 0
SIGMA = 0.03
ISPIN = 2
METAGGA = R2SCAN
LDAU = True
LDAUTYPE = 3
LDAUL = 2 -1 -1 -1 -1 -1
LDAUU = 0 0 0 0 0 0
LDAUJ = 0 0 0 0 0 0
ISTART = 0
ICHARG = 2
```

```
       N       E                     dE             d eps       ncg     rms          rms(c)
DAV:   1     0.286712869728E+04    0.28671E+04   -0.85757E+04  5370   0.148E+03
DAV:   2     0.182320512995E+03   -0.26848E+04   -0.25937E+04  7200   0.620E+02
DAV:   3    -0.460532094552E+03   -0.64285E+03   -0.61924E+03  9030   0.302E+02
DAV:   4    -0.535020073637E+03   -0.74488E+02   -0.71095E+02  9525   0.132E+02
DAV:   5    -0.540739113893E+03   -0.57190E+01   -0.54898E+01  9060   0.336E+01
DAV:   6    -0.541349531198E+03   -0.61042E+00   -0.59288E+00  9060   0.805E+00    0.232E+01
DAV:   7    -0.476874740831E+03    0.64475E+02   -0.50760E+01  8625   0.754E+01    0.109E+01
DAV:   8    -0.475139247310E+03    0.17355E+01   -0.86509E+00  9375   0.448E+01    0.926E+00
DAV:   9    -0.474965059297E+03    0.17419E+00   -0.15544E+00  8835   0.132E+01    0.731E+00
DAV:  10    -0.474526727798E+03    0.43833E+00   -0.20584E+00  7905   0.918E+00    0.334E+00
DAV:  11    -0.474659422181E+03   -0.13269E+00   -0.74126E-01  8595   0.432E+00    0.170E+00
DAV:  12    -0.474663314388E+03   -0.38922E-02   -0.46502E-02  8475   0.166E+00    0.124E+00
DAV:  13    -0.474671679786E+03   -0.83654E-02   -0.46845E-02  8280   0.185E+00    0.413E-01
DAV:  14    -0.474675228868E+03   -0.35491E-02   -0.11712E-02  7920   0.713E-01    0.203E-01
DAV:  15    -0.474675718836E+03   -0.48997E-03   -0.23342E-03  8835   0.385E-01    0.135E-01
DAV:  16    -0.474675531372E+03    0.18746E-03   -0.10628E-03  8280   0.258E-01    0.560E-02
DAV:  17    -0.474675627136E+03   -0.95764E-04   -0.30070E-04  7575   0.995E-02    0.311E-02
DAV:  18    -0.474675647143E+03   -0.20007E-04   -0.63233E-05  8670   0.679E-02    0.156E-02
DAV:  19    -0.474675648707E+03   -0.15647E-05   -0.12432E-05  8580   0.202E-02    0.867E-03
DAV:  20    -0.474675648100E+03    0.60707E-06   -0.60943E-06  7095   0.214E-02    0.483E-03
DAV:  21    -0.474675648368E+03   -0.26800E-06   -0.24586E-06  5970   0.100E-02
   1 F= -.47467565E+03 E0= -.47467565E+03  d E =-.146168E-23  mag=     5.0000
```

```
spin component  1
  0.8764 -0.0046 -0.0011  0.0034  0.0012
 -0.0046  0.8701 -0.0003 -0.0017  0.0013
 -0.0011 -0.0003  0.8743 -0.0001 -0.0018
  0.0034 -0.0017 -0.0001  0.8741 -0.0027
  0.0012  0.0013 -0.0018 -0.0027  0.8732
spin component  2
  0.8758 -0.0034 -0.0018  0.0026  0.0011
 -0.0034  0.8642  0.0024  0.0017  0.0017
 -0.0018  0.0024  0.8728 -0.0017 -0.0020
  0.0026  0.0017 -0.0017  0.8719 -0.0028
  0.0011  0.0017 -0.0020 -0.0028  0.8728
```

```
 total charge
# of ion       s       p       d       f       tot
    1        2.099   6.016   8.677   0.004  16.796

 magnetization (x)
# of ion       s       p       d       f       tot
    1       -0.000   0.000   0.011   0.000   0.010
```

The two traces add to 4.3681 + 4.3575 = 8.7256 d electrons. The table of charges is a slightly different projection, and has 8.677. A run with the density held has this input, and a self-consistent one ICHARG = 1 in place of 11:

```
ENCUT = 500
LASPH = True
LMAXMIX = 6
EDIFF = 5.4e-07
ISMEAR = 0
SIGMA = 0.03
ISPIN = 2
METAGGA = R2SCAN
LDAU = True
LDAUTYPE = 3
LDAUL = 2 -1 -1 -1 -1 -1
LDAUU = 0.2 0.0 0.0 0.0 0.0 0.0
LDAUJ = 0.2 0.0 0.0 0.0 0.0 0.0
ISTART = 1
ICHARG = 11
```

With the density held, and LDAUU = 0 and LDAUJ = 0, which should give back the ground state:

```
DAV:   5    -0.474675648086E+03   -0.62537E-08   -0.60600E-08  3090   0.293E-03
DAV:   6    -0.474675648090E+03   -0.43183E-08   -0.44588E-08  3120   0.249E-03
   1 F= -.47467565E+03 E0= -.47467565E+03  d E =-.290695E-16  mag=     5.0000

 total charge
# of ion       s       p       d       f       tot
    1        2.099   6.016   8.677   0.004  16.796

 magnetization (x)
# of ion       s       p       d       f       tot
    1       -0.000   0.000   0.011   0.000   0.010
```

With the density held, and LDAUU = 0.2 and LDAUJ = 0.2:

```
DAV:   5    -0.476422950918E+03   -0.81967E-07   -0.81738E-07  3120   0.634E-03
DAV:   6    -0.476422950959E+03   -0.41058E-07   -0.41387E-07  3120   0.539E-03
   1 F= -.47642295E+03 E0= -.47642295E+03  d E =-.387546E-29  mag=     5.0000

 total charge
# of ion       s       p       d       f       tot
    1        2.099   6.016   8.699   0.004  16.817

 magnetization (x)
# of ion       s       p       d       f       tot
    1       -0.000   0.000   0.009   0.000   0.009
```

With the density held, and LDAUU = -0.2 and LDAUJ = -0.2:

```
DAV:   5    -0.472932822427E+03   -0.97105E-07   -0.97046E-07  3120   0.704E-03
DAV:   6    -0.472932822478E+03   -0.50448E-07   -0.50488E-07  3120   0.579E-03
   1 F= -.47293282E+03 E0= -.47293282E+03  d E =-.175599E-20  mag=     5.0000

 total charge
# of ion       s       p       d       f       tot
    1        2.100   6.016   8.654   0.004  16.773

 magnetization (x)
# of ion       s       p       d       f       tot
    1       -0.000   0.000   0.012   0.000   0.012
```

Self-consistent, with LDAUU = 0.2 and LDAUJ = 0.2:

```
DAV:  12    -0.476421962374E+03    0.16888E-06   -0.13210E-05  7785   0.144E-02    0.204E-02
DAV:  13    -0.476421962441E+03   -0.66359E-07   -0.36551E-07  3720   0.600E-03
   1 F= -.47642196E+03 E0= -.47642196E+03  d E =-.375198E-18  mag=     5.0000

spin component  1
  0.8775 -0.0044 -0.0012  0.0033  0.0012
 -0.0044  0.8714 -0.0004 -0.0018  0.0013
 -0.0012 -0.0004  0.8754  0.0000 -0.0018
  0.0033 -0.0018  0.0000  0.8752 -0.0026
  0.0012  0.0013 -0.0018 -0.0026  0.8742
spin component  2
  0.8769 -0.0033 -0.0018  0.0025  0.0011
 -0.0033  0.8659  0.0021  0.0013  0.0017
 -0.0018  0.0021  0.8740 -0.0014 -0.0020
  0.0025  0.0013 -0.0014  0.8732 -0.0028
  0.0011  0.0017 -0.0020 -0.0028  0.8739
```

The traces are 4.3737 + 4.3639 = 8.7376.

Self-consistent, with LDAUU = -0.2 and LDAUJ = -0.2:

```
DAV:  10    -0.472931793122E+03   -0.66066E-06   -0.36229E-07  3405   0.949E-03    0.197E-03
DAV:  11    -0.472931792708E+03    0.41369E-06   -0.49998E-07  3570   0.144E-02
   1 F= -.47293179E+03 E0= -.47293179E+03  d E =-.139351E-24  mag=     5.0000

spin component  1
  0.8754 -0.0048 -0.0011  0.0035  0.0012
 -0.0048  0.8687 -0.0002 -0.0016  0.0014
 -0.0011 -0.0002  0.8732 -0.0002 -0.0018
  0.0035 -0.0016 -0.0002  0.8730 -0.0027
  0.0012  0.0014 -0.0018 -0.0027  0.8721
spin component  2
  0.8747 -0.0035 -0.0018  0.0027  0.0011
 -0.0035  0.8623  0.0027  0.0021  0.0018
 -0.0018  0.0027  0.8715 -0.0019 -0.0021
  0.0027  0.0021 -0.0019  0.8705 -0.0029
  0.0011  0.0018 -0.0021 -0.0029  0.8717
```

The traces are 4.3624 + 4.3507 = 8.7131.

With the density held, and LDAUU = 0.1 and LDAUJ = 0.1:

```
DAV:   5    -0.475548753006E+03   -0.52649E-07   -0.52893E-07  3135   0.533E-03
DAV:   6    -0.475548753031E+03   -0.25073E-07   -0.24620E-07  3120   0.382E-03
   1 F= -.47554875E+03 E0= -.47554875E+03  d E =-.252465E-22  mag=     5.0000

 total charge
# of ion       s       p       d       f       tot
    1        2.099   6.016   8.688   0.004  16.807

 magnetization (x)
# of ion       s       p       d       f       tot
    1       -0.000   0.000   0.010   0.000   0.010
```

With the density held, and LDAUU = -0.1 and LDAUJ = -0.1:

```
DAV:   5    -0.473803661899E+03   -0.55283E-07   -0.55175E-07  3120   0.567E-03
DAV:   6    -0.473803661926E+03   -0.26339E-07   -0.26297E-07  3090   0.388E-03
   1 F= -.47380366E+03 E0= -.47380366E+03  d E =-.335845E-11  mag=     5.0000

 total charge
# of ion       s       p       d       f       tot
    1        2.100   6.016   8.665   0.004  16.785

 magnetization (x)
# of ion       s       p       d       f       tot
    1       -0.000   0.000   0.012   0.000   0.011
```

Self-consistent, with LDAUU = 0.1 and LDAUJ = 0.1:

```
DAV:  12    -0.475548500524E+03    0.81055E-06   -0.17716E-05  7515   0.198E-02    0.272E-03
DAV:  13    -0.475548500862E+03   -0.33812E-06   -0.10660E-06  4770   0.826E-03
   1 F= -.47554850E+03 E0= -.47554850E+03  d E =-.171746E-15  mag=     5.0000

spin component  1
  0.8770 -0.0045 -0.0011  0.0033  0.0012
 -0.0045  0.8707 -0.0004 -0.0018  0.0013
 -0.0011 -0.0004  0.8749 -0.0000 -0.0018
  0.0033 -0.0018 -0.0000  0.8747 -0.0026
  0.0012  0.0013 -0.0018 -0.0026  0.8737
spin component  2
  0.8764 -0.0033 -0.0018  0.0026  0.0011
 -0.0033  0.8650  0.0022  0.0015  0.0017
 -0.0018  0.0022  0.8734 -0.0016 -0.0020
  0.0026  0.0015 -0.0016  0.8726 -0.0028
  0.0011  0.0017 -0.0020 -0.0028  0.8734
```

The traces are 4.3710 + 4.3608 = 8.7318.

Self-consistent, with LDAUU = -0.1 and LDAUJ = -0.1:

```
DAV:  10    -0.473803410100E+03   -0.57027E-06   -0.12448E-07  3120   0.364E-03    0.429E-03
DAV:  11    -0.473803409958E+03    0.14194E-06   -0.10636E-07  3120   0.530E-03
   1 F= -.47380341E+03 E0= -.47380341E+03  d E =-.206651E-11  mag=     5.0000

spin component  1
  0.8759 -0.0047 -0.0011  0.0035  0.0012
 -0.0047  0.8694 -0.0003 -0.0017  0.0014
 -0.0011 -0.0003  0.8738 -0.0001 -0.0018
  0.0035 -0.0017 -0.0001  0.8735 -0.0027
  0.0012  0.0014 -0.0018 -0.0027  0.8726
spin component  2
  0.8752 -0.0034 -0.0018  0.0027  0.0011
 -0.0034  0.8632  0.0026  0.0019  0.0017
 -0.0018  0.0026  0.8722 -0.0018 -0.0020
  0.0027  0.0019 -0.0018  0.8712 -0.0028
  0.0011  0.0017 -0.0020 -0.0028  0.8722
```

The traces are 4.3652 + 4.3540 = 8.7192.

With the density held, and LDAUU = 0.2 and LDAUJ = -0.2:

```
DAV:   5    -0.474680043941E+03   -0.86820E-07   -0.86978E-07  3120   0.669E-03
DAV:   6    -0.474680043986E+03   -0.45551E-07   -0.45370E-07  3120   0.546E-03
   1 F= -.47468004E+03 E0= -.47468004E+03  d E =-.491582E-25  mag=     5.0000

 total charge
# of ion       s       p       d       f       tot
    1        2.099   6.016   8.675   0.004  16.794

 magnetization (x)
# of ion       s       p       d       f       tot
    1       -0.001   0.000   0.033   0.000   0.033
```

With the density held, and LDAUU = -0.2 and LDAUJ = 0.2:

```
DAV:   5    -0.474675729404E+03   -0.91735E-07   -0.91809E-07  3120   0.669E-03
DAV:   6    -0.474675729450E+03   -0.46664E-07   -0.46504E-07  3120   0.573E-03
   1 F= -.47467573E+03 E0= -.47467573E+03  d E =-.216312E-20  mag=     5.0000

 total charge
# of ion       s       p       d       f       tot
    1        2.099   6.016   8.678   0.004  16.797

 magnetization (x)
# of ion       s       p       d       f       tot
    1        0.000   0.000  -0.012   0.000  -0.011
```

Self-consistent, with LDAUU = 0.2 and LDAUJ = -0.2:

```
DAV:   9    -0.474680496761E+03   -0.42113E-06   -0.50184E-07  3360   0.555E-03    0.152E-03
DAV:  10    -0.474680496813E+03   -0.52405E-07   -0.20425E-07  3120   0.464E-03
   1 F= -.47468050E+03 E0= -.47468050E+03  d E =-.417430E-22  mag=     5.0000

spin component  1
  0.8788 -0.0042 -0.0012  0.0031  0.0012
 -0.0042  0.8731 -0.0006 -0.0020  0.0013
 -0.0012 -0.0006  0.8768  0.0001 -0.0017
  0.0031 -0.0020  0.0001  0.8767 -0.0026
  0.0012  0.0013 -0.0017 -0.0026  0.8756
spin component  2
  0.8734 -0.0037 -0.0018  0.0028  0.0011
 -0.0037  0.8602  0.0031  0.0026  0.0018
 -0.0018  0.0031  0.8702 -0.0022 -0.0021
  0.0028  0.0026 -0.0022  0.8690 -0.0029
  0.0011  0.0018 -0.0021 -0.0029  0.8704
```

The traces are 4.3810 + 4.3432 = 8.7242.

Self-consistent, with LDAUU = -0.2 and LDAUJ = 0.2:

```
DAV:   9    -0.474676171813E+03    0.26752E-06   -0.68517E-07  3735   0.620E-03    0.216E-03
DAV:  10    -0.474676171784E+03    0.29140E-07   -0.18244E-07  3120   0.433E-03
   1 F= -.47467617E+03 E0= -.47467617E+03  d E =-.179890E-16  mag=     5.0000

spin component  1
  0.8740 -0.0051 -0.0010  0.0037  0.0012
 -0.0051  0.8670 -0.0000 -0.0015  0.0014
 -0.0010 -0.0000  0.8718 -0.0003 -0.0019
  0.0037 -0.0015 -0.0003  0.8715 -0.0028
  0.0012  0.0014 -0.0019 -0.0028  0.8707
spin component  2
  0.8781 -0.0031 -0.0018  0.0025  0.0011
 -0.0031  0.8678  0.0018  0.0009  0.0016
 -0.0018  0.0018  0.8753 -0.0012 -0.0020
  0.0025  0.0009 -0.0012  0.8746 -0.0027
  0.0011  0.0016 -0.0020 -0.0027  0.8751
```

The traces are 4.3550 + 4.3709 = 8.7259.

For shifts of ±0.2 eV, χ₀ = (8.699 − 8.654) / 0.4 = 0.11250 and χ = (8.7376 − 8.7131) / 0.4 = 0.06125 electrons per eV. So U = 1/χ − 1/χ₀ = 16.33 − 8.89 = 7.44 eV, which the rounding of the printed numbers leaves uncertain by 0.12.

The energy falls by Nα + χα²/2, so the last cycles' energies give the same quantities by another road: χ₀ = (2 × (-474.6756481) − (-476.4229510) − (-472.9328225)) / 0.2² = 0.11193, and χ = (2 × (-474.6756484) − (-476.4219624) − (-472.9317927)) / 0.2² = 0.06146. From these U = 7.34 eV.

For shifts of ±0.1 eV, χ₀ = (8.688 − 8.665) / 0.2 = 0.11500 and χ = (8.7318 − 8.7192) / 0.2 = 0.06300 electrons per eV. So U = 1/χ − 1/χ₀ = 15.87 − 8.70 = 7.18 eV, which the rounding of the printed numbers leaves uncertain by 0.22.

The energy falls by Nα + χα²/2, so the last cycles' energies give the same quantities by another road: χ₀ = (2 × (-474.6756481) − (-475.5487530) − (-473.8036619)) / 0.1² = 0.11188, and χ = (2 × (-474.6756484) − (-475.5485009) − (-473.8034100)) / 0.1² = 0.06141. From these U = 7.35 eV.

For Hund's J the two spins are counted apart. With the density held they are half the sum and half the difference of the charge and the moment.

| Run | Lowering of ↑ (eV) | Of ↓ (eV) | ↑ electrons | ↓ electrons |
| --- | --- | --- | --- | --- |
| bare | 0.2 | 0.2 | 4.3540 | 4.3450 |
| bare | -0.2 | -0.2 | 4.3330 | 4.3210 |
| bare | 0.2 | -0.2 | 4.3540 | 4.3210 |
| bare | -0.2 | 0.2 | 4.3330 | 4.3450 |
| screened | 0.2 | 0.2 | 4.3737 | 4.3639 |
| screened | -0.2 | -0.2 | 4.3624 | 4.3507 |
| screened | 0.2 | -0.2 | 4.3810 | 4.3432 |
| screened | -0.2 | 0.2 | 4.3550 | 4.3709 |

Half the sum of the two kinds of shift's slopes is the answer to ↑ alone, and half their difference that to ↓ alone. With a row for each spin that answers and a column for each that is shifted, χ₀ = [[0.0525, 0.0000], [0.0000, 0.0600]] and χ = [[0.0466, -0.0184], [-0.0181, 0.0511]]. Then f = χ⁻¹ − χ₀⁻¹ = [[5.88, 8.96], [8.84, 6.07]] eV, and J = (f↑↓ + f↓↑ − f↑↑ − f↓↓) / 4 = 1.46 eV. With no numerical error f↑↓ and f↓↑ would be equal. That formula weighs the two spins equally. Under opposite shifts they really change by a = 0.0650 and b = -0.0692 per eV, and with those weights J = −((f↑↑ − f↓↑)a + (f↑↓ − f↓↓)b) / (2(a − b)) = 1.46 eV. The latter is the one quoted, and moving the printed numbers at random by their rounding moves it by 0.084 eV.

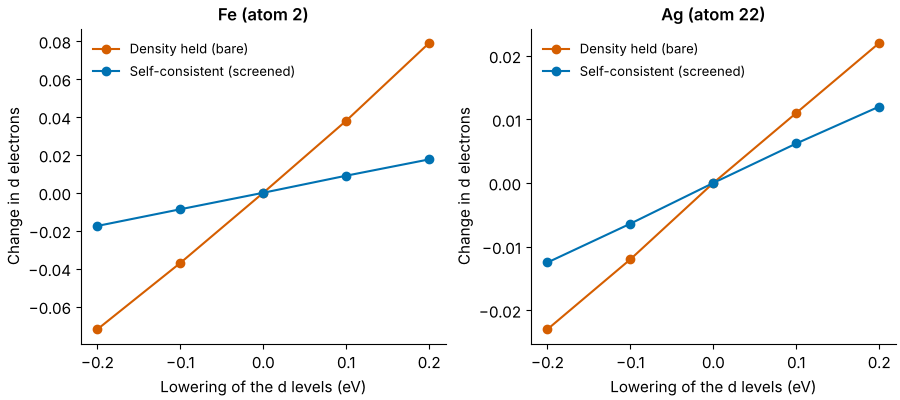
The electrons that one atom's shell gains as its levels are lowered, in the cell of 27 atoms. U is the inverse slope of the screened line less that of the bare one.

#### Results of the linear response

Fe (atom 2) has U = 8.75 eV in the cell of 27 atoms, from the counts. Its errors are 0.04 eV from the printed digits, 0.06 eV from the difference between counts and energies, 0.00 eV from halving the shift (by the energies), or 0.08 eV in quadrature. Its J is 0.96 ± 0.27 eV, with 0.10 from the printed digits, 0.25 from the weighting of the spins.

Ag (atom 22) has U = 7.44 eV in the cell of 27 atoms, from the counts. Its errors are 0.12 eV from the printed digits, 0.10 eV from the difference between counts and energies, 0.01 eV from halving the shift (by the energies), or 0.16 eV in quadrature. Its J is 1.46 ± 0.08 eV, with 0.08 from the printed digits, 0.00 from the weighting of the spins.

### The U that is adopted

All of this crystal's polymorphs share one U for each element, so that their results can be compared. It was fixed on polymorph F1, and is rounded to 0.1 eV. Fe takes the U that matches HSE06's moment, since a d shell's sharing of electrons with its neighbours sets bond lengths and magnetic couplings. Ag gets none.

| Element | U (eV) | Fixed by |
| --- | --- | --- |
| Fe | 2.4 | HSE06's moment |


```
```

### Limits

The open shells' moments start parallel. That need not be the lowest spin order, so gaps in another order or on another k-mesh will differ. There is no spin–orbit coupling, and the atoms are held where r²SCAN+rVV10 put them. The runs leave out rVV10. A U belongs to the projectors on which it acts, here those of VASP's Fe_sv_GW, Ag_sv_GW, and doesn't carry over to another code or another PAW file. A matched U is a fit to HSE06, and the linear response's is a curvature of r²SCAN's energy, so the two need not agree, and neither's error covers their difference. The scan gives the same U to every open shell, so its gaps answer to those shells together. The response is from one cell only, whose size is untested, for Fe (atom 2), Ag (atom 22). Every Ag has under 0.3 μB in HSE06, which is too little to match.

## Charges and bonding of Ba5MgZnFeAgBr18 in polymorph F1

Values are for ordering F3-1 (P1) alone. It stands for 97% of this polymorph's weight at 300 K, which includes any orderings that have no DFT of their own or relax to nearly the same structure.

Bader's analysis divides space at the surfaces across which the electron density has no gradient, so that each nucleus has a basin. The basins were found in the density of all electrons, rebuilt from the projector-augmented waves, with the weights of Yu and Trinkle in critic2. The smooth valence density was then added up in them, since a grid can't resolve the cusps at the nuclei.

The cell has 27 atoms, and these vectors in Å, which fix the axes x, y and z and all fractional coordinates: a₁ = (9.1759, -0.0241, -0.0067); a₂ = (-0.9349, 9.5969, -0.0161); a₃ = (-1.4660, -1.9188, 9.4691). The density is that of r²SCAN+rVV10 in VASP at 600 eV, on a 3×3×3 mesh of k-points, and is tabulated on a grid of 160×162×180 points. A Hubbard U − J of 2.4 eV on the d shell of Fe is added, as calculated in VASP for this composition, chosen within the range tried to match HSE06's moment, and the structure is kept as it was relaxed, without a U and with the relaxation's own spins. The spins are parallel, as in the relaxation, which need not be the lowest order.

```
       N       E                     dE             d eps       ncg     rms          rms(c)
DAV:   1     0.303634695471E+04    0.30363E+04   -0.94249E+04 10275   0.177E+03
DAV:   2     0.248267135094E+03   -0.27881E+04   -0.26929E+04 12660   0.664E+02
DAV:   3    -0.436819644926E+03   -0.68509E+03   -0.65887E+03 15780   0.318E+02
DAV:   4    -0.523752975887E+03   -0.86933E+02   -0.83225E+02 16755   0.146E+02
DAV:   5    -0.531177695497E+03   -0.74247E+01   -0.71045E+01 16380   0.400E+01
DAV:   6    -0.532020769846E+03   -0.84307E+00   -0.81666E+00 16140   0.102E+01    0.226E+01
DAV:   7    -0.468642981067E+03    0.63378E+02   -0.52155E+01 14970   0.878E+01    0.118E+01
DAV:   8    -0.466986591314E+03    0.16564E+01   -0.91730E+00 16395   0.502E+01    0.868E+00
DAV:   9    -0.466719340859E+03    0.26725E+00   -0.18735E+00 15615   0.630E+00    0.767E+00
DAV:  10    -0.466472964642E+03    0.24638E+00   -0.20145E+00 14520   0.153E+01    0.339E+00
DAV:  11    -0.466586770219E+03   -0.11381E+00   -0.69322E-01 16305   0.981E+00    0.206E+00
DAV:  12    -0.466569817239E+03    0.16953E-01   -0.65939E-02 15690   0.316E+00    0.148E+00
DAV:  13    -0.466571230582E+03   -0.14133E-02   -0.31371E-02 14655   0.113E+00    0.766E-01
DAV:  14    -0.466574452946E+03   -0.32224E-02   -0.12036E-02 15885   0.177E+00    0.318E-01
DAV:  15    -0.466575555492E+03   -0.11025E-02   -0.65326E-03 14790   0.610E-01    0.142E-01
DAV:  16    -0.466575440408E+03    0.11508E-03   -0.13819E-03 15525   0.375E-01    0.641E-02
DAV:  17    -0.466575472793E+03   -0.32385E-04   -0.16667E-04 15495   0.795E-02    0.573E-02
DAV:  18    -0.466575499086E+03   -0.26293E-04   -0.35250E-05 10380   0.603E-02    0.262E-02
DAV:  19    -0.466575502239E+03   -0.31532E-05   -0.28339E-05  9375   0.455E-02
   1 F= -.46657550E+03 E0= -.46657550E+03  d E =-.357846E-15  mag=     4.9999
```

This is critic2's table, with the atoms in order of atomic number. Volumes are in bohr³, each of 0.14818 Å³. The last column has the valence electrons in each basin, and the columns cp, ncp and mult, which label the sites, aren't used. Nor are Pop and Lap, the sums of the whole density and its Laplacian, which the cusps spoil.

```
* Integrated atomic properties
# Integrable properties 1 to 4
# Id   cp   ncp   Name  Z   mult     Volume            Pop             Lap          electrons
  1    1    1      Mg   12  --   4.28998922E+01  1.02991335E+01 -3.37072105E-02  3.39076240E-01
  2    2    2      Fe   26  --   7.47811670E+01  2.38110873E+01 -6.55693480E-01  1.45300013E+01
  3    3    3      Zn   30  --   8.74159895E+01  2.91931706E+01  1.38428602E+00  1.09675823E+01
  4    4    4      Br   35  --   2.37140672E+02  3.49326721E+01  9.42054005E+00  7.62438233E+00
  5    5    5      Br   35  --   2.49111174E+02  3.60105619E+01 -2.68483231E+00  7.64986848E+00
  6    6    6      Br   35  --   2.59795524E+02  3.46776349E+01  1.85358367E-01  7.63473078E+00
  7    7    7      Br   35  --   2.29746936E+02  3.57279923E+01 -3.62679174E-01  7.68801781E+00
  8    8    8      Br   35  --   2.35572931E+02  3.44786398E+01 -2.92087065E-01  7.77156123E+00
  9    9    9      Br   35  --   2.37757021E+02  3.57609289E+01  2.05454664E-01  7.79801996E+00
  10   10   10     Br   35  --   2.44549294E+02  3.59584368E+01 -4.08487634E+00  7.69558707E+00
  11   11   11     Br   35  --   2.52073078E+02  3.46790723E+01 -3.95028312E-01  7.76277638E+00
  12   12   12     Br   35  --   2.46744403E+02  3.75482805E+01  3.96883536E-01  7.50875108E+00
  13   13   13     Br   35  --   2.64483365E+02  3.88468057E+01 -1.23210759E-01  7.78015047E+00
  14   14   14     Br   35  --   2.22630744E+02  3.44103543E+01 -3.66944075E-01  7.70903153E+00
  15   15   15     Br   35  --   2.27536657E+02  3.45765783E+01 -2.33473485E+00  7.67022136E+00
  16   16   16     Br   35  --   2.42988319E+02  3.47849855E+01 -2.42992214E+00  7.78582190E+00
  17   17   17     Br   35  --   2.39335284E+02  3.48446888E+01  3.26780562E-01  7.62708025E+00
  18   18   18     Br   35  --   2.18262279E+02  4.49997724E+01  2.78019733E+00  7.65333128E+00
  19   19   19     Br   35  --   2.51273971E+02  3.44845688E+01  1.22495967E-01  7.80748758E+00
  20   20   20     Br   35  --   2.36900730E+02  3.67785483E+01  1.32100563E+00  7.75847666E+00
  21   21   21     Br   35  --   2.35199334E+02  3.45900257E+01 -8.04986825E-01  7.62471176E+00
  22   22   22     Ag   47  --   1.52609425E+02  4.48955631E+01 -1.06942468E-01  1.85149676E+01
  23   23   23     Ba   56  --   1.85911283E+02  5.25679893E+01  2.41027527E-02  8.41373224E+00
  24   24   24     Ba   56  --   1.80240974E+02  6.86323801E+01 -2.78126481E+00  8.42395658E+00
  25   25   25     Ba   56  --   1.95776937E+02  5.70017833E+01  8.61860334E-01  8.41508231E+00
  26   26   26     Ba   56  --   1.83030876E+02  5.42399455E+01  6.52095666E-01  8.43235441E+00
  27   27   27     Ba   56  --   1.89222677E+02  5.25690643E+01 -2.24151071E-01  8.41323928E+00
------------------------------------------------------------------------------------------------
  Sum                            5.62299094E+03  1.04130066E+03  1.36771150E-12  2.25000000E+02
```

critic2 took 10.9 s, reading the grids included, with 16 threads (Intel(R) Xeon(R) Processor).

The basins hold 225.000 of the cell's 225 valence electrons, and fill 833.24 of its 833.24 Å³. An atom's charge is the valence count that the calculation gives it, less the electrons N in its basin. Its radius is that of a sphere of the basin's volume.

The moments are sums of VASP's spin density in soft-edged spheres round the atoms, as large as can be without overlapping (radii Fe 1.05 Å, Br 1.05 Å). They miss the spin between the spheres, so they can lie below VASP's projected moments.

| Site | Atoms | Fractional position | Valence | N | Charge (e) | Volume (Å³) | Radius (Å) | Moment in a sphere (μB) |
| --- | --- | --- | --- | --- | --- | --- | --- | --- |
| Ba1 | 1 | 0.824 0.892 0.914 | 10 | 8.414 | +1.586 | 27.55 | 1.87 | 0.00 |
| Ba2 | 1 | 0.105 0.740 0.416 | 10 | 8.424 | +1.576 | 26.71 | 1.85 | 0.00 |
| Ba3 | 1 | 0.955 0.266 0.618 | 10 | 8.415 | +1.585 | 29.01 | 1.91 | 0.00 |
| Ba4 | 1 | 0.462 0.276 0.761 | 10 | 8.432 | +1.568 | 27.12 | 1.86 | 0.00 |
| Ba5 | 1 | 0.283 0.231 0.236 | 10 | 8.413 | +1.587 | 28.04 | 1.88 | 0.00 |
| Mg | 1 | 0.650 0.922 0.333 | 2 | 0.339 | +1.661 | 6.36 | 1.15 | 0.00 |
| Zn | 1 | 0.831 0.374 0.200 | 12 | 10.968 | +1.032 | 12.95 | 1.46 | 0.00 |
| Fe | 1 | 0.315 0.819 0.921 | 16 | 14.530 | +1.470 | 11.08 | 1.38 | +3.94 |
| Ag | 1 | 0.567 0.632 0.564 | 19 | 18.515 | +0.485 | 22.61 | 1.75 | +0.01 |
| Br1 | 1 | 0.082 0.739 0.754 | 7 | 7.624 | -0.624 | 35.14 | 2.03 | +0.10 |
| Br2 | 1 | 0.712 0.551 0.778 | 7 | 7.650 | -0.650 | 36.91 | 2.07 | +0.01 |
| Br3 | 1 | 0.057 0.477 0.137 | 7 | 7.635 | -0.635 | 38.50 | 2.09 | 0.00 |
| Br4 | 1 | 0.906 0.147 0.246 | 7 | 7.688 | -0.688 | 34.04 | 2.01 | 0.00 |
| Br5 | 1 | 0.209 0.076 0.502 | 7 | 7.772 | -0.772 | 34.91 | 2.03 | 0.00 |
| Br6 | 1 | 0.832 0.918 0.562 | 7 | 7.798 | -0.798 | 35.23 | 2.03 | 0.00 |
| Br7 | 1 | 0.445 0.727 0.346 | 7 | 7.696 | -0.696 | 36.24 | 2.05 | 0.00 |
| Br8 | 1 | 0.266 0.456 0.535 | 7 | 7.763 | -0.763 | 37.35 | 2.07 | 0.00 |
| Br9 | 1 | 0.376 0.599 0.951 | 7 | 7.509 | -0.509 | 36.56 | 2.06 | +0.17 |
| Br10 | 1 | 0.181 0.165 0.889 | 7 | 7.780 | -0.780 | 39.19 | 2.11 | +0.01 |
| Br11 | 1 | 0.523 0.991 0.092 | 7 | 7.709 | -0.709 | 32.99 | 1.99 | +0.07 |
| Br12 | 1 | 0.159 0.885 0.112 | 7 | 7.670 | -0.670 | 33.72 | 2.00 | +0.07 |
| Br13 | 1 | 0.796 0.754 0.188 | 7 | 7.786 | -0.786 | 36.01 | 2.05 | 0.00 |
| Br14 | 1 | 0.572 0.377 0.118 | 7 | 7.627 | -0.627 | 35.47 | 2.04 | +0.01 |
| Br15 | 1 | 0.838 0.506 0.444 | 7 | 7.653 | -0.653 | 32.34 | 1.98 | 0.00 |
| Br16 | 1 | 0.592 0.175 0.459 | 7 | 7.808 | -0.808 | 37.23 | 2.07 | 0.00 |
| Br17 | 1 | 0.783 0.203 0.867 | 7 | 7.758 | -0.758 | 35.11 | 2.03 | 0.00 |
| Br18 | 1 | 0.451 0.880 0.734 | 7 | 7.625 | -0.625 | 34.85 | 2.03 | +0.09 |

For an error bar the charges were found again in r²SCAN+U with lighter settings: 500 eV, a 1×1×1 mesh, a grid of 128×144×144 points and no rVV10.

```
* Integrated atomic properties
# Integrable properties 1 to 4
# Id   cp   ncp   Name  Z   mult     Volume            Pop             Lap          electrons
  1    1    1      Mg   12  --   4.31299254E+01  1.05165748E+01 -1.90625110E-01  3.39412179E-01
  2    2    2      Fe   26  --   7.45572602E+01  2.36921397E+01  1.29591379E+00  1.45276894E+01
  3    3    3      Zn   30  --   8.72192839E+01  2.81854183E+01  7.36779004E-01  1.09657576E+01
  4    4    4      Br   35  --   2.36730621E+02  3.40268886E+01  1.54738981E+00  7.62634572E+00
  5    5    5      Br   35  --   2.49369934E+02  3.55916418E+01 -1.45117169E-01  7.65087339E+00
  6    6    6      Br   35  --   2.60204727E+02  3.41727845E+01 -1.23332835E-01  7.63822635E+00
  7    7    7      Br   35  --   2.29733779E+02  3.49065845E+01 -5.00697077E-02  7.68723452E+00
  8    8    8      Br   35  --   2.35740353E+02  3.49962308E+01 -4.05350744E-01  7.77470730E+00
  9    9    9      Br   35  --   2.37858587E+02  3.45520298E+01 -4.72687346E-01  7.80081064E+00
  10   10   10     Br   35  --   2.44040417E+02  3.62230351E+01 -1.32336605E+00  7.69284750E+00
  11   11   11     Br   35  --   2.52631259E+02  3.71814374E+01 -4.33891205E-01  7.76880321E+00
  12   12   12     Br   35  --   2.47335278E+02  3.98264208E+01 -1.02163984E+00  7.50869690E+00
  13   13   13     Br   35  --   2.64417992E+02  3.73606789E+01  1.50383753E-01  7.78483908E+00
  14   14   14     Br   35  --   2.22553775E+02  3.57576405E+01  6.63291589E-01  7.71086053E+00
  15   15   15     Br   35  --   2.27478385E+02  3.44565041E+01  7.36061363E-01  7.67434592E+00
  16   16   16     Br   35  --   2.43270428E+02  3.57934983E+01  6.80426143E-01  7.79102413E+00
  17   17   17     Br   35  --   2.39451928E+02  3.63708487E+01 -1.82425814E-01  7.62774970E+00
  18   18   18     Br   35  --   2.18530395E+02  3.59382460E+01 -6.43429293E-01  7.65799001E+00
  19   19   19     Br   35  --   2.51122570E+02  3.68891602E+01 -1.11536277E-01  7.80828095E+00
  20   20   20     Br   35  --   2.36705312E+02  3.48091597E+01  6.27638915E-01  7.75745114E+00
  21   21   21     Br   35  --   2.35163291E+02  3.54904756E+01  3.76926007E-02  7.62606049E+00
  22   22   22     Ag   47  --   1.52269558E+02  4.49638329E+01  1.76982557E-01  1.85093930E+01
  23   23   23     Ba   56  --   1.85708651E+02  5.13291052E+01  7.28474759E-01  8.40672865E+00
  24   24   24     Ba   56  --   1.80114646E+02  5.20453715E+01 -1.52536955E+00  8.41662382E+00
  25   25   25     Ba   56  --   1.95811200E+02  5.26924007E+01 -3.36554511E-02  8.41102394E+00
  26   26   26     Ba   56  --   1.83009562E+02  5.24203423E+01 -2.23440230E-01  8.42970742E+00
  27   27   27     Ba   56  --   1.88831819E+02  5.39969427E+01 -4.95097662E-01  8.40651647E+00
------------------------------------------------------------------------------------------------
  Sum                            5.62299094E+03  1.01418539E+03 -6.67493838E-12  2.25000000E+02
```

critic2 took 6.8 s, reading the grids included, with 16 threads (Intel(R) Xeon(R) Processor).

Then they were found with those settings in the hybrid HSE06, with no U.

```
       N       E                     dE             d eps       ncg     rms          rms(c)
DAV:   1    -0.120689361871E+03   -0.12069E+03   -0.51050E+00   780   0.148E+01    0.278E+00
DAV:   2    -0.120743620286E+03   -0.54258E-01   -0.44111E-01  1020   0.305E+00    0.221E+00
DAV:   3    -0.120739412963E+03    0.42073E-02   -0.13862E-02  1140   0.104E+00    0.167E+00
DAV:   4    -0.120736890538E+03    0.25224E-02   -0.78293E-03  1200   0.584E-01    0.125E+00
DAV:   5    -0.120736745806E+03    0.14473E-03   -0.31276E-03  1200   0.231E-01    0.937E-01
DAV:   6    -0.120736923624E+03   -0.17782E-03   -0.48704E-04   720   0.151E-01    0.703E-01
DAV:   7    -0.120737081703E+03   -0.15808E-03   -0.29213E-04   720   0.150E-01    0.527E-01
DAV:   8    -0.120737245371E+03   -0.16367E-03   -0.40592E-04   840   0.857E-02    0.395E-01
DAV:   9    -0.120737355442E+03   -0.11007E-03   -0.11422E-04   720   0.925E-02    0.296E-01
DAV:  10    -0.120737438527E+03   -0.83085E-04   -0.10325E-04   720   0.500E-02    0.222E-01
DAV:  11    -0.120737495641E+03   -0.57115E-04   -0.55263E-05   720   0.579E-02    0.167E-01
DAV:  12    -0.120737535544E+03   -0.39903E-04   -0.38575E-05   720   0.412E-02    0.125E-01
DAV:  13    -0.120737564416E+03   -0.28872E-04   -0.27183E-05   720   0.401E-02    0.937E-02
DAV:  14    -0.120737585421E+03   -0.21005E-04   -0.20275E-05   720   0.319E-02
   1 F= -.12073759E+03 E0= -.12073759E+03  d E =-.130953E-26  mag=     5.0000
```

```
* Integrated atomic properties
# Integrable properties 1 to 4
# Id   cp   ncp   Name  Z   mult     Volume            Pop             Lap          electrons
  1    1    1      Mg   12  --   4.34698465E+01  1.05304063E+01 -1.84541047E-01  3.52382076E-01
  2    2    2      Fe   26  --   7.53148786E+01  2.37056821E+01  1.27253784E+00  1.45416279E+01
  3    3    3      Zn   30  --   8.62865379E+01  2.81727129E+01  5.61233222E-01  1.09531778E+01
  4    4    4      Br   35  --   2.36650736E+02  3.40242141E+01  1.54343216E+00  7.62348893E+00
  5    5    5      Br   35  --   2.49759148E+02  3.55944889E+01 -1.10935530E-01  7.65352226E+00
  6    6    6      Br   35  --   2.60702186E+02  3.41774708E+01 -1.23484922E-01  7.64294980E+00
  7    7    7      Br   35  --   2.30061878E+02  3.49102015E+01 -4.20218214E-02  7.69065541E+00
  8    8    8      Br   35  --   2.36048993E+02  3.49985475E+01 -3.30370293E-01  7.77774602E+00
  9    9    9      Br   35  --   2.38128227E+02  3.45519864E+01 -4.60685888E-01  7.80101989E+00
  10   10   10     Br   35  --   2.44141547E+02  3.62211935E+01 -1.24345428E+00  7.69070086E+00
  11   11   11     Br   35  --   2.53058791E+02  3.71839083E+01 -4.43699993E-01  7.77114295E+00
  12   12   12     Br   35  --   2.46903958E+02  3.98149562E+01 -1.08295029E+00  7.49709276E+00
  13   13   13     Br   35  --   2.64729888E+02  3.73635893E+01  1.53803794E-01  7.78853996E+00
  14   14   14     Br   35  --   2.22427495E+02  3.57541953E+01  5.97320594E-01  7.70715448E+00
  15   15   15     Br   35  --   2.27480881E+02  3.44545076E+01  6.38292716E-01  7.67239881E+00
  16   16   16     Br   35  --   2.43426978E+02  3.57927750E+01  8.33537991E-01  7.79066123E+00
  17   17   17     Br   35  --   2.39955093E+02  3.63779050E+01 -1.75849786E-01  7.63467084E+00
  18   18   18     Br   35  --   2.18948265E+02  3.59420560E+01 -5.87024405E-01  7.66166431E+00
  19   19   19     Br   35  --   2.51390681E+02  3.68888992E+01 -4.55652110E-02  7.80803209E+00
  20   20   20     Br   35  --   2.36991518E+02  3.48124218E+01  5.77302979E-01  7.76124528E+00
  21   21   21     Br   35  --   2.35240274E+02  3.54877108E+01 -3.95137929E-03  7.62318792E+00
  22   22   22     Ag   47  --   1.51440217E+02  4.49658604E+01  1.31712411E-01  1.85108363E+01
  23   23   23     Ba   56  --   1.85063546E+02  5.13238818E+01  7.39784708E-01  8.40156174E+00
  24   24   24     Ba   56  --   1.79500446E+02  5.20407765E+01 -1.51312788E+00  8.41208549E+00
  25   25   25     Ba   56  --   1.95272055E+02  5.26874617E+01 -4.48991792E-02  8.40575523E+00
  26   26   26     Ba   56  --   1.82384079E+02  5.24156953E+01 -1.77428046E-01  8.42513406E+00
  27   27   27     Ba   56  --   1.88212794E+02  5.39920070E+01 -4.78968457E-01  8.40156564E+00
------------------------------------------------------------------------------------------------
  Sum                            5.62299094E+03  1.01418551E+03 -1.73091541E-11  2.25000000E+02
```

The error bar is the root of the sum of the squares of the two changes in each element's mean. It covers the settings and the choice between these two functionals, and not the choice of how to divide space.

| Element | First run (e) | Lighter settings (e) | HSE06 (e) | ± |
| --- | --- | --- | --- | --- |
| Ba | +1.580 | +1.586 | +1.591 | 0.007 |
| Mg | +1.661 | +1.661 | +1.648 | 0.013 |
| Zn | +1.032 | +1.034 | +1.047 | 0.013 |
| Fe | +1.470 | +1.472 | +1.458 | 0.014 |
| Ag | +0.485 | +0.491 | +0.489 | 0.006 |
| Br | -0.697 | -0.699 | -0.700 | 0.002 |

Hirshfeld's rule divides space otherwise. It shares the density at each point among the atoms in proportion to their free, neutral densities, and usually gives smaller charges. Here it was applied to the smooth valence density of the first run.

```
* Integrated atomic properties
# Integrable properties 1 to 4
# Id   cp   ncp   Name  Z   mult     Volume            Pop             Lap          electrons
  1    1    1      Mg   12  --   1.46151353E+02  1.16693482E+01  2.24189363E+00  1.71554849E+00
  2    2    2      Fe   26  --   1.43692928E+02  2.49466526E+01  1.42426056E+00  1.56192421E+01
  3    3    3      Zn   30  --   1.32370139E+02  2.98915182E+01  5.53212500E-01  1.16516038E+01
  4    4    4      Br   35  --   1.87787630E+02  3.43949889E+01 -1.05433541E+00  7.10459200E+00
  5    5    5      Br   35  --   1.95285387E+02  3.55103227E+01 -9.61526808E-01  7.16338580E+00
  6    6    6      Br   35  --   2.06159675E+02  3.41698068E+01 -9.15440471E-01  7.13861268E+00
  7    7    7      Br   35  --   1.78389003E+02  3.51335041E+01 -1.15049681E+00  7.10610130E+00
  8    8    8      Br   35  --   1.82710225E+02  3.38707102E+01 -1.39003072E+00  7.18079488E+00
  9    9    9      Br   35  --   1.81317850E+02  3.50873561E+01 -1.36860463E+00  7.13481920E+00
  10   10   10     Br   35  --   1.91647673E+02  3.53925714E+01 -9.52786293E-01  7.13754373E+00
  11   11   11     Br   35  --   1.88950327E+02  3.40703029E+01 -1.31202458E+00  7.16846143E+00
  12   12   12     Br   35  --   2.02913987E+02  3.71088979E+01 -7.43260774E-01  7.08663593E+00
  13   13   13     Br   35  --   1.96101553E+02  3.82461052E+01 -1.35272707E+00  7.19343920E+00
  14   14   14     Br   35  --   1.75152910E+02  3.37748543E+01 -1.19938252E+00  7.08631335E+00
  15   15   15     Br   35  --   1.80569117E+02  3.39957672E+01 -1.17877212E+00  7.10693261E+00
  16   16   16     Br   35  --   1.91690058E+02  3.41707951E+01 -1.20616837E+00  7.18012642E+00
  17   17   17     Br   35  --   1.93265294E+02  3.43546349E+01 -8.77792978E-01  7.14889759E+00
  18   18   18     Br   35  --   1.78920080E+02  4.44833280E+01 -9.98619236E-01  7.15037505E+00
  19   19   19     Br   35  --   1.87731607E+02  3.38083685E+01 -1.39039441E+00  7.14257095E+00
  20   20   20     Br   35  --   1.85642925E+02  3.62122613E+01 -1.28315342E+00  7.20775729E+00
  21   21   21     Br   35  --   1.85780806E+02  3.40418297E+01 -1.02028632E+00  7.09229617E+00
  22   22   22     Ag   47  --   1.73936094E+02  4.51658853E+01  8.12514407E-03  1.87740385E+01
  23   23   23     Ba   56  --   3.25636909E+02  5.39387064E+01  3.29869152E+00  9.74850539E+00
  24   24   24     Ba   56  --   3.15918671E+02  7.00241027E+01  3.35899619E+00  9.77776308E+00
  25   25   25     Ba   56  --   3.40173602E+02  5.83184598E+01  3.08640204E+00  9.69701161E+00
  26   26   26     Ba   56  --   3.22863852E+02  5.55988427E+01  3.20075665E+00  9.75609241E+00
  27   27   27     Ba   56  --   3.32231282E+02  5.39207429E+01  3.18346470E+00  9.73053927E+00
------------------------------------------------------------------------------------------------
  Sum                            5.62299094E+03  1.04130066E+03  3.63216568E-10  2.25000000E+02
```

critic2 took 20.6 s, reading the grids included, with 16 threads (Intel(R) Xeon(R) Processor).

| Element | Valence | Mean N | Hirshfeld charge (e) | Bader charge (e) |
| --- | --- | --- | --- | --- |
| Ba | 10 | 9.742 | +0.258 | +1.580 |
| Mg | 2 | 1.716 | +0.284 | +1.661 |
| Zn | 12 | 11.652 | +0.348 | +1.032 |
| Fe | 16 | 15.619 | +0.381 | +1.470 |
| Ag | 19 | 18.774 | +0.226 | +0.485 |
| Br | 7 | 7.141 | -0.141 | -0.697 |

The nominal charges are oxidation states that were assumed with the composition, and not calculated, so they need not be this structure's. Against them the mean Bader charges are Ba +1.58 for +2 (79%), Mg +1.66 for +2 (83%), Zn +1.03 for +2 (52%), Fe +1.47 for +2 (74%), Ag +0.48 for +2 (24%) and Br -0.70 for -1 (70%).

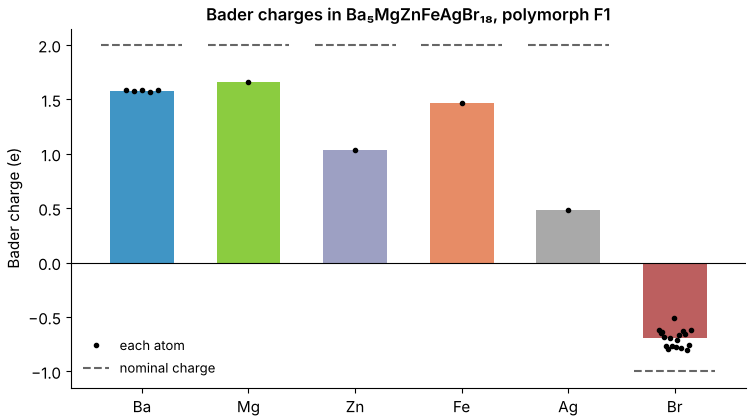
The Bader charge of each atom (dots) and each element's mean (bars), with the assumed nominal charges (dashed).

Neighbours are pairs with no third atom in the sphere that they span, and within 1.2 times either atom's nearest distance, with each distance scaled by the two covalent radii. A contact with under a fifth of the density of the densest one between the same elements is left out, as is one whose line dips twice. Along each pair's straight line the density of all electrons was interpolated, and its least value found. That lies close to the bond critical point of an unbent bond. It is low where closed shells touch, and higher where electrons are shared. Its place divides the distance into two radii.

| Pair | Distance (Å) | In the cell | Least density (e/Å³) | First radius (Å) | Second radius (Å) |
| --- | --- | --- | --- | --- | --- |
| Fe–Br9 | 2.312 | 1 | 0.583 | 1.04 | 1.27 |
| Fe–Br1 | 2.451 | 1 | 0.448 | 1.08 | 1.37 |
| Fe–Br18 | 2.489 | 1 | 0.414 | 1.10 | 1.39 |
| Fe–Br12 | 2.548 | 1 | 0.365 | 1.12 | 1.43 |
| Fe–Br11 | 2.568 | 1 | 0.349 | 1.13 | 1.44 |
| Zn–Br14 | 2.400 | 1 | 0.449 | 1.06 | 1.34 |
| Zn–Br3 | 2.421 | 1 | 0.436 | 1.07 | 1.36 |
| Zn–Br4 | 2.460 | 1 | 0.398 | 1.08 | 1.38 |
| Zn–Br15 | 2.476 | 1 | 0.387 | 1.09 | 1.39 |
| Ag–Br2 | 2.590 | 1 | 0.385 | 1.24 | 1.35 |
| Ag–Br7 | 2.617 | 1 | 0.362 | 1.26 | 1.36 |
| Ag–Br18 | 3.034 | 1 | 0.158 | 1.46 | 1.58 |
| Ag–Br8 | 3.038 | 1 | 0.157 | 1.46 | 1.58 |
| Mg–Br7 | 2.559 | 1 | 0.199 | 0.95 | 1.61 |
| Mg–Br13 | 2.567 | 1 | 0.200 | 0.95 | 1.62 |
| Mg–Br6 | 2.596 | 1 | 0.184 | 0.96 | 1.64 |
| Mg–Br16 | 2.666 | 1 | 0.159 | 0.99 | 1.68 |
| Mg–Br11 | 2.690 | 1 | 0.148 | 1.00 | 1.69 |
| Ba4–Br17 | 3.161 | 1 | 0.169 | 1.55 | 1.61 |
| Ba1–Br17 | 3.169 | 1 | 0.167 | 1.55 | 1.62 |
| Ba2–Br5 | 3.202 | 1 | 0.154 | 1.57 | 1.63 |
| Ba4–Br10 | 3.205 | 1 | 0.155 | 1.57 | 1.63 |
| Ba3–Br17 | 3.209 | 1 | 0.154 | 1.57 | 1.64 |
| Ba1–Br13 | 3.231 | 1 | 0.149 | 1.58 | 1.65 |
| Ba2–Br15 | 3.241 | 1 | 0.144 | 1.59 | 1.65 |
| Ba3–Br15 | 3.280 | 1 | 0.135 | 1.61 | 1.67 |
| Ba4–Br2 | 3.291 | 1 | 0.130 | 1.61 | 1.68 |
| Ba2–Br7 | 3.300 | 1 | 0.126 | 1.62 | 1.68 |
| Ba3–Br5 | 3.304 | 1 | 0.128 | 1.62 | 1.69 |
| Ba1–Br2 | 3.305 | 1 | 0.126 | 1.62 | 1.69 |
| Ba5–Br10 | 3.307 | 1 | 0.127 | 1.62 | 1.69 |
| Ba2–Br3 | 3.313 | 1 | 0.127 | 1.62 | 1.69 |
| Ba4–Br5 | 3.326 | 1 | 0.121 | 1.63 | 1.70 |
| Ba5–Br14 | 3.335 | 1 | 0.117 | 1.63 | 1.70 |
| Ba5–Br8 | 3.341 | 1 | 0.121 | 1.64 | 1.70 |
| Ba2–Br1 | 3.343 | 1 | 0.114 | 1.64 | 1.70 |
| Ba1–Br1 | 3.346 | 1 | 0.115 | 1.64 | 1.71 |
| Ba5–Br5 | 3.346 | 1 | 0.118 | 1.64 | 1.71 |
| Ba3–Br6 | 3.355 | 1 | 0.115 | 1.64 | 1.71 |
| Ba5–Br12 | 3.359 | 1 | 0.114 | 1.65 | 1.71 |
| Ba4–Br16 | 3.360 | 1 | 0.111 | 1.65 | 1.71 |
| Ba2–Br13 | 3.364 | 1 | 0.113 | 1.65 | 1.72 |
| Ba1–Br12 | 3.397 | 1 | 0.105 | 1.66 | 1.73 |
| Ba3–Br16 | 3.413 | 1 | 0.101 | 1.67 | 1.74 |
| Ba4–Br14 | 3.413 | 1 | 0.102 | 1.67 | 1.74 |
| Ba3–Br10 | 3.457 | 1 | 0.094 | 1.69 | 1.76 |
| Ba4–Br8 | 3.457 | 1 | 0.094 | 1.69 | 1.76 |
| Ba5–Br16 | 3.465 | 1 | 0.091 | 1.70 | 1.77 |
| Ba5–Br3 | 3.468 | 1 | 0.094 | 1.70 | 1.77 |
| Ba5–Br4 | 3.487 | 1 | 0.088 | 1.71 | 1.78 |
| Ba1–Br6 | 3.500 | 1 | 0.083 | 1.71 | 1.79 |
| Ba2–Br6 | 3.509 | 1 | 0.084 | 1.72 | 1.79 |
| Ba3–Br8 | 3.512 | 1 | 0.086 | 1.72 | 1.79 |
| Ba2–Br8 | 3.535 | 1 | 0.079 | 1.73 | 1.80 |
| Ba3–Br4 | 3.548 | 1 | 0.077 | 1.74 | 1.81 |
| Ba4–Br9 | 3.550 | 1 | 0.070 | 1.74 | 1.81 |
| Ba2–Br12 | 3.575 | 1 | 0.069 | 1.75 | 1.82 |
| Ba1–Br18 | 3.579 | 1 | 0.074 | 1.75 | 1.83 |
| Ba1–Br11 | 3.592 | 1 | 0.070 | 1.76 | 1.83 |
| Ba5–Br11 | 3.605 | 1 | 0.067 | 1.77 | 1.84 |
| Ba1–Br4 | 3.628 | 1 | 0.064 | 1.78 | 1.85 |
| Ba4–Br18 | 3.765 | 1 | 0.049 | 1.81 | 1.96 |
| Ba1–Ag | 4.096 | 1 | 0.036 | 1.97 | 2.13 |

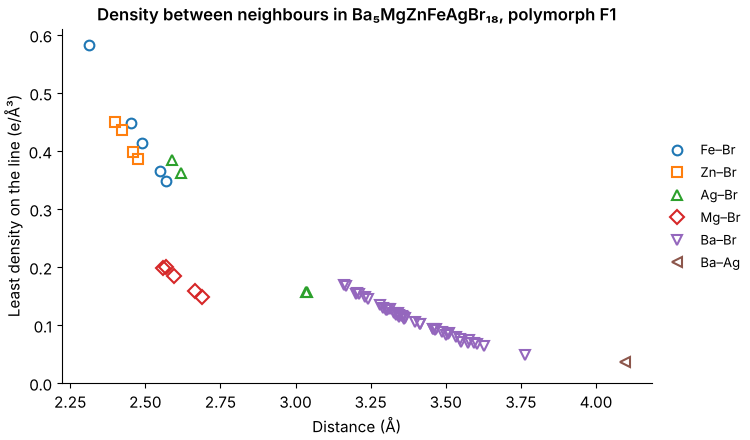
The least electron density on the straight line between each pair of neighbours, against their distance.

This is the density in e/Å³ along the densest contact of each pair of elements, against the share of the way from the first atom to the second.

| Share | Fe–Br, 2.31 Å | Zn–Br, 2.40 Å | Ag–Br, 2.59 Å | Mg–Br, 2.57 Å | Ba–Br, 3.16 Å | Ba–Ag, 4.10 Å |
| --- | --- | --- | --- | --- | --- | --- |
| 0.15 | 20.9 | 26.6 | 17.8 | 8.63 | 13.4 | 4.02 |
| 0.20 | 10.2 | 9.34 | 10.2 | 2.68 | 3.58 | 1.58 |
| 0.25 | 4.34 | 3.28 | 4.71 | 0.861 | 1.75 | 0.745 |
| 0.30 | 1.89 | 1.33 | 2.06 | 0.338 | 0.995 | 0.316 |
| 0.35 | 0.975 | 0.686 | 0.973 | 0.21 | 0.544 | 0.13 |
| 0.40 | 0.657 | 0.485 | 0.543 | 0.209 | 0.301 | 0.0602 |
| 0.45 | 0.583 | 0.45 | 0.4 | 0.26 | 0.192 | 0.0387 |
| 0.50 | 0.63 | 0.503 | 0.394 | 0.347 | 0.17 | 0.0363 |
| 0.55 | 0.758 | 0.625 | 0.472 | 0.477 | 0.209 | 0.0439 |
| 0.60 | 0.954 | 0.817 | 0.631 | 0.67 | 0.308 | 0.0621 |
| 0.65 | 1.23 | 1.09 | 0.878 | 0.939 | 0.485 | 0.104 |
| 0.70 | 1.65 | 1.49 | 1.24 | 1.31 | 0.778 | 0.209 |
| 0.75 | 2.76 | 2.4 | 1.9 | 1.99 | 1.22 | 0.525 |
| 0.80 | 7.54 | 6.25 | 4.33 | 4.54 | 2.08 | 1.64 |
| 0.85 | 29.4 | 25.1 | 17.8 | 18.5 | 6.67 | 5.84 |

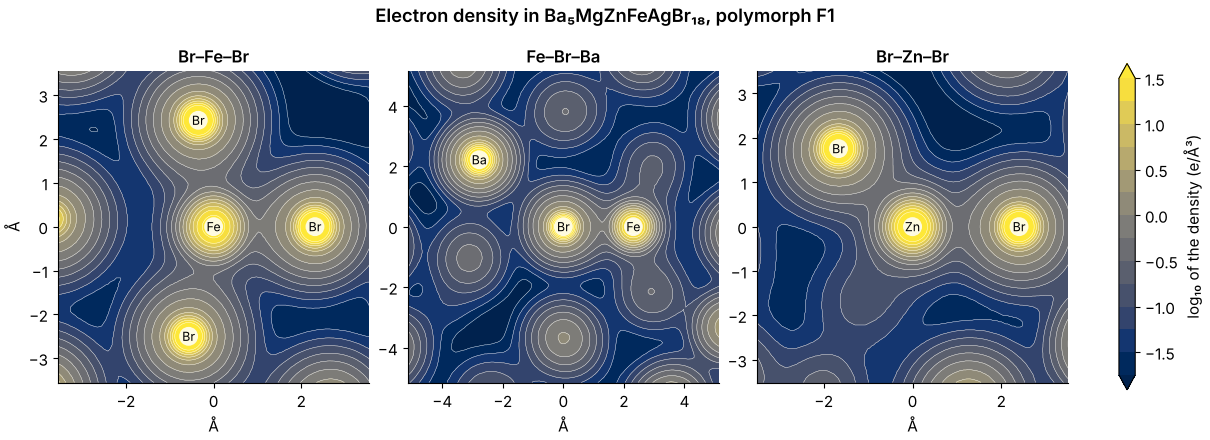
The density of all electrons in planes through Br–Fe–Br, Fe–Br–Ba and Br–Zn–Br, with contours a quarter of a decade apart. Atoms within 0.35 Å of a plane are labelled.

The electron localisation function, ELF, is near 1 where electrons pair, 0.5 in a uniform gas, and near 0 between closed shells. It was found from the smooth valence orbitals, as the mean of the two spins', on a grid of 56×60×60 points, so it is only qualitative near a nucleus, and means nothing inside the cores. These are its values along the same lines.

| Share | Fe–Br | Zn–Br | Ag–Br | Mg–Br | Ba–Br | Ba–Ag |
| --- | --- | --- | --- | --- | --- | --- |
| 0.25 | 0.54 | 0.09 | 0.57 | 0.25 | 0.90 | 0.86 |
| 0.30 | 0.35 | 0.16 | 0.45 | 0.48 | 0.87 | 0.71 |
| 0.35 | 0.22 | 0.18 | 0.27 | 0.67 | 0.74 | 0.30 |
| 0.40 | 0.23 | 0.20 | 0.15 | 0.77 | 0.40 | 0.05 |
| 0.45 | 0.38 | 0.32 | 0.15 | 0.82 | 0.14 | 0.02 |
| 0.50 | 0.58 | 0.58 | 0.29 | 0.85 | 0.13 | 0.03 |
| 0.55 | 0.74 | 0.77 | 0.56 | 0.87 | 0.37 | 0.06 |
| 0.60 | 0.82 | 0.84 | 0.76 | 0.88 | 0.69 | 0.09 |
| 0.65 | 0.84 | 0.85 | 0.84 | 0.88 | 0.84 | 0.12 |
| 0.70 | 0.82 | 0.84 | 0.85 | 0.88 | 0.88 | 0.17 |
| 0.75 | 0.78 | 0.80 | 0.83 | 0.84 | 0.88 | 0.27 |

| Pair | Mean ELF where the density is least |
| --- | --- |
| Fe–Br | 0.35 |
| Zn–Br | 0.27 |
| Ag–Br | 0.15 |
| Mg–Br | 0.68 |
| Ba–Br | 0.08 |
| Ba–Ag | 0.03 |

Only the outer shell of Mg counts in this ELF, which raises it beside that element even where a bond is ionic. A high value there doesn't show covalent bonding.

Its maxima above 0.6 that lie over 0.45 Å from every nucleus mark bonding pairs, lone pairs, or the closed outer shell of an anion or a cation. One this close to a heavy atom can lie inside its core. In a void with almost no density the function is unreliable. Those over 0.5 Å beyond the nearest atom's covalent radius aren't listed. This is the highest beside each site.

| Nearest site | ELF | Fractional position | Distance (Å) | Next nearest | Its distance (Å) |
| --- | --- | --- | --- | --- | --- |
| Ba1 | 0.91 | 0.857 0.817 0.917 | 0.82 | Br2 | 2.77 |
| Ba4 | 0.91 | 0.464 0.200 0.783 | 0.80 | Br17 | 2.91 |
| Ba3 | 0.91 | 0.964 0.267 0.533 | 0.84 | Br4 | 2.78 |
| Ba2 | 0.91 | 0.125 0.783 0.350 | 0.86 | Br12 | 2.73 |
| Ba5 | 0.91 | 0.196 0.217 0.250 | 0.82 | Br4 | 2.67 |
| Br3 | 0.91 | 0.036 0.483 0.050 | 0.86 | Zn | 2.79 |
| Br14 | 0.91 | 0.571 0.467 0.133 | 0.85 | Zn | 2.66 |
| Br7 | 0.91 | 0.429 0.667 0.267 | 0.86 | Mg | 2.94 |
| Br11 | 0.91 | 0.589 0.017 0.050 | 0.82 | Ba1 | 2.94 |
| Br1 | 0.91 | 0.071 0.650 0.750 | 0.84 | Fe | 2.76 |
| Br9 | 0.90 | 0.446 0.617 0.017 | 0.82 | Fe | 2.63 |
| Br18 | 0.90 | 0.393 0.850 0.650 | 0.89 | Ag | 2.85 |
| Br12 | 0.90 | 0.071 0.883 0.067 | 0.86 | Ba1 | 2.54 |
| Br2 | 0.90 | 0.786 0.517 0.750 | 0.85 | Ag | 2.94 |
| Br6 | 0.90 | 0.893 0.867 0.533 | 0.83 | Ba2 | 2.69 |
| Br13 | 0.90 | 0.750 0.667 0.167 | 0.88 | Mg | 3.00 |
| Br15 | 0.90 | 0.750 0.517 0.450 | 0.84 | Ag | 2.40 |
| Br4 | 0.90 | 0.000 0.150 0.250 | 0.85 | Ba5 | 2.66 |
| Br16 | 0.90 | 0.554 0.217 0.400 | 0.82 | Ba5 | 2.78 |
| Br17 | 0.90 | 0.821 0.267 0.933 | 0.81 | Zn | 2.61 |
| Br8 | 0.89 | 0.232 0.533 0.533 | 0.84 | Ba2 | 2.75 |
| Br5 | 0.89 | 0.286 0.100 0.567 | 0.86 | Ba4 | 2.54 |
| Br10 | 0.89 | 0.143 0.083 0.850 | 0.83 | Br1 | 3.25 |
| Ag | 0.62 | 0.518 0.600 0.567 | 0.53 | Br8 | 2.52 |

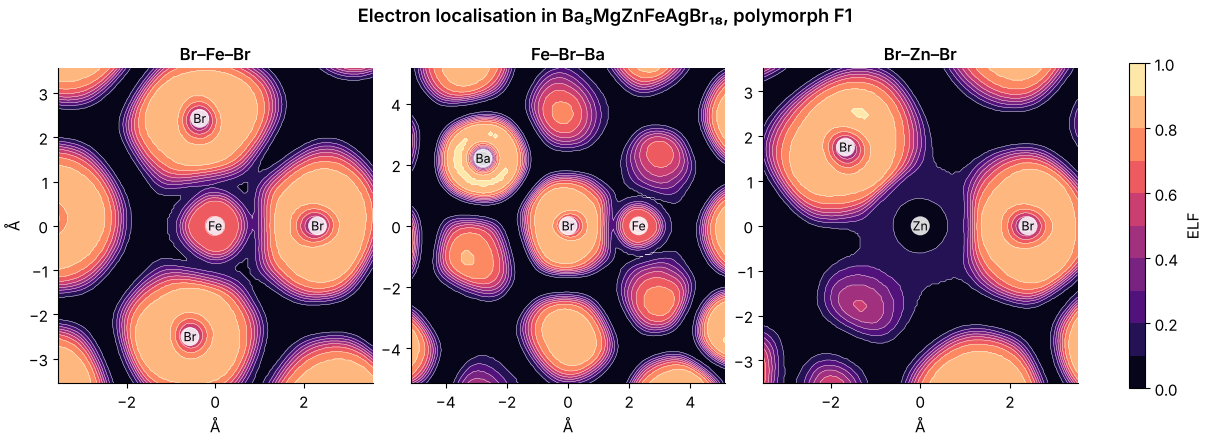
The electron localisation function of the valence electrons in planes through Br–Fe–Br, Fe–Br–Ba and Br–Zn–Br. Atoms within 0.35 Å of a plane are labelled, and values inside their cores mean nothing. Any specks or ragged edges where the density is low are numerical noise.

VASP averages an electron's electrostatic energy in the smooth density over a small sphere round each nucleus. Between atoms of one element, a lower energy tends to bind the core electrons more tightly. It isn't a core level, which also feels exchange and correlation, and the true shape of the atom's own shells inside its sphere. So calculated core levels can split by more or less. These are VASP's values in eV, with the atoms in order of atomic number.

```
 average (electrostatic) potential at core
       1 -42.7579       2 -96.8216       3 -71.4634       4 -67.9344       5 -67.4853
       6 -67.6248       7 -67.9526       8 -67.3711       9 -67.6105      10 -67.6932
      11 -67.5420      12 -67.8993      13 -67.2973      14 -68.1282      15 -67.9823
      16 -67.2723      17 -67.5962      18 -67.6631      19 -67.6793      20 -67.2541
      21 -67.9983      22 -95.8987      23 -90.4666      24 -90.2441      25 -90.5450
      26 -90.2694      27 -90.5416
```

| Site | Energy at the core (eV) | Below the element's mean (eV) | Madelung potential of the Bader charges (V) | Of the nominal charges (V) |
| --- | --- | --- | --- | --- |
| Ba1 | -90.467 | +0.05 | -10.68 | -13.92 |
| Ba2 | -90.244 | -0.17 | -10.91 | -14.02 |
| Ba3 | -90.545 | +0.13 | -10.37 | -13.24 |
| Ba4 | -90.269 | -0.14 | -10.70 | -13.90 |
| Ba5 | -90.542 | +0.13 | -10.42 | -13.59 |
| Mg | -42.758 | 0.00 | -13.03 | -15.92 |
| Zn | -71.463 | 0.00 | -9.96 | -16.94 |
| Fe | -96.822 | 0.00 | -12.11 | -18.47 |
| Ag | -95.899 | 0.00 | -5.51 | -13.36 |
| Br1 | -67.934 | +0.27 | +5.29 | +7.36 |
| Br2 | -67.485 | -0.18 | +4.20 | +8.38 |
| Br3 | -67.625 | -0.04 | +4.45 | +7.21 |
| Br4 | -67.953 | +0.29 | +6.26 | +9.24 |
| Br5 | -67.371 | -0.29 | +6.45 | +7.89 |
| Br6 | -67.611 | -0.06 | +6.94 | +9.33 |
| Br7 | -67.693 | +0.03 | +5.49 | +9.38 |
| Br8 | -67.542 | -0.12 | +6.16 | +9.39 |
| Br9 | -67.899 | +0.23 | +3.81 | +6.00 |
| Br10 | -67.297 | -0.37 | +6.04 | +6.72 |
| Br11 | -68.128 | +0.46 | +7.11 | +8.67 |
| Br12 | -67.982 | +0.32 | +5.93 | +7.14 |
| Br13 | -67.272 | -0.39 | +6.20 | +7.51 |
| Br14 | -67.596 | -0.07 | +4.20 | +7.34 |
| Br15 | -67.663 | 0.00 | +5.06 | +9.92 |
| Br16 | -67.679 | +0.01 | +7.20 | +9.37 |
| Br17 | -67.254 | -0.41 | +5.81 | +7.55 |
| Br18 | -67.998 | +0.33 | +5.55 | +9.22 |

The Madelung potentials are Ewald sums over point charges at the other nuclei. A higher one binds electrons more tightly, but it leaves out the atom's own charge and the shapes of its neighbours, so it need not follow small shifts. Their energy, E = ½ Σ qV, is -3.86 eV per atom with the Bader charges and -7.67 with the nominal ones.

## Elastic constants of Ba5MgZnFeAgBr18, polymorph F1

The elastic tensor says how hard the crystal is to deform in each way, and so whether it is mechanically stable, how stiff a polycrystal or a film of it would be, and how fast sound travels in it. It is found here by straining the cell a little, relaxing the atoms and reading the stress.

The values are for this polymorph's structure F1-1.

### The set-up

The calculations are in VASP, with the projector augmented-wave method, plane waves up to 600 eV and r²SCAN+rVV10 with a Hubbard U of 2.4 eV on Fe's d shell (fitted to HSE06's moment). The cell has 27 atoms, and its k-mesh is 2×2×2, centred on Γ. There is no spin–orbit coupling. Every distorted cell keeps that mesh and the same Fourier grids, of which the finer is 192×200×200, so that the errors of the grids cancel between cells. VASP calculates one fixed geometry at a time, which is called a point, and a quasi-Newton optimiser outside it moves the atoms between points, with a first guess at the curvatures that it corrects as it goes. The U comes from a separate calculation on this compound, and is held fixed as the cell is strained. No error bar here covers its uncertainty. The spins are parallel, since no other order had been established for this structure in a cell of this size. The cell's moment is 5.00 μB, and the moments within the atoms' spheres are 3.96 μB on Fe.

The U and these settings move the minimum a little, so the cell was relaxed again, from where an earlier relaxation had ended, and then the atoms alone. The points' volumes were 833.24, 850.01, 832.94, 833.15, 833.15, 833.15, 833.15, 833.15, 833.15 and 833.15 Å³. The second is a deliberate change, which tests the stress against the energy. A soft crystal's stress depends strongly on where its atoms sit, so the limit on forces is 3 meV/Å, or 6 after eight points. VASP's input for the last of these points was:

```
ENCUT = 600
PREC = Normal
LASPH = True
GGA_COMPAT = False
LMAXMIX = 6
LREAL = False
ISIF = 2
ALGO = Normal
EDIFF = 1.35e-06
NELM = 100
NELMIN = 14
NBANDS = 139
ISMEAR = 0
SIGMA = 0.03
NGXF = 192
NGYF = 200
NGZF = 200
NGX = 60
NGY = 60
NGZ = 64
AMIX = 0.2
AMIX_MAG = 0.6
BMIX_MAG = 0.3
AMIN = 0.03
ISPIN = 2
MAGMOM = 0.0 3.831 0.0 0.0 0.0 0.0 0.0 0.0 0.0 0.0 0.0 0.0 0.0 0.0 0.0 0.0 0.0 0.0 0.0 0.0 0.0 0.0 0.0 0.0 0.0 0.0 0.0
LDAU = True
LDAUTYPE = 2
LDAUL = -1 2 -1 -1 -1 -1
LDAUU = 0.0 2.4 0.0 0.0 0.0 0.0
LDAUJ = 0 0 0 0 0 0
METAGGA = R2SCAN
LUSE_VDW = True
IVDW_NL = 2
BPARAM = 11.95
CPARAM = 0.0093
```

At the first point the electrons settled in these cycles, whose columns are the step, the energy in eV, its change, the change of the band energy, the number of evaluations, and the residuals of the orbitals and of the density:

```
DAV:   1     0.302056972874E+04    0.30206E+04   -0.94354E+04  5925   0.177E+03
DAV:   2     0.246241065093E+03   -0.27743E+04   -0.26778E+04  7215   0.667E+02
DAV:   3    -0.438885607224E+03   -0.68513E+03   -0.65951E+03  9090   0.318E+02
DAV:   4    -0.523829244255E+03   -0.84944E+02   -0.81374E+02  9585   0.145E+02
DAV:   5    -0.531185153310E+03   -0.73559E+01   -0.70116E+01  9360   0.393E+01
DAV:   6    -0.532032346587E+03   -0.84719E+00   -0.81940E+00  9180   0.102E+01    0.225E+01
DAV:   7    -0.468665268696E+03    0.63367E+02   -0.52072E+01  8670   0.869E+01    0.118E+01
DAV:   8    -0.466988290102E+03    0.16770E+01   -0.91143E+00  9420   0.495E+01    0.870E+00
DAV:   9    -0.466717380102E+03    0.27091E+00   -0.18411E+00  8955   0.623E+00    0.768E+00
DAV:  10    -0.466471915180E+03    0.24546E+00   -0.20687E+00  8310   0.154E+01    0.335E+00
DAV:  11    -0.466584801601E+03   -0.11289E+00   -0.68800E-01  9315   0.981E+00    0.203E+00
DAV:  12    -0.466567532237E+03    0.17269E-01   -0.64459E-02  8940   0.310E+00    0.146E+00
DAV:  13    -0.466569119624E+03   -0.15874E-02   -0.30725E-02  8400   0.109E+00    0.755E-01
DAV:  14    -0.466572499167E+03   -0.33795E-02   -0.11964E-02  9105   0.177E+00    0.310E-01
DAV:  15    -0.466573550753E+03   -0.10516E-02   -0.60853E-03  8475   0.607E-01    0.143E-01
DAV:  16    -0.466573443937E+03    0.10682E-03   -0.13438E-03  8865   0.364E-01    0.619E-02
DAV:  17    -0.466573477111E+03   -0.33174E-04   -0.16572E-04  9120   0.976E-02    0.562E-02
DAV:  18    -0.466573506583E+03   -0.29472E-04   -0.40069E-05  8070   0.604E-02    0.251E-02
DAV:  19    -0.466573508985E+03   -0.24018E-05   -0.24500E-05  8280   0.355E-02    0.122E-02
DAV:  20    -0.466573507077E+03    0.19076E-05   -0.34745E-06  5250   0.232E-02    0.683E-03
DAV:  21    -0.466573507105E+03   -0.28333E-07   -0.45609E-06  5190   0.159E-02
```

For each point the next listing has VASP's last cycle, its energy in eV and its stress, and then the largest force. The stress is in kbar, in the order xx, yy, zz, xy, yz, zx, and is positive in compression. Below, stresses are multiplied by −0.1, to be in GPa and positive in tension, and are put in the order xx, yy, zz, yz, xz, xy.

```
point 1
DAV:  21    -0.466573507105E+03   -0.28333E-07   -0.45609E-06  5190   0.159E-02
   1 F= -.46657351E+03 E0= -.46657351E+03  d E =-.226056E-12  mag=     4.9999
  in kB      -0.58319    -0.65334    -0.53694    -0.14154    -0.17035     0.07238
  largest force 177.2 meV/Å
point 2
DAV:  13    -0.466552743850E+03   -0.24300E-06   -0.12987E-06  4035   0.140E-02
   1 F= -.46655274E+03 E0= -.46655274E+03  d E =-.359831E-67  mag=     5.0000
  in kB      -4.54478    -4.48844    -4.52985    -0.09706    -0.09937     0.01163
  largest force 176.8 meV/Å
point 3
DAV:  13    -0.466578716491E+03   -0.30737E-06   -0.26715E-06  4860   0.134E-02
   1 F= -.46657872E+03 E0= -.46657872E+03  d E =-.960621E-80  mag=     5.0000
  in kB      -1.03075    -1.07021    -1.09539    -0.01658    -0.04148    -0.04288
  largest force 25.1 meV/Å
point 4
DAV:   8    -0.466578954245E+03    0.12587E-05   -0.19616E-06  4965   0.109E-02
   1 F= -.46657895E+03 E0= -.46657895E+03  d E =-.184043E-79  mag=     5.0000
  in kB      -1.18251    -1.19910    -1.17714     0.00998     0.02386     0.01781
  largest force 7.3 meV/Å
point 5
DAV:   5    -0.466578951023E+03   -0.29966E-07   -0.41525E-07  3120   0.734E-03
   1 F= -.46657895E+03 E0= -.46657895E+03  d E =-.494417E-79  mag=     5.0000
  in kB      -1.17915    -1.18792    -1.17362     0.01108     0.01409     0.01157
  largest force 16.6 meV/Å
point 6
DAV:  10    -0.466578839097E+03   -0.37726E-07   -0.46474E-06  5385   0.188E-02
   1 F= -.46657884E+03 E0= -.46657884E+03  d E =-.326814E-78  mag=     5.0000
  in kB      -1.19867    -1.20979    -1.22265     0.02058    -0.01467    -0.00554
  largest force 14.3 meV/Å
point 7
DAV:  10    -0.466578971407E+03   -0.11909E-05   -0.43714E-06  5040   0.185E-02
   1 F= -.46657897E+03 E0= -.46657897E+03  d E =-.493555E-78  mag=     5.0000
  in kB      -1.19025    -1.18395    -1.19208     0.01156    -0.00100     0.01297
  largest force 3.1 meV/Å
point 8
DAV:   8    -0.466578980254E+03    0.18386E-06   -0.40727E-06  5865   0.137E-02
   1 F= -.46657898E+03 E0= -.46657898E+03  d E =-.340128E-77  mag=     5.0000
  in kB      -1.14998    -1.17648    -1.16080     0.00036    -0.00302     0.00249
  largest force 11.9 meV/Å
point 9
DAV:  14    -0.466578985011E+03   -0.39108E-08   -0.11780E-07  3120   0.344E-03
   1 F= -.46657899E+03 E0= -.46657899E+03  d E =-.141025E-77  mag=     5.0000
  in kB      -1.16044    -1.17289    -1.16521     0.01325     0.00316     0.00972
  largest force 1.8 meV/Å
point 10
DAV:  14    -0.466578985023E+03    0.40018E-10   -0.49533E-09  2985   0.926E-04
   1 F= -.46657899E+03 E0= -.46657899E+03  d E =-.160776E-77  mag=     5.0000
  in kB      -1.16113    -1.17362    -1.16601     0.01376     0.00300     0.00947
  largest force 2.1 meV/Å
```

The last point's cell, and its atoms' positions in Å and forces in eV/Å, follow. The atoms are in the order 1 Mg, 1 Fe, 1 Zn, 18 Br, 1 Ag and 5 Ba.

```
  volume of cell :      833.15
      direct lattice vectors                 reciprocal lattice vectors
     9.178552119  0.010662860 -0.000926546     0.108938998  0.010828450  0.019141975
    -0.949246651  9.577541881 -0.015669876    -0.000119152  0.104434291  0.021500110
    -1.471557722 -1.953295860  9.479752642     0.000010451  0.000173687  0.105525395

 POSITION                                       TOTAL-FORCE (eV/Angst)
 -----------------------------------------------------------------------------------
      4.60744      8.19337      3.14437        -0.000062      0.000013      0.000176
      0.74421      6.06518      8.71575         0.000494      0.000491     -0.000365
      6.97427      3.20127      1.89559        -0.000119      0.000390     -0.000444
     -1.07126      5.59091      7.12661        -0.000048     -0.000170      0.000262
      4.87164      3.76030      7.35095        -0.000046      0.000399      0.000426
     -0.13555      4.29612      1.29522         0.000178      0.000029     -0.000284
      7.81186      0.93060      2.33468         0.000063     -0.000144     -0.000414
      1.10677     -0.23399      4.76173         0.000048     -0.000287      0.000018
      5.93701      7.70848      5.31731         0.000195     -0.000157      0.000250
      2.88553      6.30778      3.27022         0.000141      0.000287      0.000348
      1.23171      3.34326      5.06419        -0.000332     -0.000041      0.000273
      1.47238      3.86732      9.00404         0.000298      0.000031      0.000257
      0.21290     -0.16901      8.43097        -0.000298     -0.000512     -0.000243
      3.72834      9.31568      0.85492        -0.000204     -0.000212      0.000125
      0.44257      8.25675      1.04945        -0.000107     -0.000208     -0.000035
      6.31797      6.86358      1.77051        -0.000109     -0.000008     -0.000153
      4.71466      3.38180      1.11250        -0.000035     -0.000426     -0.000311
      6.56763      3.99815      4.20348        -0.000227     -0.000126     -0.000147
      4.59645      0.80118      4.34831        -0.000105     -0.000310      0.000012
      5.72578      0.26092      8.22026        -0.000095     -0.000115     -0.000320
      2.22038      7.00662      6.93912        -0.000526     -0.000208      0.000193
      3.81221      4.91198      5.28030         0.001403      0.001540      0.000277
      5.35481      6.75625      8.64318        -0.000210      0.000219     -0.000060
     -0.34210      6.28807      3.93743         0.000001     -0.000123      0.000059
      7.60502      1.36919      5.86797         0.000191     -0.000225      0.000172
      2.86563      1.16908      7.21145        -0.000459      0.000011      0.000078
      2.02170      1.76527      2.24015        -0.000030     -0.000138     -0.000148
 -----------------------------------------------------------------------------------
    total drift:                               -0.000130     -0.003202     -0.002998
```

This is the unstrained structure of polymorph F1. Reduced by its symmetry, with the conventional cell in Å and degrees and one atom of each site, it is:

```
P1; a 9.179, b 9.624, c 9.790, α 100.7, β 98.7, γ 95.6
Ba 0.822 0.891 0.913
Ba 0.106 0.741 0.417
Ba 0.956 0.268 0.620
Ba 0.463 0.277 0.761
Ba 0.282 0.232 0.237
Mg 0.651 0.923 0.333
Zn 0.831 0.374 0.201
Fe 0.314 0.821 0.921
Ag 0.570 0.626 0.558
Br 0.080 0.737 0.753
Br 0.712 0.550 0.776
Br 0.057 0.477 0.137
Br 0.906 0.146 0.247
Br 0.209 0.078 0.502
Br 0.832 0.919 0.563
Br 0.445 0.729 0.346
Br 0.267 0.458 0.535
Br 0.375 0.597 0.951
Br 0.183 0.164 0.890
Br 0.523 0.991 0.092
Br 0.158 0.885 0.112
Br 0.796 0.754 0.188
Br 0.572 0.377 0.118
Br 0.839 0.507 0.444
Br 0.593 0.177 0.459
Br 0.784 0.203 0.868
Br 0.451 0.881 0.733
Ba has 8 or 9 Br at 3.17–3.76 Å; Mg has 5 Br at 2.56–2.70 Å; Zn has 4 Br at 2.40–2.48 Å; Fe has 5 Br at 2.33–2.57 Å; Ag has 5 Br at 2.60–3.11 Å.
```

Tensors and directions refer to the frame that has x along a and y in the plane of a and b. In it the conventional cell's vectors, in Å, are:

```
a = 9.1786 0.0107 -0.0009
b = -0.9492 9.5775 -0.0157
c = -1.4716 -1.9533 9.4798
```

### The strained cells

Hooke's law in Voigt's notation is σ = C ε, where the indices 1 to 6 stand for xx, yy, zz, yz, xz and xy, and a shear is the engineering strain, twice the tensor's entry. The symmetry of this cell leaves 21 independent constants. Each strain gives six stresses, and 6 strains fix them all. Each is taken with both signs, and half the difference of the two stresses is used, which cancels the stress at rest and the term of second order. In each run the first point has the atoms carried along by the strain, and the later ones relax them at a fixed cell. The last geometry is calculated again, from its own orbitals, since the stress settles later than the energy. The forces' change between such repeats is their noise, and can take them a little over the limit.

Strain 1 is ε₁ = 1%.

```
point 1
DAV:  20    -0.466562119810E+03    0.98145E-06   -0.35323E-06  5265   0.243E-02
   1 F= -.46656212E+03 E0= -.46656212E+03  d E =-.286256E-14  mag=     5.0000
  in kB      -7.52926    -3.45234    -3.69526    -0.17692     0.31661    -0.07094
  largest force 99.2 meV/Å
point 2
DAV:  10    -0.466567540739E+03   -0.74895E-06   -0.51848E-06  6540   0.128E-02
   1 F= -.46656754E+03 E0= -.46656754E+03  d E =-.116806E-10  mag=     5.0000
  in kB      -5.16899    -2.50668    -2.28318    -0.08300     0.35359    -0.13945
  largest force 17.5 meV/Å
point 3
DAV:   9    -0.466567684195E+03    0.28871E-06   -0.72444E-06  7050   0.191E-02
   1 F= -.46656768E+03 E0= -.46656768E+03  d E =-.555097E-81  mag=     5.0000
  in kB      -5.41488    -2.62440    -2.56821    -0.05070     0.30758    -0.09754
  largest force 15.2 meV/Å
point 4
DAV:  10    -0.466567728005E+03   -0.27500E-06   -0.12988E-06  3675   0.123E-02
   1 F= -.46656773E+03 E0= -.46656773E+03  d E =-.420563E-76  mag=     5.0000
  in kB      -5.46727    -2.66127    -2.54486    -0.12201     0.32773    -0.10708
  largest force 7.4 meV/Å
point 5
DAV:  14    -0.466567785352E+03   -0.16007E-08   -0.88233E-08  3120   0.400E-03
   1 F= -.46656779E+03 E0= -.46656779E+03  d E =-.176960E-72  mag=     5.0000
  in kB      -5.39649    -2.61507    -2.48121    -0.09079     0.33508    -0.11870
  largest force 3.2 meV/Å
point 6
DAV:  14    -0.466567790493E+03   -0.22814E-07   -0.57848E-08  3120   0.321E-03
   1 F= -.46656779E+03 E0= -.46656779E+03  d E =-.612257E-71  mag=     5.0000
  in kB      -5.40629    -2.62610    -2.51040    -0.09517     0.32548    -0.11206
  largest force 2.6 meV/Å
point 7
DAV:  14    -0.466567790475E+03   -0.17026E-08   -0.62229E-09  3120   0.115E-03
   1 F= -.46656779E+03 E0= -.46656779E+03  d E =-.291048E-70  mag=     5.0000
  in kB      -5.40442    -2.62337    -2.50882    -0.09536     0.32573    -0.11197
  largest force 2.3 meV/Å
```

The last point's cell, positions and forces are:

```
  volume of cell :      841.48
      direct lattice vectors                 reciprocal lattice vectors
     9.270337600  0.010662900 -0.000926500     0.107860395  0.010828451  0.019141976
    -0.958739200  9.577541900 -0.015669900    -0.000117973  0.104434291  0.021500111
    -1.486273300 -1.953295900  9.479752600     0.000010347  0.000173687  0.105525395

 POSITION                                       TOTAL-FORCE (eV/Angst)
 -----------------------------------------------------------------------------------
      4.64928      8.17908      3.14637         0.000033      0.000129      0.000018
      0.74887      6.05654      8.72058        -0.000290     -0.000214      0.000442
      7.04222      3.20043      1.90308        -0.000372      0.000102      0.000851
     -1.07966      5.60279      7.13409        -0.000539     -0.000015     -0.000518
      4.89497      3.77995      7.35042         0.000251     -0.000045      0.000347
     -0.15556      4.29439      1.29847         0.000028      0.000212      0.000064
      7.89297      0.93070      2.32727         0.000011      0.000221      0.000241
      1.12440     -0.23454      4.75287         0.000083      0.000156      0.000046
      6.00048      7.69920      5.31290        -0.000100      0.000132      0.000054
      2.91159      6.30456      3.27552        -0.000225     -0.000025      0.000109
      1.24161      3.34204      5.06258        -0.000128      0.000084      0.000017
      1.46961      3.85562      9.00625         0.000276     -0.000609     -0.000004
      0.22497     -0.13176      8.42862        -0.000082      0.000145     -0.000064
      3.75935      9.29885      0.85953         0.000219      0.000258      0.000096
      0.45263      8.26891      1.04817        -0.000445      0.000151      0.000377
      6.38276      6.86810      1.77567        -0.000088      0.000034     -0.000100
      4.78263      3.37268      1.10951        -0.000188      0.000215      0.000014
      6.64390      3.99263      4.21273         0.000187      0.000041      0.000102
      4.64789      0.79046      4.34635        -0.000103      0.000246     -0.000034
      5.78732      0.26487      8.20020        -0.000015      0.000097      0.000068
      2.22223      7.00687      6.94684         0.001069     -0.000078     -0.001045
      3.83628      4.92802      5.28972         0.000330     -0.002025     -0.001051
      5.41362      6.76167      8.64978         0.000032     -0.000016     -0.000109
     -0.34519      6.28202      3.93775         0.000041      0.000202      0.000084
      7.69664      1.35038      5.85218         0.000073      0.000292     -0.000034
      2.90567      1.16513      7.20607         0.000046      0.000150     -0.000099
      2.05130      1.77651      2.23714        -0.000102      0.000162      0.000129
 -----------------------------------------------------------------------------------
    total drift:                               -0.007945     -0.002299     -0.008144
```

Strain 1 reversed is ε₁ = −1%.

```
point 1
DAV:  21    -0.466561245245E+03   -0.88803E-07   -0.42864E-06  5205   0.151E-02
   1 F= -.46656125E+03 E0= -.46656125E+03  d E =-.530353E-12  mag=     4.9999
  in kB       5.68064     1.22093     1.48688     0.24956    -0.33722     0.08929
  largest force 110.8 meV/Å
point 2
DAV:  10    -0.466566677836E+03    0.12344E-05   -0.12629E-05  8520   0.228E-02
   1 F= -.46656668E+03 E0= -.46656668E+03  d E =-.191662E-11  mag=     5.0000
  in kB       3.32552     0.29060     0.15813     0.12008    -0.36612     0.19108
  largest force 11.5 meV/Å
point 3
DAV:   8    -0.466566757874E+03   -0.59594E-07   -0.11250E-05  7575   0.174E-02
   1 F= -.46656676E+03 E0= -.46656676E+03  d E =-.469415E-11  mag=     5.0000
  in kB       3.43594     0.35198     0.32320     0.10409    -0.33185     0.14883
  largest force 10.8 meV/Å
point 4
DAV:   9    -0.466566822358E+03   -0.27229E-06   -0.87563E-07  3465   0.117E-02
   1 F= -.46656682E+03 E0= -.46656682E+03  d E =-.396860E-11  mag=     5.0000
  in kB       3.42766     0.33201     0.28221     0.13381    -0.34816     0.15511
  largest force 3.2 meV/Å
point 5
DAV:  14    -0.466566824134E+03   -0.57480E-08   -0.47440E-08  3090   0.257E-03
   1 F= -.46656682E+03 E0= -.46656682E+03  d E =-.319210E-11  mag=     5.0000
  in kB       3.40469     0.32458     0.26597     0.13224    -0.34297     0.15742
  largest force 2.7 meV/Å
point 6
DAV:  14    -0.466566824088E+03    0.10186E-09   -0.28612E-09  3120   0.778E-04
   1 F= -.46656682E+03 E0= -.46656682E+03  d E =-.319361E-11  mag=     5.0000
  in kB       3.40553     0.32544     0.26623     0.13230    -0.34298     0.15737
  largest force 1.7 meV/Å
```

The last point's cell, positions and forces are:

```
  volume of cell :      824.81
      direct lattice vectors                 reciprocal lattice vectors
     9.086766600  0.010662900 -0.000926500     0.110039392  0.010828450  0.019141975
    -0.939754200  9.577541900 -0.015669900    -0.000120357  0.104434291  0.021500111
    -1.456842100 -1.953295900  9.479752600     0.000010556  0.000173687  0.105525395

 POSITION                                       TOTAL-FORCE (eV/Angst)
 -----------------------------------------------------------------------------------
      4.56542      8.20569      3.14266         0.000078      0.000164     -0.000203
      0.73673      6.08139      8.71048        -0.000766      0.001042     -0.000621
      6.90909      3.20229      1.88222         0.000101     -0.001268      0.000089
     -1.06351      5.57433      7.11994        -0.000222      0.000112     -0.000088
      4.84663      3.74164      7.35189         0.000216      0.000066     -0.000186
     -0.11172      4.29754      1.28965         0.000344      0.000173     -0.000040
      7.73089      0.92987      2.33877        -0.000073     -0.000293      0.000331
      1.08767     -0.23492      4.76950         0.000181     -0.000207     -0.000073
      5.87304      7.71489      5.32283        -0.000610     -0.000386     -0.000544
      2.85929      6.30971      3.26512         0.000290     -0.000224     -0.000516
      1.22137      3.34264      5.06604        -0.000261     -0.000161     -0.000141
      1.48049      3.88820      9.00130        -0.000405     -0.000111      0.000403
      0.20166     -0.21683      8.43275         0.000589      0.000297      0.000906
      3.69750      9.33380      0.85138         0.000134      0.000226     -0.000124
      0.43337      8.24288      1.05339         0.000104      0.000203     -0.000003
      6.25298      6.85810      1.76541         0.000263     -0.000390     -0.000056
      4.64739      3.39192      1.11282        -0.000406      0.000102     -0.000293
      6.49207      3.99924      4.19086        -0.000731      0.000088      0.000511
      4.54470      0.80830      4.35163         0.000257      0.000158     -0.000038
      5.66422      0.25785      8.23885         0.000361     -0.000161      0.000175
      2.21383      7.01376      6.92989        -0.000456      0.000300      0.000769
      3.78192      4.90949      5.28285         0.001405     -0.000407     -0.000952
      5.29962      6.75211      8.63881        -0.000064      0.000083      0.000220
     -0.34039      6.29068      3.93893        -0.000177      0.000036     -0.000013
      7.51428      1.38635      5.88180        -0.000302      0.000109      0.000020
      2.82360      1.17305      7.21736         0.000255      0.000209      0.000008
      1.99504      1.75217      2.24353        -0.000107      0.000239      0.000459
 -----------------------------------------------------------------------------------
    total drift:                                0.008335      0.005690     -0.002675
```

Strain 2 is ε₂ = 1%.

```
point 1
DAV:  20    -0.466563079549E+03    0.97864E-06   -0.32914E-06  5160   0.243E-02
   1 F= -.46656308E+03 E0= -.46656308E+03  d E =-.370331E-13  mag=     5.0000
  in kB      -3.44522    -7.21627    -3.28051     0.21119     0.23714    -0.04257
  largest force 193.2 meV/Å
point 2
DAV:  10    -0.466569929920E+03    0.21104E-06   -0.66176E-06  6765   0.150E-02
   1 F= -.46656993E+03 E0= -.46656993E+03  d E =-.130963E-79  mag=     5.0000
  in kB      -2.49134    -4.16261    -2.36891     0.18285     0.25398    -0.18619
  largest force 54.7 meV/Å
point 3
DAV:  10    -0.466570060403E+03    0.52098E-06   -0.12608E-06  3465   0.104E-02
   1 F= -.46657006E+03 E0= -.46657006E+03  d E =-.121307E-71  mag=     5.0000
  in kB      -2.61594    -4.58432    -2.53449     0.16478     0.19766    -0.16296
  largest force 14.0 meV/Å
point 4
DAV:  10    -0.466570157468E+03   -0.65699E-06   -0.17755E-06  3885   0.979E-03
   1 F= -.46657016E+03 E0= -.46657016E+03  d E =-.758659E-70  mag=     5.0000
  in kB      -2.63666    -4.69044    -2.50814     0.17100     0.22992    -0.14838
  largest force 18.7 meV/Å
point 5
DAV:  14    -0.466570171632E+03   -0.10470E-07   -0.71262E-08  3120   0.320E-03
   1 F= -.46657017E+03 E0= -.46657017E+03  d E =-.101258E-69  mag=     5.0000
  in kB      -2.58183    -4.52198    -2.47244     0.17645     0.23519    -0.16141
  largest force 5.8 meV/Å
point 6
DAV:  14    -0.466570176873E+03    0.16775E-07   -0.49532E-08  3120   0.304E-03
   1 F= -.46657018E+03 E0= -.46657018E+03  d E =-.114290E-69  mag=     5.0000
  in kB      -2.58789    -4.53758    -2.47500     0.17491     0.23030    -0.15669
  largest force 1.9 meV/Å
point 7
DAV:  14    -0.466570176887E+03    0.54570E-09   -0.40238E-09  3075   0.905E-04
   1 F= -.46657018E+03 E0= -.46657018E+03  d E =-.128785E-69  mag=     5.0000
  in kB      -2.58900    -4.53772    -2.47587     0.17489     0.23044    -0.15682
  largest force 1.6 meV/Å
```

The last point's cell, positions and forces are:

```
  volume of cell :      841.48
      direct lattice vectors                 reciprocal lattice vectors
     9.178552100  0.010769500 -0.000926500     0.108938998  0.010721238  0.019141975
    -0.949246700  9.673317300 -0.015669900    -0.000119153  0.103400288  0.021500111
    -1.471557700 -1.972828900  9.479752600     0.000010450  0.000171967  0.105525395

 POSITION                                       TOTAL-FORCE (eV/Angst)
 -----------------------------------------------------------------------------------
      4.59034      8.26060      3.15102         0.000136      0.000092     -0.000073
      0.74753      6.12007      8.72138         0.000683     -0.000659      0.000336
      6.97811      3.23010      1.90369        -0.000182      0.000621      0.000692
     -1.06933      5.66483      7.12703        -0.000000      0.000080     -0.000190
      4.86735      3.80879      7.35880        -0.000082      0.000045      0.000024
     -0.14108      4.33944      1.30115        -0.000054      0.000175      0.000095
      7.82229      0.95628      2.32235        -0.000048     -0.000114      0.000127
      1.11679     -0.24563      4.75497         0.000012      0.000062     -0.000202
      5.93714      7.78293      5.31504         0.000003     -0.000007     -0.000359
      2.88047      6.36588      3.28384        -0.000151     -0.000121     -0.000024
      1.23515      3.36001      5.06022         0.000105      0.000363     -0.000118
      1.47216      3.92230      9.01633         0.000256     -0.001083      0.000138
      0.22198     -0.14335      8.42661         0.000153      0.000072      0.000086
      3.72648      9.40256      0.86456        -0.000124      0.000123     -0.000122
      0.43915      8.35426      1.04413        -0.000169     -0.000112      0.000056
      6.31459      6.94925      1.77311         0.000076     -0.000054     -0.000113
      4.71922      3.40907      1.11054        -0.000000      0.000189     -0.000075
      6.57466      4.02719      4.21127         0.000329      0.000100     -0.000002
      4.60566      0.79642      4.34406         0.000044      0.000178     -0.000172
      5.72486      0.25415      8.20271         0.000026      0.000074     -0.000054
      2.22150      7.06513      6.94788         0.000474     -0.000178     -0.000435
      3.80286      4.95442      5.28807        -0.001496     -0.000027      0.000581
      5.34099      6.82942      8.63756        -0.000025     -0.000028      0.000083
     -0.35381      6.35385      3.93479        -0.000044     -0.000135     -0.000103
      7.61258      1.35840      5.84807         0.000035      0.000095     -0.000128
      2.87060      1.20310      7.20732         0.000158      0.000057     -0.000117
      2.02175      1.77671      2.23417        -0.000113      0.000194      0.000068
 -----------------------------------------------------------------------------------
    total drift:                                0.000034      0.001807     -0.004102
```

Strain 2 reversed is ε₂ = −1%.

```
point 1
DAV:  21    -0.466561949015E+03   -0.11618E-06   -0.38049E-06  5025   0.154E-02
   1 F= -.46656195E+03 E0= -.46656195E+03  d E =-.142811E-15  mag=     4.9999
  in kB       1.22391     5.33191     1.02916    -0.19912    -0.23463     0.07631
  largest force 207.8 meV/Å
point 2
DAV:  11    -0.466569058431E+03   -0.32504E-06   -0.87260E-07  4125   0.107E-02
   1 F= -.46656906E+03 E0= -.46656906E+03  d E =-.122877E-10  mag=     5.0000
  in kB       0.31221     2.28661     0.19008    -0.22234    -0.28699     0.21918
  largest force 23.4 meV/Å
point 3
DAV:   8    -0.466569166435E+03    0.24215E-06   -0.81263E-07  3900   0.974E-03
   1 F= -.46656917E+03 E0= -.46656917E+03  d E =-.116136E-84  mag=     5.0000
  in kB       0.39864     2.45437     0.30266    -0.15286    -0.23322     0.20939
  largest force 5.9 meV/Å
point 4
DAV:   9    -0.466569191172E+03   -0.48441E-06   -0.66810E-07  3345   0.115E-02
   1 F= -.46656919E+03 E0= -.46656919E+03  d E =-.988566E-11  mag=     5.0000
  in kB       0.38510     2.48856     0.30405    -0.16095    -0.24420     0.20077
  largest force 4.0 meV/Å
point 5
DAV:  14    -0.466569200402E+03    0.12697E-08   -0.57806E-08  3120   0.326E-03
   1 F= -.46656920E+03 E0= -.46656920E+03  d E =-.112267E-10  mag=     5.0000
  in kB       0.36421     2.45365     0.29498    -0.16597    -0.24721     0.20785
  largest force 2.4 meV/Å
point 6
DAV:  14    -0.466569200429E+03   -0.14188E-09   -0.64952E-09  3120   0.113E-03
   1 F= -.46656920E+03 E0= -.46656920E+03  d E =-.119166E-10  mag=     5.0000
  in kB       0.36276     2.45236     0.29405    -0.16618    -0.24710     0.20789
  largest force 1.9 meV/Å
```

The last point's cell, positions and forces are:

```
  volume of cell :      824.81
      direct lattice vectors                 reciprocal lattice vectors
     9.178552100  0.010556300 -0.000926500     0.108938998  0.010937829  0.019141975
    -0.949246700  9.481766500 -0.015669900    -0.000119153  0.105489183  0.021500110
    -1.471557700 -1.933762900  9.479752600     0.000010450  0.000175441  0.105525395

 POSITION                                       TOTAL-FORCE (eV/Angst)
 -----------------------------------------------------------------------------------
      4.62526      8.12658      3.13741         0.000141      0.000148      0.000037
      0.73846      6.01802      8.70935        -0.000906      0.001545     -0.000583
      6.97078      3.16953      1.88436        -0.000180      0.000131      0.000190
     -1.07462      5.51510      7.12606         0.000251     -0.000257      0.000258
      4.87428      3.71389      7.34239        -0.000379     -0.000023      0.000079
     -0.12895      4.25031      1.28912         0.000230      0.000198     -0.000192
      7.80052      0.90275      2.34658         0.000131     -0.000326     -0.000201
      1.09523     -0.22373      4.76926         0.000634      0.000017      0.000149
      5.93608      7.63243      5.32011         0.000001     -0.000123     -0.000039
      2.88986      6.25097      3.25649        -0.000655      0.000037     -0.000093
      1.23039      3.32430      5.06912         0.000525      0.000272      0.000107
      1.47237      3.81971      8.99246         0.000376     -0.000268      0.000430
      0.20469     -0.19953      8.43546         0.000272     -0.000107     -0.000021
      3.73017      9.23040      0.84595        -0.000268     -0.000089     -0.000220
      0.44477      8.15967      1.05589         0.000253      0.000007     -0.000427
      6.32054      6.77667      1.76740        -0.000182     -0.000200     -0.000122
      4.70931      3.35562      1.11416        -0.000170     -0.000051     -0.000165
      6.56152      3.96518      4.19412         0.000655     -0.000393      0.000286
      4.58665      0.80377      4.35435        -0.000409      0.000122      0.000168
      5.72577      0.26721      8.23829        -0.000261      0.000160     -0.000313
      2.21858      6.94952      6.92931        -0.000439     -0.001024      0.000068
      3.82927      4.87613      5.27029         0.000463     -0.000407      0.000490
      5.36894      6.68263      8.64971        -0.000161     -0.000038     -0.000008
     -0.33166      6.22081      3.93983         0.000093     -0.000180     -0.000115
      7.59845      1.37851      5.88910         0.000431     -0.000020      0.000098
      2.85977      1.13777      7.21648        -0.000540      0.000375     -0.000103
      2.02356      1.75185      2.24760         0.000095      0.000494      0.000242
 -----------------------------------------------------------------------------------
    total drift:                                0.002055      0.002924      0.000564
```

Strain 3 is ε₃ = 1%.

```
point 1
DAV:  20    -0.466562475882E+03    0.11028E-05   -0.31023E-06  5250   0.223E-02
   1 F= -.46656248E+03 E0= -.46656248E+03  d E =-.675945E-18  mag=     5.0000
  in kB      -3.68609    -3.27699    -7.48178     0.19288    -0.04329     0.00900
  largest force 85.2 meV/Å
point 2
DAV:  12    -0.466568833874E+03    0.13469E-06   -0.16183E-06  4515   0.115E-02
   1 F= -.46656883E+03 E0= -.46656883E+03  d E =-.376817E-11  mag=     5.0000
  in kB      -2.28820    -2.37231    -4.46489     0.18742     0.28594    -0.04178
  largest force 19.3 meV/Å
point 3
DAV:  11    -0.466569148127E+03    0.84908E-06   -0.24243E-06  4365   0.152E-02
   1 F= -.46656915E+03 E0= -.46656915E+03  d E =-.461229E-71  mag=     5.0000
  in kB      -2.48905    -2.48438    -4.90962     0.22315     0.15767    -0.01076
  largest force 20.2 meV/Å
point 4
DAV:  10    -0.466569288820E+03   -0.34502E-06   -0.14274E-06  4395   0.106E-02
   1 F= -.46656929E+03 E0= -.46656929E+03  d E =-.338549E-70  mag=     5.0000
  in kB      -2.55676    -2.52553    -5.02001     0.18030     0.19868    -0.01118
  largest force 15.4 meV/Å
point 5
DAV:  14    -0.466569314781E+03    0.33666E-07   -0.12803E-07  3120   0.449E-03
   1 F= -.46656931E+03 E0= -.46656931E+03  d E =-.321316E-69  mag=     5.0000
  in kB      -2.48248    -2.48340    -4.88707     0.20708     0.21333    -0.02986
  largest force 5.5 meV/Å
point 6
DAV:  14    -0.466569320614E+03   -0.24938E-07   -0.86735E-08  3120   0.419E-03
   1 F= -.46656932E+03 E0= -.46656932E+03  d E =-.219545E-69  mag=     5.0000
  in kB      -2.51082    -2.49824    -4.93249     0.20181     0.19047    -0.01925
  largest force 3.2 meV/Å
point 7
DAV:  14    -0.466569334367E+03    0.12235E-07   -0.55347E-08  3120   0.312E-03
   1 F= -.46656933E+03 E0= -.46656933E+03  d E =-.434300E-69  mag=     5.0000
  in kB      -2.49216    -2.48272    -4.91938     0.19826     0.19526    -0.02272
  largest force 2.0 meV/Å
point 8
DAV:  14    -0.466569334423E+03    0.54606E-08   -0.58123E-09  3030   0.100E-03
   1 F= -.46656933E+03 E0= -.46656933E+03  d E =-.472359E-69  mag=     5.0000
  in kB      -2.49774    -2.48847    -4.92483     0.19867     0.19510    -0.02275
  largest force 1.3 meV/Å
```

The last point's cell, positions and forces are:

```
  volume of cell :      841.48
      direct lattice vectors                 reciprocal lattice vectors
     9.178552100  0.010662900 -0.000935800     0.108938998  0.010828450  0.018952451
    -0.949246700  9.577541900 -0.015826600    -0.000119153  0.104434291  0.021287239
    -1.471557700 -1.953295900  9.574550100     0.000010451  0.000173687  0.104480590

 POSITION                                       TOTAL-FORCE (eV/Angst)
 -----------------------------------------------------------------------------------
      4.60398      8.18607      3.17353        -0.000054     -0.000010     -0.000131
      0.74288      6.06991      8.80725         0.000431      0.000875      0.000218
      6.97044      3.19990      1.94356         0.000099      0.000134     -0.000415
     -1.06566      5.62408      7.19965         0.000063     -0.000202      0.000052
      4.86416      3.77570      7.41012         0.000018     -0.000112     -0.000028
     -0.14009      4.29058      1.33325         0.000038     -0.000041     -0.000103
      7.81520      0.92744      2.35537        -0.000049      0.000027     -0.000026
      1.11515     -0.24300      4.80538        -0.000048     -0.000088     -0.000057
      5.92696      7.69496      5.35563        -0.000210     -0.000064     -0.000161
      2.87591      6.30455      3.31174         0.000061      0.000029      0.000173
      1.22919      3.33631      5.11007        -0.000011      0.000000     -0.000032
      1.46301      3.86777      9.09185         0.000158      0.000025     -0.000053
      0.23068     -0.14443      8.52055         0.000047      0.000026      0.000093
      3.72724      9.30546      0.86968        -0.000008     -0.000029      0.000088
      0.43860      8.26035      1.04542         0.000076     -0.000170     -0.000120
      6.31852      6.86590      1.79471         0.000015     -0.000139      0.000005
      4.73249      3.37653      1.10755        -0.000118      0.000022     -0.000124
      6.55794      3.98653      4.25073         0.000049     -0.000134     -0.000163
      4.59676      0.79348      4.37935         0.000010     -0.000165      0.000017
      5.74225      0.26238      8.27829        -0.000051      0.000072     -0.000008
      2.23248      7.01363      7.03689         0.000073     -0.000097     -0.000144
      3.79364      4.93598      5.34839        -0.000464      0.000372      0.001173
      5.34731      6.75401      8.73946        -0.000067     -0.000082     -0.000108
     -0.35621      6.28121      3.97914        -0.000022     -0.000097     -0.000027
      7.61246      1.34616      5.90578        -0.000059     -0.000045     -0.000106
      2.87697      1.16830      7.27307         0.000006     -0.000026     -0.000041
      2.02773      1.76636      2.25814         0.000018     -0.000082      0.000026
 -----------------------------------------------------------------------------------
    total drift:                                0.004473     -0.006750     -0.010974
```

Strain 3 reversed is ε₃ = −1%.

```
point 1
DAV:  21    -0.466561214145E+03    0.86617E-07   -0.39645E-06  5100   0.152E-02
   1 F= -.46656121E+03 E0= -.46656121E+03  d E =-.276908E-13  mag=     4.9999
  in kB       1.48689     1.02988     5.69165    -0.18002     0.04835     0.01015
  largest force 88.0 meV/Å
point 2
DAV:  12    -0.466568148965E+03   -0.61969E-06   -0.11633E-06  3990   0.107E-02
   1 F= -.46656815E+03 E0= -.46656815E+03  d E =-.894963E-13  mag=     5.0000
  in kB       0.14868     0.18722     2.72306    -0.19517    -0.26851     0.04147
  largest force 16.4 meV/Å
point 3
DAV:  10    -0.466568140823E+03   -0.39580E-06   -0.20301E-06  4170   0.140E-02
   1 F= -.46656814E+03 E0= -.46656814E+03  d E =-.620617E-12  mag=     5.0000
  in kB       0.24890     0.21935     2.88374    -0.20234    -0.24912     0.05933
  largest force 9.1 meV/Å
point 4
DAV:   9    -0.466568260793E+03   -0.71672E-07   -0.62682E-07  3345   0.113E-02
   1 F= -.46656826E+03 E0= -.46656826E+03  d E =-.827063E-12  mag=     5.0000
  in kB       0.27115     0.23671     2.92192    -0.18233    -0.26962     0.06559
  largest force 4.6 meV/Å
point 5
DAV:  14    -0.466568304132E+03   -0.68558E-07   -0.16157E-07  3120   0.394E-03
   1 F= -.46656830E+03 E0= -.46656830E+03  d E =-.247223E-11  mag=     5.0000
  in kB       0.28790     0.24069     2.90714    -0.18035    -0.28133     0.04134
  largest force 3.1 meV/Å
point 6
DAV:  14    -0.466568269103E+03   -0.40072E-07   -0.98058E-08  3120   0.392E-03
   1 F= -.46656827E+03 E0= -.46656827E+03  d E =-.265890E-11  mag=     5.0000
  in kB       0.24883     0.20201     2.82360    -0.17499    -0.28940     0.03761
  largest force 2.4 meV/Å
point 7
DAV:  14    -0.466568269219E+03   -0.26921E-09   -0.65090E-09  3075   0.934E-04
   1 F= -.46656827E+03 E0= -.46656827E+03  d E =-.294623E-11  mag=     5.0000
  in kB       0.24983     0.20341     2.82444    -0.17532    -0.28890     0.03761
  largest force 4.9 meV/Å
```

The last point's cell, positions and forces are:

```
  volume of cell :      824.81
      direct lattice vectors                 reciprocal lattice vectors
     9.178552100  0.010662900 -0.000917200     0.108938998  0.010828450  0.019335328
    -0.949246700  9.577541900 -0.015513200    -0.000119153  0.104434291  0.021717284
    -1.471557700 -1.953295900  9.384955100     0.000010450  0.000173687  0.106591308

 POSITION                                       TOTAL-FORCE (eV/Angst)
 -----------------------------------------------------------------------------------
      4.61164      8.20313      3.11675        -0.000066     -0.000254     -0.000365
      0.74239      6.06093      8.62630         0.000297      0.000803     -0.000472
      6.98214      3.20153      1.83239        -0.000069     -0.000387     -0.001122
     -1.08170      5.55273      7.05836         0.000271     -0.000277     -0.000098
      4.87615      3.74494      7.28822         0.000585     -0.000421      0.000004
     -0.12637      4.30550      1.25586        -0.000010     -0.000409     -0.000114
      7.80883      0.93384      2.31339        -0.000284      0.000185     -0.000018
      1.09576     -0.22454      4.71918         0.000045     -0.000147     -0.000345
      5.94747      7.72287      5.28045        -0.000144     -0.000185     -0.000116
      2.89454      6.31478      3.23031         0.000418     -0.000003      0.000477
      1.23601      3.35139      5.01943        -0.000132     -0.000219     -0.000386
      1.48267      3.86882      8.91817         0.000123     -0.000024     -0.000168
      0.19187     -0.19648      8.34204         0.000080      0.000222      0.000350
      3.72825      9.32647      0.84161         0.000065      0.000212     -0.000107
      0.44498      8.25412      1.05536         0.000163     -0.000137     -0.000167
      6.31726      6.86052      1.75010         0.000482     -0.000445     -0.000221
      4.69545      3.38781      1.11971         0.000327      0.000013      0.000129
      6.58170      4.00582      4.14860         0.000004     -0.000166     -0.000301
      4.59541      0.80888      4.31952         0.000505      0.000136     -0.000185
      5.70619      0.25967      8.16436         0.000083     -0.000019      0.000411
      2.20258      6.99871      6.84231        -0.000138     -0.000126      0.000644
      3.85416      4.88626      5.19435        -0.003192      0.002429      0.002846
      5.35774      6.75647      8.55069         0.000258     -0.000393      0.000157
     -0.32661      6.29300      3.90261         0.000097     -0.000249     -0.000057
      7.59676      1.39461      5.83268        -0.000366      0.000491     -0.000257
      2.84968      1.17009      7.15072         0.000483      0.000033     -0.000109
      2.01501      1.76424      2.22327         0.000114     -0.000662     -0.000412
 -----------------------------------------------------------------------------------
    total drift:                                0.003191      0.003887      0.005317
```

Strain 4 is ε₄ = 1.5%.

```
point 1
DAV:  21    -0.466569528887E+03    0.32688E-06   -0.37534E-06  4935   0.165E-02
   1 F= -.46656953E+03 E0= -.46656953E+03  d E =-.123801E-12  mag=     4.9999
  in kB      -0.63784    -0.75427    -1.16604    -0.13891    -2.38642     0.22419
  largest force 51.4 meV/Å
point 2
DAV:  10    -0.466573430791E+03   -0.99430E-07   -0.40867E-06  5475   0.122E-02
   1 F= -.46657343E+03 E0= -.46657343E+03  d E =-.388966E-12  mag=     5.0000
  in kB      -0.58097    -0.69990    -0.62040    -0.10419    -1.14280     0.23483
  largest force 13.1 meV/Å
point 3
DAV:   9    -0.466573613038E+03   -0.50000E-07   -0.13552E-06  4545   0.108E-02
   1 F= -.46657361E+03 E0= -.46657361E+03  d E =-.133943E-84  mag=     5.0000
  in kB      -0.65353    -0.85315    -0.88558    -0.20317    -1.29869     0.18311
  largest force 8.6 meV/Å
point 4
DAV:   7    -0.466573682005E+03   -0.16712E-06   -0.89370E-06  7680   0.187E-02
   1 F= -.46657368E+03 E0= -.46657368E+03  d E =-.102923E-83  mag=     5.0000
  in kB      -0.67143    -0.82383    -0.85449    -0.14711    -1.33794     0.21743
  largest force 9.4 meV/Å
point 5
DAV:  14    -0.466573547812E+03    0.12606E-07   -0.26556E-07  3120   0.511E-03
   1 F= -.46657355E+03 E0= -.46657355E+03  d E =-.108771E-82  mag=     5.0000
  in kB      -0.62606    -0.75088    -0.72385    -0.12238    -1.33071     0.23570
  largest force 8.5 meV/Å
point 6
DAV:  14    -0.466573698299E+03   -0.42932E-07   -0.13009E-07  3120   0.449E-03
   1 F= -.46657370E+03 E0= -.46657370E+03  d E =-.215813E-81  mag=     5.0000
  in kB      -0.63799    -0.79231    -0.80466    -0.14757    -1.31477     0.21679
  largest force 3.4 meV/Å
point 7
DAV:  14    -0.466573703178E+03   -0.13013E-07   -0.16310E-07  3120   0.419E-03
   1 F= -.46657370E+03 E0= -.46657370E+03  d E =-.312121E-81  mag=     5.0000
  in kB      -0.64130    -0.79789    -0.78187    -0.15422    -1.29682     0.22042
  largest force 2.1 meV/Å
point 8
DAV:  14    -0.466573703140E+03    0.22374E-08   -0.73501E-09  3060   0.126E-03
   1 F= -.46657370E+03 E0= -.46657370E+03  d E =-.415494E-81  mag=     5.0000
  in kB      -0.63808    -0.79422    -0.77863    -0.15378    -1.29710     0.22009
  largest force 2.2 meV/Å
```

The last point's cell, positions and forces are:

```
  volume of cell :      833.10
      direct lattice vectors                 reciprocal lattice vectors
     9.178552100  0.010656000 -0.000846500     0.108938998  0.010685487  0.019061834
    -0.949246700  9.577424400  0.056161700    -0.000119154  0.104278906  0.020718019
    -1.471557700 -1.882197800  9.465102900     0.000010450 -0.000617789  0.105530028

 POSITION                                       TOTAL-FORCE (eV/Angst)
 -----------------------------------------------------------------------------------
      4.60521      8.23169      3.20016        -0.000137     -0.000199     -0.000122
      0.74454      6.14093      8.76585        -0.000162      0.000660     -0.000341
      6.97459      3.21625      1.93266         0.000029     -0.001289     -0.000261
     -1.06326      5.65563      7.17297        -0.000486      0.000193     -0.000269
      4.87336      3.81309      7.39020        -0.000448     -0.000074      0.000485
     -0.14106      4.31128      1.32112        -0.000191      0.000624      0.000308
      7.80458      0.93909      2.35059         0.000036      0.000376     -0.000160
      1.11471     -0.21671      4.76376        -0.000295     -0.000120      0.000167
      5.93209      7.73539      5.36924        -0.000426      0.000583      0.000501
      2.88187      6.34179      3.32007        -0.000181      0.000137      0.000163
      1.22596      3.36887      5.08783         0.000219      0.000591      0.000194
      1.48524      3.94955      9.04770        -0.000288     -0.000258     -0.000244
      0.21815     -0.09062      8.42927        -0.000353      0.000436     -0.000261
      3.71888      9.33895      0.91802         0.000353     -0.000134      0.000133
      0.43530      8.27068      1.11039         0.000370      0.000360      0.000166
      6.30321      6.87519      1.82899         0.000212      0.000010      0.000608
      4.72346      3.39055      1.13193         0.000356      0.000219     -0.000318
      6.56740      4.02064      4.23690         0.000764     -0.000497     -0.001054
      4.59225      0.83231      4.34858        -0.000218     -0.000343     -0.000015
      5.73566      0.31277      8.21910        -0.000362     -0.000075     -0.000030
      2.23135      7.07158      6.99283        -0.000395     -0.000160     -0.000231
      3.80303      4.96417      5.33553         0.001931     -0.001096      0.000330
      5.34875      6.80546      8.68228         0.000002      0.000157      0.000265
     -0.34587      6.31298      3.97147        -0.000098      0.000275      0.000001
      7.61700      1.38349      5.85930        -0.000461     -0.000154      0.000101
      2.87567      1.21933      7.21432         0.000123      0.000127     -0.000009
      2.01790      1.78222      2.25214         0.000104     -0.000348     -0.000104
 -----------------------------------------------------------------------------------
    total drift:                               -0.000185     -0.002853     -0.009324
```

Strain 4 reversed is ε₄ = −1.5%.

```
point 1
DAV:  21    -0.466569803737E+03    0.17734E-06   -0.44709E-06  5205   0.181E-02
   1 F= -.46656980E+03 E0= -.46656980E+03  d E =-.340412E-83  mag=     4.9999
  in kB      -1.61787    -1.46624    -1.02373     0.15337     2.36983    -0.19745
  largest force 52.5 meV/Å
point 2
DAV:  10    -0.466573826522E+03   -0.92149E-06   -0.44983E-06  5580   0.128E-02
   1 F= -.46657383E+03 E0= -.46657383E+03  d E =-.301375E-75  mag=     5.0000
  in kB      -1.63106    -1.51404    -1.43446     0.13210     1.21803    -0.21442
  largest force 13.2 meV/Å
point 3
DAV:   8    -0.466573933124E+03    0.42981E-06   -0.12064E-05  7950   0.239E-02
   1 F= -.46657393E+03 E0= -.46657393E+03  d E =-.206840E-75  mag=     5.0000
  in kB      -1.64023    -1.47449    -1.43710     0.19569     1.29988    -0.16933
  largest force 9.1 meV/Å
point 4
DAV:   9    -0.466573941965E+03   -0.35187E-06   -0.88131E-07  3540   0.122E-02
   1 F= -.46657394E+03 E0= -.46657394E+03  d E =-.180623E-74  mag=     5.0000
  in kB      -1.66093    -1.54942    -1.50634     0.15995     1.30090    -0.18741
  largest force 3.6 meV/Å
point 5
DAV:  14    -0.466573949456E+03   -0.15661E-07   -0.57527E-08  3120   0.303E-03
   1 F= -.46657395E+03 E0= -.46657395E+03  d E =-.281804E-74  mag=     5.0000
  in kB      -1.66952    -1.55479    -1.51084     0.16055     1.27957    -0.18538
  largest force 3.2 meV/Å
point 6
DAV:  14    -0.466573955227E+03   -0.50750E-08   -0.37567E-08  3120   0.257E-03
   1 F= -.46657396E+03 E0= -.46657396E+03  d E =-.355282E-74  mag=     5.0000
  in kB      -1.66379    -1.54447    -1.50821     0.15825     1.27811    -0.18642
  largest force 1.7 meV/Å
point 7
DAV:  14    -0.466573955229E+03    0.61846E-10   -0.49363E-09  3120   0.883E-04
   1 F= -.46657396E+03 E0= -.46657396E+03  d E =-.391247E-74  mag=     5.0000
  in kB      -1.65953    -1.54070    -1.50375     0.15862     1.27810    -0.18654
  largest force 2.1 meV/Å
```

The last point's cell, positions and forces are:

```
  volume of cell :      833.10
      direct lattice vectors                 reciprocal lattice vectors
     9.178552100  0.010669800 -0.001006500     0.108938998  0.010972633  0.019224270
    -0.949246700  9.577659400 -0.087501500    -0.000119152  0.104601426  0.022284621
    -1.471557700 -2.024394000  9.494402300     0.000010450  0.000965182  0.105532634

 POSITION                                       TOTAL-FORCE (eV/Angst)
 -----------------------------------------------------------------------------------
      4.60894      8.15468      3.09036         0.000051     -0.000022     -0.000075
      0.74160      5.99285      8.66746         0.000358      0.000318     -0.000663
      6.97792      3.18822      1.84471         0.000312     -0.000410     -0.000266
     -1.08073      5.51994      7.08283         0.000131      0.000006      0.000292
      4.86884      3.70607      7.31036         0.000289     -0.000137      0.000051
     -0.12526      4.28474      1.26696        -0.000073     -0.000124     -0.000149
      7.82025      0.92434      2.31505        -0.000076     -0.000127      0.000075
      1.09584     -0.25202      4.75878         0.000101     -0.000070     -0.000027
      5.94137      7.67958      5.26734        -0.000015     -0.000022     -0.000162
      2.88682      6.27546      3.22291         0.000361     -0.000008     -0.000080
      1.23830      3.31687      5.04120        -0.000209     -0.000261     -0.000073
      1.46246      3.79023      8.96389         0.000054      0.000019      0.000181
      0.20745     -0.25303      8.43316         0.000076      0.000273      0.000166
      3.73636      9.29396      0.79414         0.000037      0.000136     -0.000128
      0.44808      8.24245      0.98998        -0.000131      0.000044      0.000167
      6.33160      6.85230      1.71382        -0.000006     -0.000088      0.000125
      4.70527      3.37327      1.09057         0.000106     -0.000023     -0.000060
      6.56765      3.97201      4.16287        -0.000222      0.000074      0.000167
      4.60062      0.76794      4.35025         0.000037      0.000063     -0.000005
      5.71731      0.20941      8.22328         0.000049     -0.000008      0.000127
      2.20694      6.94454      6.88711         0.000337      0.000437     -0.000415
      3.82860      4.86643      5.22481        -0.001777      0.000115      0.001018
      5.36022      6.70506      8.60469         0.000147      0.000132     -0.000082
     -0.33994      6.26045      3.90795         0.000020      0.000008     -0.000144
      7.59274      1.35679      5.87607         0.000048     -0.000047     -0.000011
      2.85488      1.11524      7.20889         0.000108     -0.000201     -0.000028
      2.02586      1.74792      2.22867        -0.000112     -0.000078     -0.000004
 -----------------------------------------------------------------------------------
    total drift:                                0.006111      0.003330     -0.010222
```

Strain 5 is ε₅ = 1.5%.

```
point 1
DAV:  20    -0.466568502275E+03    0.12209E-05   -0.32943E-06  5190   0.245E-02
   1 F= -.46656850E+03 E0= -.46656850E+03  d E =-.141835E-83  mag=     5.0000
  in kB      -1.21441    -1.25140    -1.11582     0.32655     0.20701    -2.67011
  largest force 78.1 meV/Å
point 2
DAV:  10    -0.466571911770E+03   -0.83166E-06   -0.24207E-06  5100   0.120E-02
   1 F= -.46657191E+03 E0= -.46657191E+03  d E =-.357423E-78  mag=     5.0000
  in kB      -1.37775    -1.40500    -1.16069     0.16850     0.21618    -1.64152
  largest force 14.0 meV/Å
point 3
DAV:   8    -0.466572049456E+03   -0.62575E-06   -0.13570E-06  4785   0.114E-02
   1 F= -.46657205E+03 E0= -.46657205E+03  d E =-.232127E-76  mag=     5.0000
  in kB      -1.31013    -1.38456    -1.13765     0.12755     0.19776    -1.74608
  largest force 6.2 meV/Å
point 4
DAV:   8    -0.466572067736E+03    0.17277E-06   -0.88740E-07  3555   0.978E-03
   1 F= -.46657207E+03 E0= -.46657207E+03  d E =-.967500E-77  mag=     5.0000
  in kB      -1.34262    -1.37544    -1.14435     0.17174     0.20864    -1.75200
  largest force 6.7 meV/Å
point 5
DAV:  14    -0.466572049234E+03   -0.89276E-08   -0.14741E-07  3120   0.466E-03
   1 F= -.46657205E+03 E0= -.46657205E+03  d E =-.398791E-76  mag=     5.0000
  in kB      -1.33534    -1.37987    -1.13188     0.14968     0.21154    -1.73779
  largest force 3.0 meV/Å
point 6
DAV:  14    -0.466572049237E+03    0.56716E-08   -0.60192E-09  3120   0.104E-03
   1 F= -.46657205E+03 E0= -.46657205E+03  d E =-.492283E-76  mag=     5.0000
  in kB      -1.33291    -1.37661    -1.13009     0.14979     0.21174    -1.73801
  largest force 4.7 meV/Å
```

The last point's cell, positions and forces are:

```
  volume of cell :      833.10
      direct lattice vectors                 reciprocal lattice vectors
     9.178545200  0.010662900  0.067912600     0.108801553  0.010828450  0.018325964
    -0.949364200  9.577541900 -0.022789300    -0.000280420  0.104434291  0.021502214
    -1.400459600 -1.953295900  9.468715900    -0.000781034  0.000173687  0.105531253

 POSITION                                       TOTAL-FORCE (eV/Angst)
 -----------------------------------------------------------------------------------
      4.63061      8.19309      3.18529         0.000008      0.000171      0.000220
      0.81486      6.06995      8.71808        -0.000256     -0.000189      0.002564
      6.98569      3.19725      1.93781        -0.000691      0.001692     -0.000114
     -0.99691      5.59986      7.11359        -0.000045     -0.000485     -0.000253
      4.92166      3.76952      7.38801        -0.000586     -0.000124     -0.000505
     -0.11655      4.28634      1.28142         0.000396      0.000517      0.000241
      7.83053      0.92596      2.38720        -0.000011      0.000418      0.000444
      1.14658     -0.24242      4.77355         0.000030      0.000007     -0.000099
      5.97306      7.70447      5.35762        -0.000555      0.000258     -0.000311
      2.90877      6.30912      3.30345         0.000480     -0.000148      0.000176
      1.26834      3.33857      5.07256         0.000344      0.000212      0.000020
      1.53760      3.87038      9.01327        -0.000744      0.000027      0.000217
      0.26751     -0.18546      8.43849        -0.000349      0.000157      0.000404
      3.73155      9.30807      0.89330         0.000159     -0.000355     -0.000495
      0.44339      8.25074      1.05277         0.000065      0.000669     -0.000557
      6.33036      6.85697      1.80912         0.000576     -0.000052      0.000011
      4.72138      3.39031      1.16118         0.000512      0.000018      0.000202
      6.59533      3.99412      4.24909        -0.000515      0.000106      0.000161
      4.63412      0.80196      4.39023        -0.000020      0.000487     -0.000151
      5.77838      0.26896      8.26633        -0.000196     -0.000393     -0.000037
      2.29618      7.02678      6.96561        -0.000556      0.000128     -0.000204
      3.83687      4.91868      5.32419         0.002356     -0.003556     -0.001946
      5.43173      6.76652      8.68240        -0.000181      0.000096      0.000225
     -0.32658      6.28809      3.90941        -0.000338      0.000001      0.000354
      7.64770      1.37144      5.91599        -0.000267      0.000235     -0.000464
      2.91468      1.17332      7.23744         0.000506     -0.000208     -0.000212
      2.04355      1.75354      2.25534        -0.000121      0.000313      0.000110
 -----------------------------------------------------------------------------------
    total drift:                                0.001043      0.002389      0.000046
```

Strain 5 reversed is ε₅ = −1.5%.

```
point 1
DAV:  21    -0.466568385061E+03   -0.20964E-06   -0.42013E-06  5085   0.184E-02
   1 F= -.46656839E+03 E0= -.46656839E+03  d E =-.481548E-16  mag=     4.9999
  in kB      -0.94256    -1.04718    -1.08219    -0.31069    -0.21300     2.70374
  largest force 81.9 meV/Å
point 2
DAV:  10    -0.466571889076E+03    0.21873E-06   -0.26050E-06  5100   0.886E-03
   1 F= -.46657189E+03 E0= -.46657189E+03  d E =-.836479E-79  mag=     5.0000
  in kB      -0.87812    -0.79378    -0.99795    -0.15378    -0.20210     1.68667
  largest force 13.6 meV/Å
point 3
DAV:   8    -0.466571971214E+03   -0.70290E-06   -0.18639E-06  4800   0.136E-02
   1 F= -.46657197E+03 E0= -.46657197E+03  d E =-.261033E-79  mag=     5.0000
  in kB      -0.95464    -0.87828    -1.13230    -0.12646    -0.20889     1.77086
  largest force 9.8 meV/Å
point 4
DAV:   8    -0.466572020042E+03   -0.48481E-06   -0.24016E-06  4470   0.146E-02
   1 F= -.46657202E+03 E0= -.46657202E+03  d E =-.232235E-78  mag=     5.0000
  in kB      -0.91550    -0.86311    -1.08821    -0.16289    -0.21038     1.78323
  largest force 4.0 meV/Å
point 5
DAV:  14    -0.466572008436E+03   -0.15654E-07   -0.11886E-07  3120   0.401E-03
   1 F= -.46657201E+03 E0= -.46657201E+03  d E =-.177305E-78  mag=     5.0000
  in kB      -0.93309    -0.86626    -1.10205    -0.14793    -0.21135     1.77116
  largest force 2.1 meV/Å
point 6
DAV:  14    -0.466572008543E+03   -0.10652E-07   -0.77423E-09  3120   0.117E-03
   1 F= -.46657201E+03 E0= -.46657201E+03  d E =-.186057E-78  mag=     5.0000
  in kB      -0.93589    -0.86955    -1.10450    -0.14846    -0.21132     1.77102
  largest force 2.7 meV/Å
```

The last point's cell, positions and forces are:

```
  volume of cell :      833.10
      direct lattice vectors                 reciprocal lattice vectors
     9.178559000  0.010662900 -0.069765600     0.109088700  0.010828451  0.019960140
    -0.949129200  9.577541900 -0.008550500     0.000042100  0.104434291  0.021500427
    -1.542655800 -1.953295900  9.490789300     0.000801935  0.000173686  0.105531409

 POSITION                                       TOTAL-FORCE (eV/Angst)
 -----------------------------------------------------------------------------------
      4.58242      8.19192      3.10413         0.000098     -0.000159     -0.000199
      0.67252      6.06229      8.71352         0.000918      0.000393     -0.000388
      6.96469      3.20570      1.84852         0.000070     -0.001932     -0.000951
     -1.14581      5.58022      7.14049        -0.000225      0.000240     -0.000318
      4.82189      3.75212      7.31475         0.000241     -0.000034      0.000240
     -0.15358      4.30765      1.30657        -0.000136     -0.000258      0.000094
      7.79391      0.93564      2.27875         0.000056     -0.000282     -0.000022
      1.06614     -0.22744      4.74904        -0.000104      0.000060      0.000223
      5.90017      7.71097      5.27760         0.000479      0.000019      0.000052
      2.86053      6.30520      3.23894        -0.000553      0.000253     -0.000288
      1.19501      3.34620      5.05660        -0.000073     -0.000071      0.000070
      1.40975      3.86735      8.99582         0.000272     -0.000418     -0.000013
      0.15868     -0.15697      8.42316         0.000141      0.000155     -0.000217
      3.72465      9.32327      0.81827        -0.000215      0.000349      0.000007
      0.44141      8.26240      1.04694        -0.000300     -0.000153      0.000573
      6.30449      6.86968      1.73267        -0.000562      0.000327     -0.000085
      4.70778      3.37272      1.06294        -0.000255      0.000329      0.000071
      6.53943      3.99992      4.15475         0.000894     -0.000182     -0.000589
      4.55856      0.79858      4.30708        -0.000055     -0.000093      0.000052
      5.67360      0.25364      8.17312         0.000157      0.000262      0.000002
      2.14392      6.98948      6.91419         0.000453      0.000003     -0.000089
      3.79402      4.91380      5.23990        -0.001662      0.000985      0.001851
      5.27768      6.74680      8.60619         0.000311     -0.000012     -0.000497
     -0.35884      6.28612      3.96648         0.000207      0.000196      0.000197
      7.56230      1.36640      5.81748         0.000130     -0.000050      0.000303
      2.81533      1.16568      7.18590        -0.000251      0.000117      0.000070
      1.99889      1.77680      2.22477        -0.000036     -0.000043     -0.000149
 -----------------------------------------------------------------------------------
    total drift:                                0.005783     -0.009653     -0.004889
```

Strain 6 is ε₆ = 1.5%.

```
point 1
DAV:  21    -0.466568631839E+03    0.45929E-07   -0.40862E-06  5070   0.169E-02
   1 F= -.46656863E+03 E0= -.46656863E+03  d E =-.328437E-79  mag=     4.9999
  in kB      -1.39335    -0.78974    -0.84829    -2.72994    -0.14744     0.32379
  largest force 119.9 meV/Å
point 2
DAV:  11    -0.466573724779E+03   -0.26456E-06   -0.62270E-06  6900   0.181E-02
   1 F= -.46657372E+03 E0= -.46657372E+03  d E =-.135319E-84  mag=     5.0000
  in kB      -1.21555    -0.75041    -0.75567    -1.01467    -0.07715     0.21579
  largest force 28.8 meV/Å
point 3
DAV:  10    -0.466574015656E+03   -0.13603E-06   -0.16412E-06  3870   0.999E-03
   1 F= -.46657402E+03 E0= -.46657402E+03  d E =-.823556E-81  mag=     5.0000
  in kB      -1.21320    -0.96615    -0.92719    -1.11091    -0.20164     0.07665
  largest force 21.2 meV/Å
point 4
DAV:   9    -0.466574372877E+03   -0.10957E-06   -0.15919E-06  4470   0.108E-02
   1 F= -.46657437E+03 E0= -.46657437E+03  d E =-.717146E-80  mag=     5.0000
  in kB      -1.26405    -0.93580    -0.85292    -1.26392    -0.16585     0.15166
  largest force 9.5 meV/Å
point 5
DAV:  14    -0.466574392697E+03   -0.31345E-07   -0.13880E-07  3120   0.385E-03
   1 F= -.46657439E+03 E0= -.46657439E+03  d E =-.746245E-80  mag=     5.0000
  in kB      -1.28449    -0.90514    -0.85439    -1.21900    -0.14444     0.16917
  largest force 8.3 meV/Å
point 6
DAV:  14    -0.466574412167E+03    0.11216E-07   -0.10749E-07  3120   0.401E-03
   1 F= -.46657441E+03 E0= -.46657441E+03  d E =-.886083E-80  mag=     5.0000
  in kB      -1.26425    -0.91460    -0.84560    -1.21848    -0.14745     0.15201
  largest force 2.2 meV/Å
point 7
DAV:  14    -0.466574412116E+03    0.54533E-08   -0.61277E-09  3120   0.981E-04
   1 F= -.46657441E+03 E0= -.46657441E+03  d E =-.898464E-80  mag=     5.0000
  in kB      -1.26296    -0.91278    -0.84418    -1.21812    -0.14734     0.15160
  largest force 2.0 meV/Å
```

The last point's cell, positions and forces are:

```
  volume of cell :      833.10
      direct lattice vectors                 reciprocal lattice vectors
     9.178632100  0.079502000 -0.000926500     0.108863908  0.010011971  0.019141975
    -0.877415100  9.570422500 -0.015669900    -0.000902461  0.104441060  0.021500111
    -1.486207400 -1.964332600  9.479752600     0.000009148  0.000173618  0.105525395

 POSITION                                       TOTAL-FORCE (eV/Angst)
 -----------------------------------------------------------------------------------
      4.65385      8.22971      3.15227        -0.000274      0.000047      0.000131
      0.78634      6.09109      8.71293         0.000897      0.000112      0.000320
      6.99482      3.25567      1.89464        -0.000274     -0.000834     -0.000533
     -1.01802      5.59752      7.11884        -0.000388     -0.000463     -0.000306
      4.92585      3.76936      7.34590        -0.000515      0.000496      0.000182
     -0.11453      4.28662      1.28606         0.000150     -0.000349      0.000067
      7.81743      0.98439      2.33628        -0.000279     -0.000541      0.000029
      1.11751     -0.22799      4.76560        -0.000183      0.000091     -0.000077
      5.99885      7.76138      5.31181         0.000405      0.000053      0.000313
      2.93414      6.34268      3.28073        -0.000454      0.001256      0.000235
      1.26630      3.35832      5.06046        -0.000129     -0.000113      0.000303
      1.52234      3.89566      9.00949        -0.000436     -0.000158     -0.000229
      0.23463     -0.16399      8.42655        -0.000453     -0.000384     -0.000014
      3.77632      9.35234      0.86419         0.000250      0.000612     -0.000002
      0.49279      8.26170      1.04335        -0.000206     -0.000045     -0.000392
      6.36039      6.90652      1.76616         0.000060      0.000138     -0.000146
      4.72986      3.41411      1.12465        -0.000009      0.000125     -0.000266
      6.60812      4.06203      4.20277         0.000093     -0.000464     -0.000387
      4.59893      0.85972      4.35023         0.000288     -0.000055      0.000235
      5.73497      0.28568      8.22711        -0.000045      0.000155      0.000127
      2.28397      7.01767      6.94616         0.000135      0.000254      0.000427
      3.84225      4.90764      5.27459         0.001982      0.000408     -0.000293
      5.38679      6.76872      8.63680         0.000028      0.000510      0.000271
     -0.29902      6.29064      3.92588        -0.000301      0.000063      0.000116
      7.60538      1.42305      5.87333         0.000060     -0.000129     -0.000013
      2.87659      1.19687      7.21698        -0.000253     -0.000130      0.000109
      2.02569      1.77109      2.23690        -0.000149     -0.000655     -0.000209
 -----------------------------------------------------------------------------------
    total drift:                               -0.000104      0.001527     -0.004950
```

Strain 6 reversed is ε₆ = −1.5%.

```
point 1
DAV:  21    -0.466568159576E+03    0.35176E-06   -0.33409E-06  4845   0.164E-02
   1 F= -.46656816E+03 E0= -.46656816E+03  d E =-.156906E-25  mag=     4.9999
  in kB      -0.75711    -1.40486    -1.41004     2.75428     0.14386    -0.31333
  largest force 115.3 meV/Å
point 2
DAV:  11    -0.466573987515E+03   -0.93453E-06   -0.14163E-06  4845   0.136E-02
   1 F= -.46657399E+03 E0= -.46657399E+03  d E =-.844797E-13  mag=     5.0000
  in kB      -0.89936    -1.40573    -1.38228     1.07940     0.13796    -0.17311
  largest force 32.1 meV/Å
point 3
DAV:   8    -0.466574215051E+03   -0.92010E-06   -0.26323E-06  5055   0.159E-02
   1 F= -.46657422E+03 E0= -.46657422E+03  d E =-.255134E-78  mag=     5.0000
  in kB      -0.98779    -1.44871    -1.43281     1.19974     0.19655    -0.12749
  largest force 8.3 meV/Å
point 4
DAV:   8    -0.466574243595E+03   -0.24982E-07   -0.11342E-06  4110   0.118E-02
   1 F= -.46657424E+03 E0= -.46657424E+03  d E =-.408884E-72  mag=     5.0000
  in kB      -0.95383    -1.47058    -1.46070     1.20939     0.16284    -0.17017
  largest force 6.5 meV/Å
point 5
DAV:  14    -0.466574247376E+03    0.30541E-07   -0.22858E-07  3120   0.666E-03
   1 F= -.46657425E+03 E0= -.46657425E+03  d E =-.396573E-71  mag=     5.0000
  in kB      -0.93827    -1.45141    -1.41357     1.19692     0.17038    -0.16246
  largest force 2.5 meV/Å
point 6
DAV:  14    -0.466574247354E+03   -0.39690E-08   -0.85387E-09  3120   0.111E-03
   1 F= -.46657425E+03 E0= -.46657425E+03  d E =-.817317E-71  mag=     5.0000
  in kB      -0.93353    -1.44680    -1.40918     1.19708     0.17057    -0.16284
  largest force 2.8 meV/Å
```

The last point's cell, positions and forces are:

```
  volume of cell :      833.10
      direct lattice vectors                 reciprocal lattice vectors
     9.178472100 -0.058176200 -0.000926500     0.109026345  0.011646148  0.019141976
    -1.021078300  9.584661300 -0.015669900     0.000664141  0.104439272  0.021500111
    -1.456908000 -1.942259200  9.479752600     0.000011753  0.000173775  0.105525395

 POSITION                                       TOTAL-FORCE (eV/Angst)
 -----------------------------------------------------------------------------------
      4.56140      8.15414      3.13446         0.000741      0.000343     -0.000233
      0.70222      6.04565      8.71628        -0.001109      0.001924     -0.001138
      6.95185      3.14847      1.89726        -0.000194     -0.001680     -0.000172
     -1.12527      5.58148      7.13594        -0.000366      0.000208      0.000016
      4.81542      3.75174      7.35816         0.001157     -0.000104     -0.000360
     -0.15761      4.30528      1.30397         0.000229      0.000699     -0.000446
      7.80568      0.87768      2.33332        -0.000289      0.000982      0.000746
      1.09291     -0.23989      4.75723         0.000122      0.000030      0.000171
      5.87350      7.65240      5.32288        -0.000149      0.000032      0.000026
      2.83880      6.26922      3.25692         0.000173     -0.001372      0.001048
      1.19794      3.32893      5.06886         0.000299      0.000267      0.000266
      1.42665      3.84563      8.99702        -0.000394      0.000232     -0.000115
      0.19025     -0.17901      8.43542        -0.000594      0.000394      0.000069
      3.68670      9.27749      0.84192        -0.000236     -0.000230      0.001139
      0.39680      8.25364      1.05732        -0.000894     -0.000418      0.000421
      6.27969      6.81963      1.77640        -0.000721      0.000207      0.000454
      4.69813      3.34837      1.09902         0.000322      0.000112      0.000074
      6.52617      3.93307      4.20507        -0.000198     -0.000259      0.000471
      4.59147      0.73774      4.34443         0.000240     -0.000400      0.000267
      5.71561      0.23438      8.21259        -0.000480     -0.000303     -0.000018
      2.15301      7.00054      6.92678         0.000296      0.000280     -0.000002
      3.78127      4.92705      5.29414         0.000771     -0.001139     -0.002417
      5.32720      6.74351      8.65189         0.000539     -0.000255     -0.000010
     -0.38224      6.28312      3.95177         0.000009      0.000466     -0.000616
      7.60125      1.31191      5.86108         0.000539      0.000061     -0.000012
      2.85335      1.14075      7.20547         0.000203     -0.000099      0.000389
      2.01529      1.76113      2.24507        -0.000013      0.000022     -0.000016
 -----------------------------------------------------------------------------------
    total drift:                               -0.001747      0.007105     -0.006659
```

### From the stresses to their changes

With a finite basis, VASP's normal stresses carry an offset, which its energies don't, and which falls as one over the volume. It can be read from any strain that changes the volume, provided that both its cells settled and stayed in the same state. Between the two signs, Simpson's rule gives the work per volume as (σ₊ + 4σ₀ + σ₋)·ε/3, and the excess of that over the rise in energy per volume, divided by the change in relative volume, is the offset.

| strain | work (MPa) | rise in energy (MPa) | change in relative volume | offset (GPa) |
| --- | --- | --- | --- | --- |
| 1 | 2.21 | -0.19 | 0.020 | 0.120 |
| 2 | 2.26 | -0.19 | 0.020 | 0.122 |
| 3 | 2.25 | -0.20 | 0.020 | 0.123 |

Their median, 0.122 GPa, times the unstrained volume over the cell's own, is taken off every normal stress from here on. The values span 0.003 GPa. That leaves the unstrained cell with a stress of -0.006 -0.005 -0.006 0.000 -0.001 -0.001 GPa.

Strain 1. Less the offset, the relaxed stress is 0.419 0.141 0.130 -0.033 0.011 0.010 GPa, and the opposite strain's -0.464 -0.156 -0.150 0.034 -0.016 -0.013. Half their difference is 0.442 0.149 0.140 -0.033 0.013 0.011 GPa. From the first points, with the atoms clamped, it is 0.662 0.235 0.260 -0.033 0.008 0.021 GPa. The atoms relaxed away from where the strain put them. Taking half the difference between the two signs, the root mean square and the largest shift of each element are, in mÅ: Mg 14.1 and 14.1; Fe 13.5 and 13.5; Zn 10.9 and 10.9; Br 19.5 and 43.6; Ag 14.7 and 14.7; Ba 16.0 and 27.8.

Strain 2. Less the offset, the relaxed stress is 0.138 0.333 0.126 -0.023 0.016 -0.017 GPa, and the opposite strain's -0.160 -0.369 -0.153 0.025 -0.021 0.017. Half their difference is 0.149 0.351 0.140 -0.024 0.018 -0.017 GPa. From the first points, with the atoms clamped, it is 0.235 0.629 0.217 -0.024 0.006 -0.021 GPa. The atoms relaxed away from where the strain put them. Taking half the difference between the two signs, the root mean square and the largest shift of each element are, in mÅ: Mg 24.0 and 24.0; Fe 12.2 and 12.2; Zn 10.5 and 10.5; Br 16.9 and 31.3; Ag 18.8 and 18.8; Ba 20.0 and 32.2.

Strain 3. Less the offset, the relaxed stress is 0.129 0.128 0.371 -0.020 0.002 -0.020 GPa, and the opposite strain's -0.149 -0.144 -0.406 0.029 -0.004 0.018. Half their difference is 0.139 0.136 0.389 -0.024 0.003 -0.019 GPa. From the first points, with the atoms clamped, it is 0.260 0.217 0.660 0.005 0.000 -0.019 GPa. The atoms relaxed away from where the strain put them. Taking half the difference between the two signs, the root mean square and the largest shift of each element are, in mÅ: Mg 9.8 and 9.8; Fe 5.6 and 5.6; Zn 37.1 and 37.1; Br 21.7 and 36.6; Ag 46.0 and 46.0; Ba 19.3 and 33.7.

Strain 4. Less the offset, the relaxed stress is -0.059 -0.043 -0.045 0.130 -0.022 0.015 GPa, and the opposite strain's 0.044 0.032 0.028 -0.128 0.019 -0.016. Half their difference is -0.051 -0.037 -0.036 0.129 -0.020 0.016 GPa. From the first points, with the atoms clamped, it is -0.049 -0.036 0.007 0.238 -0.021 0.015 GPa. The atoms relaxed away from where the strain put them. Taking half the difference between the two signs, the root mean square and the largest shift of each element are, in mÅ: Mg 16.4 and 16.4; Fe 9.5 and 9.5; Zn 20.0 and 20.0; Br 14.9 and 21.1; Ag 24.3 and 24.3; Ba 21.2 and 37.9.

Strain 5. Less the offset, the relaxed stress is 0.011 0.015 -0.009 -0.021 0.174 -0.015 GPa, and the opposite strain's -0.029 -0.035 -0.012 0.021 -0.177 0.015. Half their difference is 0.020 0.025 0.001 -0.021 0.175 -0.015 GPa. From the first points, with the atoms clamped, it is 0.014 0.010 0.002 -0.021 0.269 -0.032 GPa. The atoms relaxed away from where the strain put them. Taking half the difference between the two signs, the root mean square and the largest shift of each element are, in mÅ: Mg 6.1 and 6.1; Fe 7.7 and 7.7; Zn 9.5 and 9.5; Br 14.0 and 31.8; Ag 22.8 and 22.8; Ba 16.7 and 29.2.

Strain 6. Less the offset, the relaxed stress is 0.004 -0.031 -0.038 0.015 -0.015 0.122 GPa, and the opposite strain's -0.029 0.022 0.019 -0.017 0.016 -0.120. Half their difference is 0.016 -0.027 -0.028 0.016 -0.016 0.121 GPa. From the first points, with the atoms clamped, it is 0.032 -0.031 -0.028 0.015 -0.032 0.274 GPa. The atoms relaxed away from where the strain put them. Taking half the difference between the two signs, the root mean square and the largest shift of each element are, in mÅ: Mg 17.9 and 17.9; Fe 17.6 and 17.6; Zn 3.1 and 3.1; Br 20.7 and 39.2; Ag 40.0 and 40.0; Ba 19.3 and 35.4.

### Checks

The energies give a second estimate of each strain's stiffness, ε·Cε/|ε|², which owes nothing to the stresses. It can be much noisier, since the number of plane waves changes in steps with the cell, and so is only a check against gross errors. The sag is the work done on a cell, by the trapezoid rule, less its rise in energy, as a mean over the two signs. It is near zero if the response is linear, and large if the atoms or electrons fell into another state.

| strain | stiffness from the stresses (GPa) | from the energies (GPa) | mean sag (meV/atom) | largest shift of an atom (mÅ) | largest stress that the fit misses (GPa) |
| --- | --- | --- | --- | --- | --- |
| 1 | 44.2 | 44.9 | -0.007 | 48.7 | 0.001 |
| 2 | 35.1 | 35.8 | -0.007 | 33.5 | 0.002 |
| 3 | 38.9 | 39.2 | -0.003 | 59.3 | 0.002 |
| 4 | 8.6 | 8.8 | -0.005 | 38.6 | 0.000 |
| 5 | 11.7 | 11.9 | -0.004 | 32.7 | 0.001 |
| 6 | 8.1 | 8.0 | 0.002 | 46.2 | 0.000 |

To test the k-mesh, strain 1's relaxed cells were calculated again on a 3×3×3 mesh, without relaxing further. Less the offset, the stress came out, in GPa, as:

```
strain 1          0.4261 0.1483 0.1362 -0.0322 0.0105 0.0095
strain 1 reversed -0.4570 -0.1490 -0.1438 0.0349 -0.0163 -0.0134
```

Divided by the strain's smallest component, 1%, the change in half their difference moves a constant by at most 0.02 GPa.

To test the strain's size, strain 6 was repeated at half of it.

For ε₆ = 0.75%, the points were:

```
point 1
DAV:  21    -0.466576379737E+03    0.11618E-06   -0.37618E-06  4905   0.167E-02
   1 F= -.46657638E+03 E0= -.46657638E+03  d E =-.453640E-14  mag=     4.9999
  in kB      -1.30683    -1.00752    -1.02567    -1.35642    -0.07097     0.16811
  largest force 59.5 meV/Å
point 2
DAV:   9    -0.466577683107E+03    0.81247E-06   -0.11531E-05  7890   0.282E-02
   1 F= -.46657768E+03 E0= -.46657768E+03  d E =-.648261E-82  mag=     5.0000
  in kB      -1.21650    -0.98008    -0.97102    -0.51668    -0.03732     0.10767
  largest force 14.9 meV/Å
point 3
DAV:  11    -0.466577544282E+03    0.41160E-06   -0.14089E-06  3735   0.133E-02
   1 F= -.46657754E+03 E0= -.46657754E+03  d E =-.334528E-78  mag=     5.0000
  in kB      -1.15973    -1.09624    -0.98381    -0.58512    -0.09226     0.03231
  largest force 24.4 meV/Å
point 4
DAV:   9    -0.466577780480E+03   -0.43383E-06   -0.12116E-05  7845   0.292E-02
   1 F= -.46657778E+03 E0= -.46657778E+03  d E =-.868767E-79  mag=     5.0000
  in kB      -1.21375    -1.04889    -1.00081    -0.64629    -0.08311     0.08410
  largest force 4.3 meV/Å
point 5
DAV:  14    -0.466577766495E+03   -0.19256E-07   -0.69926E-08  3120   0.350E-03
   1 F= -.46657777E+03 E0= -.46657777E+03  d E =-.202973E-78  mag=     5.0000
  in kB      -1.23023    -1.05918    -0.99943    -0.62711    -0.06001     0.08169
  largest force 6.3 meV/Å
point 6
DAV:  14    -0.466577780655E+03   -0.68394E-09   -0.55432E-08  3120   0.322E-03
   1 F= -.46657778E+03 E0= -.46657778E+03  d E =-.180673E-78  mag=     5.0000
  in kB      -1.22381    -1.05235    -1.00534    -0.61819    -0.06978     0.07877
  largest force 1.0 meV/Å
point 7
DAV:  14    -0.466577780650E+03   -0.82582E-09   -0.50537E-09  3120   0.105E-03
   1 F= -.46657778E+03 E0= -.46657778E+03  d E =-.206037E-78  mag=     5.0000
  in kB      -1.22439    -1.05334    -1.00580    -0.61823    -0.06966     0.07863
  largest force 2.4 meV/Å
```

For ε₆ = −0.75%, the points were:

```
point 1
DAV:  21    -0.466576207613E+03    0.26985E-06   -0.43200E-06  5130   0.162E-02
   1 F= -.46657621E+03 E0= -.46657621E+03  d E =-.377572E-12  mag=     4.9999
  in kB      -0.98184    -1.31026    -1.29951     1.38430     0.07643    -0.14902
  largest force 58.2 meV/Å
point 2
DAV:  10    -0.466577701985E+03   -0.28601E-06   -0.35067E-06  5580   0.153E-02
   1 F= -.46657770E+03 E0= -.46657770E+03  d E =-.268268E-77  mag=     5.0000
  in kB      -1.04944    -1.29950    -1.27935     0.54593     0.07536    -0.07731
  largest force 13.3 meV/Å
point 3
DAV:   8    -0.466577718579E+03   -0.32824E-06   -0.16967E-06  4590   0.106E-02
   1 F= -.46657772E+03 E0= -.46657772E+03  d E =-.202614E-76  mag=     5.0000
  in kB      -1.08112    -1.30689    -1.27801     0.59230     0.11397    -0.05225
  largest force 10.7 meV/Å
point 4
DAV:   9    -0.466577767651E+03   -0.37567E-06   -0.11272E-06  4050   0.117E-02
   1 F= -.46657777E+03 E0= -.46657777E+03  d E =-.467771E-76  mag=     5.0000
  in kB      -1.07305    -1.31921    -1.31048     0.62644     0.09173    -0.07032
  largest force 4.4 meV/Å
point 5
DAV:  14    -0.466577758373E+03   -0.35227E-07   -0.98675E-08  3120   0.410E-03
   1 F= -.46657776E+03 E0= -.46657776E+03  d E =-.599676E-75  mag=     5.0000
  in kB      -1.06168    -1.32492    -1.30266     0.59475     0.08477    -0.08158
  largest force 6.7 meV/Å
point 6
DAV:  14    -0.466577766936E+03   -0.65193E-08   -0.73384E-08  3120   0.359E-03
   1 F= -.46657777E+03 E0= -.46657777E+03  d E =-.607295E-75  mag=     5.0000
  in kB      -1.07002    -1.31711    -1.30863     0.60383     0.08638    -0.07428
  largest force 3.9 meV/Å
point 7
DAV:  14    -0.466577773752E+03   -0.42237E-08   -0.52327E-08  3120   0.288E-03
   1 F= -.46657777E+03 E0= -.46657777E+03  d E =-.101282E-74  mag=     5.0000
  in kB      -1.06764    -1.31387    -1.29892     0.60737     0.09235    -0.06896
  largest force 2.1 meV/Å
point 8
DAV:  14    -0.466577773726E+03   -0.62537E-08   -0.53331E-09  3030   0.105E-03
   1 F= -.46657777E+03 E0= -.46657777E+03  d E =-.114006E-74  mag=     5.0000
  in kB      -1.07161    -1.31813    -1.30271     0.60769     0.09212    -0.06905
  largest force 1.6 meV/Å
```

Less the offset, the relaxed stress is 0.000 -0.017 -0.022 0.007 -0.008 0.062 GPa, and the opposite strain's -0.015 0.009 0.008 -0.009 0.007 -0.061. Half their difference is 0.008 -0.013 -0.015 0.008 -0.007 0.061 GPa. Doubled, that is 0.015 -0.026 -0.030 0.016 -0.015 0.123 GPa, against the whole strain's 0.016 -0.027 -0.028 0.016 -0.016 0.121. The difference has a part of 0.0008 GPa that is common to the three normal stresses, and at most 0.0018 GPa besides. The first is read as noise in the pressure, which any strain would have, and over a normal strain of 1% it is 0.08 GPa in a constant. The second holds noise as well as any curvature, and over the whole strain's smallest component, 1.5%, it is 0.12 GPa.

### The tensor

A least-squares fit of a tensor with the crystal's symmetry to all these stresses has 15 to spare. It leaves at most 0.20 GPa unexplained in a constant, and a standard deviation of 0.10 GPa. With the atoms relaxed it is, in GPa:

```
    44.2     14.9     13.9     -3.4      1.3      1.1
    14.9     35.1     13.8     -2.5      1.7     -1.8
    13.9     13.8     38.9     -2.4      0.2     -1.9
    -3.4     -2.5     -2.4      8.6     -1.4      1.1
     1.3      1.7      0.2     -1.4     11.7     -1.0
     1.1     -1.8     -1.9      1.1     -1.0      8.1
```

With the atoms clamped it is:

```
    66.2     23.5     26.0     -3.3      0.9      2.1
    23.5     62.9     21.7     -2.4      0.7     -2.1
    26.0     21.7     66.0      0.5      0.1     -1.9
    -3.3     -2.4      0.5     15.9     -1.4      1.0
     0.9      0.7      0.1     -1.4     17.9     -2.1
     2.1     -2.1     -1.9      1.0     -2.1     18.3
```

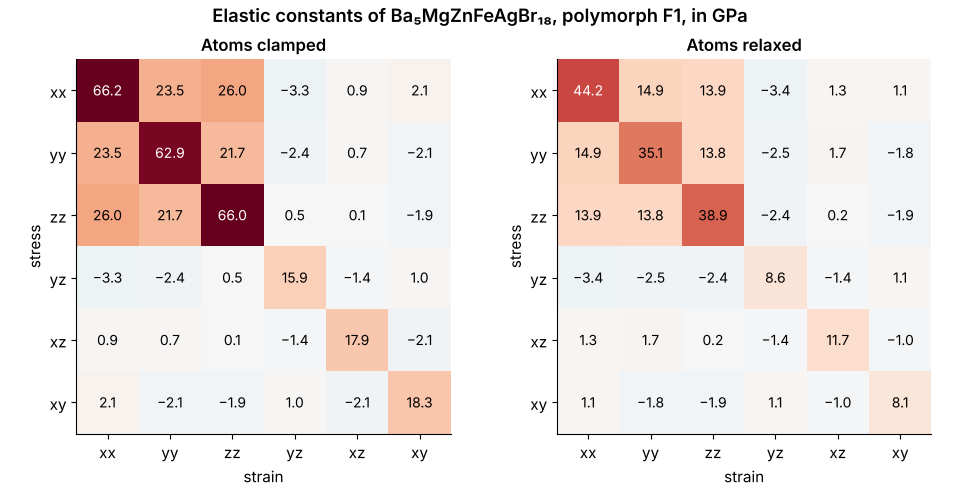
The elastic constants of polymorph F1 in GPa, with the atoms carried along by the strain (left) and after they relax (right). The atoms' own relaxation lowers the six diagonal constants by 33 to 56%.

The error bar of a constant is taken as the root of the summed squares of the fit's scatter, the change with the mesh and the change with the size of the strain, which is √(0.10² + 0.02² + 0.12²) = 0.16 GPa. A constant with an index of 1, 2 or 3 also has the noise in the pressure, which makes √(0.16² + 0.08²) = 0.18 GPa. It covers those alone, as far as the runs here test them. It leaves out the cutoff, the Fourier grids, the limit on forces, the stress left in the unstrained cell, the functional's error and the effect of temperature.

A crystal is mechanically stable if every strain costs energy, which needs all six eigenvalues to be positive in Kelvin's form, where each shear's row and column is multiplied by √2. They are 13.6, 16.3, 21.7, 25.5, 28.4 and 69.3 GPa. It is mechanically stable, since the tensor's least eigenvalue is 13.6 GPa, for a strain in the proportions ε₁ = −0.19, ε₂ = 0.09, ε₃ = 0.06, ε₄ = −0.72, ε₆ = 1. This tests uniform strains only. The atoms relax within each strained cell's own size and symmetry, so an unstable vibration need not show.

### A polycrystal's moduli

The compliance is the tensor's inverse. In 1/TPa it is:

```
   28.83    -9.31    -6.98     7.55    -1.69    -8.84
   -9.31    36.76    -9.19     2.94    -3.36     6.35
   -6.98    -9.19    31.99     3.28     2.68     6.34
    7.55     2.94     3.28   124.96    12.18   -14.39
   -1.69    -3.36     2.68    12.18    88.44     9.75
   -8.84     6.35     6.34   -14.39     9.75   131.41
```

Voigt's bound gives every grain the same strain. With A = C₁₁ + C₂₂ + C₃₃ = 118.1, B = C₁₂ + C₁₃ + C₂₃ = 42.6 and D = C₄₄ + C₅₅ + C₆₆ = 28.3 GPa, the bulk modulus is (A + 2B)/9 = 22.6 GPa and the shear modulus (A − B + 3D)/15 = 10.7 GPa. Reuss's bound gives every grain the same stress. The same sums of the compliance are A′ = 97.58, B′ = -25.48 and D′ = 344.82 per TPa, so the bulk modulus is 1/(A′ + 2B′) = 21.5 GPa and the shear modulus 15/(4A′ − 4B′ + 3D′) = 9.8 GPa.

Hill's means of the two bounds are K = 22.0 GPa and G = 10.3 GPa. Young's modulus is then 9KG/(3K + G) = 26.7 GPa, and Poisson's ratio (3K − 2G)/(6K + 2G) = 0.298. The universal index of anisotropy comes from the ratios of the bounds, as 5 × 10.702/9.825 + 22.586/21.455 − 6 = 0.50, where an isotropic solid has 0.

Pugh's ratio K/G is 2.15. The larger it is, the more easily the crystal shears for its resistance to compression.

### How it depends on direction

Written with four indices, C_ijkl is the entry of Voigt's matrix, and S_ijkl is that of the compliance above, halved for each of its two pairs of indices that is a shear. Along a unit vector n, Young's modulus is 1/(S_ijkl n_i n_j n_k n_l), and the linear compressibility, by which a pressure shortens that direction, is S_ijkk n_i n_j. The shear modulus and Poisson's ratio also depend on a second direction at right angles, so the table has their ranges. The squares of the three sound speeds are the eigenvalues of C_ijkl n_j n_l over the density. The directions are those of the conventional cell.

| direction | Young's modulus (GPa) | linear compressibility (1/TPa) | shear modulus (GPa) | Poisson's ratio | sound speeds (km/s) |
| --- | --- | --- | --- | --- | --- |
| [1 0 0] | 34.7 | 12.54 | 7.5 to 11.6 | 0.15 to 0.42 | 1.28, 1.59, 3.06 |
| [0 1 0] | 27.9 | 17.80 | 6.8 to 9.0 | 0.19 to 0.31 | 1.21, 1.40, 2.76 |
| [0 0 1] | 30.3 | 13.64 | 8.0 to 12.2 | 0.18 to 0.41 | 1.34, 1.62, 2.89 |
| [1 1 0] | 22.3 | 17.72 | 8.2 to 12.4 | 0.11 to 0.49 | 1.34, 1.61, 2.68 |
| [1 −1 0] | 21.8 | 13.30 | 10.7 to 12.1 | 0.23 to 0.48 | 1.51, 1.62, 2.79 |
| [1 0 1] | 31.4 | 11.44 | 8.7 to 12.6 | 0.27 to 0.37 | 1.37, 1.68, 3.01 |
| [1 0 −1] | 30.1 | 14.37 | 6.9 to 14.1 | 0.20 to 0.37 | 1.22, 1.72, 2.86 |
| [0 1 1] | 22.2 | 22.98 | 8.4 to 11.3 | 0.06 to 0.43 | 1.36, 1.54, 2.54 |
| [0 1 −1] | 23.8 | 10.67 | 9.8 to 11.4 | 0.29 to 0.46 | 1.47, 1.56, 2.85 |
| [1 1 1] | 20.3 | 21.16 | 10.8 to 12.3 | 0.24 to 0.33 | 1.50, 1.66, 2.53 |
| [1 1 −1] | 21.1 | 13.16 | 10.8 to 12.4 | 0.26 to 0.46 | 1.54, 1.65, 2.70 |
| [1 −1 1] | 31.7 | 9.08 | 8.4 to 10.6 | 0.21 to 0.50 | 1.42, 1.50, 3.05 |
| [1 −1 −1] | 21.4 | 17.99 | 10.2 to 12.0 | 0.20 to 0.41 | 1.49, 1.65, 2.63 |

Over all directions, given as Cartesian unit vectors, Young's modulus runs from 19.4 GPa along (0.67, -0.66, -0.36) to 36.3 GPa along (0.99, 0.15, -0.02), and the linear compressibility runs from 8.80 per TPa along (0.50, -0.57, 0.65) to 24.08 per TPa along (0.06, 0.77, 0.63). The shear modulus runs from 6.8 to 14.1 GPa, and Poisson's ratio from 0.06 to 0.57.

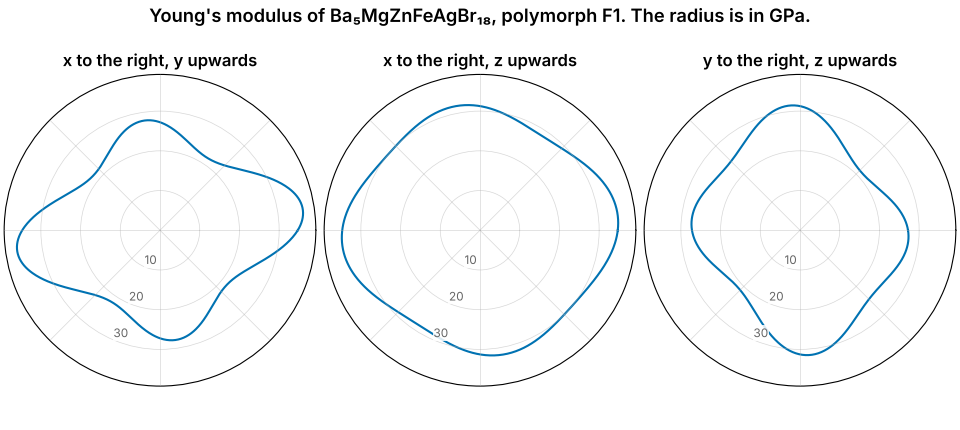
Young's modulus of polymorph F1 along each direction in the three Cartesian planes. An isotropic solid would give three equal circles. Over all directions, in these planes or not, it runs from 19.4 to 36.3 GPa.

### Sound and the Debye temperature

With the standard atomic masses, the cell's 2378.31 u in 833.15 Å³ make a density ρ of 4.740 g/cm³. In a polycrystal the longitudinal speed is √((K + 4G/3)/ρ) = 2.745 km/s and the transverse √(G/ρ) = 1.471 km/s. With these as v_l and v_t, Debye's mean speed is v = [(2/v_t³ + 1/v_l³)/3]^(−1/3) = 1.643 km/s. Averaging the single crystal's own 1/v³ over directions gives 1.630 km/s instead. With 27 atoms in the cell, Debye's wave number is k_D = (6π² N/V)^(1/3) = 1.2427 per Å, and the Debye temperature is ħ k_D v/k_B = 156 K. It governs the lattice's heat capacity at low temperatures, and ignores the optical branches.

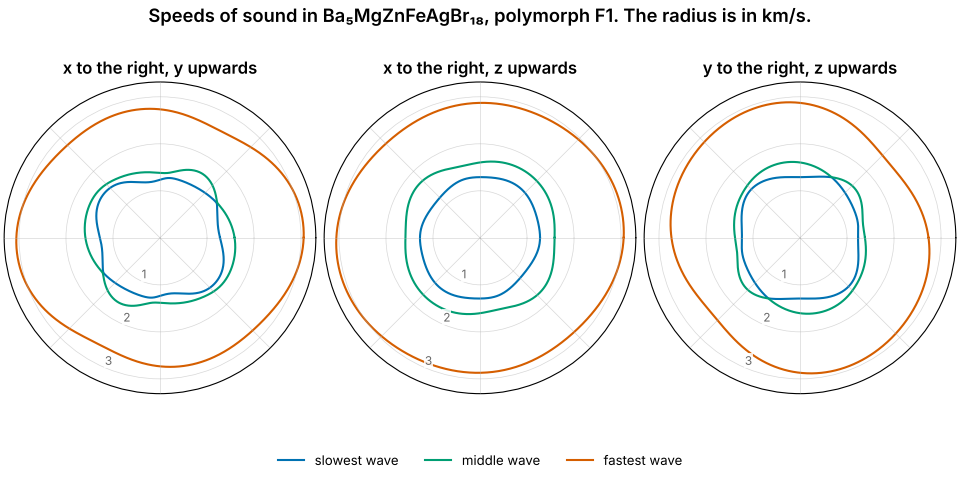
The phase speeds of the three sound waves of polymorph F1 along each direction in the three Cartesian planes. In these planes the slowest falls to 1.20 km/s, and the fastest reaches 3.07 km/s.

For error bars, the working above was repeated on 1,000 tensors. In each, every independent constant was shifted by a Gaussian draw with a standard deviation of 0.16 GPa. The noise in the pressure, 0.08 GPa, was drawn once for all the constants whose indices are both at most 3, and separately for each that has one such index. Half the range that holds the middle 68% of the results gives K = 22.0 ± 0.1 GPa, G = 10.3 ± 0.1 GPa, a Young's modulus of 26.7 ± 0.2 GPa, a Poisson's ratio of 0.298 ± 0.002, a longitudinal speed of 2.74 ± 0.01 km/s, a transverse speed of 1.47 ± 0.01 km/s and a Debye temperature of 156 ± 1 K. These leave out the uncertainty of Hill's mean itself, which the bounds put within ±0.6 GPa for K and ±0.4 GPa for G.

### Films

A film that is held to a substrate has an equal strain e in its plane and no stress on its faces. Its energy per volume is M e², where M is the plane's biaxial modulus, and its strain along the normal is proportional to e. The tensor gives these for the low-index planes:

| plane | biaxial modulus (GPa) | normal strain over e | energy at a misfit of 2% (meV/atom) |
| --- | --- | --- | --- |
| (1 0 0) | 41.0 | -0.64 | 3.2 |
| (0 1 0) | 45.6 | -0.83 | 3.5 |
| (0 0 1) | 43.4 | -0.68 | 3.3 |
| (1 1 0) | 39.4 | -0.96 | 3.0 |
| (1 0 1) | 36.6 | -0.82 | 2.8 |
| (1 0 −1) | 42.3 | -0.74 | 3.3 |
| (1 −1 0) | 31.0 | -0.99 | 2.4 |
| (0 1 1) | 45.8 | -0.95 | 3.5 |
| (0 1 −1) | 31.9 | -0.92 | 2.5 |
| (1 1 1) | 37.3 | -1.04 | 2.9 |
| (1 1 −1) | 32.9 | -1.00 | 2.5 |
| (1 −1 1) | 34.7 | -0.73 | 2.7 |
| (1 −1 −1) | 37.6 | -1.01 | 2.9 |

### How far to trust it

These are the constants of a perfect crystal at 0 K without vibrations. Warming usually softens a crystal, and pores soften a polycrystal much more. No error bar here covers the functional's own error. The cell has no centre of inversion, so a strain may polarise it. These constants are at zero electric field, and the sound speeds leave out the stiffening that such a polarisation would bring.

## Compression and biaxial strain of Ba5MgZnFeAgBr18, polymorph F1

The elastic constants hold for small strains. These calculations go further, to see how the crystal stiffens under pressure, which of its bonds give way, and what it would cost to hold it to a substrate. They also follow its gap.

The values are for this polymorph's structure F1-1.

### The set-up

The settings and the unstrained structure are those of the elastic constants: VASP with plane waves up to 600 eV and r²SCAN+rVV10 with a Hubbard U of 2.4 eV on Fe's d shell (fitted to HSE06's moment), in a cell of 27 atoms with a 2×2×2 k-mesh. There is no spin–orbit coupling. The spins are parallel, since no other order had been established for this structure in a cell of this size. Normal stresses first have the finite basis's offset taken off, which the strained cells put at 0.122 GPa, with tension positive, times the unstrained volume over the cell's own. The unstrained cell keeps a stress of -0.006 -0.005 -0.006 0.000 -0.001 -0.001 GPa, with tension positive and in the order xx, yy, zz, yz, xz, xy. All pressures, stresses and energies here are counted from the unstrained cell's. A gap is the least over the k-mesh and the two k-points at which an earlier k-mesh had its band edges, so an edge that moved elsewhere, or to another k-point that was equivalent before the strain, would be missed. That earlier run had no U, so the true gap may be smaller even at rest. The k-points are in the calculated cell's reciprocal vectors. A relaxation starts from a guess in the open learned potential PET-OMat, as far as that stays near the start, and DFT takes it to forces under 10 meV/Å, or 20 after eight points. One that doesn't get there may end by repeating its best geometry. For each point the listings have VASP's last cycle, its energy in eV and its stress, and then the largest force. The stress is in kbar, in the order xx, yy, zz, xy, yz, zx, and is positive in compression, so a tenth of the mean of the first three is a pressure in GPa. The unstrained cell's last point was:

```
DAV:  14    -0.466578985023E+03    0.40018E-10   -0.49533E-09  2985   0.926E-04
   1 F= -.46657899E+03 E0= -.46657899E+03  d E =-.160776E-77  mag=     5.0000
  in kB      -1.16113    -1.17362    -1.16601     0.01376     0.00300     0.00947
```

The levels, in eV, are:

```
on the mesh  k = 0.5000 0.0000 0.0000  spin 1  highest filled 1.4210  lowest empty 5.7507
on the mesh  k = 0.0000 0.5000 0.5000  spin 2  highest filled 1.3117  lowest empty 2.7576
at an edge   k = -0.5000 0.0000 0.0000  spin 1  highest filled 1.4211  lowest empty 5.7507
at an edge   k = 0.0000 0.0000 0.0000  spin 1  highest filled 1.3281  lowest empty 5.1553
at an edge   k = -0.5000 0.0000 0.0000  spin 2  highest filled 1.4027  lowest empty 2.8017
at an edge   k = 0.0000 0.0000 0.0000  spin 2  highest filled 1.3197  lowest empty 2.7971
```

The gap is 2.7576 − 1.4211 = 1.3365 eV.

### Under pressure

At each pressure the cell and the atoms relax to the least enthalpy, E + PV. The cell keeps its atoms and whatever symmetry it has, so a transition that needs a larger or less symmetric one would not show. Space groups are those found within 0.01 Å.

At a target of -0.50 GPa the points were:

```
point 1
DAV:  21    -0.466547676991E+03    0.14511E-06   -0.69451E-06  5640   0.176E-02
   1 F= -.46654768E+03 E0= -.46654768E+03  d E =-.103168E-11  mag=     4.9999
  in kB      -5.81789    -5.87983    -5.83845     0.04459     0.02481     0.02838
  largest force 16.1 meV/Å
point 2
DAV:  10    -0.466544771914E+03   -0.26473E-06   -0.32574E-06  4920   0.951E-03
   1 F= -.46654477E+03 E0= -.46654477E+03  d E =-.295814E-71  mag=     5.0000
  in kB      -6.11842    -6.11583    -6.09094     0.02641     0.01069    -0.00137
  largest force 6.9 meV/Å
```

The last point's cell, positions and forces are:

```
  volume of cell :      854.44
      direct lattice vectors                 reciprocal lattice vectors
     9.241190824  0.018086823 -0.007445643     0.108205816  0.010560563  0.019018245
    -0.948063574  9.673810425  0.022352515    -0.000185333  0.103305381  0.020920148
    -1.489935127 -1.937189384  9.552798265     0.000084771 -0.000233492  0.104647241

 POSITION                                       TOTAL-FORCE (eV/Angst)
 -----------------------------------------------------------------------------------
      4.61725      8.26994      3.20262         0.001289      0.000301     -0.000268
      0.75078      6.16038      8.82942        -0.003920     -0.005657     -0.000641
      7.02077      3.24277      1.97605        -0.001652      0.000784     -0.001761
     -1.06263      5.74081      7.21623        -0.001145     -0.000837     -0.000706
      4.87495      3.86375      7.42485         0.001122      0.000375     -0.000846
     -0.16273      4.34036      1.35252        -0.000209      0.000413      0.000082
      7.87629      0.96471      2.34033        -0.000195      0.000975      0.000758
      1.13917     -0.24419      4.78372         0.000991      0.000409      0.000259
      5.97350      7.78661      5.36475        -0.000548      0.000017      0.000501
      2.88926      6.38582      3.34553         0.000820     -0.000464      0.001159
      1.23921      3.36662      5.10648         0.000968      0.000543     -0.000319
      1.46859      3.96040      9.11361        -0.001116     -0.001959      0.001323
      0.24628     -0.04945      8.49638         0.000756      0.000422      0.000499
      3.74618      9.40202      0.91055         0.000956      0.001461      0.000485
      0.44342      8.37543      1.06846        -0.000455      0.000624      0.000295
      6.35402      6.96797      1.82057         0.000444      0.000016     -0.000122
      4.78768      3.40582      1.11395         0.000471      0.000543     -0.001031
      6.62128      4.03442      4.27726        -0.000464      0.001270      0.001789
      4.63677      0.80592      4.36370         0.000592      0.001287     -0.000350
      5.78503      0.28596      8.23242         0.000396     -0.000239      0.000205
      2.24272      7.10702      7.06272         0.000188     -0.001059      0.001290
      3.77975      5.00446      5.37837         0.000050     -0.003731     -0.005283
      5.36792      6.85748      8.73397        -0.001406     -0.000781     -0.000325
     -0.36808      6.36005      3.98517         0.000021      0.000078      0.001017
      7.68597      1.33755      5.85925         0.000259      0.002730      0.000930
      2.91321      1.22426      7.25415         0.001385      0.001630     -0.000158
      2.04244      1.79474      2.24874         0.000400      0.000847      0.001220
 -----------------------------------------------------------------------------------
    total drift:                               -0.003814     -0.012456      0.004035
```

The levels, in eV, are:

```
on the mesh  k = 0.5000 0.0000 0.0000  spin 1  highest filled 1.1956  lowest empty 5.5416
on the mesh  k = 0.0000 0.5000 0.5000  spin 2  highest filled 1.0880  lowest empty 2.5818
at an edge   k = -0.5000 0.0000 0.0000  spin 1  highest filled 1.1955  lowest empty 5.5415
at an edge   k = 0.0000 0.0000 0.0000  spin 1  highest filled 1.1041  lowest empty 4.9460
at an edge   k = -0.5000 0.0000 0.0000  spin 2  highest filled 1.1773  lowest empty 2.6163
at an edge   k = 0.0000 0.0000 0.0000  spin 2  highest filled 1.0936  lowest empty 2.6154
```

The gap is 2.5818 − 1.1956 = 1.3862 eV.

At a target of 0.50 GPa the points were:

```
point 1
DAV:  21    -0.466550451462E+03    0.21651E-06   -0.27594E-06  4650   0.168E-02
   1 F= -.46655045E+03 E0= -.46655045E+03  d E =-.535556E-16  mag=     4.9999
  in kB       3.44685     3.47447     3.59752    -0.03911     0.00162    -0.03320
  largest force 18.2 meV/Å
point 2
DAV:  10    -0.466550559231E+03   -0.10463E-05   -0.56684E-07  3705   0.824E-03
   1 F= -.46655056E+03 E0= -.46655056E+03  d E =-.196366E-14  mag=     5.0000
  in kB       3.85177     3.81658     3.82534     0.02813     0.01276     0.04517
  largest force 5.9 meV/Å
```

The last point's cell, positions and forces are:

```
  volume of cell :      814.98
      direct lattice vectors                 reciprocal lattice vectors
     9.124109548  0.002946742  0.005031216     0.109585545  0.011075478  0.019249137
    -0.951575667  9.496315187 -0.046614897    -0.000046173  0.105407362  0.021998771
    -1.455024230 -1.965430561  9.414328952    -0.000058793  0.000516004  0.106319699

 POSITION                                       TOTAL-FORCE (eV/Angst)
 -----------------------------------------------------------------------------------
      4.60093      8.13395      3.09528        -0.000200     -0.000293     -0.000326
      0.73431      5.99800      8.61930         0.004251      0.003167      0.002604
      6.93540      3.15573      1.81668        -0.000186      0.001524     -0.001482
     -1.07836      5.46390      7.04973        -0.002340     -0.002709     -0.002663
      4.85844      3.67594      7.28269        -0.000678     -0.000040      0.001303
     -0.10744      4.25486      1.24728        -0.001439      0.000641      0.002043
      7.75562      0.89452      2.33037        -0.000002      0.001156      0.001153
      1.07814     -0.22883      4.74133        -0.002079      0.000057     -0.000109
      5.90492      7.63972      5.27705        -0.001491      0.000406      0.000197
      2.87649      6.25491      3.20756         0.000052     -0.003110      0.000279
      1.23214      3.31972      5.02623         0.000842      0.000003      0.001417
      1.47833      3.80424      8.91320         0.001257     -0.000718     -0.002064
      0.18650     -0.27583      8.37225        -0.000941     -0.000170     -0.000666
      3.70750      9.24903      0.81136         0.002113      0.000658      0.001869
      0.43568      8.15685      1.03480        -0.000005     -0.001147     -0.000679
      6.28141      6.77203      1.72699         0.000350     -0.000855      0.000352
      4.64972      3.36338      1.11434         0.000500      0.000447      0.002219
      6.52846      3.95593      4.13707        -0.001702      0.000104     -0.004902
      4.56315      0.79474      4.33846         0.000295      0.000916      0.000620
      5.67678      0.23860      8.21154         0.000081      0.000371     -0.000756
      2.20040      6.92983      6.83389        -0.001273      0.002017     -0.000424
      3.83683      4.84246      5.19055         0.003035     -0.002759     -0.000744
      5.33917      6.66659      8.56233         0.001391      0.000244      0.001210
     -0.32431      6.22447      3.89558        -0.000059     -0.000787      0.000596
      7.54116      1.39428      5.87693        -0.000535      0.001148     -0.000180
      2.82575      1.11976      7.17438        -0.001410     -0.000383      0.001507
      2.00459      1.73445      2.23348         0.000173      0.000115     -0.002373
 -----------------------------------------------------------------------------------
    total drift:                                0.012269      0.002365      0.004464
```

The levels, in eV, are:

```
on the mesh  k = 0.5000 0.0000 0.0000  spin 1  highest filled 1.6223  lowest empty 5.9180
on the mesh  k = 0.0000 0.5000 0.5000  spin 2  highest filled 1.5133  lowest empty 2.9197
at an edge   k = -0.5000 0.0000 0.0000  spin 1  highest filled 1.6223  lowest empty 5.9180
at an edge   k = 0.0000 0.0000 0.0000  spin 1  highest filled 1.5298  lowest empty 5.3397
at an edge   k = -0.5000 0.0000 0.0000  spin 2  highest filled 1.6036  lowest empty 2.9731
at an edge   k = 0.0000 0.0000 0.0000  spin 2  highest filled 1.5227  lowest empty 2.9652
```

The gap is 2.9197 − 1.6223 = 1.2974 eV.

At a target of 1.00 GPa the points were:

```
point 1
DAV:  21    -0.466470647256E+03   -0.57155E-06   -0.18926E-06  4350   0.190E-02
   1 F= -.46647065E+03 E0= -.46647065E+03  d E =-.227348E-20  mag=     5.0000
  in kB       8.14041     8.32573     8.46132    -0.13429     0.01259    -0.16786
  largest force 43.0 meV/Å
point 2
DAV:  12    -0.466474124182E+03   -0.92720E-06   -0.11444E-05  7860   0.206E-02
   1 F= -.46647412E+03 E0= -.46647412E+03  d E =-.863286E-23  mag=     5.0000
  in kB       8.75948     8.83593     8.92262     0.07440     0.06397     0.09209
  largest force 17.1 meV/Å
point 3
DAV:   9    -0.466475285535E+03   -0.40258E-06   -0.28201E-06  4935   0.194E-02
   1 F= -.46647529E+03 E0= -.46647529E+03  d E =-.187681E-21  mag=     5.0000
  in kB       8.82640     8.78474     8.85615     0.02867     0.02099    -0.01307
  largest force 21.6 meV/Å
point 4
DAV:  10    -0.466475606698E+03   -0.22956E-06   -0.64578E-06  6690   0.207E-02
   1 F= -.46647561E+03 E0= -.46647561E+03  d E =-.131365E-20  mag=     5.0000
  in kB       8.77118     8.70150     8.65664    -0.00812    -0.04535    -0.03450
  largest force 15.3 meV/Å
point 5
DAV:   9    -0.466475542468E+03   -0.77844E-06   -0.29720E-06  5130   0.143E-02
   1 F= -.46647554E+03 E0= -.46647554E+03  d E =-.326003E-21  mag=     5.0000
  in kB       8.78937     8.77880     8.76485     0.00345    -0.00887     0.00423
  largest force 13.9 meV/Å
point 6
DAV:   9    -0.466475208508E+03   -0.32367E-06   -0.11225E-05  7365   0.172E-02
   1 F= -.46647521E+03 E0= -.46647521E+03  d E =-.326075E-21  mag=     5.0000
  in kB       8.76634     8.79331     8.79838     0.02213     0.00913     0.03150
  largest force 5.7 meV/Å
```

The last point's cell, positions and forces are:

```
  volume of cell :      798.84
      direct lattice vectors                 reciprocal lattice vectors
     9.076896553 -0.002942522  0.012589357     0.110146654  0.011288897  0.019336514
    -0.952759541  9.427589297 -0.076736005     0.000003243  0.106255096  0.022496848
    -1.438414184 -1.979426596  9.349257518    -0.000148293  0.000856910  0.107118975

 POSITION                                       TOTAL-FORCE (eV/Angst)
 -----------------------------------------------------------------------------------
      4.59636      8.08323      3.05260         0.000125     -0.000044     -0.000567
      0.72222      5.94322      8.52390         0.001144      0.001122      0.003464
      6.90246      3.11172      1.71625        -0.000846     -0.000191     -0.001026
     -1.08699      5.34163      6.97526        -0.001159     -0.001202     -0.002939
      4.84253      3.60458      7.21814         0.000394     -0.000589      0.000440
     -0.07384      4.22150      1.20474        -0.001246     -0.000610      0.002716
      7.70979      0.86586      2.32646         0.000033      0.000836      0.000510
      1.05134     -0.22628      4.71988        -0.000099     -0.000202     -0.000114
      5.87722      7.58157      5.24272        -0.000472      0.000327     -0.000314
      2.86851      6.21204      3.15146         0.000508     -0.000760     -0.000511
      1.24310      3.29669      4.99079         0.000466      0.000072     -0.000811
      1.49097      3.75735      8.82483        -0.000433     -0.000299     -0.000108
      0.16516     -0.37862      8.31286         0.000581      0.000308      0.000325
      3.68886      9.19343      0.77527         0.001240     -0.000108     -0.000302
      0.42882      8.06926      1.02024         0.000645      0.000592     -0.001202
      6.25149      6.69355      1.69068         0.000319      0.000047      0.000111
      4.58524      3.35196      1.11903         0.000940      0.000332      0.001561
      6.50142      3.91170      4.06292        -0.001366      0.000323     -0.000253
      4.53722      0.78840      4.33231         0.000150      0.000638     -0.000232
      5.63832      0.22242      8.20618         0.000262     -0.001100     -0.000739
      2.18244      6.86835      6.73492        -0.004523      0.002633      0.002262
      3.86826      4.77702      5.09697         0.000996     -0.003232     -0.003332
      5.32495      6.58684      8.48779         0.001685     -0.000133      0.001426
     -0.30842      6.16642      3.85870        -0.000291      0.000073      0.000369
      7.49216      1.42233      5.87992        -0.000211      0.001177     -0.000812
      2.79117      1.07512      7.13916         0.000688      0.000352      0.000280
      1.99020      1.70358      2.22571         0.000471     -0.000364     -0.000201
 -----------------------------------------------------------------------------------
    total drift:                               -0.007753     -0.004795     -0.006669
```

The levels, in eV, are:

```
on the mesh  k = 0.5000 0.0000 0.0000  spin 1  highest filled 1.8101  lowest empty 6.0472
on the mesh  k = 0.0000 0.5000 0.5000  spin 2  highest filled 1.7037  lowest empty 3.0736
at an edge   k = -0.5000 0.0000 0.0000  spin 1  highest filled 1.8103  lowest empty 6.0472
at an edge   k = 0.0000 0.0000 0.0000  spin 1  highest filled 1.7204  lowest empty 5.5011
at an edge   k = -0.5000 0.0000 0.0000  spin 2  highest filled 1.7921  lowest empty 3.1355
at an edge   k = 0.0000 0.0000 0.0000  spin 2  highest filled 1.7149  lowest empty 3.1246
```

The gap is 3.0736 − 1.8103 = 1.2633 eV.

At a target of 2.00 GPa the points were:

```
point 1
DAV:  20    -0.466241837748E+03    0.94788E-06   -0.18180E-06  4350   0.169E-02
   1 F= -.46624184E+03 E0= -.46624184E+03  d E =-.106037E-13  mag=     5.0000
  in kB      18.15895    18.28300    18.33166    -0.18637     0.07850    -0.22018
  largest force 58.7 meV/Å
point 2
DAV:  10    -0.466241908170E+03   -0.25056E-06   -0.31249E-06  5235   0.169E-02
   1 F= -.46624191E+03 E0= -.46624191E+03  d E =-.234481E-13  mag=     5.0000
  in kB      18.52474    18.56342    18.59423     0.01253     0.06089     0.10091
  largest force 30.6 meV/Å
point 3
DAV:  11    -0.466235195985E+03   -0.91979E-06   -0.59809E-07  3255   0.854E-03
   1 F= -.46623520E+03 E0= -.46623520E+03  d E =-.723814E-12  mag=     5.0000
  in kB      18.87657    18.90168    18.88914     0.05396     0.05294     0.01829
  largest force 11.4 meV/Å
point 4
DAV:  10    -0.466239544691E+03    0.57287E-07   -0.15437E-06  3495   0.128E-02
   1 F= -.46623954E+03 E0= -.46623954E+03  d E =-.148313E-11  mag=     5.0000
  in kB      18.69892    18.69209    18.68554    -0.00314    -0.00837    -0.01307
  largest force 12.3 meV/Å
point 5
DAV:   8    -0.466240305588E+03   -0.67052E-07   -0.67836E-06  6360   0.157E-02
   1 F= -.46624031E+03 E0= -.46624031E+03  d E =-.420956E-28  mag=     5.0000
  in kB      18.66969    18.67047    18.67508     0.00429    -0.00831     0.00010
  largest force 8.5 meV/Å
```

The last point's cell, positions and forces are:

```
  volume of cell :      773.36
      direct lattice vectors                 reciprocal lattice vectors
     8.989577565 -0.000640019  0.024444416     0.111187876  0.011468601  0.019444228
    -0.941235300  9.317010667 -0.113098960    -0.000055315  0.107606111  0.023159813
    -1.412700782 -1.992301672  9.253342890    -0.000294399  0.001284919  0.108300758

 POSITION                                       TOTAL-FORCE (eV/Angst)
 -----------------------------------------------------------------------------------
      4.58861      8.00906      2.99521        -0.000802     -0.000268     -0.000445
      0.70194      5.88424      8.39325        -0.002720      0.002454      0.002425
      6.84796      3.06313      1.59651        -0.000538     -0.000289      0.000244
     -1.08893      5.17225      6.86915         0.002763      0.000781      0.003437
      4.80768      3.51025      7.13430         0.000948     -0.000359     -0.000247
     -0.01299      4.16394      1.14554        -0.000148     -0.000547     -0.001041
      7.63208      0.83414      2.32446        -0.000592     -0.000304     -0.000934
      1.02246     -0.22700      4.68903        -0.000237      0.000252     -0.000112
      5.83420      7.49115      5.19111        -0.000131     -0.000723      0.000435
      2.85362      6.15445      3.07397         0.000370      0.000548     -0.000053
      1.25989      3.25958      4.93700        -0.000886     -0.000783     -0.000363
      1.51119      3.70917      8.70152        -0.000426      0.002946      0.000639
      0.15413     -0.53200      8.22619        -0.000336     -0.000194      0.000204
      3.66373      9.11440      0.73318        -0.002537     -0.002578     -0.003730
      0.41886      7.93535      1.00740         0.002149     -0.000241     -0.002509
      6.19888      6.57371      1.64062        -0.000293      0.000817     -0.000158
      4.49544      3.33768      1.12320        -0.000210     -0.000857     -0.001066
      6.44663      3.85348      3.97209        -0.000194     -0.000405      0.002111
      4.49387      0.78888      4.32081        -0.000295     -0.000881      0.000381
      5.58644      0.20262      8.17399        -0.000411     -0.000011      0.000854
      2.17147      6.78517      6.60202        -0.003781      0.000208      0.002178
      3.86820      4.70122      4.99667         0.007072     -0.000416     -0.004753
      5.29007      6.46624      8.38378         0.002452      0.000239      0.000390
     -0.28514      6.07509      3.80370         0.000018      0.000169      0.000803
      7.42219      1.46085      5.86725        -0.000740      0.000636      0.000465
      2.74376      1.02240      7.08847        -0.000822      0.000629      0.000613
      1.97391      1.65653      2.21343         0.000327     -0.000826      0.000234
 -----------------------------------------------------------------------------------
    total drift:                               -0.006292     -0.000944      0.006347
```

The levels, in eV, are:

```
on the mesh  k = 0.5000 0.5000 0.0000  spin 1  highest filled 2.1174  lowest empty 6.4088
on the mesh  k = 0.0000 0.5000 0.5000  spin 2  highest filled 2.0140  lowest empty 3.3393
at an edge   k = -0.5000 0.0000 0.0000  spin 1  highest filled 2.1169  lowest empty 6.2763
at an edge   k = 0.0000 0.0000 0.0000  spin 1  highest filled 2.0315  lowest empty 5.7742
at an edge   k = -0.5000 0.0000 0.0000  spin 2  highest filled 2.0966  lowest empty 3.4114
at an edge   k = 0.0000 0.0000 0.0000  spin 2  highest filled 2.0251  lowest empty 3.3973
```

The gap is 3.3393 − 2.1174 = 1.2219 eV.

At a target of 3.00 GPa the points were:

```
point 1
DAV:  20    -0.465753301929E+03    0.44354E-06   -0.91668E-07  4245   0.117E-02
   1 F= -.46575330E+03 E0= -.46575330E+03  d E =-.348257E-20  mag=     5.0000
  in kB      32.10254    32.67542    32.39246     0.18308     1.40089     0.72801
  largest force 508.9 meV/Å
point 2
DAV:  14    -0.465872131184E+03    0.59608E-06   -0.11487E-06  3930   0.110E-02
   1 F= -.46587213E+03 E0= -.46587213E+03  d E =-.565657E-13  mag=     5.0000
  in kB      22.39749    25.04610    21.50345    -2.04177     0.68679     0.15485
  largest force 683.3 meV/Å
point 3
DAV:  12    -0.465861143901E+03    0.12904E-05   -0.11988E-05  6990   0.231E-02
   1 F= -.46586114E+03 E0= -.46586114E+03  d E =-.858904E-14  mag=     5.0000
  in kB      28.85660    29.62099    29.02918    -0.22920     0.95656     0.39013
  largest force 108.6 meV/Å
point 4
DAV:  10    -0.465897823141E+03   -0.75863E-06   -0.78755E-06  6810   0.177E-02
   1 F= -.46589782E+03 E0= -.46589782E+03  d E =-.434290E-19  mag=     5.0000
  in kB      28.88975    28.90099    28.61305    -0.15630     0.33750     0.12207
  largest force 29.9 meV/Å
point 5
DAV:  10    -0.465911314647E+03    0.17908E-06   -0.42561E-06  5835   0.138E-02
   1 F= -.46591131E+03 E0= -.46591131E+03  d E =-.679909E-20  mag=     5.0000
  in kB      28.65228    28.55902    28.47200    -0.13573     0.10188     0.00176
  largest force 22.6 meV/Å
point 6
DAV:  10    -0.465922450265E+03   -0.26946E-06   -0.60584E-06  6045   0.120E-02
   1 F= -.46592245E+03 E0= -.46592245E+03  d E =-.682091E-21  mag=     5.0000
  in kB      28.52504    28.51207    28.51038    -0.04125    -0.07784    -0.04613
  largest force 18.1 meV/Å
point 7
DAV:  10    -0.465917607165E+03   -0.12187E-06   -0.12215E-06  3510   0.771E-03
   1 F= -.46591761E+03 E0= -.46591761E+03  d E =-.123667E-20  mag=     5.0000
  in kB      28.70334    28.64530    28.65783    -0.01449    -0.03604    -0.03168
  largest force 10.8 meV/Å
point 8
DAV:   8    -0.465916035731E+03   -0.28121E-06   -0.19679E-06  4830   0.123E-02
   1 F= -.46591604E+03 E0= -.46591604E+03  d E =-.266433E-20  mag=     5.0000
  in kB      28.74135    28.72165    28.72673     0.00734     0.01250     0.00789
  largest force 11.1 meV/Å
point 9
DAV:   7    -0.465917083646E+03    0.11706E-05   -0.47428E-06  5685   0.200E-02
   1 F= -.46591708E+03 E0= -.46591708E+03  d E =-.462863E-20  mag=     5.0000
  in kB      28.75687    28.74401    28.73477    -0.00854     0.01745     0.00011
  largest force 5.2 meV/Å
```

The last point's cell, positions and forces are:

```
  volume of cell :      752.54
      direct lattice vectors                 reciprocal lattice vectors
     8.907839632  0.012055375  0.030659421     0.112177849  0.011469125  0.019551788
    -0.919714583  9.226425969 -0.135406132    -0.000228442  0.108708313  0.023627451
    -1.395550986 -1.997949320  9.178937394    -0.000378066  0.001565338  0.109228314

 POSITION                                       TOTAL-FORCE (eV/Angst)
 -----------------------------------------------------------------------------------
      4.57975      7.95471      2.95393        -0.000419      0.000097      0.000102
      0.68118      5.86855      8.28857        -0.000024     -0.005191      0.000774
      6.79256      3.03790      1.52638         0.000260     -0.000999      0.000194
     -1.08383      5.05280      6.78942        -0.001039      0.000394     -0.000690
      4.77709      3.44551      7.07336        -0.001434      0.000265      0.000200
      0.03455      4.11095      1.09501         0.000046      0.000004      0.000034
      7.56002      0.81777      2.32104        -0.000284      0.000336      0.000222
      1.00360     -0.23063      4.66916        -0.000161      0.000629     -0.000233
      5.79898      7.41907      5.14949         0.000034      0.000279     -0.000411
      2.84094      6.11457      3.01603        -0.000524     -0.000212      0.000347
      1.27492      3.23156      4.89560         0.000101      0.000039      0.000131
      1.52927      3.69996      8.60875         0.000422     -0.001708     -0.000576
      0.15745     -0.65204      8.16023         0.000074      0.001192      0.000057
      4.56585     -0.16841      0.84295         0.001501      0.001661      0.000882
      0.41394      7.82903      1.00150        -0.000207      0.000375      0.000879
      6.15254      6.48131      1.60685         0.000456      0.000748     -0.000246
      4.42179      3.33111      1.12499         0.000159     -0.000638     -0.000370
      6.39977      3.81178      3.91334         0.000592      0.000027     -0.001031
      4.45227      0.79669      4.31112        -0.000064     -0.000016     -0.000080
      5.53869      0.18689      8.12803         0.000077     -0.000051     -0.000655
      2.17888      6.72844      6.50302         0.000141      0.000897     -0.000598
      3.86760      4.65435      4.92385         0.000019      0.000160     -0.001340
      5.24791      6.37165      8.30687        -0.000259      0.000744      0.000163
     -0.26278      6.00079      3.76031         0.000956      0.000677      0.000568
      7.36285      1.48388      5.84983         0.000709      0.000486      0.001382
      2.70266      1.00257      7.05138        -0.000577     -0.000730     -0.000166
      1.95810      1.61747      2.20663        -0.000554      0.000535      0.000460
 -----------------------------------------------------------------------------------
    total drift:                                0.006539     -0.003597     -0.009563
```

The levels, in eV, are:

```
on the mesh  k = 0.5000 0.5000 0.0000  spin 1  highest filled 2.3820  lowest empty 6.6116
on the mesh  k = 0.0000 0.5000 0.5000  spin 2  highest filled 2.2771  lowest empty 3.5913
at an edge   k = -0.5000 0.0000 0.0000  spin 1  highest filled 2.3790  lowest empty 6.4876
at an edge   k = 0.0000 0.0000 0.0000  spin 1  highest filled 2.2973  lowest empty 6.0074
at an edge   k = -0.5000 0.0000 0.0000  spin 2  highest filled 2.3552  lowest empty 3.6706
at an edge   k = 0.0000 0.0000 0.0000  spin 2  highest filled 2.2880  lowest empty 3.6532
```

The gap is 3.5913 − 2.3820 = 1.2093 eV.

Together, the points are:

| pressure (GPa) | volume (Å³/atom) | energy (meV/atom) | a, b, c (Å) | space group | gap (eV) | cell's moment (μB) | largest atom's moment (μB) | Ag–Br (Å) | Ba–Br (Å) | Fe–Br (Å) | Mg–Br (Å) | Zn–Br (Å) |
| --- | --- | --- | --- | --- | --- | --- | --- | --- | --- | --- | --- | --- |
| -0.497 | 31.646 | 1.27 | 9.2412, 9.7202, 9.8605 | P1 | 1.386 | 5.00 | 3.96 | 2.9070 | 3.4178 | 2.4845 | 2.6211 | 2.4375 |
| 0.000 | 30.857 | 0.00 | 9.1786, 9.6245, 9.7901 | P1 | 1.337 | 5.00 | 3.96 | 2.8893 | 3.3976 | 2.4803 | 2.6157 | 2.4387 |
| 0.503 | 30.184 | 1.05 | 9.1241, 9.5440, 9.7267 | P1 | 1.297 | 5.00 | 3.96 | 2.8773 | 3.3804 | 2.4763 | 2.6107 | 2.4424 |
| 1.001 | 29.587 | 3.84 | 9.0769, 9.4759, 9.6641 | P1 | 1.263 | 5.00 | 3.96 | 2.8697 | 3.3653 | 2.4735 | 2.6061 | 2.4515 |
| 1.993 | 28.643 | 12.54 | 8.9896, 9.3651, 9.5702 | P1 | 1.222 | 5.00 | 3.96 | 2.8497 | 3.3386 | 2.4702 | 2.5964 | 2.4643 |
| 3.004 | 27.872 | 24.51 | 8.9079, 9.2731, 9.4970 | P1 | 1.209 | 5.00 | 3.96 | 2.8317 | 3.3146 | 2.4691 | 2.5867 | 2.4708 |

By 3.00 GPa the crystal's lengths have changed by -3.33% on average, and its mean bond lengths by -1.99% for Ag–Br, -2.45% for Ba–Br, -0.45% for Fe–Br, -1.11% for Mg–Br and +1.32% for Zn–Br. The columns of bonds follow the same pairs of atoms at every pressure, those that at rest are within 1.2 times an atom's nearest distance and under 1 Å longer than the sum of the covalent radii, or else under 1.1 times that sum, counting only a cation's distances to anions. No kind of bond shortens nearly as much as the cell, so the volume is lost largely by bending or from the spaces between the polyhedra.

The Birch–Murnaghan equation of third order is P = (3K/2)(x⁷ − x⁵)[1 + (3/4)(K′ − 4)(x² − 1)], with x = (V₀/V)^(1/3). With V₀ held at 30.857 Å³/atom, a fit to 6 points gives K = 20.9 ± 0.3 GPa and K′ = 6.88 ± 0.32, where the error bars are the standard errors of the fit. It returns the pressures -0.483 0.000 0.496 1.013 2.002 2.998 GPa, and misses none by more than 0.015. The same equation fitted to the energies, with V₀ free, gives V₀ = 30.857 Å³/atom, K = 20.8 GPa and K′ = 6.94. A single crystal under pressure has the same stress everywhere, so K should equal Reuss's bound from the elastic tensor, which is 21.5 GPa.

The parabola through the three points nearest to zero pressure gives the gap a slope of -88.9 ± 0.7 meV/GPa. Against the logarithm of the volume the slope, which is the gap's deformation potential, is +1.86 ± 0.10 eV. The error bar is the largest change as further points join the fit.

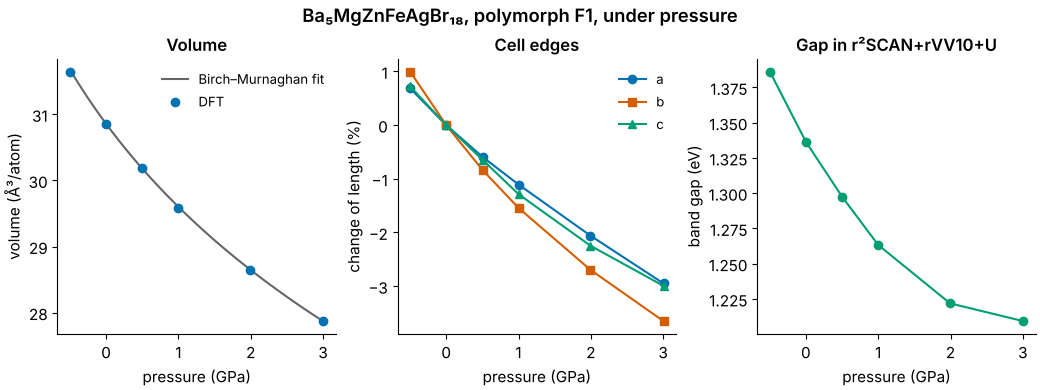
The volume of polymorph F1 against pressure (left), and the change in its cell's edges (middle) and its gap in DFT (right). That is the conventional P1 cell of these runs, whose a, b and c at rest are 9.18, 9.62 and 9.79 Å. At 3.00 GPa the volume is 9.7% smaller than at rest.

### As a strained film

The (0 0 1) planes are the lattice's most widely spaced, with the normal (0.00, 0.00, 1.00), and are the one orientation tried for a film. That plane is stretched or squeezed equally in all directions, as a substrate would hold it, with a positive misfit for a stretch, while the atoms, the thickness and the tilt of the cell's third axis relax. The cell is bulk crystal, with no surface or interface.

At a misfit of -3.0% the points were:

```
point 1
DAV:  20    -0.466365140021E+03    0.67631E-06   -0.19352E-06  4650   0.180E-02
   1 F= -.46636514E+03 E0= -.46636514E+03  d E =-.444045E-80  mag=     5.0000
  in kB      11.72531     8.63377    -2.22055     1.41770     0.02489    -0.10479
  largest force 64.4 meV/Å
point 2
DAV:  12    -0.466369801312E+03   -0.37531E-06   -0.77822E-06  6555   0.214E-02
   1 F= -.46636980E+03 E0= -.46636980E+03  d E =-.448450E-14  mag=     5.0000
  in kB      12.74934    10.38210    -0.79367     1.79364     0.13896     0.06985
  largest force 38.4 meV/Å
point 3
DAV:  12    -0.466368915730E+03   -0.68219E-07   -0.20830E-06  4455   0.110E-02
   1 F= -.46636892E+03 E0= -.46636892E+03  d E =-.377507E-11  mag=     5.0000
  in kB      12.57309     9.99266    -1.76116     1.27000    -0.10631    -0.01575
  largest force 85.1 meV/Å
point 4
DAV:  12    -0.466370718160E+03    0.82776E-06   -0.10093E-06  3525   0.110E-02
   1 F= -.46637072E+03 E0= -.46637072E+03  d E =-.193832E-11  mag=     5.0000
  in kB      12.63051    10.10465    -1.12423     1.66671     0.05780     0.01560
  largest force 9.1 meV/Å
point 5
DAV:   8    -0.466370934796E+03    0.31537E-06   -0.27537E-06  5130   0.138E-02
   1 F= -.46637093E+03 E0= -.46637093E+03  d E =-.130598E-84  mag=     5.0000
  in kB      12.63968     9.92931    -1.19355     1.55553    -0.00472    -0.00867
  largest force 9.5 meV/Å
```

The last point's cell, positions and forces are:

```
  volume of cell :      805.68
      direct lattice vectors                 reciprocal lattice vectors
     8.903118035  0.010682129  0.047201833     0.112210215  0.011389695  0.018167617
    -0.920557315  9.289305086 -0.137960542    -0.000247371  0.107956276  0.022227367
    -1.376219978 -2.013099752  9.762124149    -0.000546055  0.001470591  0.102663000

 POSITION                                       TOTAL-FORCE (eV/Angst)
 -----------------------------------------------------------------------------------
      4.55128      7.94153      3.13109        -0.000538     -0.000338     -0.000388
      0.68511      5.96488      8.85066        -0.003333     -0.004179     -0.002482
      6.75281      3.08860      1.88916        -0.000256      0.000007     -0.000272
     -1.02267      5.27096      7.19961        -0.001763      0.000360     -0.000546
      4.80387      3.53117      7.43474         0.001078     -0.000401     -0.000723
     -0.01336      4.07757      1.31183        -0.000222     -0.000693     -0.001116
      7.56734      0.82812      2.47493        -0.000181      0.000647     -0.000604
      1.04520     -0.26622      5.00880        -0.001024      0.000434      0.001869
      5.75458      7.43852      5.37599         0.000861      0.000168      0.000761
      2.81315      6.08766      3.25893        -0.000152     -0.001650     -0.000806
      1.22389      3.22614      5.16673         0.000355     -0.001385      0.001631
      1.48486      3.72745      9.10887         0.005337     -0.000471      0.002142
      0.35573     -0.68476      8.79603        -0.002200      0.003003     -0.001122
      3.66239      9.03832      0.80553         0.002608      0.004865      0.003746
      0.41012      7.85891      1.01990        -0.002584      0.000224      0.002267
      6.15776      6.54913      1.73107        -0.000780      0.000026     -0.000141
      4.51972      3.30688      1.07358        -0.000170     -0.000559     -0.000672
      6.27921      3.85858      4.20516         0.000615     -0.000875     -0.000234
      4.43085      0.75271      4.51075        -0.000575     -0.000297      0.001516
      5.69857      0.21460      8.51968         0.000208      0.000173      0.001434
      2.29113      6.79566      7.08883         0.001215      0.004496     -0.001607
      3.70821      4.81398      5.40250         0.005046     -0.005588     -0.005746
      5.26419      6.42524      8.89193        -0.001442      0.000184     -0.000890
     -0.32923      6.03960      3.96943         0.000463      0.000431      0.000458
      7.31791      1.42425      6.04041         0.000732     -0.000252      0.000004
      2.80247      1.01122      7.46816        -0.002730      0.001189      0.001580
      1.99858      1.60731      2.37311        -0.000570      0.000482     -0.000058
 -----------------------------------------------------------------------------------
    total drift:                                0.003836      0.001374     -0.001939
```

The levels, in eV, are:

```
on the mesh  k = 0.5000 0.0000 0.0000  spin 1  highest filled 1.7717  lowest empty 6.0251
on the mesh  k = 0.0000 0.5000 0.5000  spin 2  highest filled 1.6745  lowest empty 3.0668
at an edge   k = -0.5000 0.0000 0.0000  spin 1  highest filled 1.7719  lowest empty 6.0252
at an edge   k = 0.0000 0.0000 0.0000  spin 1  highest filled 1.7006  lowest empty 5.4166
at an edge   k = -0.5000 0.0000 0.0000  spin 2  highest filled 1.7540  lowest empty 3.0957
at an edge   k = 0.0000 0.0000 0.0000  spin 2  highest filled 1.6915  lowest empty 3.1007
```

The gap is 3.0668 − 1.7719 = 1.2949 eV.

At a misfit of -1.5% the points were:

```
point 1
DAV:  20    -0.466525439110E+03    0.91960E-06   -0.25239E-06  4860   0.220E-02
   1 F= -.46652544E+03 E0= -.46652544E+03  d E =-.270589E-26  mag=     5.0000
  in kB       5.98923     4.45227    -2.04988     0.23842    -0.04283    -0.01293
  largest force 17.2 meV/Å
point 2
DAV:  12    -0.466526316896E+03    0.56748E-06   -0.81205E-07  3600   0.105E-02
   1 F= -.46652632E+03 E0= -.46652632E+03  d E =-.375167E-21  mag=     5.0000
  in kB       6.31314     5.01870    -1.05550     0.26536    -0.00578     0.00226
  largest force 8.1 meV/Å
```

The last point's cell, positions and forces are:

```
  volume of cell :      816.88
      direct lattice vectors                 reciprocal lattice vectors
     9.040874975  0.010523069  0.013765539     0.110567261  0.011060806  0.018802009
    -0.935010866  9.433828846 -0.051279421    -0.000156469  0.106103695  0.021653964
    -1.433993363 -1.958192490  9.584715545    -0.000159633  0.000551782  0.104421626

 POSITION                                       TOTAL-FORCE (eV/Angst)
 -----------------------------------------------------------------------------------
      4.57944      8.09054      3.14447        -0.000587      0.000363     -0.000731
      0.73562      5.98753      8.77400        -0.005555     -0.002047      0.001643
      6.86314      3.14894      1.89659        -0.000759     -0.005129      0.002776
     -1.04512      5.45175      7.16622         0.000339     -0.001979     -0.000679
      4.83746      3.65771      7.38921         0.000317     -0.000280     -0.001572
     -0.08983      4.21115      1.30193         0.000170      0.000660     -0.000821
      7.68335      0.88126      2.38388        -0.000424     -0.000491      0.000461
      1.07476     -0.23965      4.83786        -0.000241      0.001753     -0.001074
      5.84344      7.57968      5.35471        -0.002463     -0.001208     -0.000228
      2.85046      6.21523      3.26846        -0.000247     -0.003375      0.000904
      1.22580      3.29395      5.11113         0.000597      0.000582     -0.000326
      1.48449      3.78895      9.05988        -0.002755     -0.003509     -0.002837
      0.21766     -0.31295      8.54254         0.000669      0.001859      0.002728
      3.68818      9.19106      0.83031         0.000221      0.000069      0.001352
      0.42998      8.08067      1.03377         0.000586     -0.000243      0.001478
      6.23460      6.72010      1.76235         0.001139      0.000508     -0.001057
      4.61500      3.34752      1.11190        -0.000971      0.001776     -0.002113
      6.44009      3.92799      4.21227        -0.000565      0.000881      0.001688
      4.51511      0.79390      4.40710        -0.000483      0.001410     -0.000302
      5.66159      0.24795      8.34983         0.000138      0.000649      0.000560
      2.23240      6.90864      6.99616         0.003661      0.000079     -0.003773
      3.77911      4.85688      5.32007         0.006600      0.004572      0.001136
      5.30487      6.61628      8.73482        -0.002249     -0.001384      0.001102
     -0.33176      6.17213      3.96215         0.000438      0.000985      0.000770
      7.46952      1.38338      5.97313        -0.001068      0.002878     -0.000796
      2.81326      1.10439      7.29984         0.003224     -0.001185     -0.002554
      1.99497      1.70796      2.27747         0.000269      0.001805      0.002266
 -----------------------------------------------------------------------------------
    total drift:                                0.006918     -0.001997      0.005386
```

The levels, in eV, are:

```
on the mesh  k = 0.5000 0.0000 0.0000  spin 1  highest filled 1.6175  lowest empty 5.9312
on the mesh  k = 0.0000 0.5000 0.5000  spin 2  highest filled 1.5102  lowest empty 2.9053
at an edge   k = -0.5000 0.0000 0.0000  spin 1  highest filled 1.6174  lowest empty 5.9312
at an edge   k = 0.0000 0.0000 0.0000  spin 1  highest filled 1.5276  lowest empty 5.3281
at an edge   k = -0.5000 0.0000 0.0000  spin 2  highest filled 1.5996  lowest empty 2.9474
at an edge   k = 0.0000 0.0000 0.0000  spin 2  highest filled 1.5203  lowest empty 2.9452
```

The gap is 2.9053 − 1.6175 = 1.2878 eV.

At a misfit of +1.5% the points were:

```
point 1
DAV:  21    -0.466529184153E+03    0.10932E-05   -0.38772E-06  5070   0.168E-02
   1 F= -.46652918E+03 E0= -.46652918E+03  d E =-.819968E-70  mag=     4.9999
  in kB      -7.76019    -6.36614    -0.39172    -0.13869     0.01736     0.03533
  largest force 10.3 meV/Å
point 2
DAV:  11    -0.466529681746E+03    0.10005E-06   -0.15626E-06  3990   0.964E-03
   1 F= -.46652968E+03 E0= -.46652968E+03  d E =-.221968E-65  mag=     5.0000
  in kB      -7.86986    -6.65196    -1.15134    -0.16165     0.00713    -0.00308
  largest force 8.2 meV/Å
```

The last point's cell, positions and forces are:

```
  volume of cell :      850.53
      direct lattice vectors                 reciprocal lattice vectors
     9.316228399  0.010796422 -0.014543103     0.107357634  0.010603734  0.019440529
    -0.963480586  9.721270280  0.018272805    -0.000085822  0.102818573  0.021352586
    -1.507499926 -1.951135835  9.389196627     0.000166455 -0.000183676  0.106493941

 POSITION                                       TOTAL-FORCE (eV/Angst)
 -----------------------------------------------------------------------------------
      4.64760      8.30155      3.14743         0.000324     -0.000408      0.000993
      0.74003      6.15571      8.66938         0.004560      0.001749     -0.003533
      7.08522      3.25311      1.89022        -0.000381     -0.000668     -0.008126
     -1.10019      5.71434      7.09354        -0.001899     -0.000334      0.000269
      4.89382      3.87053      7.31490         0.000909      0.000280      0.000385
     -0.17561      4.37261      1.29128         0.000865      0.000148     -0.000025
      7.94048      0.97646      2.28568        -0.000040      0.000349      0.000437
      1.13741     -0.23202      4.70057        -0.000799     -0.000970      0.000903
      6.03528      7.83809      5.28733         0.000826     -0.000256      0.000725
      2.92112      6.41655      3.27418        -0.000674     -0.001450     -0.000282
      1.24807      3.38672      5.02045        -0.000912      0.000259     -0.000245
      1.46368      3.95930      8.95843         0.000969     -0.000535      0.002644
      0.22403     -0.05585      8.34131        -0.000240     -0.000671     -0.001763
      3.76837      9.43777      0.88010         0.000399      0.000305      0.000640
      0.45238      8.42456      1.06759        -0.002261     -0.001016      0.001680
      6.40329      7.00358      1.77929        -0.001037     -0.001243      0.000394
      4.81242      3.41497      1.11184         0.000699     -0.000321      0.002206
      6.69795      4.05765      4.19497         0.000559      0.000050      0.000856
      4.67865      0.80174      4.30170         0.000805     -0.000349     -0.000298
      5.79976      0.27787      8.10383        -0.000838     -0.000213     -0.000310
      2.20081      7.10759      6.89234         0.000293     -0.000375      0.000125
      3.82707      4.99198      5.25545        -0.002580      0.003787      0.001757
      5.40433      6.89473      8.56606         0.001729     -0.001021     -0.000010
     -0.35324      6.39781      3.91701        -0.000266     -0.000279     -0.001593
      7.74369      1.35725      5.76901        -0.000384      0.000369      0.001381
      2.92120      1.23327      7.13872        -0.001107      0.002390     -0.000867
      2.05695      1.80415      2.21385         0.000479      0.000423      0.001658
 -----------------------------------------------------------------------------------
    total drift:                               -0.010393     -0.000059     -0.008497
```

The levels, in eV, are:

```
on the mesh  k = 0.5000 0.0000 0.0000  spin 1  highest filled 1.2229  lowest empty 5.5631
on the mesh  k = 0.0000 0.5000 0.5000  spin 2  highest filled 1.1147  lowest empty 2.6151
at an edge   k = -0.5000 0.0000 0.0000  spin 1  highest filled 1.2230  lowest empty 5.5631
at an edge   k = 0.0000 0.0000 0.0000  spin 1  highest filled 1.1314  lowest empty 4.9760
at an edge   k = -0.5000 0.0000 0.0000  spin 2  highest filled 1.2030  lowest empty 2.6594
at an edge   k = 0.0000 0.0000 0.0000  spin 2  highest filled 1.1195  lowest empty 2.6540
```

The gap is 2.6151 − 1.2230 = 1.3921 eV.

At a misfit of +3.0% the points were:

```
point 1
DAV:  20    -0.466388997717E+03    0.13356E-05   -0.53661E-06  5970   0.268E-02
   1 F= -.46638900E+03 E0= -.46638900E+03  d E =-.555145E-72  mag=     4.9999
  in kB     -13.28935   -10.75262     0.36981    -0.33059     0.06149     0.05450
  largest force 18.4 meV/Å
point 2
DAV:  11    -0.466391738430E+03    0.37657E-06   -0.61295E-07  3840   0.107E-02
   1 F= -.46639174E+03 E0= -.46639174E+03  d E =-.134439E-68  mag=     5.0000
  in kB     -13.53176   -11.22129    -1.04972    -0.37909     0.01942    -0.02733
  largest force 13.3 meV/Å
point 3
DAV:   9    -0.466391871895E+03   -0.11816E-05   -0.29477E-06  5340   0.174E-02
   1 F= -.46639187E+03 E0= -.46639187E+03  d E =-.854860E-67  mag=     5.0000
  in kB     -13.57029   -11.30136    -1.26151    -0.39925     0.03657     0.00569
  largest force 5.8 meV/Å
```

The last point's cell, positions and forces are:

```
  volume of cell :      869.08
      direct lattice vectors                 reciprocal lattice vectors
     9.453900805  0.010915335 -0.028310775     0.105823479  0.010383566  0.019710237
    -0.977706531  9.865027815  0.052264226    -0.000053436  0.101250611  0.021193543
    -1.543147897 -1.950067798  9.312416509     0.000322015 -0.000536683  0.107324490

 POSITION                                       TOTAL-FORCE (eV/Angst)
 -----------------------------------------------------------------------------------
      4.68766      8.40869      3.15647        -0.000179     -0.000675      0.000171
      0.73478      6.25841      8.62906        -0.004889      0.002089      0.002295
      7.20659      3.29637      1.88351         0.000052     -0.000859     -0.001367
     -1.12003      5.83813      7.06015        -0.000805      0.000836     -0.000768
      4.92347      3.98392      7.27677         0.000607      0.000319     -0.000599
     -0.20916      4.44463      1.28297        -0.000191      0.000257      0.000854
      8.07453      1.01335      2.23699        -0.000045      0.000995     -0.000136
      1.16591     -0.23028      4.65355         0.000032     -0.001606      0.000152
      6.13368      7.96859      5.26275        -0.000119      0.000041      0.000313
      2.94838      6.53288      3.28071         0.001443     -0.001292      0.001264
      1.27210      3.42468      4.98170        -0.000021     -0.000488     -0.000300
      1.46728      4.06582      8.92038        -0.000770      0.000613      0.000350
      0.24923      0.04652      8.27016         0.000432     -0.000874      0.000239
      3.80432      9.56089      0.90724         0.001386      0.000194     -0.000701
      0.46095      8.58488      1.08259         0.000472      0.000708     -0.002315
      6.47885      7.13948      1.78395         0.000332     -0.000369      0.000351
      4.91804      3.44749      1.11392         0.000780     -0.000190      0.000818
      6.84651      4.10224      4.18778        -0.001317      0.000889      0.001783
      4.76007      0.79738      4.26307         0.000082      0.000172     -0.000131
      5.87930      0.29184      8.00275         0.000326     -0.001105      0.000016
      2.18642      7.22103      6.85592        -0.001167      0.002399      0.001798
      3.74603      5.09181      5.29072         0.000594     -0.001833     -0.002495
      5.46421      7.02984      8.50230         0.000274      0.000174     -0.000010
     -0.37709      6.51105      3.88417        -0.000140      0.000394     -0.000878
      7.88067      1.34389      5.68267         0.000555     -0.000449     -0.000477
      2.98366      1.30115      7.08054         0.001351      0.000100     -0.000977
      2.10687      1.82854      2.19649         0.000927     -0.000439      0.000751
 -----------------------------------------------------------------------------------
    total drift:                               -0.013174     -0.003036     -0.018107
```

The levels, in eV, are:

```
on the mesh  k = 0.5000 0.0000 0.0000  spin 1  highest filled 1.0226  lowest empty 5.3814
on the mesh  k = 0.0000 0.5000 0.5000  spin 2  highest filled 0.9171  lowest empty 2.4599
at an edge   k = -0.5000 0.0000 0.0000  spin 1  highest filled 1.0230  lowest empty 5.3816
at an edge   k = 0.0000 0.0000 0.0000  spin 1  highest filled 0.9417  lowest empty 4.7997
at an edge   k = -0.5000 0.0000 0.0000  spin 2  highest filled 0.9973  lowest empty 2.5016
at an edge   k = 0.0000 0.0000 0.0000  spin 2  highest filled 0.9152  lowest empty 2.4983
```

The gap is 2.4599 − 1.0230 = 1.4369 eV.

The stress that the unstrained cell keeps does work on any strain, which would favour one sign. So the strain energy is the energy less V₀ σ₀:ε, where ε is the whole strain of the relaxed cell. Together, the points are:

| misfit (%) | energy (meV/atom) | strain energy (meV/atom) | from the elastic tensor (meV/atom) | mean tension in the plane (GPa) | strain along the normal (%) | space group | gap (eV) | cell's moment (μB) | largest atom's moment (μB) |
| --- | --- | --- | --- | --- | --- | --- | --- | --- | --- |
| -3.0 | 7.71 | 7.67 | 7.53 | -1.249 | 2.78 | P1 | 1.295 | 5.00 | 4.00 |
| -1.5 | 1.95 | 1.93 | 1.88 | -0.686 | 1.06 | P1 | 1.288 | 5.00 | 3.96 |
| 0.0 | 0.00 | 0.00 | 0.00 | 0.000 | 0.00 | P1 | 1.337 | 5.00 | 3.96 |
| 1.5 | 1.83 | 1.85 | 1.88 | 0.612 | -0.91 | P1 | 1.392 | 5.00 | 3.96 |
| 3.0 | 6.93 | 6.98 | 7.53 | 1.132 | -1.67 | P1 | 1.437 | 5.00 | 3.96 |

The elastic tensor gives this plane a biaxial modulus M of 43.4 GPa, an energy of M e² per volume, and a strain along the normal of -0.68 e. The strain energies depart from that as the response stops being linear.

A strain can split a band edge or change which band it is, so the gap's slope is given for each side, from the unstrained point and the nearest other. For each 1% by which the misfit rises it is +32 ± 19 meV when squeezed and +37 ± 4 meV when stretched. The error bar is the change when the further point is used instead.

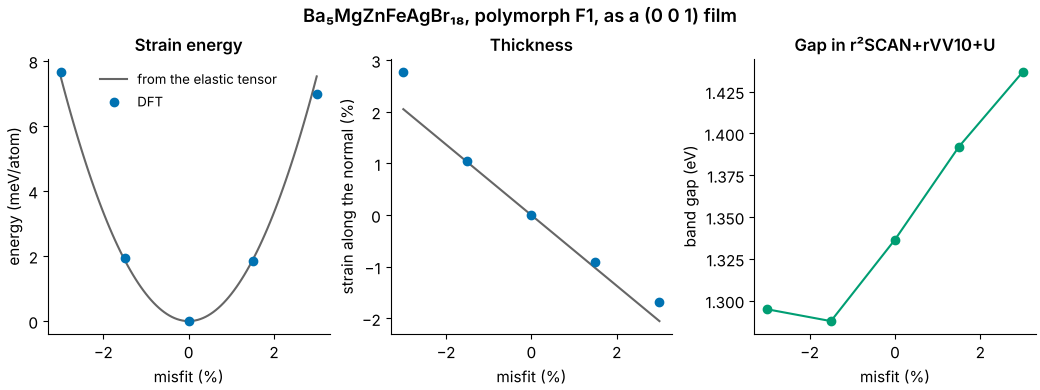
The strain energy of polymorph F1 when its (0 0 1) plane is stretched or squeezed equally in all directions (left), and its strain along the normal (middle) and its gap in DFT (right). The grey lines are what the elastic tensor predicts.

### How far to trust it

The error bars are those of the fits, and leave out the functional's error and the effect of temperature. These runs follow this polymorph alone, in its own cell and symmetry, so they would miss most transitions. These gaps are those of r²SCAN+rVV10+U, which are usually too small, so their changes mean more than their sizes.

The gap's error bars under pressure are too small, as a fourth point hardly moves a fitted parabola's slope at rest. Spanning that of a cubic through four points as well gives ±2.1 meV/GPa on the slope (2.4% of it) and ±0.098 eV on the deformation potential (5.2% of it).

## Ideal strength of Ba5MgZnFeAgBr18, polymorph F1

The ideal strength is the highest stress that a perfect crystal bears before it gives way. A real one fails at its flaws far sooner, but the ideal strength sets the limit, and shows which bonds go first and whether shear or tension is the easier way to fail.

The values are for this polymorph's structure F1-1.

The settings and the unstrained structure are those of the elastic constants: VASP with plane waves up to 600 eV and r²SCAN+rVV10 with a Hubbard U of 2.4 eV on Fe's d shell (fitted to HSE06's moment), in a cell of 27 atoms with a 2×2×2 k-mesh. There is no spin–orbit coupling. The spins are parallel, since no other order had been established for this structure in a cell of this size. A load is applied in steps, each to the last one's relaxed cell. One strain is imposed, and the other five and the atoms relax until those stresses match the unstrained cell's, to forces under 10 meV/Å, or 20 after eight points. A relaxation starts from a guess in the open learned potential PET-OMat, where that stays near the start. That guess could break a bond too soon, so where the stress falls by over 3% straight after its highest, the step is done again without it. A load ends once its stress has fallen by about 2% from its highest, or after twelve steps, or at a step that doesn't settle. So only the first peak is found, which may be a slip or a change of structure rather than a fracture. The first pull is across the most widely spaced planes. The shear slides the most widely spaced planes along their shortest repeat, in one sense only. The cell keeps whatever symmetry the load leaves it, so a weaker way of failing that breaks that symmetry, or needs a larger cell, would be missed. The numbers of k-points and of points in the Fourier grids stay as they were, so along a stretch the k-mesh gets finer and the grids coarser.

For each point the listings have VASP's last cycle, its energy in eV and its stress, and then the largest force. The stress is in kbar, in the order xx, yy, zz, xy, yz, zx, and is positive in compression. In the tables it is multiplied by −0.1 and resolved on the load. It is the true stress, and the strain is the engineering one. Normal stresses first have the finite basis's offset taken off, which is 0.122 GPa, with tension positive, times the unstrained volume over the cell's own. The unstrained cell keeps a stress of -0.006 -0.005 -0.006 0.000 -0.001 -0.001 GPa, with tension positive and in the order xx, yy, zz, yz, xz, xy. Indices are the conventional cell's, and Cartesian directions refer to the frame that has x along a and y in the plane of a and b. The unstrained cell's last point was:

```
DAV:  14    -0.466578985023E+03    0.40018E-10   -0.49533E-09  2985   0.926E-04
   1 F= -.46657899E+03 E0= -.46657899E+03  d E =-.160776E-77  mag=     5.0000
  in kB      -1.16113    -1.17362    -1.16601     0.01376     0.00300     0.00947
```

Gaps are followed on the k-mesh alone, whose points are in the calculated cell's reciprocal vectors, so the true one may be smaller.

The levels, in eV, are:

```
on the mesh  k = 0.5000 0.0000 0.0000  spin 1  highest filled 1.4210  lowest empty 5.7507
on the mesh  k = 0.0000 0.5000 0.5000  spin 2  highest filled 1.3117  lowest empty 2.7576
```

The gap is 2.7576 − 1.4210 = 1.3366 eV.

### The pull across (0 0 1)

In Cartesian axes the pull is along (0.00, 0.00, 1.00). Each step adds a strain of 3% to the last cell.

Step 1:

```
point 1
DAV:  20    -0.466509941148E+03    0.79333E-06   -0.31661E-06  5145   0.232E-02
   1 F= -.46650994E+03 E0= -.46650994E+03  d E =-.886090E-74  mag=     5.0000
  in kB      -0.72461    -0.69675    -9.41065    -0.05756     0.04313     0.03644
  largest force 27.8 meV/Å
point 2
DAV:  10    -0.466511601728E+03   -0.53227E-07   -0.10993E-05  6975   0.163E-02
   1 F= -.46651160E+03 E0= -.46651160E+03  d E =-.161988E-68  mag=     5.0000
  in kB      -1.08623    -1.08432    -9.50821     0.02093     0.03538    -0.00549
  largest force 11.7 meV/Å
point 3
DAV:  10    -0.466511631448E+03   -0.24429E-07   -0.12055E-06  3525   0.705E-03
   1 F= -.46651163E+03 E0= -.46651163E+03  d E =-.112770E-66  mag=     5.0000
  in kB      -1.16904    -1.18426    -9.57926     0.01739    -0.01525     0.00466
  largest force 10.1 meV/Å
point 4
DAV:   9    -0.466511670850E+03   -0.44593E-06   -0.12350E-06  4035   0.109E-02
   1 F= -.46651167E+03 E0= -.46651167E+03  d E =-.186338E-66  mag=     5.0000
  in kB      -1.16895    -1.18981    -9.55994     0.00712    -0.01545     0.01299
  largest force 11.0 meV/Å
point 5
DAV:   8    -0.466511642993E+03   -0.44260E-06   -0.34859E-06  4560   0.124E-02
   1 F= -.46651164E+03 E0= -.46651164E+03  d E =-.147480E-66  mag=     5.0000
  in kB      -1.15963    -1.17568    -9.56780     0.01876    -0.01842     0.01038
  largest force 3.2 meV/Å
```

The last point's cell, positions and forces are:

```
  volume of cell :      845.25
      direct lattice vectors                 reciprocal lattice vectors
     9.120655661  0.042453270  0.008736935     0.109574548  0.010528630  0.018462481
    -0.910023582  9.490484222 -0.011178144    -0.000510271  0.105344281  0.020807756
    -1.458771240 -1.935140423  9.761341336    -0.000098660  0.000111211  0.102452240

 POSITION                                       TOTAL-FORCE (eV/Angst)
 -----------------------------------------------------------------------------------
      4.61555      8.14476      3.23558         0.000163      0.000050      0.000041
      0.76087      6.06103      8.98776        -0.001910     -0.002483     -0.000578
      6.92379      3.19830      2.03290        -0.000060      0.000396      0.000250
     -1.01959      5.62687      7.34343         0.000373      0.000235      0.000337
      4.87300      3.75896      7.52036        -0.000808      0.000653      0.000363
     -0.11996      4.23560      1.39663         0.000578      0.000399      0.000123
      7.76345      0.92274      2.42710         0.000370     -0.000090     -0.000284
      1.11939     -0.24602      4.91286         0.000225      0.000019     -0.000101
      5.90375      7.64023      5.43889         0.000065      0.000168      0.000394
      2.87453      6.27088      3.39013        -0.000468      0.000558      0.000275
      1.23459      3.31912      5.20893         0.000419      0.000407      0.000076
      1.48209      3.85280      9.25637        -0.000687      0.000384     -0.000235
      0.27360     -0.14377      8.70964         0.000495     -0.000497      0.000037
      3.73322      9.23758      0.89996         0.000265     -0.000622     -0.000535
      0.45266      8.17660      1.05028         0.000411      0.000130     -0.000854
      6.30452      6.80821      1.84615         0.000304      0.000210      0.000295
      4.72597      3.36605      1.11805        -0.000132     -0.000052     -0.000157
      6.50769      3.97384      4.33791         0.001119     -0.000046     -0.000290
      4.56040      0.81911      4.45220         0.000143     -0.000052     -0.000209
      5.74750      0.28118      8.43266        -0.000186     -0.000368     -0.000281
      2.28901      6.98814      7.22765         0.000310     -0.001461     -0.000735
      3.76985      4.94414      5.47536        -0.001553      0.001325      0.002372
      5.33303      6.68801      8.94567        -0.000159      0.000058     -0.000311
     -0.34597      6.21647      4.06015         0.000228      0.000350      0.000366
      7.56540      1.35446      6.01991         0.000247      0.000072     -0.000077
      2.88073      1.15919      7.40811         0.000294     -0.000010     -0.000456
      2.02801      1.75099      2.30625        -0.000047      0.000269      0.000175
 -----------------------------------------------------------------------------------
    total drift:                                0.005542     -0.006490      0.002379
```

The levels, in eV, are:

```
on the mesh  k = 0.5000 0.0000 0.0000  spin 1  highest filled 1.3097  lowest empty 5.6482
on the mesh  k = 0.0000 0.5000 0.5000  spin 2  highest filled 1.2028  lowest empty 2.6486
```

The gap is 2.6486 − 1.3097 = 1.3389 eV.

Step 2:

```
point 1
DAV:  21    -0.466356756525E+03    0.12257E-05   -0.35829E-06  5130   0.224E-02
   1 F= -.46635676E+03 E0= -.46635676E+03  d E =-.620025E-14  mag=     5.0000
  in kB      -1.06900    -1.06613   -11.92374    -0.10844     0.16084    -0.12468
  largest force 92.1 meV/Å
point 2
DAV:  11    -0.466361937280E+03   -0.18272E-06   -0.31517E-06  5190   0.190E-02
   1 F= -.46636194E+03 E0= -.46636194E+03  d E =-.275356E-84  mag=     5.0000
  in kB      -1.04865    -0.90896   -12.07692     0.12210     0.06243     0.03532
  largest force 45.9 meV/Å
point 3
DAV:  10    -0.466362433065E+03   -0.18120E-06   -0.22225E-06  4575   0.838E-03
   1 F= -.46636243E+03 E0= -.46636243E+03  d E =-.170766E-77  mag=     5.0000
  in kB      -1.13791    -1.17034   -12.17564     0.01290    -0.04095     0.01270
  largest force 11.6 meV/Å
point 4
DAV:  10    -0.466362530076E+03   -0.94564E-06   -0.14363E-06  3855   0.167E-02
   1 F= -.46636253E+03 E0= -.46636253E+03  d E =-.273007E-74  mag=     5.0000
  in kB      -1.15839    -1.18376   -12.19315    -0.00542    -0.04178     0.01109
  largest force 8.5 meV/Å
```

The last point's cell, positions and forces are:

```
  volume of cell :      851.76
      direct lattice vectors                 reciprocal lattice vectors
     9.049663116  0.135193970  0.079658210     0.110203804  0.009777660  0.017208760
    -0.806064942  9.353037536 -0.152212962    -0.001791401  0.107116211  0.021719120
    -1.389192745 -2.064960933 10.069569693    -0.000898878  0.001541834  0.099501284

 POSITION                                       TOTAL-FORCE (eV/Angst)
 -----------------------------------------------------------------------------------
      4.67291      7.99135      3.23353        -0.000644      0.000191     -0.000712
      0.79066      6.09184      9.14530         0.008388     -0.000914      0.000866
      6.90579      3.21689      2.05907        -0.002750      0.002178      0.001190
     -0.91846      5.49927      7.43955        -0.001197     -0.000070     -0.000340
      4.98630      3.63116      7.60170        -0.000270     -0.000152     -0.000151
      0.00037      4.06504      1.39841         0.000074     -0.000195      0.000126
      7.73129      0.94063      2.57589        -0.000266     -0.000469     -0.000335
      1.12081     -0.29396      5.22645         0.000302      0.000167     -0.000256
      5.96091      7.57278      5.42838        -0.000325     -0.000363     -0.000265
      2.92622      6.14225      3.44510        -0.000546     -0.000664     -0.000661
      1.25432      3.25905      5.31029         0.000716      0.000427     -0.000111
      1.58860      3.81895      9.35320        -0.001056      0.002332     -0.000322
      0.58105     -0.66599      9.19107        -0.000760     -0.000854      0.000569
      3.82083      9.09859      0.91399        -0.002299     -0.001841     -0.001083
      0.51364      7.94988      1.01477        -0.001374     -0.000141     -0.000499
      6.35486      6.68241      1.81809        -0.000197     -0.000707      0.000341
      4.73312      3.35227      1.08337        -0.000245     -0.000456      0.000615
      6.43592      3.99798      4.35295         0.000476     -0.000218      0.000664
      4.50425      0.81914      4.62231        -0.000436     -0.000144     -0.000047
      5.93621      0.23346      8.67028        -0.000093     -0.000062     -0.000202
      2.51784      6.87982      7.43876        -0.001311     -0.001554      0.000694
      3.72911      4.87536      5.63726         0.002887      0.004432      0.001567
      5.41211      6.48097      9.26204        -0.000339     -0.000741      0.000205
     -0.28798      6.08383      4.05481         0.000324     -0.000588     -0.000689
      7.43996      1.45437      6.08123         0.000552     -0.000667     -0.000539
      2.96460      1.06290      7.71707        -0.000006      0.000759     -0.000831
      2.07206      1.63578      2.47322         0.000394      0.000314      0.000205
 -----------------------------------------------------------------------------------
    total drift:                                0.001539      0.003601     -0.005550
```

The levels, in eV, are:

```
on the mesh  k = 0.5000 0.5000 0.0000  spin 1  highest filled 1.2469  lowest empty 5.6884
on the mesh  k = 0.0000 0.5000 0.5000  spin 2  highest filled 1.1449  lowest empty 2.6564
```

The gap is 2.6564 − 1.2469 = 1.4095 eV.

Step 3:

```
point 1
DAV:  20    -0.466153201838E+03    0.10189E-05   -0.32377E-06  4950   0.189E-02
   1 F= -.46615320E+03 E0= -.46615320E+03  d E =-.754525E-11  mag=     5.0000
  in kB      -0.86147    -0.88654   -16.10322     0.05328     0.04258    -0.00989
  largest force 51.7 meV/Å
point 2
DAV:  11    -0.466154581964E+03   -0.19896E-06   -0.75343E-07  3945   0.108E-02
   1 F= -.46615458E+03 E0= -.46615458E+03  d E =-.324849E-68  mag=     5.0000
  in kB      -1.00257    -0.98159   -16.09439     0.03161    -0.00404     0.00640
  largest force 19.1 meV/Å
point 3
DAV:  10    -0.466154624196E+03   -0.15748E-06   -0.12163E-06  3375   0.984E-03
   1 F= -.46615462E+03 E0= -.46615462E+03  d E =-.514892E-67  mag=     5.0000
  in kB      -1.16020    -1.14991   -16.21098     0.02353    -0.02244     0.00580
  largest force 6.0 meV/Å
```

The last point's cell, positions and forces are:

```
  volume of cell :      864.92
      direct lattice vectors                 reciprocal lattice vectors
     9.013744996  0.152332019  0.098392497     0.110595715  0.009768497  0.016570134
    -0.783411246  9.258187255 -0.229125980    -0.002070771  0.108379509  0.021909563
    -1.368157470 -2.125457822 10.384640596    -0.001093563  0.002298723  0.096622475

 POSITION                                       TOTAL-FORCE (eV/Angst)
 -----------------------------------------------------------------------------------
      4.68874      7.89790      3.26071        -0.000415     -0.000152     -0.001786
      0.79248      5.97973      9.37716         0.000983     -0.000233      0.005880
      6.88394      3.18462      2.16257         0.001028     -0.001314     -0.000343
     -0.91166      5.46760      7.63386        -0.000687     -0.000719     -0.000116
      4.97749      3.56503      7.72916        -0.001013      0.001019     -0.000150
      0.02129      3.98038      1.45585         0.000071      0.000641      0.000379
      7.71869      0.90730      2.70862        -0.001226      0.000629     -0.001798
      1.13708     -0.32763      5.48303         0.000217      0.000267     -0.001328
      5.95340      7.49183      5.46613        -0.001897      0.000047      0.000626
      2.92855      6.06185      3.51919         0.000306      0.001400      0.000879
      1.22310      3.23390      5.38395         0.001743      0.001375      0.000077
      1.55861      3.67023      9.52671         0.000837     -0.001620      0.000083
      0.66639     -0.72784      9.57328         0.000833     -0.000471      0.001153
      3.83197      8.94542      0.89897        -0.000527     -0.000377      0.000651
      0.52534      7.84080      0.94982         0.000667      0.000495      0.001587
      6.36650      6.58711      1.84341        -0.000053     -0.000112      0.000143
      4.77219      3.28840      1.07415        -0.000293      0.000389      0.000448
      6.37855      3.96155      4.44155        -0.000823      0.001115      0.000321
      4.47156      0.79971      4.72959        -0.000141     -0.000032      0.000219
      6.01261      0.16254      8.86524         0.000355     -0.000682      0.000859
      2.57118      6.74296      7.69315         0.001517     -0.000205     -0.002412
      3.67963      4.82180      5.76700        -0.001296      0.000134     -0.005412
      5.40334      6.32822      9.57703         0.000119      0.000066     -0.001030
     -0.28531      6.00454      4.11775         0.000264      0.000017      0.000444
      7.39921      1.44755      6.21132        -0.000060      0.000554      0.001253
      3.01280      0.96410      7.97404         0.000022     -0.001167      0.001092
      2.09739      1.60322      2.55462        -0.000533     -0.001066     -0.001721
 -----------------------------------------------------------------------------------
    total drift:                               -0.007245     -0.000802      0.000388
```

The levels, in eV, are:

```
on the mesh  k = 0.5000 0.5000 0.0000  spin 1  highest filled 1.1039  lowest empty 5.5405
on the mesh  k = 0.5000 0.5000 0.0000  spin 2  highest filled 1.0930  lowest empty 2.5346
```

The gap is 2.5346 − 1.1039 = 1.4307 eV.

Step 4:

```
point 1
DAV:  22    -0.465889557670E+03    0.12000E-05   -0.14912E-06  4770   0.120E-02
   1 F= -.46588956E+03 E0= -.46588956E+03  d E =-.140279E-12  mag=     4.9999
  in kB      -0.72654    -0.72168   -18.07057     0.21316     0.03870     0.07778
  largest force 35.5 meV/Å
point 2
DAV:  11    -0.465892093252E+03    0.13742E-06   -0.12805E-06  4125   0.104E-02
   1 F= -.46589209E+03 E0= -.46589209E+03  d E =-.477451E-75  mag=     5.0000
  in kB      -1.12450    -1.13593   -18.24903     0.00733    -0.06927    -0.02666
  largest force 28.7 meV/Å
point 3
DAV:   9    -0.465892292473E+03   -0.36669E-06   -0.11373E-05  7485   0.318E-02
   1 F= -.46589229E+03 E0= -.46589229E+03  d E =-.599109E-71  mag=     5.0000
  in kB      -1.16115    -1.17384   -18.21181    -0.00291    -0.04619    -0.01483
  largest force 27.3 meV/Å
point 4
DAV:  10    -0.465892471118E+03   -0.63815E-06   -0.46225E-06  5775   0.146E-02
   1 F= -.46589247E+03 E0= -.46589247E+03  d E =-.970257E-74  mag=     5.0000
  in kB      -1.13384    -1.13631   -18.14974     0.01667     0.00535     0.03439
  largest force 12.6 meV/Å
point 5
DAV:   8    -0.465892471389E+03    0.84219E-07   -0.26967E-06  4710   0.151E-02
   1 F= -.46589247E+03 E0= -.46589247E+03  d E =-.226397E-71  mag=     5.0000
  in kB      -1.07739    -1.08818   -18.19306     0.01541    -0.01464     0.01890
  largest force 6.6 meV/Å
```

The last point's cell, positions and forces are:

```
  volume of cell :      877.20
      direct lattice vectors                 reciprocal lattice vectors
     8.971316155  0.140750475  0.098601792     0.111127939  0.010198500  0.016233822
    -0.788466547  9.164199872 -0.359769282    -0.001973293  0.109843354  0.022743265
    -1.360741463 -2.245149926 10.725357916    -0.001087828  0.003590806  0.093850634

 POSITION                                       TOTAL-FORCE (eV/Angst)
 -----------------------------------------------------------------------------------
      4.65633      7.77342      3.23414         0.000063      0.000176      0.000161
      0.75763      5.76153      9.58056        -0.003506      0.003395     -0.004407
      6.87752      3.11402      2.25114         0.001726     -0.004024     -0.001660
     -0.94740      5.31144      7.81555         0.000052      0.000952      0.002110
      4.90255      3.42182      7.82204         0.000232      0.000294     -0.000255
      0.02618      3.92266      1.47184         0.000382     -0.000322     -0.000044
      7.73065      0.85502      2.84057         0.001033     -0.001107      0.000254
      1.12702     -0.39231      5.88517         0.000246     -0.000180      0.000559
      5.89271      7.38814      5.46342         0.000484      0.000262     -0.000923
      2.89994      5.93984      3.53788        -0.000762     -0.000548     -0.000147
      1.14522      3.18751      5.36234         0.000354      0.000512      0.000343
      1.47596      3.41465      9.68704         0.000761     -0.000186     -0.000891
      0.70720     -0.87654      9.95443         0.001303      0.000152      0.000145
      3.82034      8.76306      0.80127        -0.000820      0.000126      0.002022
      0.51811      7.72771      0.83327        -0.000457     -0.001040      0.000896
      6.35151      6.48800      1.82258        -0.000859      0.000099      0.000098
      4.82358      3.19861      1.05133         0.000401     -0.000616      0.000221
      6.29827      3.89901      4.50003         0.001676     -0.000217     -0.001536
      4.40863      0.74094      4.78544        -0.000179      0.000170      0.000278
      6.08528      0.01616      9.06744         0.000325      0.000274     -0.000581
      2.57420      6.49973      7.91149        -0.000115     -0.000252      0.000535
      3.58670      4.68858      5.83447        -0.003984     -0.000733      0.002439
      5.36994      6.10800      9.83757         0.000269      0.000827      0.000050
     -0.31211      5.94759      4.14650         0.000396      0.000977     -0.000545
      7.33903      1.42011      6.34592         0.000055      0.000030      0.000031
      3.05850      0.76449      8.30698         0.000984      0.000358      0.000225
      2.14377      1.61401      2.55848        -0.000059      0.000621      0.000623
 -----------------------------------------------------------------------------------
    total drift:                               -0.001301     -0.000547     -0.002450
```

The levels, in eV, are:

```
on the mesh  k = 0.5000 0.5000 0.0000  spin 1  highest filled 0.9558  lowest empty 5.3645
on the mesh  k = 0.5000 0.5000 0.0000  spin 2  highest filled 0.9476  lowest empty 2.4006
```

The gap is 2.4006 − 0.9558 = 1.4448 eV.

Step 5:

```
point 1
DAV:  20    -0.465609480060E+03    0.37553E-06   -0.25607E-06  4830   0.201E-02
   1 F= -.46560948E+03 E0= -.46560948E+03  d E =-.135452E-13  mag=     4.9999
  in kB      -0.60152    -0.58306   -18.27700     0.05793    -0.03684     0.21799
  largest force 18.2 meV/Å
point 2
DAV:  10    -0.465612045793E+03    0.11558E-06   -0.70281E-06  6465   0.235E-02
   1 F= -.46561205E+03 E0= -.46561205E+03  d E =-.114838E-10  mag=     5.0000
  in kB      -1.14004    -1.10777   -18.55416     0.01701    -0.06230    -0.03292
  largest force 23.3 meV/Å
point 3
DAV:   8    -0.465612252376E+03   -0.53931E-06   -0.96571E-06  7695   0.216E-02
   1 F= -.46561225E+03 E0= -.46561225E+03  d E =-.139472E-82  mag=     5.0000
  in kB      -1.12283    -1.13582   -18.44578     0.02293    -0.03173    -0.01330
  largest force 12.0 meV/Å
point 4
DAV:   8    -0.465612328533E+03   -0.36082E-06   -0.10677E-05  7500   0.231E-02
   1 F= -.46561233E+03 E0= -.46561233E+03  d E =-.648150E-82  mag=     5.0000
  in kB      -1.07274    -1.10139   -18.46445     0.01246    -0.01566    -0.00256
  largest force 11.5 meV/Å
point 5
DAV:   8    -0.465612411733E+03   -0.21430E-06   -0.67353E-06  7020   0.185E-02
   1 F= -.46561241E+03 E0= -.46561241E+03  d E =-.203514E-79  mag=     5.0000
  in kB      -1.06453    -1.08769   -18.56366     0.00128     0.00287     0.01279
  largest force 11.5 meV/Å
point 6
DAV:   8    -0.465612471156E+03    0.56040E-06   -0.30155E-06  4245   0.151E-02
   1 F= -.46561247E+03 E0= -.46561247E+03  d E =-.471752E-79  mag=     5.0000
  in kB      -1.05248    -1.05999   -18.49745     0.01620     0.00082    -0.00052
  largest force 7.7 meV/Å
```

The last point's cell, positions and forces are:

```
  volume of cell :      889.14
      direct lattice vectors                 reciprocal lattice vectors
     8.928327595  0.106664682  0.081978500     0.111724627  0.010915187  0.016122049
    -0.816027278  9.069579168 -0.485410432    -0.001546336  0.111377108  0.023496303
    -1.368527143 -2.356258033 11.079062148    -0.000894446  0.004799034  0.091170505

 POSITION                                       TOTAL-FORCE (eV/Angst)
 -----------------------------------------------------------------------------------
      4.58804      7.63598      3.18972        -0.000346      0.000288      0.000083
      0.70111      5.52836      9.82620         0.001656      0.001656     -0.003316
      6.86820      3.01547      2.34112         0.000495      0.000531      0.000340
     -1.00249      5.06990      8.05517        -0.000115      0.001510     -0.000459
      4.78553      3.24840      7.90638        -0.000291     -0.000238      0.000274
      0.00155      3.88604      1.46944        -0.000248      0.000071      0.001118
      7.74775      0.79141      2.96218        -0.000496      0.000240      0.000166
      1.10082     -0.45897      6.32512        -0.000407      0.000193     -0.000097
      5.80763      7.28601      5.44351        -0.000450      0.000610     -0.000035
      2.86456      5.77321      3.54457         0.000074      0.000446     -0.000226
      1.04808      3.12949      5.34752        -0.000280      0.000080     -0.000049
      1.39974      3.16401      9.93432        -0.002303     -0.000521     -0.000985
      0.68958     -1.03457     10.31967         0.000137     -0.000355      0.000353
      3.78800      8.59627      0.67858        -0.000058     -0.000629      0.000145
      0.48841      7.62452      0.74188        -0.000351      0.000048     -0.000127
      6.30177      6.38777      1.78395        -0.000107      0.000229      0.001127
      4.87638      3.10343      1.02971        -0.000084      0.000058      0.000688
      6.22605      3.82813      4.55242        -0.000769      0.000049      0.000588
      4.32323      0.67017      4.77796        -0.000166      0.000105      0.000147
      6.12290     -0.14613      9.26174        -0.000089      0.000828      0.000033
      2.52342      6.24353      8.13686        -0.000503     -0.000057      0.001148
      3.46525      4.53671      5.91125         0.005603     -0.004959     -0.001692
      5.31178      5.88057     10.06981        -0.000091     -0.000050     -0.000335
     -0.34798      5.92805      4.14430        -0.000323      0.000038      0.000455
      7.27535      1.37942      6.48351        -0.000101      0.000349      0.000191
      3.06908      0.57014      8.69719        -0.000226      0.000088      0.000557
      2.18750      1.67230      2.52556        -0.000159     -0.000608     -0.000095
 -----------------------------------------------------------------------------------
    total drift:                               -0.000254     -0.009013     -0.005591
```

The levels, in eV, are:

```
on the mesh  k = 0.5000 0.5000 0.0000  spin 1  highest filled 0.7984  lowest empty 5.1899
on the mesh  k = 0.5000 0.5000 0.0000  spin 2  highest filled 0.7908  lowest empty 2.2980
```

The gap is 2.2980 − 0.7984 = 1.4996 eV.

Step 6:

```
point 1
DAV:  20    -0.465009974200E+03    0.20046E-06   -0.80641E-06  6675   0.353E-02
   1 F= -.46500997E+03 E0= -.46500997E+03  d E =-.256663E-20  mag=     4.9999
  in kB       8.17679     7.39843    -9.98111     0.21017     0.59519     0.32174
  largest force 1018.1 meV/Å
point 2
DAV:  12    -0.465306421322E+03   -0.73188E-06   -0.97309E-06  6600   0.226E-02
   1 F= -.46530642E+03 E0= -.46530642E+03  d E =-.664549E-18  mag=     5.0000
  in kB      -0.33873    -0.77907   -18.96970    -0.01431     0.13875     0.03649
  largest force 214.1 meV/Å
point 3
DAV:  11    -0.465315609076E+03    0.15875E-06   -0.20529E-06  4710   0.188E-02
   1 F= -.46531561E+03 E0= -.46531561E+03  d E =-.115763E-10  mag=     5.0000
  in kB      -1.24518    -1.12892   -19.28278    -0.02348    -0.05356    -0.01624
  largest force 110.3 meV/Å
point 4
DAV:  10    -0.465317294244E+03   -0.10765E-05   -0.42604E-06  5655   0.858E-03
   1 F= -.46531729E+03 E0= -.46531729E+03  d E =-.741900E-78  mag=     5.0000
  in kB      -1.28139    -1.18784   -19.45925     0.02901    -0.04556     0.05691
  largest force 21.2 meV/Å
point 5
DAV:  10    -0.465317706793E+03   -0.11451E-05   -0.93516E-07  3720   0.718E-03
   1 F= -.46531771E+03 E0= -.46531771E+03  d E =-.206463E-74  mag=     5.0000
  in kB      -1.05437    -1.10285   -19.32709     0.04440    -0.06689     0.08913
  largest force 18.2 meV/Å
point 6
DAV:  10    -0.465317784440E+03   -0.12251E-05   -0.17827E-06  4110   0.129E-02
   1 F= -.46531778E+03 E0= -.46531778E+03  d E =-.544530E-76  mag=     5.0000
  in kB      -0.99785    -1.04545   -19.31815     0.01410    -0.05477    -0.03451
  largest force 15.4 meV/Å
point 7
DAV:   9    -0.465317896584E+03   -0.51608E-06   -0.33294E-06  4845   0.193E-02
   1 F= -.46531790E+03 E0= -.46531790E+03  d E =-.312181E-74  mag=     5.0000
  in kB      -1.01676    -1.02899   -19.34807     0.03079    -0.05122    -0.04248
  largest force 6.2 meV/Å
```

The last point's cell, positions and forces are:

```
  volume of cell :      900.89
      direct lattice vectors                 reciprocal lattice vectors
     8.882218232  0.070472603  0.077425671     0.112354730  0.011591098  0.015807608
    -0.847185033  8.974984213 -0.559520243    -0.001100175  0.112785389  0.023554357
    -1.360209773 -2.399829416 11.427577115    -0.000815108  0.005443696  0.088553787

 POSITION                                       TOTAL-FORCE (eV/Angst)
 -----------------------------------------------------------------------------------
      4.53723      7.53880      3.19926        -0.001899      0.001438     -0.003389
      0.67899      5.35663     10.15403        -0.002050      0.001862     -0.002138
      6.83271      2.93107      2.44977         0.000339      0.000277     -0.001538
     -1.02487      4.81440      8.39387        -0.000234     -0.000325     -0.000178
      4.67432      3.11095      8.01949         0.000379     -0.000171     -0.000807
     -0.03334      3.84643      1.48681        -0.000344     -0.000906     -0.000198
      7.73747      0.74050      3.12375        -0.001009     -0.000269     -0.000043
      1.09689     -0.48269      6.65526         0.000042     -0.000567     -0.000543
      5.73610      7.21251      5.47505        -0.001370      0.000044     -0.001516
      2.84440      5.64472      3.58431        -0.000934      0.000077      0.000892
      0.97732      3.11802      5.39253        -0.000671     -0.000081     -0.000121
      1.40264      2.99860     10.31339         0.000921     -0.000383     -0.000265
      0.66140     -1.13073     10.67555         0.000571     -0.001592      0.000728
      3.75159      8.47369      0.61316         0.001513     -0.000300      0.004264
      0.44620      7.53748      0.72465        -0.000400     -0.000559      0.002886
      6.23214      6.29795      1.78217         0.003836     -0.002222      0.001203
      4.90582      3.02391      1.04075        -0.000524     -0.001007     -0.000199
      6.17462      3.78259      4.63567         0.000533     -0.000596     -0.000733
      4.24101      0.63548      4.78388         0.000032     -0.000331      0.001016
      6.12625     -0.26090      9.46332         0.000819     -0.000512     -0.000870
      2.46331      6.04687      8.40998         0.002669     -0.000346     -0.002788
      3.39342      4.41338      6.00564        -0.001816      0.004281      0.004122
      5.25603      5.70092     10.31911        -0.001248      0.000608     -0.000618
     -0.36661      5.94554      4.12886        -0.000225      0.000451      0.000943
      7.23188      1.36423      6.64813        -0.000262      0.001053      0.001114
      3.05464      0.44033      9.06147         0.001292      0.000521     -0.000812
      2.19772      1.71630      2.52752         0.000040     -0.000443     -0.000409
 -----------------------------------------------------------------------------------
    total drift:                                0.002856      0.005170     -0.009806
```

The levels, in eV, are:

```
on the mesh  k = 0.5000 0.5000 0.0000  spin 1  highest filled 0.6847  lowest empty 5.0326
on the mesh  k = 0.5000 0.5000 0.0000  spin 2  highest filled 0.6769  lowest empty 2.2229
```

The gap is 2.2229 − 0.6847 = 1.5382 eV.

Step 7:

```
point 1
DAV:  20    -0.464706461958E+03    0.12417E-05   -0.71909E-06  6645   0.306E-02
   1 F= -.46470646E+03 E0= -.46470646E+03  d E =-.283774E-11  mag=     4.9999
  in kB       8.22593     7.30729    -9.58983     0.03125     0.55099     0.18834
  largest force 1021.5 meV/Å
point 2
DAV:  13    -0.464990364646E+03    0.19104E-06   -0.14495E-06  4245   0.143E-02
   1 F= -.46499036E+03 E0= -.46499036E+03  d E =-.272763E-72  mag=     5.0000
  in kB       0.37680    -0.07695   -18.38531     0.06399     0.05154    -0.04949
  largest force 254.2 meV/Å
point 3
DAV:  14    -0.465005669192E+03    0.83410E-06   -0.13807E-06  3975   0.142E-02
   1 F= -.46500567E+03 E0= -.46500567E+03  d E =-.420590E-46  mag=     5.0000
  in kB      -1.06508    -1.07269   -19.18218    -0.04270    -0.10204     0.03818
  largest force 78.8 meV/Å
point 4
DAV:  10    -0.465007008478E+03   -0.12874E-06   -0.32342E-06  5280   0.118E-02
   1 F= -.46500701E+03 E0= -.46500701E+03  d E =-.155337E-42  mag=     5.0000
  in kB      -1.21157    -1.11795   -19.55534    -0.03734    -0.00887     0.06534
  largest force 25.7 meV/Å
point 5
DAV:  10    -0.465007560115E+03   -0.78240E-06   -0.65362E-07  3630   0.850E-03
   1 F= -.46500756E+03 E0= -.46500756E+03  d E =-.152089E-41  mag=     5.0000
  in kB      -1.08643    -1.01276   -19.53897    -0.01022    -0.01350     0.03843
  largest force 13.2 meV/Å
point 6
DAV:  10    -0.465007662277E+03   -0.71096E-06   -0.34098E-06  4980   0.103E-02
   1 F= -.46500766E+03 E0= -.46500766E+03  d E =-.133848E-39  mag=     5.0000
  in kB      -1.00191    -1.01834   -19.41447     0.04138    -0.03278     0.00690
  largest force 13.9 meV/Å
point 7
DAV:   9    -0.465007915255E+03   -0.68196E-06   -0.22644E-06  4320   0.166E-02
   1 F= -.46500792E+03 E0= -.46500792E+03  d E =-.582628E-40  mag=     5.0000
  in kB      -1.01423    -1.02372   -19.42838     0.01983    -0.03785    -0.02500
  largest force 4.6 meV/Å
```

The last point's cell, positions and forces are:

```
  volume of cell :      912.68
      direct lattice vectors                 reciprocal lattice vectors
     8.838720331  0.029573509  0.071377186     0.112971876  0.012342401  0.015525555
    -0.882996674  8.878839860 -0.633305097    -0.000572869  0.114253730  0.023600660
    -1.353109878 -2.441521223 11.786863352    -0.000714899  0.006064082  0.086014253

 POSITION                                       TOTAL-FORCE (eV/Angst)
 -----------------------------------------------------------------------------------
      4.47505      7.46366      3.19684        -0.000275      0.001264     -0.001501
      0.65700      5.18254     10.51097         0.002223     -0.001301     -0.000668
      6.77714      2.84859      2.55950        -0.000536     -0.000630     -0.004498
     -1.05550      4.52350      8.77056        -0.001121      0.000407     -0.000188
      4.55440      2.96054      8.14527        -0.000249     -0.000755     -0.002113
     -0.08796      3.81255      1.52103        -0.000139     -0.001252      0.001410
      7.70538      0.70029      3.29684        -0.000727      0.000934      0.000791
      1.09943     -0.48933      6.96197         0.000477      0.000070     -0.000830
      5.65582      7.16862      5.49039        -0.000784      0.000053     -0.000553
      2.81813      5.52460      3.56293        -0.000226     -0.001335     -0.000567
      0.92209      3.13025      5.45669        -0.001420     -0.000359     -0.000657
      1.41869      2.83730     10.73974         0.001022     -0.000347      0.000651
      0.61581     -1.22723     11.03557         0.000433      0.001250      0.001881
      3.70969      8.36793      0.57979         0.001736     -0.000888      0.002324
      0.39512      7.45927      0.71675        -0.000285      0.001363      0.002175
      6.16771      6.21396      1.79417         0.001213     -0.000114      0.000506
      4.91819      2.95840      1.06407        -0.000718     -0.000791      0.001629
      6.14150      3.73841      4.74359        -0.001585     -0.000222     -0.000213
      4.11637      0.61503      4.80096         0.000077      0.000687      0.000682
      6.11448     -0.38403      9.68116         0.000434      0.000114     -0.000965
      2.38289      5.84915      8.74370         0.000799      0.001999      0.000920
      3.45336      4.07827      5.91930         0.000885     -0.003349     -0.000414
      5.18460      5.52060     10.58069        -0.000497      0.001361      0.000483
     -0.37346      5.98531      4.12637        -0.000519      0.001068     -0.000861
      7.21698      1.35861      6.86996         0.000032     -0.000534     -0.000057
      3.03308      0.31156      9.41986        -0.000494      0.001264      0.000819
      2.18181      1.75396      2.51797         0.000242      0.000042     -0.000185
 -----------------------------------------------------------------------------------
    total drift:                                0.005805     -0.001855      0.010189
```

The levels, in eV, are:

```
on the mesh  k = 0.5000 0.5000 0.0000  spin 1  highest filled 0.6634  lowest empty 4.9100
on the mesh  k = 0.5000 0.5000 0.0000  spin 2  highest filled 0.6574  lowest empty 2.1610
```

The gap is 2.1610 − 0.6634 = 1.4976 eV.

Step 8:

```
point 1
DAV:  23    -0.464594108563E+03    0.12651E-05   -0.69352E-07  3870   0.107E-02
   1 F= -.46459411E+03 E0= -.46459411E+03  d E =-.551791E-41  mag=     5.0001
  in kB      -7.63524    -5.98335   -30.42925     0.53031    -0.41424    -0.20504
  largest force 241.9 meV/Å
point 2
DAV:  16    -0.464687369487E+03   -0.90520E-07   -0.77185E-07  3300   0.110E-02
   1 F= -.46468737E+03 E0= -.46468737E+03  d E =-.147156E-26  mag=     5.0000
  in kB      -0.36477    -1.06593   -18.45551    -0.03183    -0.00922     0.05373
  largest force 108.9 meV/Å
point 3
DAV:  13    -0.464694466579E+03    0.99648E-06   -0.68317E-07  3345   0.103E-02
   1 F= -.46469447E+03 E0= -.46469447E+03  d E =-.215365E-31  mag=     5.0000
  in kB      -0.89404    -0.77105   -19.65569    -0.10824    -0.02512     0.10122
  largest force 38.7 meV/Å
point 4
DAV:  14    -0.464700255053E+03   -0.36158E-06   -0.81350E-07  3465   0.103E-02
   1 F= -.46470026E+03 E0= -.46470026E+03  d E =-.137950E-32  mag=     5.0000
  in kB      -1.38747    -0.95638   -20.04385    -0.08555    -0.08482    -0.18110
  largest force 69.0 meV/Å
point 5
DAV:  13    -0.464710184280E+03   -0.16060E-06   -0.21822E-06  5145   0.118E-02
   1 F= -.46471018E+03 E0= -.46471018E+03  d E =-.426258E-37  mag=     5.0000
  in kB      -1.59330    -1.13721   -19.24331    -0.01999    -0.05692    -0.09319
  largest force 58.5 meV/Å
point 6
DAV:  13    -0.464724562805E+03   -0.31231E-06   -0.32758E-06  5340   0.980E-03
   1 F= -.46472456E+03 E0= -.46472456E+03  d E =-.538723E-49  mag=     5.0000
  in kB      -1.09473    -1.27651   -17.11214     0.05120     0.01136     0.24676
  largest force 63.3 meV/Å
point 7
DAV:  12    -0.464741457535E+03   -0.11235E-05   -0.46477E-06  5745   0.185E-02
   1 F= -.46474146E+03 E0= -.46474146E+03  d E =-.129346E-65  mag=     5.0000
  in kB      -0.86122    -1.08389   -15.24305     0.16326     0.11262     0.49443
  largest force 111.8 meV/Å
point 8
DAV:  13    -0.464754752510E+03   -0.87489E-06   -0.20448E-06  4860   0.914E-03
   1 F= -.46475475E+03 E0= -.46475475E+03  d E =-.418728E-13  mag=     5.0000
  in kB      -0.27341    -0.47348   -12.99630     0.24235     0.18633     0.56008
  largest force 114.2 meV/Å
point 9
DAV:  13    -0.464762556180E+03    0.81265E-07   -0.12754E-06  3765   0.119E-02
   1 F= -.46476256E+03 E0= -.46476256E+03  d E =-.346628E-20  mag=     5.0000
  in kB      -0.48414     0.42211   -12.80839     0.04422    -0.10770     0.00816
  largest force 115.9 meV/Å
point 10
DAV:  13    -0.464772631186E+03   -0.98674E-06   -0.53519E-06  6525   0.131E-02
   1 F= -.46477263E+03 E0= -.46477263E+03  d E =-.152656E-14  mag=     5.0000
  in kB      -1.65214    -1.21936   -12.95757     0.03399     0.07879    -0.19697
  largest force 99.5 meV/Å
point 11
DAV:  13    -0.464777609448E+03    0.12884E-05   -0.14957E-06  4560   0.114E-02
   1 F= -.46477761E+03 E0= -.46477761E+03  d E =-.175905E-15  mag=     5.0000
  in kB      -1.43745    -2.28613   -13.04084     0.03487    -0.12462    -0.29388
  largest force 77.9 meV/Å
point 12
DAV:  13    -0.464781193715E+03    0.10212E-05   -0.29761E-06  4830   0.110E-02
   1 F= -.46478119E+03 E0= -.46478119E+03  d E =-.952251E-13  mag=     5.0000
  in kB      -1.51250    -0.51608   -11.83834    -0.20823     0.40461     0.05182
  largest force 178.2 meV/Å
point 13
DAV:  12    -0.464790573233E+03    0.89951E-06   -0.10210E-05  7305   0.168E-02
   1 F= -.46479057E+03 E0= -.46479057E+03  d E =-.210305E-11  mag=     5.0000
  in kB      -0.62430     0.08099   -12.02281    -0.22894    -0.40436    -0.23176
  largest force 116.4 meV/Å
point 14
DAV:  13    -0.464812209533E+03   -0.77020E-06   -0.11842E-06  3975   0.134E-02
   1 F= -.46481221E+03 E0= -.46481221E+03  d E =-.408912E-25  mag=     5.0000
  in kB      -1.59836    -0.87329   -11.68473     0.19360    -0.38410    -0.24112
  largest force 88.8 meV/Å
point 15
DAV:  14    -0.464841355447E+03    0.33798E-06   -0.81618E-07  3870   0.102E-02
   1 F= -.46484136E+03 E0= -.46484136E+03  d E =-.407207E-23  mag=     5.0000
  in kB      -1.92216    -1.79858   -12.06397    -0.20533    -0.05741    -0.11682
  largest force 122.4 meV/Å
point 16
DAV:  12    -0.464873544509E+03   -0.52144E-06   -0.68199E-06  6540   0.168E-02
   1 F= -.46487354E+03 E0= -.46487354E+03  d E =-.419706E-26  mag=     5.0000
  in kB      -1.44496    -1.64677   -11.47302    -0.38863    -0.14252     0.17344
  largest force 128.5 meV/Å
point 17
DAV:  14    -0.464903481440E+03   -0.20036E-06   -0.84008E-07  4005   0.116E-02
   1 F= -.46490348E+03 E0= -.46490348E+03  d E =-.334051E-19  mag=     5.0000
  in kB      -0.48779    -0.80974    -9.94119    -0.42347    -0.11175     0.82170
  largest force 132.1 meV/Å
point 18
DAV:  13    -0.464876609101E+03   -0.16463E-06   -0.61766E-06  6525   0.136E-02
   1 F= -.46487661E+03 E0= -.46487661E+03  d E =-.129532E-14  mag=     5.0000
  in kB       2.30604     1.11184    -8.07289    -0.21779    -0.32608     0.33792
  largest force 231.4 meV/Å
point 19
DAV:  12    -0.464903481364E+03   -0.36339E-06   -0.12559E-05  7440   0.268E-02
   1 F= -.46490348E+03 E0= -.46490348E+03  d E =-.151865E-19  mag=     5.0000
  in kB      -0.45935    -0.78499    -9.92175    -0.42364    -0.10774     0.81736
  largest force 132.2 meV/Å
```

The last point's cell, positions and forces are:

```
  volume of cell :      925.62
      direct lattice vectors                 reciprocal lattice vectors
     8.780549198 -0.106244449  0.208859892     0.113734586  0.014752341  0.013957815
    -1.020204837  8.862436565 -1.053825955     0.000741156  0.116247620  0.027975236
    -1.119875079 -2.935523262 12.227871764    -0.001878785  0.009766506  0.083952941

 POSITION                                       TOTAL-FORCE (eV/Angst)
 -----------------------------------------------------------------------------------
      4.26676      7.17325      3.03658        -0.018967      0.018525      0.030265
      0.72797      4.64317     10.54531         0.029250      0.071405      0.006131
      6.69365      2.82891      2.57079         0.000921      0.009972      0.054896
     -1.07050      4.37598      8.73920        -0.030612      0.094648     -0.030146
      4.69182      2.20578      8.31746         0.034779     -0.009929      0.067750
     -0.09370      3.88801      1.38530         0.011482      0.019685      0.024637
      7.60919      0.60281      2.95999        -0.002573     -0.000432     -0.009418
      1.29707     -1.01927      7.58641         0.036828      0.002865      0.023042
      6.65128     -1.38016      6.25080         0.016013      0.013042      0.003188
      2.76443      5.16434      3.44188        -0.019137     -0.013021     -0.001593
      0.91571      2.89031      5.50849        -0.007728     -0.011558      0.015327
      1.06803      2.10662     10.33436         0.062229      0.015060      0.064422
      0.89348     -1.70639     11.56163        -0.007992     -0.022432      0.029818
      3.56681      7.90816      0.20844        -0.046121     -0.052716     -0.042844
      0.26613      7.34003      0.25388        -0.017745     -0.039259      0.006546
      6.08329      6.01749      1.77217         0.030215     -0.008820     -0.003258
      4.90175      2.68836      0.98912        -0.024828     -0.018776      0.006701
      6.07199      3.50983      4.82180        -0.029259     -0.000378     -0.024009
      3.54306      0.09240      4.73648         0.015095     -0.008494     -0.021708
      6.43441     -0.83188     10.26674         0.013367      0.027714     -0.032866
      2.56719      5.25988      8.93040         0.006140      0.018183     -0.041823
      3.52430      2.74504      5.98129         0.027275      0.004810     -0.013264
      5.33014      5.32867     10.99570        -0.013355      0.009833     -0.036132
     -0.37617      5.97159      3.98461        -0.030657     -0.024757     -0.008188
     -0.96658      1.26880      7.77299        -0.084209     -0.084109     -0.057480
      3.33851     -0.26340      9.89090         0.039652     -0.029234      0.012591
      2.09747      1.82899      2.51756         0.009936      0.018172     -0.022586
 -----------------------------------------------------------------------------------
    total drift:                               -0.007735      0.011627     -0.012440
```

The levels, in eV, are:

```
on the mesh  k = 0.5000 0.0000 0.5000  spin 1  highest filled 0.3030  lowest empty 4.7117
on the mesh  k = 0.5000 0.5000 0.5000  spin 2  highest filled 0.2684  lowest empty 1.9600
```

The gap is 1.9600 − 0.3030 = 1.6570 eV.

The table follows the longest of each kind of bond that the unstrained crystal has, which are the contacts within 1.2 times an atom's nearest distance and under 1 Å longer than the sum of the covalent radii, or else under 1.1 times that sum, counting only a cation's distances to anions. Together, the steps are:

| strain (%) | stress (GPa) | energy (meV/atom) | volume (Å³/atom) | space group | gap on the mesh (eV) | cell's moment (μB) | largest atom's moment (μB) | longest Ag–Br (Å) | longest Ba–Br (Å) | longest Fe–Br (Å) | longest Mg–Br (Å) | longest Zn–Br (Å) |
| --- | --- | --- | --- | --- | --- | --- | --- | --- | --- | --- | --- | --- |
| 0.00 | -0.006 | 0.00 | 30.857 | P1 | 1.337 | 5.00 | 3.96 | 3.110 | 3.761 | 2.567 | 2.697 | 2.475 |
| 3.00 | 0.836 | 2.49 | 31.306 | P1 | 1.339 | 5.00 | 3.97 | 3.119 | 3.695 | 2.575 | 2.725 | 2.467 |
| 6.08 | 1.100 | 8.02 | 31.547 | P1 | 1.409 | 5.00 | 4.03 | 3.122 | 4.349 | 2.638 | 2.708 | 2.476 |
| 9.27 | 1.503 | 15.72 | 32.034 | P1 | 1.431 | 5.00 | 4.04 | 3.127 | 4.612 | 2.671 | 2.722 | 2.486 |
| 12.58 | 1.703 | 25.43 | 32.489 | P1 | 1.445 | 5.00 | 4.05 | 3.124 | 4.885 | 2.694 | 2.756 | 2.486 |
| 16.01 | 1.735 | 35.80 | 32.931 | P1 | 1.500 | 5.00 | 4.05 | 3.158 | 5.115 | 2.681 | 2.805 | 2.471 |
| 19.52 | 1.822 | 46.71 | 33.366 | P1 | 1.538 | 5.00 | 4.05 | 3.164 | 5.298 | 2.647 | 2.860 | 2.464 |
| 23.14 | 1.831 | 58.19 | 33.803 | P1 | 1.498 | 5.00 | 4.05 | 3.501 | 5.431 | 2.624 | 2.873 | 2.454 |
| 27.13 | 0.882 | 62.06 | 34.282 | P1 | 1.657 | 5.00 | 4.06 | 3.992 | 6.193 | 2.577 | 3.005 | 2.438 |

At step 8 the atoms were still moving when the relaxation stopped, with a force of 132 meV/Å, so that row is no relaxed state. In the relaxed steps the other five stresses stay within 0.005 GPa of the unstrained cell's. The first step's rise in stress over its strain is 28.1 GPa, where the elastic tensor, calculated separately, gives 31.3 for a very small one. The work of a step is the mean of stress times volume at its two ends, times its logarithmic strain, summed over the components. Up to step 7 that comes to 57.8 meV per atom, against a rise in energy of 58.2.

The stress was at its highest in the last relaxed step, and the next step did not settle, so that stress, 1.83 GPa at a strain of 23.1%, is only a lower bound on this path's strength. By the last relaxed step a new bond has formed, Fe–Br, from 3.67 Å at rest to 2.64, so the structure is rearranging and not only stretching. A contact that was no bond at rest counts as a new one once it comes from beyond 1.25 to within 1.15 times its atom's nearest distance at rest, or from beyond 1.5 to within 1.2, if it is then under 1 Å longer than the sum of the covalent radii.

### The pull along [0 1 0]

In Cartesian axes the pull is along (-0.10, 1.00, 0.00). Each step adds a strain of 3% to the last cell. At step 4 the stress fell when the relaxation started from the guess, so that run is set aside, and from that step on the listings are of runs without one.

Step 1:

```
point 1
DAV:  21    -0.466517497121E+03   -0.15836E-06   -0.66194E-06  5640   0.178E-02
   1 F= -.46651750E+03 E0= -.46651750E+03  d E =-.657782E-72  mag=     4.9999
  in kB      -0.73681    -8.23405    -0.52306     0.78798     0.02307     0.00148
  largest force 16.8 meV/Å
point 2
DAV:  10    -0.466518397917E+03   -0.32243E-06   -0.32850E-06  5220   0.234E-02
   1 F= -.46651840E+03 E0= -.46651840E+03  d E =-.835603E-65  mag=     5.0000
  in kB      -1.14874    -8.59283    -1.10981     0.74888     0.01188     0.01038
  largest force 8.7 meV/Å
```

The last point's cell, positions and forces are:

```
  volume of cell :      846.45
      direct lattice vectors                 reciprocal lattice vectors
     9.120655584 -0.014067167 -0.016377869     0.109692775  0.010770034  0.019448072
    -0.969116266  9.865757350  0.002597365     0.000194936  0.101374185  0.021486033
    -1.472922883 -1.991746882  9.410710589     0.000190849 -0.000009236  0.106289817

 POSITION                                       TOTAL-FORCE (eV/Angst)
 -----------------------------------------------------------------------------------
      4.51609      8.41019      3.14120        -0.000706     -0.000292     -0.000125
      0.71529      6.22881      8.67440         0.004458      0.001396     -0.002117
      6.93557      3.27322      1.88328         0.001069     -0.006346     -0.005856
     -1.10493      5.78491      7.08573        -0.000246     -0.000435      0.000171
      4.81327      3.89308      7.33317         0.000399      0.000284      0.000438
     -0.14823      4.43591      1.29794         0.000194     -0.000062      0.000017
      7.77851      0.99146      2.28389        -0.001414      0.000905     -0.000895
      1.11118     -0.25492      4.71524        -0.000078      0.000397      0.001214
      5.87703      7.94280      5.28965         0.000471     -0.000104      0.000450
      2.83943      6.48846      3.27596        -0.000353     -0.001382     -0.000589
      1.21895      3.40185      5.02221         0.000231      0.000335      0.000852
      1.43801      4.03468      8.97898         0.000747      0.001019      0.000729
      0.20756     -0.11463      8.35774        -0.000766     -0.001523     -0.002540
      3.68473      9.57913      0.86678        -0.000694      0.001447      0.000660
      0.40879      8.53999      1.05298        -0.001065     -0.000584      0.002031
      6.24563      7.10155      1.76213         0.000153     -0.001140      0.000424
      4.66926      3.46176      1.10226         0.000648      0.000200      0.001692
      6.52764      4.07999      4.18647         0.000623      0.000186      0.001699
      4.58091      0.78877      4.30288         0.000314      0.000067      0.000183
      5.66144      0.23768      8.12658        -0.001383      0.000331     -0.000052
      2.17101      7.16939      6.89114        -0.000126     -0.000932     -0.000751
      3.75284      5.02272      5.25078        -0.000146      0.003619      0.000654
      5.25475      6.97758      8.55893         0.000735      0.000056      0.000310
     -0.38517      6.50107      3.91614        -0.000640     -0.000333     -0.001536
      7.56131      1.35359      5.78152         0.001762      0.000418      0.001422
      2.83940      1.27720      7.15181        -0.004288      0.001296      0.001551
      1.99979      1.79364      2.21389         0.000101      0.001178     -0.000037
 -----------------------------------------------------------------------------------
    total drift:                               -0.003497     -0.010944     -0.009022
```

The levels, in eV, are:

```
on the mesh  k = 0.5000 0.0000 0.0000  spin 1  highest filled 1.2819  lowest empty 5.6049
on the mesh  k = 0.0000 0.5000 0.5000  spin 2  highest filled 1.1709  lowest empty 2.6653
```

The gap is 2.6653 − 1.2819 = 1.3834 eV.

Step 2:

```
point 1
DAV:  21    -0.466347706083E+03    0.52879E-06   -0.68973E-06  5550   0.172E-02
   1 F= -.46634771E+03 E0= -.46634771E+03  d E =-.151234E-60  mag=     4.9999
  in kB      -0.82341   -14.58136    -0.51028     1.37039     0.00816    -0.06545
  largest force 22.3 meV/Å
point 2
DAV:  10    -0.466348944156E+03    0.77453E-08   -0.26138E-06  5010   0.149E-02
   1 F= -.46634894E+03 E0= -.46634894E+03  d E =-.652568E-57  mag=     5.0000
  in kB      -1.19656   -14.62246    -1.07244     1.33026     0.02409     0.01742
  largest force 11.5 meV/Å
point 3
DAV:  11    -0.466349053979E+03    0.68141E-06   -0.53309E-06  4995   0.139E-02
   1 F= -.46634905E+03 E0= -.46634905E+03  d E =-.294930E-55  mag=     5.0000
  in kB      -1.38709   -14.70158    -1.27235     1.33625     0.04136     0.01644
  largest force 15.2 meV/Å
point 4
DAV:  11    -0.466349053237E+03   -0.21274E-06   -0.12474E-06  3630   0.100E-02
   1 F= -.46634905E+03 E0= -.46634905E+03  d E =-.225107E-53  mag=     5.0000
  in kB      -1.29702   -14.71360    -1.17547     1.34653     0.02964     0.00596
  largest force 13.3 meV/Å
point 5
DAV:   8    -0.466349042509E+03   -0.30735E-06   -0.59775E-06  6555   0.145E-02
   1 F= -.46634904E+03 E0= -.46634904E+03  d E =-.100202E-51  mag=     5.0000
  in kB      -1.31071   -14.70184    -1.20078     1.37117     0.02574    -0.00760
  largest force 16.2 meV/Å
point 6
DAV:   8    -0.466349130775E+03   -0.11971E-05   -0.10732E-06  3165   0.852E-03
   1 F= -.46634913E+03 E0= -.46634913E+03  d E =-.577360E-51  mag=     5.0000
  in kB      -1.28969   -14.67416    -1.16184     1.36658     0.02061     0.00105
  largest force 3.0 meV/Å
```

The last point's cell, positions and forces are:

```
  volume of cell :      861.91
      direct lattice vectors                 reciprocal lattice vectors
     9.073648213 -0.054564876 -0.027291938     0.110333864  0.010885526  0.019665033
    -1.007746137 10.160885972  0.029592257     0.000656099  0.098419477  0.021360264
    -1.467748325 -2.020191978  9.353312453     0.000319866 -0.000279619  0.106903795

 POSITION                                       TOTAL-FORCE (eV/Angst)
 -----------------------------------------------------------------------------------
      4.41279      8.62634      3.14773         0.000237     -0.000005     -0.000178
      0.67242      6.40679      8.64667        -0.000566     -0.000420      0.000475
      6.90620      3.34336      1.90719        -0.000201     -0.001777     -0.002429
     -1.15250      5.99809      7.05554        -0.000149      0.000640      0.000264
      4.73283      4.05556      7.33442         0.000230      0.000405     -0.000226
     -0.16673      4.57987      1.31237         0.000183     -0.000348      0.000588
      7.75340      1.04423      2.24083         0.000236     -0.000404      0.000411
      1.12449     -0.27962      4.67739         0.000120     -0.000038     -0.000379
      5.80673      8.17311      5.27282         0.000249     -0.000005      0.000071
      2.77679      6.66876      3.28801        -0.000032      0.000479     -0.000145
      1.21477      3.44403      4.98991         0.000250     -0.000025     -0.000626
      1.38009      4.21321      8.96718        -0.000559      0.000834     -0.000241
      0.21882     -0.05452      8.30133        -0.000277     -0.000462      0.000219
      3.62805      9.83495      0.88448         0.000077      0.000139      0.000432
      0.35739      8.82826      1.06425        -0.000017      0.000412     -0.000516
      6.15631      7.33268      1.76007         0.000092      0.000820      0.000184
      4.64103      3.54296      1.10319         0.000258     -0.000153      0.000532
      6.49638      4.14062      4.20379        -0.000525     -0.000385     -0.000060
      4.57343      0.76335      4.26346        -0.000006      0.000336     -0.000303
      5.61480      0.21356      8.04064         0.000185     -0.000084      0.000253
      2.11707      7.33557      6.85944        -0.000008      0.000607      0.000391
      3.66725      5.15412      5.24354        -0.000748     -0.000173      0.001181
      5.16292      7.20918      8.50280         0.000428      0.000417      0.000567
     -0.45405      6.72761      3.89072         0.000245      0.000257      0.000654
      7.54645      1.31229      5.70346        -0.000452     -0.000553     -0.000692
      2.83452      1.38626      7.10896         0.000881      0.000335     -0.000367
      2.00066      1.81489      2.19726        -0.000131     -0.000849     -0.000059
 -----------------------------------------------------------------------------------
    total drift:                                0.004797     -0.004890      0.004171
```

The levels, in eV, are:

```
on the mesh  k = 0.5000 0.0000 0.0000  spin 1  highest filled 1.1323  lowest empty 5.4374
on the mesh  k = 0.0000 0.5000 0.5000  spin 2  highest filled 1.0252  lowest empty 2.5528
```

The gap is 2.5528 − 1.1323 = 1.4205 eV.

Step 3:

```
point 1
DAV:  21    -0.466093269395E+03    0.10958E-05   -0.74548E-06  5550   0.199E-02
   1 F= -.46609327E+03 E0= -.46609327E+03  d E =-.239935E-55  mag=     4.9999
  in kB      -0.67865   -18.34038    -0.61195     1.84036     0.10751    -0.00525
  largest force 20.8 meV/Å
point 2
DAV:  10    -0.466094802027E+03    0.61495E-06   -0.87842E-06  6180   0.136E-02
   1 F= -.46609480E+03 E0= -.46609480E+03  d E =-.191528E-40  mag=     5.0000
  in kB      -1.23185   -18.49932    -1.06525     1.71659     0.02378     0.00288
  largest force 10.7 meV/Å
point 3
DAV:   7    -0.466094813961E+03    0.10791E-05   -0.95915E-06  6750   0.222E-02
   1 F= -.46609481E+03 E0= -.46609481E+03  d E =-.998533E-33  mag=     5.0000
  in kB      -1.32061   -18.50503    -1.14320     1.69974     0.01766     0.00482
  largest force 8.0 meV/Å
```

The last point's cell, positions and forces are:

```
  volume of cell :      881.29
      direct lattice vectors                 reciprocal lattice vectors
     9.057197217 -0.150993206 -0.024637005     0.110656742  0.011630637  0.019636782
    -1.114287399 10.458553712  0.084727264     0.001651047  0.095621880  0.020928039
    -1.440284852 -2.012334200  9.308142062     0.000277860 -0.000839613  0.107294303

 POSITION                                       TOTAL-FORCE (eV/Angst)
 -----------------------------------------------------------------------------------
      4.26219      8.81872      3.19265        -0.000332      0.000652      0.000133
      0.59214      6.63704      8.65319         0.001186      0.004280      0.001469
      6.89759      3.36051      1.96952        -0.000869     -0.007552     -0.002324
     -1.23097      6.27169      7.04759         0.000186      0.000349     -0.000698
      4.61156      4.25436      7.35470         0.000430     -0.000133      0.000845
     -0.21792      4.75147      1.34164         0.000630      0.000585     -0.000101
      7.77235      1.04779      2.20974        -0.000912      0.001149      0.000523
      1.15636     -0.32939      4.64388        -0.000335     -0.000283      0.000411
      5.69341      8.36317      5.29049        -0.000117     -0.001023      0.001140
      2.64003      6.84785      3.33373        -0.000192     -0.000038     -0.000323
      1.23333      3.42548      4.97830        -0.000016      0.000898      0.000409
      1.29150      4.44796      8.97654         0.001188      0.000641      0.001458
      0.26467      0.02954      8.27467         0.001024     -0.000319     -0.000765
      3.51908     10.07309      0.94870        -0.000462     -0.001251     -0.001222
      0.23953      9.11107      1.09609         0.000230      0.000179      0.000452
      6.00218      7.52690      1.78614         0.000442     -0.000545     -0.000469
      4.64304      3.60079      1.11904        -0.000098     -0.000245      0.000106
      6.49810      4.11204      4.27141         0.000347      0.000976      0.000274
      4.59993      0.69766      4.24556        -0.001188     -0.000240      0.000021
      5.63707      0.18164      7.98460        -0.000002     -0.000928      0.000076
      2.04297      7.57643      6.88406         0.000366     -0.000253     -0.000427
      3.45844      5.33609      5.32158        -0.000940      0.004620     -0.001153
      5.06275      7.43627      8.49987        -0.000612     -0.000422     -0.000062
     -0.60843      6.96758      3.85923        -0.000271     -0.000169     -0.000121
      7.59769      1.20314      5.63551        -0.000110     -0.000374     -0.000304
      2.89252      1.44808      7.08535         0.000339     -0.000539     -0.000066
      2.04532      1.79767      2.19753         0.000088     -0.000017      0.000718
 -----------------------------------------------------------------------------------
    total drift:                                0.018825      0.006039     -0.013714
```

The levels, in eV, are:

```
on the mesh  k = 0.5000 0.0000 0.0000  spin 1  highest filled 0.9435  lowest empty 5.2566
on the mesh  k = 0.0000 0.5000 0.5000  spin 2  highest filled 0.8492  lowest empty 2.4092
```

The gap is 2.4092 − 0.9435 = 1.4657 eV.

Step 4:

```
point 1
DAV:  23    -0.465695373318E+03   -0.15036E-06   -0.13786E-06  3930   0.848E-03
   1 F= -.46569537E+03 E0= -.46569537E+03  d E =-.104137E-13  mag=     5.0000
  in kB      -6.64258   -31.05696    -6.22195     2.88099     1.01483    -0.26321
  largest force 632.0 meV/Å
point 2
DAV:  13    -0.465785535028E+03    0.74104E-06   -0.17928E-06  4500   0.142E-02
   1 F= -.46578554E+03 E0= -.46578554E+03  d E =-.531647E-30  mag=     5.0000
  in kB      -0.63906   -19.27158    -0.54612     1.28442     0.04475     0.25181
  largest force 322.7 meV/Å
point 3
DAV:  13    -0.465804332396E+03   -0.59103E-06   -0.49838E-06  5760   0.212E-02
   1 F= -.46580433E+03 E0= -.46580433E+03  d E =-.118671E-24  mag=     5.0000
  in kB      -0.63146   -19.11382    -0.34785     1.63468     0.07875     0.17920
  largest force 64.0 meV/Å
point 4
DAV:  13    -0.465815893214E+03   -0.10832E-05   -0.64145E-06  6420   0.125E-02
   1 F= -.46581589E+03 E0= -.46581589E+03  d E =-.812848E-21  mag=     5.0000
  in kB      -1.34619   -18.43728    -1.03486     1.80199     0.03300     0.01857
  largest force 116.9 meV/Å
point 5
DAV:  11    -0.465820713794E+03    0.32965E-06   -0.12872E-05  7965   0.278E-02
   1 F= -.46582071E+03 E0= -.46582071E+03  d E =-.852823E-21  mag=     5.0000
  in kB      -1.56630   -16.87529    -1.26818     1.90239    -0.06178     0.02118
  largest force 43.8 meV/Å
point 6
DAV:  10    -0.465821131068E+03    0.70685E-06   -0.76533E-06  6525   0.177E-02
   1 F= -.46582113E+03 E0= -.46582113E+03  d E =-.696805E-19  mag=     5.0000
  in kB      -1.46557   -16.52894    -1.23181     1.71964    -0.08194    -0.01731
  largest force 42.1 meV/Å
point 7
DAV:  11    -0.465821591455E+03   -0.87063E-06   -0.20318E-06  4740   0.142E-02
   1 F= -.46582159E+03 E0= -.46582159E+03  d E =-.891657E-21  mag=     5.0000
  in kB      -1.14401   -16.70903    -1.03549     1.76586    -0.04496     0.05586
  largest force 33.8 meV/Å
point 8
DAV:  11    -0.465821634247E+03    0.63944E-06   -0.12743E-05  7005   0.178E-02
   1 F= -.46582163E+03 E0= -.46582163E+03  d E =-.718716E-20  mag=     5.0000
  in kB      -1.20619   -16.40078    -0.97038     1.80520    -0.06110     0.02153
  largest force 19.4 meV/Å
point 9
DAV:   9    -0.465821832731E+03   -0.51826E-06   -0.50073E-06  5655   0.178E-02
   1 F= -.46582183E+03 E0= -.46582183E+03  d E =-.115682E-20  mag=     5.0000
  in kB      -1.20954   -16.49330    -1.03764     1.81124    -0.06428     0.03380
  largest force 21.4 meV/Å
point 10
DAV:   8    -0.465821849340E+03    0.50753E-06   -0.28792E-06  5115   0.156E-02
   1 F= -.46582185E+03 E0= -.46582185E+03  d E =-.112228E-19  mag=     5.0000
  in kB      -1.25628   -16.52277    -1.06701     1.76751    -0.03625     0.01356
  largest force 7.9 meV/Å
```

The last point's cell, positions and forces are:

```
  volume of cell :      907.96
      direct lattice vectors                 reciprocal lattice vectors
     9.141859240 -0.437848984  0.012688776     0.110060328  0.014611405  0.019037584
    -1.459663854 10.744852442  0.191919772     0.004441583  0.093314557  0.019967065
    -1.348088094 -1.918551063  9.266078380    -0.000242709 -0.001952747  0.107480891

 POSITION                                       TOTAL-FORCE (eV/Angst)
 -----------------------------------------------------------------------------------
      3.91760      8.88794      3.32302         0.000218     -0.000106     -0.000668
      0.38259      6.95568      8.69901         0.001258      0.004160     -0.000495
      6.96029      3.18312      2.11163         0.000782      0.000529     -0.000474
     -1.42675      6.72365      7.05833        -0.000332      0.000847      0.000144
      4.41345      4.47965      7.37232        -0.000679      0.003435     -0.000373
     -0.52577      5.11495      1.29819        -0.001768     -0.001913      0.001496
      7.95229      0.90162      2.20598         0.000843     -0.002677      0.000577
      1.23634     -0.46666      4.63499        -0.000878      0.001255     -0.000768
      5.42358      8.37884      5.36630        -0.000776      0.001446     -0.000327
      2.22338      6.99671      3.45182         0.002257     -0.001395     -0.000574
      1.36586      3.25976      4.95774        -0.002099     -0.003033     -0.000127
      1.08121      4.77078      8.97359        -0.000300      0.001060      0.000791
      0.39918      0.14640      8.29632        -0.000886      0.000339      0.000960
      3.21545     10.22449      1.11072        -0.000482      0.000153      0.002192
     -0.11071      9.32784      1.16079        -0.000643     -0.002121      0.001482
      5.61825      7.59468      1.86704        -0.000292      0.000112      0.000137
      4.71813      3.47779      1.20751        -0.001119      0.000343     -0.000016
      6.65548      3.80911      4.46383        -0.000169     -0.002854     -0.000396
      4.73810      0.48488      4.28633        -0.000277      0.001042      0.000559
      5.83173      0.08427      7.98063        -0.001780      0.000280      0.001420
      1.89842      7.93281      7.01062        -0.001178      0.002975      0.003414
      2.94565      5.58321      5.56446         0.005809     -0.003466     -0.004114
      4.90181      7.59986      8.58654        -0.000594     -0.002965     -0.000126
     -1.04785      7.23001      3.79375        -0.000065      0.002927     -0.003511
      7.83008      0.87282      5.60466         0.002752     -0.000452     -0.002389
      3.10496      1.41501      7.10345         0.000309     -0.000215     -0.000107
      2.21550      1.58839      2.23512         0.000089      0.000296      0.001291
 -----------------------------------------------------------------------------------
    total drift:                               -0.002682      0.000095      0.009718
```

The levels, in eV, are:

```
on the mesh  k = 0.0000 0.5000 0.0000  spin 1  highest filled 0.7692  lowest empty 5.0622
on the mesh  k = 0.5000 0.5000 0.5000  spin 2  highest filled 0.7014  lowest empty 2.1805
```

The gap is 2.1805 − 0.7692 = 1.4113 eV.

The table follows the longest of each kind of bond that the unstrained crystal has, which are the contacts within 1.2 times an atom's nearest distance and under 1 Å longer than the sum of the covalent radii, or else under 1.1 times that sum, counting only a cation's distances to anions. Together, the steps are:

| strain (%) | stress (GPa) | energy (meV/atom) | volume (Å³/atom) | space group | gap on the mesh (eV) | cell's moment (μB) | largest atom's moment (μB) | longest Ag–Br (Å) | longest Ba–Br (Å) | longest Fe–Br (Å) | longest Mg–Br (Å) | longest Zn–Br (Å) |
| --- | --- | --- | --- | --- | --- | --- | --- | --- | --- | --- | --- | --- |
| 0.00 | -0.005 | 0.00 | 30.857 | P1 | 1.337 | 5.00 | 3.96 | 3.110 | 3.761 | 2.567 | 2.697 | 2.475 |
| 3.00 | 0.746 | 2.24 | 31.350 | P1 | 1.383 | 5.00 | 3.96 | 3.131 | 3.994 | 2.580 | 2.689 | 2.474 |
| 6.09 | 1.363 | 8.51 | 31.923 | P1 | 1.421 | 5.00 | 3.95 | 3.180 | 4.231 | 2.594 | 2.704 | 2.473 |
| 9.28 | 1.751 | 17.93 | 32.640 | P1 | 1.466 | 5.00 | 3.95 | 3.441 | 4.348 | 2.609 | 2.713 | 2.484 |
| 12.59 | 1.560 | 28.04 | 33.628 | P1 | 1.411 | 5.00 | 3.94 | 4.257 | 4.790 | 2.616 | 2.688 | 2.490 |

In the relaxed steps the other five stresses stay within 0.022 GPa of the unstrained cell's. The first step's rise in stress over its strain is 25.0 GPa, where the elastic tensor, calculated separately, gives 27.9 for a very small one. The work of a step is the mean of stress times volume at its two ends, times its logarithmic strain, summed over the components. Up to step 3 that comes to 17.6 meV per atom, against a rise in energy of 17.9.

The highest stress is 1.75 GPa, at step 3, so the peak lies at a strain between 6.1 and 12.6%. If the curve bends downwards, no step rises by more than the one before it, so the peak is at most 2 × 1.751 − 1.363 = 2.14 GPa. The strength is then 1.75 to 2.14 GPa. At step 4 the bond that has stretched most in proportion, which need not be the longest, is Ag–Br, from 3.10 Å at rest to 4.26.

### The pull along [1 0 0]

In Cartesian axes the pull is along (1.00, 0.00, 0.00). Each step adds a strain of 3% to the last cell. At step 5 the stress fell when the relaxation started from the guess, so that run is set aside, and from that step on the listings are of runs without one.

Step 1:

```
point 1
DAV:  20    -0.466499099561E+03    0.96860E-06   -0.24787E-06  4935   0.220E-02
   1 F= -.46649910E+03 E0= -.46649910E+03  d E =-.980459E-84  mag=     5.0000
  in kB      -8.09052    -0.84885    -0.76582     0.21852     0.00632    -0.07715
  largest force 54.4 meV/Å
point 2
DAV:  10    -0.466503567905E+03   -0.11448E-05   -0.11870E-05  7605   0.281E-02
   1 F= -.46650357E+03 E0= -.46650357E+03  d E =-.272678E-71  mag=     5.0000
  in kB      -8.79990    -1.02134    -1.03952     0.08494     0.02778     0.06163
  largest force 30.2 meV/Å
point 3
DAV:  10    -0.466504862319E+03   -0.71313E-06   -0.80867E-06  7035   0.136E-02
   1 F= -.46650486E+03 E0= -.46650486E+03  d E =-.125219E-68  mag=     5.0000
  in kB      -9.31323    -1.25142    -1.29880     0.00090     0.01171     0.01969
  largest force 18.1 meV/Å
point 4
DAV:  10    -0.466505752490E+03   -0.91228E-06   -0.40837E-06  5070   0.125E-02
   1 F= -.46650575E+03 E0= -.46650575E+03  d E =-.207676E-66  mag=     5.0000
  in kB      -9.52300    -1.25988    -1.27136    -0.05230    -0.00025     0.00542
  largest force 15.3 meV/Å
point 5
DAV:   9    -0.466506030903E+03    0.36577E-06   -0.68846E-06  7050   0.175E-02
   1 F= -.46650603E+03 E0= -.46650603E+03  d E =-.197340E-65  mag=     5.0000
  in kB      -9.61257    -1.18348    -1.15717    -0.01799    -0.00548     0.02454
  largest force 11.3 meV/Å
point 6
DAV:   9    -0.466506201647E+03   -0.78755E-07   -0.40919E-06  5775   0.174E-02
   1 F= -.46650620E+03 E0= -.46650620E+03  d E =-.267556E-64  mag=     5.0000
  in kB      -9.64770    -1.11185    -1.08726    -0.00659     0.00441     0.01808
  largest force 11.9 meV/Å
point 7
DAV:   9    -0.466506211362E+03    0.50100E-06   -0.31997E-06  5010   0.138E-02
   1 F= -.46650621E+03 E0= -.46650621E+03  d E =-.358785E-64  mag=     5.0000
  in kB      -9.70158    -1.15375    -1.13905    -0.03173     0.00192     0.00981
  largest force 17.5 meV/Å
point 8
DAV:  10    -0.466506333779E+03    0.40569E-06   -0.19291E-06  3855   0.104E-02
   1 F= -.46650633E+03 E0= -.46650633E+03  d E =-.905624E-63  mag=     5.0000
  in kB      -9.86453    -1.19964    -1.20046    -0.05911    -0.00033     0.01196
  largest force 9.5 meV/Å
```

The last point's cell, positions and forces are:

```
  volume of cell :      842.32
      direct lattice vectors                 reciprocal lattice vectors
     9.452685050 -0.057290130 -0.008151830     0.105877453  0.011670144  0.019337052
    -1.046954109  9.482168223  0.009855141     0.000657925  0.105511521  0.021392569
    -1.508285685 -1.897136210  9.403361698     0.000091096 -0.000100464  0.106339290

 POSITION                                       TOTAL-FORCE (eV/Angst)
 -----------------------------------------------------------------------------------
      4.72061      8.06862      3.11319         0.001261     -0.000381      0.000371
      0.70282      5.96849      8.66836        -0.004466     -0.005222     -0.001712
      7.15455      3.12473      1.89110         0.000494      0.004139     -0.008546
     -1.18262      5.48510      7.13544         0.002589      0.001543      0.002843
      4.87448      3.77554      7.32401        -0.001135     -0.001129      0.000976
     -0.21060      4.26579      1.29859         0.000422      0.000093      0.000592
      8.01579      0.85691      2.31496        -0.000469      0.001302     -0.000164
      1.11408     -0.19930      4.69743        -0.000256     -0.000653     -0.000038
      6.06722      7.57468      5.30032        -0.000507      0.001368     -0.000137
      2.94236      6.21631      3.23183        -0.000591     -0.000412      0.001856
      1.21858      3.32762      5.04075         0.001558      0.000886      0.000629
      1.41704      3.76365      8.93776         0.000168     -0.000995      0.001396
      0.18876     -0.09841      8.36265         0.000812     -0.001093      0.001370
      3.81158      9.13625      0.81540        -0.001718     -0.001194     -0.002170
      0.45780      8.19601      1.09711         0.002796      0.001469     -0.001082
      6.49342      6.74440      1.79311        -0.000349      0.001515      0.001302
      4.88801      3.29944      1.09880        -0.001525     -0.001856      0.000759
      6.74840      3.90829      4.20013         0.001270     -0.000301     -0.001211
      4.71864      0.72708      4.30143         0.000551      0.000179     -0.000013
      5.87101      0.26372      8.11477        -0.000072     -0.000704      0.000573
      2.07982      6.93946      6.84152         0.001610      0.000360      0.001292
      3.90376      4.94303      5.26341        -0.002030     -0.001146     -0.000069
      5.55883      6.70657      8.63013         0.001676      0.000629      0.000883
     -0.35615      6.20928      3.96721         0.000515     -0.000034      0.000004
      7.85792      1.30181      5.80978        -0.001336     -0.000195      0.000004
      2.94714      1.11597      7.14190         0.000367      0.000139     -0.001035
      2.10642      1.80726      2.23266        -0.001636      0.001692      0.001325
 -----------------------------------------------------------------------------------
    total drift:                               -0.001576     -0.009812     -0.004857
```

The levels, in eV, are:

```
on the mesh  k = 0.5000 0.5000 0.0000  spin 1  highest filled 1.3080  lowest empty 5.7351
on the mesh  k = 0.0000 0.5000 0.5000  spin 2  highest filled 1.2251  lowest empty 2.6652
```

The gap is 2.6652 − 1.3080 = 1.3572 eV.

Step 2:

```
point 1
DAV:  20    -0.466330069482E+03    0.10597E-05   -0.18686E-06  4620   0.174E-02
   1 F= -.46633007E+03 E0= -.46633007E+03  d E =-.382632E-16  mag=     5.0000
  in kB     -14.73049    -0.88304    -0.99567    -0.04800     0.05417    -0.14135
  largest force 41.5 meV/Å
point 2
DAV:  12    -0.466332250343E+03   -0.89462E-06   -0.28734E-06  4770   0.110E-02
   1 F= -.46633225E+03 E0= -.46633225E+03  d E =-.137023E-69  mag=     5.0000
  in kB     -15.03699    -1.13022    -1.08942    -0.00946     0.02131     0.05364
  largest force 19.5 meV/Å
point 3
DAV:  11    -0.466332346546E+03    0.51203E-06   -0.45156E-06  6180   0.135E-02
   1 F= -.46633235E+03 E0= -.46633235E+03  d E =-.109952E-60  mag=     5.0000
  in kB     -15.02901    -1.24998    -1.21704    -0.02779     0.01119     0.01919
  largest force 18.3 meV/Å
point 4
DAV:  10    -0.466332736306E+03   -0.29757E-06   -0.13252E-05  7245   0.320E-02
   1 F= -.46633274E+03 E0= -.46633274E+03  d E =-.315151E-60  mag=     5.0000
  in kB     -14.92396    -1.17934    -1.17697    -0.01124    -0.00905     0.00085
  largest force 6.9 meV/Å
```

The last point's cell, positions and forces are:

```
  volume of cell :      848.24
      direct lattice vectors                 reciprocal lattice vectors
     9.737750911 -0.208367493  0.002499051     0.102975376  0.013422995  0.019348080
    -1.225841851  9.363313660  0.028313409     0.002284837  0.107034407  0.021336912
    -1.513689055 -1.826235351  9.323211986    -0.000034541 -0.000328648  0.107189189

 POSITION                                       TOTAL-FORCE (eV/Angst)
 -----------------------------------------------------------------------------------
      4.82228      7.87440      3.04710         0.000516     -0.000532      0.001363
      0.64692      5.80257      8.61575        -0.000167     -0.004432     -0.005288
      7.28950      2.98200      1.90840         0.002554      0.004542      0.000477
     -1.34065      5.28203      7.16977         0.000077      0.002103      0.002402
      4.82608      3.77977      7.35369        -0.000429      0.000091      0.001616
     -0.32668      4.22157      1.30972         0.001355     -0.000384     -0.000397
      8.16654      0.71240      2.33869        -0.000713      0.000153     -0.001014
      1.08665     -0.13779      4.61323         0.000400      0.000733      0.000029
      6.14010      7.37315      5.29719         0.000141      0.000158      0.000041
      2.99474      6.03249      3.18014        -0.001665     -0.000707     -0.001481
      1.16397      3.31832      5.03544        -0.001529     -0.000288      0.000218
      1.31792      3.57412      8.85301        -0.000521     -0.001567      0.001131
      0.14688     -0.08000      8.29864         0.001529     -0.001559      0.001660
      3.97126      8.78902      0.67270        -0.000817      0.000257     -0.000813
      0.52325      8.12482      1.17108         0.000448      0.001910      0.001171
      6.69318      6.53528      1.83211        -0.000474      0.000699      0.001172
      5.03357      3.13111      1.06120        -0.001805     -0.000836      0.000771
      6.86826      3.73450      4.21456        -0.000079      0.000247      0.001600
      4.79353      0.56125      4.20287        -0.001337      0.000389     -0.000009
      6.01626      0.20412      8.00209        -0.001551     -0.000129      0.000068
      1.79974      6.84910      6.68769         0.001233     -0.000892     -0.002071
      3.92393      5.00175      5.33051         0.002379     -0.001209     -0.003007
      5.85855      6.62084      8.65071         0.000952      0.000097      0.000614
     -0.43789      6.12204      4.00626         0.000201      0.000386      0.001111
      8.12588      1.20002      5.79697         0.000109     -0.001131      0.000218
      3.03773      1.02959      7.05056        -0.000078     -0.000691     -0.001109
      2.17681      1.92142      2.24721        -0.000729      0.002591     -0.000469
 -----------------------------------------------------------------------------------
    total drift:                                0.005185      0.002816     -0.002310
```

The levels, in eV, are:

```
on the mesh  k = 0.5000 0.5000 0.0000  spin 1  highest filled 1.2438  lowest empty 5.5532
on the mesh  k = 0.0000 0.5000 0.5000  spin 2  highest filled 1.2051  lowest empty 2.5737
```

The gap is 2.5737 − 1.2438 = 1.3299 eV.

Step 3:

```
point 1
DAV:  20    -0.466081264190E+03    0.73882E-06   -0.25726E-06  4980   0.190E-02
   1 F= -.46608126E+03 E0= -.46608126E+03  d E =-.104013E-12  mag=     5.0000
  in kB     -19.15055    -0.72915    -0.96721    -0.01742     0.02225    -0.04097
  largest force 55.5 meV/Å
point 2
DAV:  11    -0.466083921501E+03    0.14216E-06   -0.13899E-06  4215   0.136E-02
   1 F= -.46608392E+03 E0= -.46608392E+03  d E =-.445378E-82  mag=     5.0000
  in kB     -19.18406    -1.17059    -1.07508    -0.02687    -0.01196     0.03179
  largest force 30.0 meV/Å
point 3
DAV:  11    -0.466084489621E+03   -0.23879E-06   -0.50995E-07  3630   0.118E-02
   1 F= -.46608449E+03 E0= -.46608449E+03  d E =-.586567E-79  mag=     5.0000
  in kB     -19.06669    -1.36685    -1.27645    -0.03100    -0.02180     0.01489
  largest force 13.5 meV/Å
point 4
DAV:  11    -0.466084648253E+03    0.30811E-06   -0.83305E-07  3405   0.105E-02
   1 F= -.46608465E+03 E0= -.46608465E+03  d E =-.833172E-79  mag=     5.0000
  in kB     -18.92733    -1.17654    -1.17949    -0.00718    -0.01389     0.01344
  largest force 8.0 meV/Å
```

The last point's cell, positions and forces are:

```
  volume of cell :      855.21
      direct lattice vectors                 reciprocal lattice vectors
    10.031311702 -0.263856815  0.011282033     0.100038682  0.014164755  0.019346077
    -1.316848813  9.232435423  0.049655090     0.002832788  0.108603768  0.021207899
    -1.539936359 -1.767554621  9.257183264    -0.000137115 -0.000599808  0.107886884

 POSITION                                       TOTAL-FORCE (eV/Angst)
 -----------------------------------------------------------------------------------
      4.98269      7.75750      3.01142         0.000391      0.000155      0.000409
      0.63636      5.68715      8.58566         0.001152     -0.007591     -0.002400
      7.45783      2.90720      1.94295        -0.000652      0.001620      0.001984
     -1.41495      5.15162      7.18255        -0.000693      0.001409      0.002244
      4.87020      3.78821      7.37738        -0.000056     -0.000058      0.000272
     -0.40397      4.11602      1.33634        -0.000225     -0.000521     -0.000625
      8.25738      0.60895      2.37508         0.000672      0.000818     -0.000583
      1.08993     -0.07052      4.53220         0.000687      0.000345      0.000215
      6.30238      7.26103      5.28747         0.000546      0.000267     -0.000085
      3.14126      5.89272      3.14616        -0.000362      0.000539     -0.001102
      1.17004      3.33817      5.01058        -0.000094      0.000190     -0.000027
      1.27272      3.43506      8.79222        -0.000313      0.001109      0.001222
      0.18042     -0.07676      8.24881        -0.000133     -0.000290      0.000940
      4.10264      8.53507      0.59492        -0.001987      0.000199     -0.001445
      0.60598      8.02272      1.22143        -0.000413      0.001686      0.000696
      6.90863      6.37554      1.84262        -0.000582      0.000084      0.001016
      5.22656      3.04294      1.02563        -0.001138     -0.000812     -0.000093
      7.03533      3.62465      4.25023         0.000027      0.001462      0.001703
      4.83364      0.48817      4.11842        -0.000592     -0.002273     -0.000832
      6.20766      0.19840      7.90191         0.000210      0.000564     -0.000077
      1.68483      6.76314      6.61010         0.002041      0.000363     -0.000755
      3.94798      5.01418      5.38788         0.003043      0.001216     -0.002619
      6.12061      6.54461      8.64208         0.000490      0.001092      0.000445
     -0.54095      6.05167      4.00154        -0.000050      0.000289      0.000111
      8.47126      1.18901      5.83066        -0.001149     -0.001320     -0.000483
      3.16876      0.99049      6.97337        -0.000082     -0.000292     -0.000807
      2.34277      2.02649      2.25120        -0.000737     -0.000250      0.000675
 -----------------------------------------------------------------------------------
    total drift:                                0.001414      0.001181     -0.010749
```

The levels, in eV, are:

```
on the mesh  k = 0.5000 0.5000 0.0000  spin 1  highest filled 1.1735  lowest empty 5.4138
on the mesh  k = 0.0000 0.5000 0.5000  spin 2  highest filled 1.1632  lowest empty 2.4760
```

The gap is 2.4760 − 1.1735 = 1.3025 eV.

Step 4:

```
point 1
DAV:  22    -0.465780204822E+03    0.11004E-05   -0.13340E-06  3930   0.129E-02
   1 F= -.46578020E+03 E0= -.46578020E+03  d E =-.303831E-14  mag=     4.9999
  in kB     -20.35881    -0.74159    -1.19864    -0.02656     0.33841     0.01650
  largest force 71.2 meV/Å
point 2
DAV:  11    -0.465783277157E+03   -0.28325E-07   -0.93328E-07  3825   0.988E-03
   1 F= -.46578328E+03 E0= -.46578328E+03  d E =-.664931E-23  mag=     5.0000
  in kB     -20.61642    -1.07889    -1.03463     0.01670    -0.00558     0.00948
  largest force 23.2 meV/Å
point 3
DAV:  11    -0.465783348786E+03    0.98786E-07   -0.74803E-07  3480   0.133E-02
   1 F= -.46578335E+03 E0= -.46578335E+03  d E =-.151048E-17  mag=     5.0000
  in kB     -20.60022    -1.20137    -1.13272    -0.01225    -0.02291     0.02317
  largest force 21.1 meV/Å
point 4
DAV:  11    -0.465783539303E+03    0.30101E-06   -0.10877E-06  3435   0.103E-02
   1 F= -.46578354E+03 E0= -.46578354E+03  d E =-.408701E-15  mag=     5.0000
  in kB     -20.64756    -1.17170    -1.13433    -0.00721     0.00358     0.01594
  largest force 9.4 meV/Å
```

The last point's cell, positions and forces are:

```
  volume of cell :      862.12
      direct lattice vectors                 reciprocal lattice vectors
    10.334011655 -0.328812213  0.000744751     0.097243843  0.015004388  0.019628618
    -1.417385053  9.126964892  0.045212042     0.003498559  0.110002420  0.021467212
    -1.583788381 -1.740511828  9.176855183    -0.000025128 -0.000543172  0.108862435

 POSITION                                       TOTAL-FORCE (eV/Angst)
 -----------------------------------------------------------------------------------
      5.14454      7.60007      2.95640         0.000147      0.000345     -0.000182
      0.62362      5.54744      8.56595        -0.002678     -0.004567     -0.003636
      7.64368      2.82709      1.92936         0.000343      0.000178     -0.000704
     -1.49930      5.00093      7.19858         0.001001      0.000911      0.000555
      4.92966      3.77949      7.30142         0.000800     -0.001148     -0.000372
     -0.50128      4.07295      1.34576         0.000747     -0.000430      0.000559
      8.42962      0.51970      2.35043         0.000344      0.001193     -0.000286
      1.13339      0.03446      4.44256         0.000025      0.000399     -0.000481
      6.52711      7.14570      5.22434         0.000733     -0.000331     -0.000299
      3.39737      5.66134      3.06819        -0.000819     -0.001620      0.000545
      1.10975      3.42132      4.91264         0.000926      0.000270      0.000361
      1.23832      3.26335      8.67443        -0.001099      0.005338     -0.000467
      0.17216     -0.13312      8.18487         0.000092     -0.000275      0.000251
      4.25641      8.26251      0.49707         0.000446      0.000959      0.000471
      0.73484      7.91461      1.28121         0.000562      0.000680      0.000646
      7.11645      6.21914      1.78011         0.000289     -0.000366      0.000613
      5.42880      2.89502      0.94806         0.001249      0.000486      0.000937
      7.17289      3.47849      4.23836         0.000832      0.000340      0.000361
      4.90987      0.35138      3.99935         0.000874      0.000133      0.000418
      6.40906      0.15965      7.74750         0.000566     -0.000130      0.000009
      1.52031      6.71329      6.53576         0.000306     -0.001832      0.001519
      3.63948      5.02992      5.53602        -0.009260      0.001313      0.001320
      6.35223      6.45431      8.55234         0.000869     -0.000184     -0.000530
     -0.79147      6.04007      4.00239         0.001421     -0.000019     -0.000414
      8.82085      1.17290      5.82648        -0.000128      0.000179     -0.000949
      3.33729      0.95460      6.85899         0.000949     -0.000692     -0.000655
      2.48625      2.19285      2.21293         0.000466     -0.001128      0.000410
 -----------------------------------------------------------------------------------
    total drift:                               -0.011730     -0.010363      0.009419
```

The levels, in eV, are:

```
on the mesh  k = 0.0000 0.5000 0.5000  spin 1  highest filled 1.0552  lowest empty 5.3047
on the mesh  k = 0.0000 0.0000 0.5000  spin 2  highest filled 0.9910  lowest empty 2.3492
```

The gap is 2.3492 − 1.0552 = 1.2940 eV.

Step 5:

```
point 1
DAV:  23    -0.465357396974E+03   -0.18230E-06   -0.20429E-06  4185   0.121E-02
   1 F= -.46535740E+03 E0= -.46535740E+03  d E =-.475507E-12  mag=     4.9999
  in kB     -33.79204    -6.92311    -7.82559    -0.10422     0.41275    -0.07912
  largest force 244.9 meV/Å
point 2
DAV:  13    -0.465450465030E+03   -0.85959E-06   -0.72236E-06  6315   0.145E-02
   1 F= -.46545047E+03 E0= -.46545047E+03  d E =-.352378E-12  mag=     5.0000
  in kB     -22.67833    -0.64428    -1.16415     0.01190     0.08168    -0.27257
  largest force 98.9 meV/Å
point 3
DAV:  13    -0.465466146827E+03    0.12143E-06   -0.31402E-06  5220   0.217E-02
   1 F= -.46546615E+03 E0= -.46546615E+03  d E =-.853519E-18  mag=     5.0000
  in kB     -21.82482    -0.46524    -1.16147    -0.35120     0.23635    -0.34912
  largest force 112.0 meV/Å
point 4
DAV:  13    -0.465484225530E+03    0.45089E-07   -0.45755E-06  5640   0.107E-02
   1 F= -.46548423E+03 E0= -.46548423E+03  d E =-.202087E-27  mag=     5.0000
  in kB     -20.24403    -1.00453    -1.47894    -0.20076     0.07041     0.08456
  largest force 137.8 meV/Å
point 5
DAV:  13    -0.465494103621E+03   -0.50947E-06   -0.77000E-06  6615   0.377E-02
   1 F= -.46549410E+03 E0= -.46549410E+03  d E =-.323036E-32  mag=     5.0000
  in kB     -18.30421    -1.48033    -1.85906    -0.12870     0.21240     0.11515
  largest force 137.9 meV/Å
point 6
DAV:  12    -0.465492402784E+03   -0.59427E-06   -0.75778E-06  6570   0.199E-02
   1 F= -.46549240E+03 E0= -.46549240E+03  d E =-.297886E-17  mag=     5.0000
  in kB     -16.23305    -1.92066    -0.23002    -0.38180    -0.36590     0.06715
  largest force 173.4 meV/Å
point 7
DAV:  13    -0.465501303559E+03    0.87141E-07   -0.12473E-06  3660   0.101E-02
   1 F= -.46550130E+03 E0= -.46550130E+03  d E =-.319343E-22  mag=     5.0000
  in kB     -17.14967    -0.84814    -1.08058     0.29709     0.02445    -0.06284
  largest force 79.6 meV/Å
point 8
DAV:  10    -0.465503786981E+03    0.23016E-06   -0.71551E-06  5835   0.126E-02
   1 F= -.46550379E+03 E0= -.46550379E+03  d E =-.484676E-22  mag=     5.0000
  in kB     -17.15580    -0.93685    -1.00784    -0.01730    -0.18391     0.09461
  largest force 53.4 meV/Å
point 9
DAV:  11    -0.465504687628E+03   -0.43774E-06   -0.69846E-06  6885   0.328E-02
   1 F= -.46550469E+03 E0= -.46550469E+03  d E =-.418086E-20  mag=     5.0000
  in kB     -16.22356    -1.11427    -1.10793    -0.05227     0.22667     0.05262
  largest force 56.5 meV/Å
point 10
DAV:  11    -0.465505434361E+03   -0.63835E-06   -0.25084E-06  5025   0.167E-02
   1 F= -.46550543E+03 E0= -.46550543E+03  d E =-.372488E-20  mag=     5.0000
  in kB     -17.08439    -1.08297    -1.10622     0.08859    -0.04699     0.03200
  largest force 26.1 meV/Å
point 11
DAV:  11    -0.465505901033E+03    0.62949E-06   -0.94769E-07  3540   0.157E-02
   1 F= -.46550590E+03 E0= -.46550590E+03  d E =-.147878E-19  mag=     5.0000
  in kB     -16.73113    -1.12312    -1.09983     0.13433     0.09902    -0.03092
  largest force 51.7 meV/Å
point 12
DAV:  10    -0.465506536674E+03    0.21840E-06   -0.24881E-06  4575   0.139E-02
   1 F= -.46550654E+03 E0= -.46550654E+03  d E =-.524123E-19  mag=     5.0000
  in kB     -16.46163    -0.97720    -1.03590     0.20173     0.11779    -0.00511
  largest force 20.9 meV/Å
point 13
DAV:  10    -0.465508092955E+03   -0.35470E-08   -0.42306E-06  5880   0.165E-02
   1 F= -.46550809E+03 E0= -.46550809E+03  d E =-.135555E-18  mag=     5.0000
  in kB     -16.40627    -0.99792    -1.01372     0.03398     0.04753    -0.02438
  largest force 33.9 meV/Å
point 14
DAV:  10    -0.465511919386E+03   -0.21196E-06   -0.52004E-06  5955   0.154E-02
   1 F= -.46551192E+03 E0= -.46551192E+03  d E =-.320238E-19  mag=     5.0000
  in kB     -16.51288    -0.88820    -1.02972    -0.02973    -0.10826     0.00719
  largest force 64.8 meV/Å
point 15
DAV:  11    -0.465516610736E+03   -0.33631E-06   -0.42034E-06  5595   0.163E-02
   1 F= -.46551661E+03 E0= -.46551661E+03  d E =-.144050E-19  mag=     5.0000
  in kB     -16.73335    -0.85871    -1.09241    -0.17959    -0.27587     0.04358
  largest force 72.5 meV/Å
point 16
DAV:  12    -0.465518460691E+03   -0.12944E-05   -0.62938E-06  5925   0.168E-02
   1 F= -.46551846E+03 E0= -.46551846E+03  d E =-.615254E-16  mag=     5.0000
  in kB     -16.71589    -0.86669    -1.14359     0.02456    -0.34225     0.00825
  largest force 59.1 meV/Å
point 17
DAV:  13    -0.465515042610E+03    0.59374E-06   -0.49975E-06  6240   0.147E-02
   1 F= -.46551504E+03 E0= -.46551504E+03  d E =-.889267E-13  mag=     5.0000
  in kB     -17.21412    -1.93275    -1.35919     0.65079    -0.24986     0.19920
  largest force 125.0 meV/Å
point 18
DAV:  11    -0.465523014459E+03    0.99517E-07   -0.54552E-06  5565   0.171E-02
   1 F= -.46552301E+03 E0= -.46552301E+03  d E =-.486480E-14  mag=     5.0000
  in kB     -16.77154    -1.01296    -1.16501     0.06958    -0.07355    -0.16719
  largest force 20.0 meV/Å
```

The last point's cell, positions and forces are:

```
  volume of cell :      877.73
      direct lattice vectors                 reciprocal lattice vectors
    10.656251741 -0.699402251  0.069442025     0.094915069  0.018298550  0.019572905
    -1.775060578  9.256071082 -0.045608267     0.007038038  0.109499369  0.022824820
    -1.514574988 -1.780619191  9.009328964    -0.000695957  0.000413281  0.110960741

 POSITION                                       TOTAL-FORCE (eV/Angst)
 -----------------------------------------------------------------------------------
      5.22825      7.36247      2.86147         0.002748     -0.006293     -0.007101
      0.49693      5.39674      8.46053         0.016697     -0.000952     -0.006012
      7.78736      2.47577      1.88935         0.005819     -0.005472      0.000174
     -1.73780      4.99332      7.20964        -0.005923     -0.002262     -0.005491
      4.80953      3.68515      6.88762         0.007934     -0.000038     -0.002557
     -0.76787      4.28310      1.20042        -0.004102      0.005209     -0.004104
      8.80324      0.23201      2.32758         0.006094      0.002956      0.007599
      1.39200      0.27269      4.43701         0.003124      0.003678      0.003275
      6.69817      6.97577      5.10343        -0.007525      0.004463      0.005418
      3.63563      5.31033      2.99814         0.015644      0.001938      0.009596
      0.67551      3.71466      4.57162         0.012772      0.002462     -0.003657
      1.06575      3.05022      8.31081        -0.010171     -0.006289     -0.010565
      0.00923     -0.35566      8.06858         0.003592     -0.000590      0.013257
      4.29750      7.88740      0.35311        -0.010052      0.001464      0.000955
      0.85372      7.96115      1.40163        -0.004492     -0.006539      0.012093
      7.17512      5.96742      1.67147        -0.013379      0.006838      0.000304
      5.49561      2.43419      0.98745        -0.008804      0.004721     -0.006059
      7.36700      3.13754      4.19924        -0.009070     -0.004646      0.002267
      5.38946     -0.22588      4.06636         0.005163      0.010905     -0.002259
      6.71363     -0.15108      7.69500         0.011482      0.000267      0.004998
      1.16675      6.77671      6.46784         0.006715     -0.004241     -0.006656
      3.01049      4.97470      5.55944         0.000412      0.003957     -0.000271
      6.23988      6.21181      8.28488         0.001700     -0.001110      0.004940
     -1.15676      6.30911      3.87433        -0.002467      0.008210     -0.003321
     -1.46940      1.61801      5.81177        -0.003742      0.000244     -0.003643
      3.79021      0.69426      6.72356        -0.013650      0.000048     -0.002383
      2.21491      2.54198      1.99270        -0.006520     -0.018931     -0.000797
 -----------------------------------------------------------------------------------
    total drift:                                0.007532     -0.000022     -0.004948
```

The levels, in eV, are:

```
on the mesh  k = 0.0000 0.5000 0.5000  spin 1  highest filled 0.7784  lowest empty 5.1351
on the mesh  k = 0.0000 0.0000 0.5000  spin 2  highest filled 0.7663  lowest empty 2.1117
```

The gap is 2.1117 − 0.7784 = 1.3333 eV.

The table follows the longest of each kind of bond that the unstrained crystal has, which are the contacts within 1.2 times an atom's nearest distance and under 1 Å longer than the sum of the covalent radii, or else under 1.1 times that sum, counting only a cation's distances to anions. Together, the steps are:

| strain (%) | stress (GPa) | energy (meV/atom) | volume (Å³/atom) | space group | gap on the mesh (eV) | cell's moment (μB) | largest atom's moment (μB) | longest Ag–Br (Å) | longest Ba–Br (Å) | longest Fe–Br (Å) | longest Mg–Br (Å) | longest Zn–Br (Å) |
| --- | --- | --- | --- | --- | --- | --- | --- | --- | --- | --- | --- | --- |
| 0.00 | -0.006 | 0.00 | 30.857 | P1 | 1.337 | 5.00 | 3.96 | 3.110 | 3.761 | 2.567 | 2.697 | 2.475 |
| 2.99 | 0.865 | 2.69 | 31.197 | P1 | 1.357 | 5.00 | 3.96 | 3.208 | 3.919 | 2.565 | 2.692 | 2.472 |
| 6.09 | 1.372 | 9.12 | 31.416 | P1 | 1.330 | 5.00 | 3.97 | 3.394 | 4.514 | 2.555 | 2.683 | 2.471 |
| 9.29 | 1.774 | 18.31 | 31.674 | P1 | 1.302 | 5.00 | 3.98 | 3.572 | 4.884 | 2.546 | 2.709 | 2.471 |
| 12.58 | 1.946 | 29.46 | 31.930 | P1 | 1.294 | 5.00 | 3.99 | 4.071 | 5.242 | 2.584 | 2.728 | 2.474 |
| 16.09 | 1.561 | 39.11 | 32.509 | P1 | 1.333 | 5.00 | 4.00 | 4.920 | 5.720 | 2.593 | 2.726 | 2.502 |

In the relaxed steps the other five stresses stay within 0.018 GPa of the unstrained cell's. The first step's rise in stress over its strain is 29.2 GPa, where the elastic tensor, calculated separately, gives 34.7 for a very small one. The work of a step is the mean of stress times volume at its two ends, times its logarithmic strain, summed over the components. Up to step 4 that comes to 29.0 meV per atom, against a rise in energy of 29.5.

The highest stress is 1.95 GPa, at step 4, so the peak lies at a strain between 9.3 and 16.1%. If the curve bends downwards, no step rises by more than the one before it, so the peak is at most 2 × 1.774 − 1.372 = 2.17 GPa. The strength is then 1.95 to 2.17 GPa. At step 5 the bond that has stretched most in proportion, which need not be the longest, is Ag–Br, from 3.10 Å at rest to 4.92. By the last relaxed step a new bond has formed, Ba–Br, from 4.74 Å at rest to 3.27, so the structure is rearranging and not only stretching. A contact that was no bond at rest counts as a new one once it comes from beyond 1.25 to within 1.15 times its atom's nearest distance at rest, or from beyond 1.5 to within 1.2, if it is then under 1 Å longer than the sum of the covalent radii.

### The shear on (0 0 −1) along [1 0 0]

In Cartesian axes the plane's normal is (0.00, 0.00, -1.00), and the side that it faces slides along (1.00, 0.00, 0.00). Each step adds a strain of 4% to the last cell. Step 5, where the stress falls, started without a guess.

Step 1:

```
point 1
DAV:  20    -0.466530550329E+03    0.36306E-06   -0.34908E-06  5190   0.240E-02
   1 F= -.46653055E+03 E0= -.46653055E+03  d E =-.550741E-19  mag=     5.0000
  in kB      -1.15664    -1.15503    -1.22623     0.06663     0.11080     4.48199
  largest force 30.1 meV/Å
point 2
DAV:  10    -0.466531365365E+03   -0.10430E-05   -0.37394E-06  5445   0.108E-02
   1 F= -.46653137E+03 E0= -.46653137E+03  d E =-.200664E-83  mag=     5.0000
  in kB      -1.13366    -1.17753    -1.11406     0.00372    -0.01617     4.57022
  largest force 11.7 meV/Å
point 3
DAV:   8    -0.466531376795E+03   -0.49004E-08   -0.91915E-07  3960   0.863E-03
   1 F= -.46653138E+03 E0= -.46653138E+03  d E =-.167340E-78  mag=     5.0000
  in kB      -1.12888    -1.15470    -1.14452     0.01606     0.00420     4.56512
  largest force 7.7 meV/Å
```

The last point's cell, positions and forces are:

```
  volume of cell :      835.12
      direct lattice vectors                 reciprocal lattice vectors
     9.182059192 -0.003666450 -0.000904979     0.108914761  0.011043442  0.023531434
    -0.964599835  9.599596413 -0.040517002     0.000043781  0.104267346  0.021773723
    -1.848212288 -1.979615715  9.483458328     0.000010580  0.000446524  0.105542036

 POSITION                                       TOTAL-FORCE (eV/Angst)
 -----------------------------------------------------------------------------------
      4.46322      8.17904      3.10952         0.000624     -0.000078     -0.000779
      0.37202      6.04197      8.70938         0.001242      0.005425      0.000218
      6.90660      3.20247      1.89744         0.000611     -0.001040     -0.000540
     -1.42130      5.56534      7.12353        -0.001031     -0.001445     -0.000706
      4.58519      3.72826      7.33944        -0.000666      0.000242      0.000034
     -0.21741      4.33324      1.31566         0.000752      0.000032     -0.000468
      7.72540      0.93641      2.33103         0.000675      0.000083     -0.001076
      0.90229     -0.23062      4.74683        -0.000264     -0.000744     -0.000522
      5.72287      7.71114      5.30928         0.000374     -0.001535      0.000389
      2.74092      6.29128      3.23089        -0.001038     -0.000135      0.000115
      1.02733      3.33977      5.05967         0.000254     -0.000687      0.000240
      1.10992      3.84767      8.99581         0.001961      0.001331      0.000196
     -0.09958     -0.15995      8.41515        -0.000391     -0.001137     -0.000609
      3.69589      9.33986      0.81369        -0.000046      0.000631      0.000166
      0.40978      8.28816      1.03049         0.000154      0.000106     -0.000381
      6.24060      6.88543      1.77538         0.000525     -0.000530      0.000285
      4.66987      3.35528      1.06424         0.000047     -0.000476     -0.000404
      6.40250      3.98635      4.19278        -0.000070     -0.000879      0.000465
      4.41276      0.76891      4.32696        -0.000065     -0.001212      0.000144
      5.42309      0.21646      8.20305         0.001080     -0.000417     -0.000214
      1.87139      6.95242      6.90353        -0.000382      0.001416     -0.000744
      3.64206      4.90490      5.23998        -0.005586      0.002599      0.004592
      4.97178      6.72630      8.63613         0.000702     -0.000050      0.000094
     -0.48210      6.28682      3.99457        -0.000111     -0.000838     -0.000008
      7.37386      1.34194      5.87856         0.000313     -0.000884     -0.000482
      2.58713      1.14375      7.19723        -0.000574     -0.000557     -0.000085
      1.91454      1.79221      2.23411         0.000908      0.000779      0.000080
 -----------------------------------------------------------------------------------
    total drift:                                0.001734     -0.003114     -0.001636
```

The levels, in eV, are:

```
on the mesh  k = 0.5000 0.5000 0.0000  spin 1  highest filled 1.3743  lowest empty 5.8562
on the mesh  k = 0.0000 0.5000 0.5000  spin 2  highest filled 1.2697  lowest empty 2.7629
```

The gap is 2.7629 − 1.3743 = 1.3886 eV.

Step 2:

```
point 1
DAV:  20    -0.466389239428E+03   -0.37730E-06   -0.44831E-06  5535   0.252E-02
   1 F= -.46638924E+03 E0= -.46638924E+03  d E =-.489411E-15  mag=     5.0000
  in kB      -1.07768    -1.01096    -1.12952     0.00436     0.05149     8.93108
  largest force 20.4 meV/Å
point 2
DAV:  10    -0.466390232254E+03    0.25884E-06   -0.65733E-06  5610   0.120E-02
   1 F= -.46639023E+03 E0= -.46639023E+03  d E =-.167336E-80  mag=     5.0000
  in kB      -1.13074    -1.15246    -1.11007    -0.00340    -0.01423     8.90787
  largest force 11.1 meV/Å
point 3
DAV:  10    -0.466390107813E+03    0.59757E-06   -0.33262E-06  4500   0.188E-02
   1 F= -.46639011E+03 E0= -.46639011E+03  d E =-.147968E-75  mag=     5.0000
  in kB      -1.14280    -1.17219    -1.16094     0.02643     0.00427     8.91422
  largest force 26.6 meV/Å
point 4
DAV:  10    -0.466390231755E+03   -0.15069E-06   -0.26318E-06  4335   0.165E-02
   1 F= -.46639023E+03 E0= -.46639023E+03  d E =-.182616E-74  mag=     5.0000
  in kB      -1.14127    -1.15989    -1.15008     0.02720     0.02210     8.92492
  largest force 5.7 meV/Å
```

The last point's cell, positions and forces are:

```
  volume of cell :      839.92
      direct lattice vectors                 reciprocal lattice vectors
     9.183188381 -0.008650917 -0.000869643     0.108907761  0.011128955  0.027839981
    -0.968937486  9.630160194 -0.059224550     0.000100035  0.103985346  0.021926987
    -2.226570484 -2.003410376  9.511021961     0.000010581  0.000648528  0.105280256

 POSITION                                       TOTAL-FORCE (eV/Angst)
 -----------------------------------------------------------------------------------
      4.31326      8.16819      3.08535         0.000118      0.000069      0.000022
      0.00557      6.04092      8.73241         0.000690      0.002324      0.000344
      6.83369      3.22932      1.92854        -0.000063      0.000748      0.000605
     -1.75662      5.57187      7.13934        -0.001922     -0.000953     -0.001783
      4.30603      3.71185      7.35332        -0.000086     -0.000503      0.000362
     -0.30599      4.38131      1.34650        -0.000281      0.000049     -0.000412
      7.64444      0.96254      2.32565         0.000036      0.000770      0.000515
      0.71062     -0.24047      4.74067         0.000018     -0.000700      0.000386
      5.51109      7.72411      5.30649        -0.000072     -0.000215     -0.000164
      2.59004      6.27970      3.21640         0.000659     -0.000558      0.000034
      0.82732      3.33079      5.06742        -0.000489      0.000203     -0.000316
      0.75317      3.85068      9.01826        -0.000024      0.000390     -0.000012
     -0.39309     -0.14169      8.41885        -0.000930     -0.000181     -0.000063
      3.67081      9.37880      0.78996         0.001098      0.000413      0.002133
      0.38325      8.33937      1.01295         0.000573      0.000041     -0.000654
      6.16252      6.92221      1.79080        -0.000191     -0.000230      0.000090
      4.63476      3.34146      1.01784         0.000039      0.000180      0.000135
      6.23097      3.98249      4.20486        -0.000863      0.000104     -0.000248
      4.22944      0.74217      4.30743        -0.000140      0.000192      0.000419
      5.14077      0.17810      8.19612        -0.000317     -0.000298      0.000534
      1.55030      6.92159      6.91148        -0.002185     -0.000279      0.002235
      3.45614      4.90015      5.23187         0.004523      0.000053     -0.003461
      4.58619      6.70941      8.66121         0.000692      0.000566      0.000485
     -0.63519      6.28900      4.06240        -0.001337     -0.000636     -0.000077
      7.15080      1.30582      5.88161         0.000334     -0.000562     -0.000652
      2.32293      1.12500      7.20186        -0.000692     -0.001057      0.000035
      1.80480      1.82783      2.22565         0.000812      0.000070     -0.000492
 -----------------------------------------------------------------------------------
    total drift:                               -0.002652      0.001901      0.006738
```

The levels, in eV, are:

```
on the mesh  k = 0.5000 0.5000 0.0000  spin 1  highest filled 1.2977  lowest empty 5.7723
on the mesh  k = 0.0000 0.5000 0.5000  spin 2  highest filled 1.1919  lowest empty 2.7432
```

The gap is 2.7432 − 1.2977 = 1.4455 eV.

Step 3:

```
point 1
DAV:  20    -0.466159644244E+03   -0.53462E-06   -0.64560E-06  6030   0.252E-02
   1 F= -.46615964E+03 E0= -.46615964E+03  d E =-.713870E-12  mag=     4.9999
  in kB      -1.03961    -0.91286    -0.97311     0.05126     0.13775    12.86257
  largest force 29.9 meV/Å
point 2
DAV:  10    -0.466160581577E+03   -0.38287E-06   -0.44975E-06  5670   0.936E-03
   1 F= -.46616058E+03 E0= -.46616058E+03  d E =-.413460E-17  mag=     5.0000
  in kB      -1.14422    -1.11984    -1.10754    -0.00915    -0.00340    12.85973
  largest force 21.8 meV/Å
point 3
DAV:   8    -0.466160624564E+03    0.51779E-06   -0.21917E-06  4860   0.128E-02
   1 F= -.46616062E+03 E0= -.46616062E+03  d E =-.549311E-16  mag=     5.0000
  in kB      -1.13093    -1.13981    -1.13122     0.03176     0.01767    12.86319
  largest force 9.4 meV/Å
```

The last point's cell, positions and forces are:

```
  volume of cell :      846.80
      direct lattice vectors                 reciprocal lattice vectors
     9.184489667  0.004762110 -0.000819423     0.108876353  0.011034375  0.032079576
    -0.953252069  9.661515314 -0.087974220    -0.000051793  0.103699911  0.022138908
    -2.610147096 -2.042540159  9.561268793     0.000008854  0.000955099  0.104795081

 POSITION                                       TOTAL-FORCE (eV/Angst)
 -----------------------------------------------------------------------------------
      4.17305      8.16563      3.05806        -0.000261     -0.000469     -0.000431
     -0.35396      6.03888      8.76805         0.000781      0.005322     -0.006554
      6.77062      3.25577      1.95461        -0.000548     -0.000448      0.000315
     -2.08322      5.58086      7.16174        -0.001117     -0.001655     -0.000057
      4.03915      3.69757      7.37386        -0.000151      0.000334      0.000389
     -0.39233      4.42549      1.37756         0.000505     -0.000775      0.000031
      7.57720      0.99329      2.31754         0.000992     -0.000405     -0.000336
      0.52914     -0.26225      4.75273        -0.000101     -0.000846     -0.000638
      5.32580      7.75381      5.28908        -0.001049     -0.002548      0.001598
      2.44278      6.28246      3.21976        -0.001261      0.000404     -0.000050
      0.64243      3.31911      5.07560        -0.000095     -0.001200      0.000129
      0.39461      3.85038      9.06193         0.002659      0.001095      0.000013
     -0.67915     -0.13327      8.43825         0.000424     -0.000166      0.000406
      3.65524      9.42943      0.77295         0.000311      0.000305      0.000237
      0.37112      8.39940      0.98279        -0.000074     -0.000236     -0.000282
      6.08808      6.96356      1.79964         0.000482     -0.000934      0.000388
      4.61242      3.34489      0.97187        -0.000716     -0.000755      0.000098
      6.06879      3.97915      4.21374        -0.000478     -0.001372      0.000502
      4.04843      0.72972      4.29688        -0.000145     -0.001437      0.000693
      4.86655      0.13033      8.20533         0.001426     -0.000673     -0.000121
      1.24529      6.89190      6.95121         0.000721      0.002061     -0.000469
      3.29097      4.88621      5.22080        -0.003542      0.008185      0.002793
      4.19981      6.68581      8.71372        -0.000337     -0.001053     -0.000032
     -0.79829      6.28540      4.13124         0.000347     -0.001155      0.000597
      6.93263      1.27720      5.89309         0.000079     -0.000161      0.000460
      2.06335      1.10897      7.22642         0.000479     -0.000945      0.000150
      1.70192      1.86596      2.20966         0.000670     -0.000474      0.000171
 -----------------------------------------------------------------------------------
    total drift:                                0.002563     -0.005900     -0.001476
```

The levels, in eV, are:

```
on the mesh  k = 0.5000 0.0000 0.5000  spin 1  highest filled 1.2002  lowest empty 5.6513
on the mesh  k = 0.0000 0.5000 0.5000  spin 2  highest filled 1.0876  lowest empty 2.7014
```

The gap is 2.7014 − 1.2002 = 1.5012 eV.

Step 4:

```
point 1
DAV:  20    -0.465847522114E+03   -0.80183E-06   -0.86542E-06  6690   0.274E-02
   1 F= -.46584752E+03 E0= -.46584752E+03  d E =-.151628E-11  mag=     4.9999
  in kB      -0.64651    -0.90485    -1.07480    -0.08992     0.15448    14.83266
  largest force 46.3 meV/Å
point 2
DAV:  11    -0.465853507290E+03   -0.95842E-06   -0.26995E-06  5190   0.177E-02
   1 F= -.46585351E+03 E0= -.46585351E+03  d E =-.348422E-80  mag=     5.0000
  in kB      -1.09817    -1.05768    -1.12428    -0.09920     0.04662    15.11556
  largest force 32.0 meV/Å
point 3
DAV:  11    -0.465855324715E+03    0.97259E-06   -0.18612E-06  4770   0.211E-02
   1 F= -.46585532E+03 E0= -.46585532E+03  d E =-.942044E-81  mag=     5.0000
  in kB      -1.26655    -1.18073    -1.17559     0.00570     0.02223    15.42882
  largest force 11.1 meV/Å
point 4
DAV:  13    -0.465856379598E+03   -0.28647E-06   -0.13599E-06  4200   0.134E-02
   1 F= -.46585638E+03 E0= -.46585638E+03  d E =-.605438E-13  mag=     5.0000
  in kB      -1.02657    -0.98485    -1.01241     0.07178     0.03076    15.77596
  largest force 15.8 meV/Å
point 5
DAV:  11    -0.465856801260E+03    0.33116E-06   -0.86599E-07  3420   0.106E-02
   1 F= -.46585680E+03 E0= -.46585680E+03  d E =-.566804E-12  mag=     5.0000
  in kB      -1.06275    -1.07320    -1.10885     0.07256    -0.02394    15.72730
  largest force 5.5 meV/Å
point 6
DAV:  10    -0.465857108171E+03    0.25017E-06   -0.34125E-06  5610   0.175E-02
   1 F= -.46585711E+03 E0= -.46585711E+03  d E =-.484466E-13  mag=     5.0000
  in kB      -1.11470    -1.16610    -1.12190     0.07991    -0.06699    15.81253
  largest force 8.9 meV/Å
point 7
DAV:  13    -0.465856075952E+03   -0.39593E-06   -0.41548E-06  5385   0.201E-02
   1 F= -.46585608E+03 E0= -.46585608E+03  d E =-.347022E-17  mag=     5.0000
  in kB      -1.13927    -1.27079    -1.08465     0.07315    -0.13310    16.01541
  largest force 41.5 meV/Å
point 8
DAV:  11    -0.465857196482E+03   -0.12156E-06   -0.35115E-06  5985   0.256E-02
   1 F= -.46585720E+03 E0= -.46585720E+03  d E =-.832305E-14  mag=     5.0000
  in kB      -1.18590    -1.21536    -1.20711     0.05249    -0.02883    15.85590
  largest force 8.1 meV/Å
point 9
DAV:  11    -0.465857054776E+03    0.11916E-05   -0.34455E-06  5400   0.179E-02
   1 F= -.46585705E+03 E0= -.46585705E+03  d E =-.565385E-15  mag=     5.0000
  in kB      -1.14266    -1.15736    -1.12114     0.12640    -0.08440    15.92367
  largest force 14.0 meV/Å
```

The last point's cell, positions and forces are:

```
  volume of cell :      855.47
      direct lattice vectors                 reciprocal lattice vectors
     9.186232357  0.044154869  0.000548500     0.108804784  0.010737764  0.036178189
    -0.909388057  9.677274117 -0.137279106    -0.000499343  0.103606852  0.022479752
    -3.000071436 -2.107853294  9.648237390    -0.000013290  0.001473551  0.103963669

 POSITION                                       TOTAL-FORCE (eV/Angst)
 -----------------------------------------------------------------------------------
      4.04924      8.15329      3.01883         0.000808     -0.001218      0.000587
     -0.70578      6.01599      8.81805        -0.001293      0.004994     -0.005807
      6.72289      3.29916      1.97819         0.000740     -0.000404      0.004983
     -2.40347      5.57204      7.19768         0.001699      0.000079      0.001565
      3.79650      3.66934      7.40576         0.002286     -0.000109      0.000716
     -0.46441      4.45847      1.40105        -0.002811      0.002725      0.000407
      7.53655      1.03751      2.29711        -0.000716      0.000589      0.002385
      0.34633     -0.29999      4.79660         0.000723     -0.000726     -0.001699
      5.18335      7.78143      5.24527        -0.001547     -0.000738      0.000377
      2.30940      6.28017      3.23408         0.000422     -0.000492     -0.000122
      0.48473      3.29537      5.08220        -0.001850     -0.000419      0.000875
      0.04061      3.82677      9.12516        -0.000865      0.001386     -0.000881
     -0.95998     -0.14582      8.48244         0.000103     -0.000029      0.000119
      3.66123      9.47481      0.74843         0.000268      0.000239      0.000612
      0.38865      8.45088      0.93737        -0.001996     -0.001149      0.002978
      6.02499      6.98654      1.79936         0.000524      0.001124     -0.000841
      4.61148      3.36220      0.91887         0.000563     -0.000052     -0.000210
      5.92184      3.96982      4.22273        -0.001264     -0.000313      0.000691
      3.86599      0.71961      4.29702         0.001285      0.000985      0.000003
      4.59636      0.05221      8.23332         0.001855      0.001460     -0.001827
      0.95550      6.84167      7.01854        -0.001973      0.000584      0.001563
      3.11613      4.88801      5.24993         0.005067     -0.010227     -0.008165
      3.81378      6.63148      8.82445        -0.001874     -0.000706     -0.000220
     -0.96140      6.25673      4.20420         0.000437      0.000282     -0.000637
      6.71228      1.25231      5.92468        -0.000443      0.001980      0.000626
      1.80831      1.08644      7.27731         0.000255      0.000086      0.001225
      1.62151      1.91164      2.17878        -0.000406      0.000070      0.000699
 -----------------------------------------------------------------------------------
    total drift:                                0.003007     -0.000765     -0.014984
```

The levels, in eV, are:

```
on the mesh  k = 0.5000 0.0000 0.5000  spin 1  highest filled 1.0920  lowest empty 5.5034
on the mesh  k = 0.0000 0.5000 0.5000  spin 2  highest filled 0.9735  lowest empty 2.6319
```

The gap is 2.6319 − 1.0920 = 1.5399 eV.

Step 5:

```
point 1
DAV:  20    -0.465442171778E+03   -0.18440E-06   -0.82592E-06  6540   0.251E-02
   1 F= -.46544217E+03 E0= -.46544217E+03  d E =-.526101E-17  mag=     5.0000
  in kB       1.40160     0.44335     2.08844    -0.51942    -0.87812    22.96415
  largest force 304.1 meV/Å
point 2
DAV:  14    -0.465498318494E+03   -0.12868E-05   -0.15439E-06  3960   0.930E-03
   1 F= -.46549832E+03 E0= -.46549832E+03  d E =-.275715E-20  mag=     5.0000
  in kB      -0.54813    -0.93925    -0.23370     0.34156    -0.26694    17.77229
  largest force 51.9 meV/Å
point 3
DAV:  12    -0.465510016697E+03   -0.10552E-05   -0.50193E-06  6135   0.240E-02
   1 F= -.46551002E+03 E0= -.46551002E+03  d E =-.153197E-14  mag=     5.0000
  in kB      -1.27428    -1.14059    -0.97633     0.17940     0.01319    16.76287
  largest force 42.8 meV/Å
point 4
DAV:  13    -0.465521120787E+03   -0.68500E-06   -0.90994E-07  4050   0.980E-03
   1 F= -.46552112E+03 E0= -.46552112E+03  d E =-.802753E-75  mag=     5.0000
  in kB      -1.45446    -0.91801    -1.27637    -0.23315     0.42358    15.22125
  largest force 71.8 meV/Å
point 5
DAV:  13    -0.465529967006E+03   -0.69093E-06   -0.12892E-05  7170   0.224E-02
   1 F= -.46552997E+03 E0= -.46552997E+03  d E =-.136350E-70  mag=     5.0000
  in kB      -1.49749    -1.18221    -1.43280    -0.51580     0.52985    14.74100
  largest force 48.7 meV/Å
point 6
DAV:  12    -0.465533475377E+03    0.99339E-07   -0.29908E-06  5115   0.155E-02
   1 F= -.46553348E+03 E0= -.46553348E+03  d E =-.106264E-60  mag=     5.0000
  in kB      -1.13391    -1.66638    -1.18873     0.04981    -0.09506    14.60741
  largest force 63.2 meV/Å
point 7
DAV:  11    -0.465537166367E+03   -0.49355E-06   -0.64011E-06  6750   0.148E-02
   1 F= -.46553717E+03 E0= -.46553717E+03  d E =-.134872E-51  mag=     5.0000
  in kB      -0.67160    -1.11675    -0.72379    -0.15811     0.24962    13.78397
  largest force 45.5 meV/Å
point 8
DAV:  12    -0.465538362256E+03   -0.61895E-06   -0.37887E-06  4605   0.109E-02
   1 F= -.46553836E+03 E0= -.46553836E+03  d E =-.227617E-60  mag=     5.0000
  in kB      -1.00649    -1.09054    -1.03514    -0.05468     0.16467    14.55969
  largest force 59.0 meV/Å
point 9
DAV:  11    -0.465541631759E+03   -0.30437E-06   -0.74962E-07  3765   0.989E-03
   1 F= -.46554163E+03 E0= -.46554163E+03  d E =-.146203E-56  mag=     5.0000
  in kB      -1.03425    -1.14875    -1.17409    -0.09879     0.11629    14.39954
  largest force 23.6 meV/Å
point 10
DAV:  11    -0.465542986659E+03   -0.75759E-06   -0.22888E-06  5100   0.146E-02
   1 F= -.46554299E+03 E0= -.46554299E+03  d E =-.418207E-53  mag=     5.0000
  in kB      -1.02717    -1.27407    -1.06258    -0.06572     0.13747    13.99332
  largest force 45.3 meV/Å
point 11
DAV:  13    -0.465545883846E+03   -0.10175E-05   -0.84054E-07  3645   0.102E-02
   1 F= -.46554588E+03 E0= -.46554588E+03  d E =-.193909E-52  mag=     5.0000
  in kB      -0.97284    -1.29803    -1.10449    -0.25605     0.27637    13.26248
  largest force 46.2 meV/Å
point 12
DAV:  12    -0.465548468691E+03   -0.72161E-06   -0.28127E-06  5145   0.116E-02
   1 F= -.46554847E+03 E0= -.46554847E+03  d E =-.257177E-52  mag=     5.0000
  in kB      -1.50616    -1.49860    -1.43664    -0.16417     0.40037    12.90277
  largest force 119.8 meV/Å
point 13
DAV:  11    -0.465551389032E+03   -0.68175E-06   -0.18711E-06  4485   0.135E-02
   1 F= -.46555139E+03 E0= -.46555139E+03  d E =-.985417E-55  mag=     5.0000
  in kB      -1.42609    -1.35420    -1.41938    -0.06546     0.19226    12.80241
  largest force 48.9 meV/Å
point 14
DAV:  11    -0.465551692434E+03   -0.53564E-06   -0.13377E-06  4125   0.127E-02
   1 F= -.46555169E+03 E0= -.46555169E+03  d E =-.391955E-58  mag=     5.0000
  in kB      -0.76607    -1.06519    -1.01133    -0.17313     0.18115    12.42073
  largest force 29.5 meV/Å
point 15
DAV:  10    -0.465552474980E+03    0.25829E-06   -0.50835E-06  5700   0.128E-02
   1 F= -.46555247E+03 E0= -.46555247E+03  d E =-.256987E-54  mag=     5.0000
  in kB      -1.02144    -0.99189    -0.97305    -0.15787     0.08566    12.64025
  largest force 19.4 meV/Å
point 16
DAV:  11    -0.465551802076E+03   -0.93658E-06   -0.11918E-06  4365   0.124E-02
   1 F= -.46555180E+03 E0= -.46555180E+03  d E =-.120147E-49  mag=     5.0000
  in kB      -1.49722    -1.21889    -1.41815    -0.11467     0.21446    12.12592
  largest force 59.4 meV/Å
point 17
DAV:  11    -0.465552843357E+03   -0.51914E-07   -0.87403E-07  4170   0.104E-02
   1 F= -.46555284E+03 E0= -.46555284E+03  d E =-.233571E-46  mag=     5.0000
  in kB      -1.09900    -1.29207    -1.07911    -0.13282     0.20800    12.43276
  largest force 27.7 meV/Å
point 18
DAV:   8    -0.465553419148E+03   -0.10905E-05   -0.11517E-05  7710   0.253E-02
   1 F= -.46555342E+03 E0= -.46555342E+03  d E =-.345383E-48  mag=     5.0000
  in kB      -1.25727    -1.22837    -1.25239    -0.09673     0.13900    12.26427
  largest force 24.0 meV/Å
```

The last point's cell, positions and forces are:

```
  volume of cell :      871.05
      direct lattice vectors                 reciprocal lattice vectors
     9.218915979  0.228503291 -0.000540972     0.108233901  0.009724455  0.039394853
    -0.712583458  9.482491734 -0.382953075    -0.002631866  0.106239492  0.024260231
    -3.440101720 -2.377498485 10.038253206    -0.000094571  0.004053494  0.100546561

 POSITION                                       TOTAL-FORCE (eV/Angst)
 -----------------------------------------------------------------------------------
      3.95767      7.89224      2.95255        -0.000995     -0.005068      0.006128
     -0.90055      5.83141      8.93889        -0.006179     -0.019405     -0.007440
      6.82463      3.25273      1.90367         0.000532      0.000036     -0.001680
     -2.50059      5.11548      7.29591         0.016021      0.002024      0.013687
      3.71352      3.38955      7.40024         0.005660     -0.003935      0.004467
     -0.52532      4.43444      1.35302        -0.000898      0.000145     -0.000048
      7.86285      1.11440      2.10617        -0.000516      0.000730      0.001370
     -0.34765     -0.37126      5.20636         0.000207      0.000402      0.000745
      4.89695      7.36176      5.29406         0.002588      0.004124     -0.006846
      2.25714      6.00550      3.03389         0.003079      0.004195     -0.001130
      0.71229      3.23428      5.03912         0.001520      0.000216     -0.004413
      0.15305      3.73442      9.24635        -0.012874      0.019125     -0.006678
     -1.36403     -0.23492      8.84960         0.001236      0.001464      0.001282
      4.58179     -0.05448      1.05104        -0.004501      0.000620     -0.002260
      0.63877      8.37333      0.59507         0.004976     -0.000145     -0.002633
      6.12492      7.00230      1.90636        -0.004147      0.000729      0.002109
      4.73780      3.46365      0.82645        -0.000157     -0.000210      0.002865
      5.99495      3.66328      4.23559         0.003502     -0.001143     -0.002363
      3.46049      0.51466      4.43954         0.001589     -0.000244     -0.001602
      4.10798     -0.22411      8.55643        -0.003144     -0.001622      0.005558
      0.72479      6.76615      7.19767        -0.005012     -0.008438      0.003234
      3.37458      4.72324      5.10320         0.004076     -0.001869     -0.003422
      3.44480      6.18177      9.13984        -0.004933     -0.003564      0.002110
     -1.04754      5.95220      4.36540         0.000301      0.000927     -0.002289
      6.07507      1.07871      6.39885         0.003513      0.006091     -0.003343
      1.39502      0.98424      7.48934        -0.001198      0.004322     -0.000843
      1.77369      2.13347      2.06277        -0.004246      0.000493      0.003436
 -----------------------------------------------------------------------------------
    total drift:                                0.002492     -0.007701      0.000590
```

The levels, in eV, are:

```
on the mesh  k = 0.5000 0.0000 0.5000  spin 1  highest filled 1.0976  lowest empty 5.3766
on the mesh  k = 0.0000 0.5000 0.5000  spin 2  highest filled 1.0255  lowest empty 2.4261
```

The gap is 2.4261 − 1.0976 = 1.3285 eV.

The table follows the longest of each kind of bond that the unstrained crystal has, which are the contacts within 1.2 times an atom's nearest distance and under 1 Å longer than the sum of the covalent radii, or else under 1.1 times that sum, counting only a cation's distances to anions. Together, the steps are:

| strain (%) | stress (GPa) | energy (meV/atom) | volume (Å³/atom) | space group | gap on the mesh (eV) | cell's moment (μB) | largest atom's moment (μB) | longest Ag–Br (Å) | longest Ba–Br (Å) | longest Fe–Br (Å) | longest Mg–Br (Å) | longest Zn–Br (Å) |
| --- | --- | --- | --- | --- | --- | --- | --- | --- | --- | --- | --- | --- |
| 0.00 | 0.001 | 0.00 | 30.857 | P1 | 1.337 | 5.00 | 3.96 | 3.110 | 3.761 | 2.567 | 2.697 | 2.475 |
| 4.00 | 0.457 | 1.76 | 30.930 | P1 | 1.389 | 5.00 | 3.96 | 3.177 | 3.808 | 2.570 | 2.685 | 2.477 |
| 8.00 | 0.892 | 6.99 | 31.108 | P1 | 1.446 | 5.00 | 3.96 | 3.246 | 3.846 | 2.591 | 2.705 | 2.472 |
| 12.01 | 1.286 | 15.49 | 31.363 | P1 | 1.501 | 5.00 | 3.95 | 3.347 | 3.969 | 2.609 | 2.728 | 2.474 |
| 16.03 | 1.592 | 26.74 | 31.684 | P1 | 1.540 | 5.00 | 3.95 | 3.408 | 4.160 | 2.620 | 2.744 | 2.476 |
| 20.19 | 1.226 | 37.98 | 32.261 | P1 | 1.329 | 5.00 | 3.98 | 3.947 | 4.788 | 2.559 | 2.754 | 2.509 |

In the relaxed steps the other five stresses stay within 0.015 GPa of the unstrained cell's. The first step's rise in stress over its strain is 11.4 GPa, where the elastic tensor, calculated separately, gives 11.3 for a very small one. The work of a step is the mean of stress times volume at its two ends, times its logarithmic strain, summed over the components. Up to step 4 that comes to 26.6 meV per atom, against a rise in energy of 26.7.

The highest stress is 1.59 GPa, at step 4, so the peak lies at a strain between 12.0 and 20.2%. If the curve bends downwards, no step rises by more than the one before it, so the peak is at most 2 × 1.592 − 1.286 = 1.90 GPa. The strength is then 1.59 to 1.90 GPa. At step 5 the bond that has stretched most in proportion, which need not be the longest, is Ba–Br, from 3.35 Å at rest to 4.54. By the last relaxed step a new bond has formed, Ba–Br, from 4.01 Å at rest to 3.44, so the structure is rearranging and not only stretching. A contact that was no bond at rest counts as a new one once it comes from beyond 1.25 to within 1.15 times its atom's nearest distance at rest, or from beyond 1.5 to within 1.2, if it is then under 1 Å longer than the sum of the covalent radii.

### All the loads

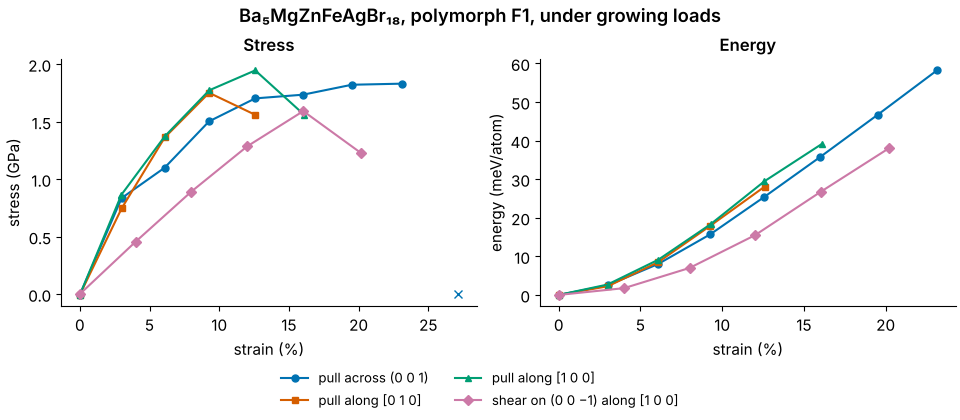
The stress (left) and the energy (right) of polymorph F1 along each load, with the other strains and the atoms relaxed at every step. A curve's peak, which lies near its highest point, is its ideal strength. A curve that ends without a peak gives only a lower bound on its strength. A cross at zero stress marks the strain of a further step, which isn't drawn since its atoms didn't settle.

In the pull across (0 0 1), the atoms were still moving when the last step stopped, with a force of 132 meV/Å. By then one Ba–Br contact had come from 4.44 Å at rest to a bond's 3.26, so the structure may have been changing into another. In the pull along [1 0 0], step 5 stopped short of the limits, with a force of 20 meV/Å. In the shear on (0 0 −1) along [1 0 0], step 5 stopped short of the limits, with a force of 24 meV/Å. These strengths are for a perfect crystal at 0 K, with its symmetry kept, and along these loads alone. The weakest direction may be another, and vibrations and flaws would lower them all. Their ranges come from the steps' size alone, and leave out the k-mesh and the functional's error.

## Vibrations at the zone centre, in DFT: polymorph F1 of Ba5MgZnFeAgBr18

The state of this polymorph that was run is F3-1.

### The relaxed cell

A calculation with spin can converge on a state that isn't the lowest. With a U, here 1.39 eV on Ag and 4.16 eV on Fe, several fillings of a partly filled shell can each be self-consistent too. So a single point in r²SCAN+rVV10+U came before the relaxation, on a coarse k-mesh and with scf.lower_state_search set to standard. At that setting our DFT code can try other magnetic orders of the same cell and keep a lower one. It doesn't always try any, and no setting proves that a state is the lowest.

That run ended at an energy of -97443.1811 eV, with a net moment of 5.00 μB in its cell. The relaxed cell has a net moment of 5.00 μB, with only one atom with 0.3 μB or more (3.96 μB on Fe). The table has each atom that was given a starting moment or ended either run with at least 0.3 μB. These moments needn't add up to the cell's.

| Atom | Start (μB) | After the single point (μB) | Relaxed (μB) |
|---|---:|---:|---:|
| Fe1 | 3.83 | 3.94 | 3.96 |

Frequencies are curvatures of the energy at its minimum, and a low one moves a lot with a small error in the structure. So the cell and the atoms were relaxed again with the settings that give the forces: r²SCAN+rVV10 with a Hubbard U of 1.39 eV on Ag and 4.16 eV on Fe in our DFT code, with projector-augmented waves up to 500 eV and a mesh of 4×3×3 k-points through Γ. All the runs here are without spin–orbit coupling. Our DFT code's steps follow, between which the energy can also shift slightly as the basis follows the cell. The aim was forces under 0.004 eV/Å and stresses under 0.01 GPa.

| Step | Energy above the lowest (meV/atom) | Largest force component (eV/Å) | Pressure (GPa) |
| --- | --- | --- | --- |
| 1 | 0.768 | 0.3556 | 0.083 |
| 2 | 0.357 | 0.1632 | 0.017 |
| 3 | 0.204 | 0.0847 | -0.020 |
| 4 | 0.139 | 0.0327 | -0.017 |
| 5 | 0.084 | 0.0242 | -0.002 |
| 6 | 0.032 | 0.0158 | -0.002 |
| 7 | 0.006 | 0.0075 | 0.002 |
| 8 | 0.002 | 0.0066 | 0.000 |
| 9 | 0.001 | 0.0127 | -0.003 |
| 10 | 0.000 | 0.0035 | 0.000 |
| 11 | 0.018 | 0.0035 | -0.001 |

The volume went from 30.861 to 30.738 Å³ per atom. The total energy at rest is -3609.0076 eV per atom, which compares only with runs of the same build and settings and the same U. The space group is P1 and the point group 1. The gap on this mesh is 1.35 eV. The primitive cell that it returned, averaged over that symmetry, has these vectors, as rows in Å. They fix the Cartesian axes x, y and z of every tensor below:

```
 9.1621   0.0307  -0.0025
-0.9265   9.5551  -0.0371
-1.4747  -1.9737   9.4850
```

| Atom | Fractional coordinates in the primitive cell | Moment (μB) |
| --- | --- | --- |
| Mg1 | 0.65221 0.92410 0.33395 | 0.00 |
| Fe1 | 0.31279 0.82394 0.92043 | 3.96 |
| Zn1 | 0.82994 0.37380 0.19872 | 0.00 |
| Br1 | 0.07945 0.73364 0.75209 | 0.11 |
| Br2 | 0.71527 0.54728 0.77572 | 0.01 |
| Br3 | 0.05667 0.47546 0.13707 | 0.00 |
| Br4 | 0.90458 0.14618 0.24732 | 0.01 |
| Br5 | 0.20849 0.07966 0.50342 | 0.00 |
| Br6 | 0.83323 0.91988 0.56361 | 0.00 |
| Br7 | 0.44547 0.73102 0.34549 | 0.00 |
| Br8 | 0.26939 0.45949 0.53413 | 0.00 |
| Br9 | 0.37551 0.59747 0.95053 | 0.15 |
| Br10 | 0.18299 0.15841 0.88966 | 0.01 |
| Br11 | 0.52350 0.99265 0.09182 | 0.08 |
| Br12 | 0.15614 0.88384 0.11266 | 0.08 |
| Br13 | 0.79701 0.75353 0.18782 | 0.00 |
| Br14 | 0.56980 0.37753 0.11925 | 0.01 |
| Br15 | 0.83947 0.50815 0.44320 | 0.00 |
| Br16 | 0.59251 0.17885 0.46034 | 0.00 |
| Br17 | 0.78339 0.20276 0.86944 | 0.00 |
| Br18 | 0.45122 0.87958 0.73175 | 0.10 |
| Ag1 | 0.57046 0.62135 0.55440 | 0.00 |
| Ba1 | 0.82078 0.88892 0.91279 | 0.00 |
| Ba2 | 0.10737 0.74214 0.41702 | 0.00 |
| Ba3 | 0.95437 0.27156 0.62259 | 0.00 |
| Ba4 | 0.46205 0.27851 0.76265 | 0.00 |
| Ba5 | 0.28115 0.23151 0.23703 | 0.00 |

The spins are collinear and parallel, with 5.0 μB in the cell: only one atom with 0.3 μB or more (3.96 μB on Fe); the lowest order of the magnetic calculations needs a larger cell.

The U is the same as in the magnetic calculations, where it is matched to HSE06 for Ag and calculated by linear response for Fe. A U belongs to its program's projectors, so this one is our DFT code's alone.

### Displaced cells and force constants

Each atom that symmetry doesn't relate to an earlier one was moved by 0.015 Å, in as many directions as its site's symmetry needs, and in both senses unless symmetry turns one into the other. That takes 162 cells, where there would be 162 without symmetry. Our DFT code returned these energies in eV (at zero smearing) and forces along x, y and z in eV/Å, with the shifts in Å:

```
at rest; energy -97443.204480
Mg1 -0.00115 -0.00051 0.00088
Fe1 0.00056 -0.00131 -0.00116
Zn1 0.00094 -0.00038 0.00150
Br1 0.00012 0.00063 -0.00022
Br2 0.00027 -0.00039 0.00350
Br3 -0.00062 -0.00138 0.00022
Br4 0.00062 0.00269 -0.00053
Br5 0.00035 0.00043 -0.00034
Br6 0.00074 -0.00016 0.00064
Br7 -0.00048 0.00073 -0.00049
Br8 -0.00037 -0.00083 -0.00111
Br9 0.00042 0.00093 0.00020
Br10 -0.00101 -0.00047 0.00043
Br11 -0.00095 -0.00013 0.00041
Br12 0.00088 0.00055 0.00071
Br13 -0.00087 -0.00120 -0.00010
Br14 -0.00015 0.00052 -0.00045
Br15 0.00303 -0.00022 -0.00329
Br16 -0.00098 -0.00028 0.00006
Br17 0.00003 0.00012 0.00129
Br18 -0.00035 0.00008 0.00034
Ag1 -0.00155 0.00054 -0.00097
Ba1 0.00014 -0.00130 -0.00149
Ba2 -0.00031 -0.00104 0.00068
Ba3 -0.00048 0.00173 -0.00101
Ba4 0.00100 0.00029 -0.00131
Ba5 0.00018 0.00036 0.00163

Mg1 moved by 0.01500 0.00005 0.00000; energy -97443.203930
Mg1 -0.07217 0.00733 -0.00076
Fe1 0.00535 0.00061 0.00102
Zn1 -0.00184 0.00221 0.00096
Br1 -0.00139 0.00068 -0.00108
Br2 0.00095 0.00084 0.00438
Br3 -0.00288 -0.00239 0.00019
Br4 -0.00042 -0.00250 0.00084
Br5 -0.00167 0.00027 -0.00043
Br6 0.01314 -0.00292 0.01497
Br7 0.02255 0.02174 0.00150
Br8 -0.00240 -0.00221 -0.00061
Br9 0.00034 0.00059 -0.00009
Br10 -0.00199 -0.00052 0.00024
Br11 0.00145 -0.00358 0.00343
Br12 -0.00090 0.00072 0.00086
Br13 0.01925 -0.01842 -0.01567
Br14 0.00198 0.00093 -0.00049
Br15 0.00417 0.00008 -0.00432
Br16 0.00543 -0.00619 -0.00181
Br17 0.00140 -0.00102 0.00148
Br18 -0.00091 -0.00025 0.00004
Ag1 -0.00430 0.00204 -0.00419
Ba1 -0.00098 -0.00018 -0.00365
Ba2 0.00992 -0.00266 0.00218
Ba3 -0.00072 0.00539 0.00074
Ba4 0.00151 0.00003 -0.00330
Ba5 0.00514 -0.00061 0.00358

Mg1 moved by -0.01500 -0.00005 0.00000; energy -97443.203965
Mg1 0.06980 -0.00606 0.00268
Fe1 -0.00420 -0.00320 -0.00334
Zn1 0.00369 -0.00292 0.00204
Br1 0.00163 0.00058 0.00063
Br2 -0.00042 -0.00161 0.00262
Br3 0.00165 -0.00040 0.00026
Br4 0.00169 0.00782 -0.00189
Br5 0.00238 0.00058 -0.00026
Br6 -0.01149 0.00246 -0.01307
Br7 -0.02446 -0.02167 -0.00241
Br8 0.00165 0.00055 -0.00161
Br9 0.00050 0.00126 0.00049
Br10 -0.00004 -0.00042 0.00062
Br11 -0.00337 0.00332 -0.00270
Br12 0.00265 0.00039 0.00059
Br13 -0.02019 0.01513 0.01458
Br14 -0.00226 0.00012 -0.00041
Br15 0.00188 -0.00052 -0.00227
Br16 -0.00741 0.00579 0.00203
Br17 -0.00133 0.00124 0.00110
Br18 0.00023 0.00041 0.00061
Ag1 0.00121 -0.00096 0.00226
Ba1 0.00126 -0.00244 0.00065
Ba2 -0.01053 0.00055 -0.00080
Ba3 -0.00026 -0.00193 -0.00273
Ba4 0.00050 0.00057 0.00068
Ba5 -0.00476 0.00136 -0.00032

Mg1 moved by -0.00145 0.01493 -0.00006; energy -97443.203929
Mg1 0.01328 -0.07220 -0.00644
Fe1 -0.00327 -0.00563 -0.00401
Zn1 0.00060 0.00523 0.00115
Br1 0.00069 0.00061 0.00054
Br2 -0.00015 -0.00191 0.00234
Br3 -0.00095 -0.00397 0.00019
Br4 -0.00248 -0.00072 0.00132
Br5 0.00165 0.00222 -0.00046
Br6 -0.00352 0.00532 -0.00635
Br7 0.01897 0.02402 0.00070
Br8 -0.00057 -0.00331 -0.00072
Br9 0.00021 0.00181 -0.00004
Br10 -0.00040 -0.00013 0.00079
Br11 -0.00184 0.00865 -0.00591
Br12 0.00241 0.00177 -0.00036
Br13 -0.01667 0.01593 0.01238
Br14 -0.00056 -0.00045 -0.00031
Br15 0.00312 -0.00285 -0.00341
Br16 -0.00814 0.01841 0.00731
Br17 -0.00067 0.00093 0.00113
Br18 -0.00123 0.00055 0.00293
Ag1 -0.00181 0.00434 -0.00407
Ba1 0.00115 -0.00514 -0.00126
Ba2 0.00034 -0.00057 -0.00215
Ba3 0.00351 0.00222 0.00269
Ba4 -0.00143 0.00141 0.00254
Ba5 -0.00221 0.00345 -0.00053

Mg1 moved by 0.00145 -0.01493 0.00006; energy -97443.203943
Mg1 -0.01425 0.07093 0.00817
Fe1 0.00439 0.00302 0.00168
Zn1 0.00128 -0.00596 0.00183
Br1 -0.00044 0.00065 -0.00098
Br2 0.00068 0.00114 0.00466
Br3 -0.00029 0.00119 0.00026
Br4 0.00367 0.00610 -0.00237
Br5 -0.00093 -0.00135 -0.00022
Br6 0.00495 -0.00553 0.00759
Br7 -0.02116 -0.02350 -0.00161
Br8 -0.00018 0.00165 -0.00151
Br9 0.00062 0.00003 0.00044
Br10 -0.00163 -0.00081 0.00007
Br11 -0.00017 -0.00887 0.00644
Br12 -0.00066 -0.00067 0.00180
Br13 0.01573 -0.01868 -0.01323
Br14 0.00027 0.00150 -0.00058
Br15 0.00293 0.00241 -0.00318
Br16 0.00548 -0.01761 -0.00632
Br17 0.00074 -0.00070 0.00145
Br18 0.00054 -0.00039 -0.00227
Ag1 -0.00130 -0.00327 0.00214
Ba1 -0.00088 0.00252 -0.00174
Ba2 -0.00097 -0.00150 0.00352
Ba3 -0.00445 0.00123 -0.00467
Ba4 0.00343 -0.00082 -0.00515
Ba5 0.00258 -0.00272 0.00378

Mg1 moved by -0.00226 -0.00302 0.01452; energy -97443.203982
Mg1 0.00590 0.00536 -0.06764
Fe1 0.00702 0.00459 0.00856
Zn1 0.00163 -0.00176 0.00094
Br1 -0.00188 0.00077 -0.00264
Br2 0.00012 -0.00068 0.00237
Br3 0.00068 -0.00111 0.00046
Br4 0.00187 0.00567 0.00034
Br5 0.00008 -0.00027 0.00031
Br6 0.01477 -0.00610 0.02648
Br7 -0.00821 -0.00850 0.00027
Br8 0.00030 -0.00085 -0.00108
Br9 0.00040 -0.00051 -0.00029
Br10 -0.00216 0.00027 -0.00132
Br11 -0.00088 -0.01142 0.01108
Br12 0.00007 0.00018 0.00086
Br13 -0.01466 0.01116 0.01574
Br14 -0.00012 0.00083 0.00004
Br15 0.00222 -0.00018 -0.00155
Br16 -0.00268 0.00395 0.00541
Br17 0.00063 0.00047 -0.00088
Br18 0.00120 0.00055 -0.00323
Ag1 -0.00247 -0.00200 0.00074
Ba1 -0.00337 -0.00359 0.00808
Ba2 -0.00153 -0.00235 -0.00320
Ba3 0.00198 0.00656 0.00016
Ba4 -0.00039 0.00035 0.00251
Ba5 -0.00054 -0.00138 -0.00251

Mg1 moved by 0.00226 0.00302 -0.01452; energy -97443.203947
Mg1 -0.00932 -0.00621 0.06958
Fe1 -0.00595 -0.00723 -0.01092
Zn1 0.00025 0.00101 0.00207
Br1 0.00212 0.00050 0.00220
Br2 0.00041 -0.00009 0.00463
Br3 -0.00191 -0.00166 -0.00002
Br4 -0.00064 -0.00030 -0.00144
Br5 0.00061 0.00113 -0.00099
Br6 -0.01217 0.00542 -0.02366
Br7 0.00723 0.00994 -0.00139
Br8 -0.00105 -0.00081 -0.00115
Br9 0.00043 0.00237 0.00069
Br10 0.00014 -0.00122 0.00219
Br11 -0.00156 0.01180 -0.01145
Br12 0.00171 0.00094 0.00056
Br13 0.01348 -0.01405 -0.01619
Br14 -0.00018 0.00021 -0.00095
Br15 0.00384 -0.00025 -0.00504
Br16 0.00070 -0.00443 -0.00530
Br17 -0.00056 -0.00025 0.00346
Br18 -0.00189 -0.00038 0.00389
Ag1 -0.00064 0.00306 -0.00269
Ba1 0.00369 0.00097 -0.01111
Ba2 0.00092 0.00027 0.00455
Ba3 -0.00294 -0.00309 -0.00219
Ba4 0.00239 0.00025 -0.00514
Ba5 0.00090 0.00211 0.00580

Fe1 moved by 0.01500 0.00005 0.00000; energy -97443.203521
Mg1 0.00364 -0.00387 0.00762
Fe1 -0.12806 -0.00562 -0.00658
Zn1 0.00250 0.00004 0.00330
Br1 0.03978 0.01284 0.03020
Br2 -0.00237 -0.00026 0.00304
Br3 -0.00089 -0.00196 0.00013
Br4 -0.00126 0.00260 -0.00044
Br5 0.00151 0.00100 0.00204
Br6 -0.00151 0.00079 -0.00090
Br7 0.00037 0.00129 0.00071
Br8 0.00151 -0.00097 -0.00067
Br9 0.01476 -0.02836 0.00408
Br10 0.00099 0.00486 -0.00064
Br11 0.01659 0.01353 0.01205
Br12 0.02475 0.00130 -0.01866
Br13 -0.00441 -0.00023 -0.00072
Br14 -0.00054 -0.00159 -0.00059
Br15 0.00210 -0.00106 -0.00496
Br16 -0.00136 -0.00154 -0.00238
Br17 -0.00192 -0.00036 0.00129
Br18 0.02305 0.01107 -0.02297
Ag1 0.00070 -0.00160 -0.00263
Ba1 0.01759 -0.00367 -0.00119
Ba2 -0.00329 -0.00017 0.00131
Ba3 0.00130 0.00299 -0.00018
Ba4 -0.00064 0.00213 -0.00205
Ba5 -0.00488 -0.00318 -0.00019

Fe1 moved by -0.01500 -0.00005 0.00000; energy -97443.203495
Mg1 -0.00595 0.00288 -0.00589
Fe1 0.13114 0.00261 0.00519
Zn1 -0.00062 -0.00082 -0.00029
Br1 -0.04129 -0.01233 -0.03270
Br2 0.00292 -0.00050 0.00397
Br3 -0.00034 -0.00080 0.00031
Br4 0.00252 0.00281 -0.00063
Br5 -0.00079 -0.00015 -0.00272
Br6 0.00301 -0.00113 0.00219
Br7 -0.00134 0.00016 -0.00170
Br8 -0.00227 -0.00067 -0.00156
Br9 -0.01428 0.02997 -0.00366
Br10 -0.00303 -0.00584 0.00150
Br11 -0.01791 -0.01318 -0.01037
Br12 -0.02408 -0.00010 0.02160
Br13 0.00267 -0.00218 0.00051
Br14 0.00023 0.00266 -0.00033
Br15 0.00395 0.00063 -0.00163
Br16 -0.00060 0.00098 0.00251
Br17 0.00199 0.00058 0.00129
Br18 -0.02304 -0.01032 0.02242
Ag1 -0.00381 0.00269 0.00069
Ba1 -0.01734 0.00110 -0.00178
Ba2 0.00266 -0.00190 0.00003
Ba3 -0.00226 0.00047 -0.00184
Ba4 0.00263 -0.00154 -0.00055
Ba5 0.00525 0.00390 0.00346

Fe1 moved by -0.00145 0.01493 -0.00006; energy -97443.203457
Mg1 0.00028 -0.00427 0.00569
Fe1 0.00747 -0.13358 -0.00218
Zn1 0.00149 0.00126 0.00162
Br1 0.00533 0.00618 0.00526
Br2 0.00204 -0.00002 0.00188
Br3 -0.00152 -0.00245 0.00005
Br4 -0.00044 0.00147 -0.00079
Br5 0.00031 0.00013 0.00008
Br6 -0.00017 0.00089 0.00001
Br7 0.00010 0.00173 0.00107
Br8 -0.00008 -0.00132 -0.00350
Br9 -0.03042 0.09578 -0.01360
Br10 0.00154 -0.01052 0.00273
Br11 0.01050 0.01635 0.01125
Br12 -0.00513 0.00633 0.00640
Br13 -0.00109 0.00042 -0.00002
Br14 -0.00093 0.00029 -0.00071
Br15 0.00302 -0.00054 -0.00321
Br16 -0.00086 -0.00106 -0.00177
Br17 0.00075 -0.00074 0.00156
Br18 0.00975 0.01359 -0.01370
Ag1 -0.00108 -0.00100 -0.00124
Ba1 0.00214 -0.00519 -0.00319
Ba2 -0.00110 -0.00330 0.00190
Ba3 -0.00072 0.00487 -0.00175
Ba4 0.00026 0.01054 0.00034
Ba5 -0.00145 0.00419 0.00583

Fe1 moved by 0.00145 -0.01493 0.00006; energy -97443.203454
Mg1 -0.00260 0.00330 -0.00397
Fe1 -0.01041 0.13923 -0.00175
Zn1 0.00045 -0.00206 0.00146
Br1 -0.00480 -0.00488 -0.00547
Br2 -0.00158 -0.00080 0.00515
Br3 0.00032 -0.00032 0.00036
Br4 0.00168 0.00398 -0.00028
Br5 0.00039 0.00077 -0.00071
Br6 0.00166 -0.00121 0.00127
Br7 -0.00106 -0.00029 -0.00211
Br8 -0.00066 -0.00035 0.00131
Br9 0.03412 -0.10164 0.01523
Br10 -0.00346 0.00945 -0.00182
Br11 -0.01193 -0.01663 -0.00995
Br12 0.00701 -0.00540 -0.00503
Br13 -0.00068 -0.00285 -0.00018
Br14 0.00051 0.00086 -0.00029
Br15 0.00302 0.00008 -0.00343
Br16 -0.00111 0.00052 0.00193
Br17 -0.00067 0.00101 0.00103
Br18 -0.01019 -0.01365 0.01419
Ag1 -0.00202 0.00211 -0.00070
Ba1 -0.00185 0.00255 0.00020
Ba2 0.00048 0.00129 -0.00049
Ba3 -0.00029 -0.00139 -0.00035
Ba4 0.00187 -0.01007 -0.00309
Ba5 0.00180 -0.00359 -0.00248

Fe1 moved by -0.00226 -0.00302 0.01452; energy -97443.203555
Mg1 -0.00013 -0.00167 0.00827
Fe1 0.01510 0.02484 -0.11873
Zn1 0.00034 0.00090 0.00212
Br1 0.02064 0.00818 0.02528
Br2 -0.00073 -0.00263 0.00455
Br3 -0.00002 -0.00095 0.00005
Br4 0.00094 0.00087 -0.00195
Br5 -0.00003 0.00116 -0.00340
Br6 0.00095 0.00078 -0.00179
Br7 -0.00069 0.00255 -0.00398
Br8 -0.00003 -0.00191 -0.00227
Br9 0.00723 -0.02428 0.00896
Br10 -0.00212 0.00139 0.00337
Br11 0.00730 0.00830 0.01356
Br12 -0.02204 -0.00096 0.02994
Br13 -0.00029 -0.00029 -0.00156
Br14 0.00013 -0.00114 0.00011
Br15 0.00315 -0.00063 -0.00486
Br16 -0.00108 -0.00024 -0.00178
Br17 0.00070 0.00084 0.00264
Br18 -0.02451 -0.01665 0.03858
Ag1 -0.00357 0.00287 0.00246
Ba1 -0.00378 -0.00157 -0.01395
Ba2 0.00046 -0.00326 0.01206
Ba3 -0.00059 0.00235 0.00046
Ba4 0.00261 -0.00577 -0.00358
Ba5 0.00006 0.00693 0.00542

Fe1 moved by 0.00226 0.00302 -0.01452; energy -97443.203576
Mg1 -0.00216 0.00071 -0.00655
Fe1 -0.01400 -0.02912 0.11757
Zn1 0.00154 -0.00168 0.00090
Br1 -0.02116 -0.00723 -0.02601
Br2 0.00126 0.00187 0.00245
Br3 -0.00121 -0.00181 0.00039
Br4 0.00032 0.00453 0.00088
Br5 0.00075 -0.00031 0.00274
Br6 0.00053 -0.00111 0.00307
Br7 -0.00029 -0.00110 0.00300
Br8 -0.00071 0.00027 0.00004
Br9 -0.00636 0.02624 -0.00896
Br10 0.00010 -0.00234 -0.00253
Br11 -0.00887 -0.00832 -0.01259
Br12 0.02195 0.00229 -0.02686
Br13 -0.00144 -0.00212 0.00136
Br14 -0.00044 0.00221 -0.00103
Br15 0.00289 0.00020 -0.00173
Br16 -0.00089 -0.00032 0.00192
Br17 -0.00065 -0.00063 -0.00006
Br18 0.02610 0.01811 -0.04024
Ag1 0.00050 -0.00180 -0.00441
Ba1 0.00407 -0.00104 0.01099
Ba2 -0.00114 0.00119 -0.01072
Ba3 -0.00037 0.00111 -0.00248
Ba4 -0.00062 0.00641 0.00099
Ba5 0.00031 -0.00622 -0.00216

Zn1 moved by 0.01500 0.00005 0.00000; energy -97443.203502
Mg1 -0.00391 -0.00110 0.00104
Fe1 0.00211 -0.00062 -0.00140
Zn1 -0.13108 -0.00300 -0.00228
Br1 0.00002 0.00057 -0.00038
Br2 0.00054 0.00020 0.00310
Br3 0.05089 0.02731 -0.01943
Br4 0.00925 -0.01459 0.00219
Br5 -0.00040 -0.00017 -0.00075
Br6 0.00109 0.00009 0.00008
Br7 -0.00141 0.00056 -0.00049
Br8 -0.00154 -0.00036 -0.00256
Br9 0.00031 0.00050 0.00111
Br10 -0.00342 -0.00055 0.00038
Br11 -0.00065 -0.00052 0.00074
Br12 -0.00017 -0.00018 0.00172
Br13 0.00017 0.00014 0.00022
Br14 0.05969 -0.00759 0.01952
Br15 0.00690 -0.00315 -0.01200
Br16 -0.00026 -0.00121 0.00029
Br17 0.00227 0.00019 0.00206
Br18 -0.00003 0.00008 -0.00007
Ag1 -0.00105 0.00041 -0.00124
Ba1 -0.00054 -0.00198 -0.00298
Ba2 -0.00130 0.00265 0.00634
Ba3 -0.00160 0.00228 -0.00039
Ba4 0.00174 0.00049 0.00478
Ba5 0.01239 -0.00044 0.00042

Zn1 moved by -0.01500 -0.00005 0.00000; energy -97443.203465
Mg1 0.00160 0.00008 0.00072
Fe1 -0.00101 -0.00198 -0.00093
Zn1 0.13480 -0.00010 0.00867
Br1 0.00022 0.00069 -0.00007
Br2 -0.00001 -0.00098 0.00390
Br3 -0.04884 -0.02797 0.01876
Br4 -0.00822 0.01986 -0.00322
Br5 0.00111 0.00103 0.00008
Br6 0.00039 -0.00041 0.00119
Br7 0.00046 0.00090 -0.00050
Br8 0.00079 -0.00129 0.00032
Br9 0.00055 0.00131 -0.00069
Br10 0.00139 -0.00039 0.00049
Br11 -0.00124 0.00027 0.00009
Br12 0.00193 0.00128 -0.00029
Br13 -0.00191 -0.00254 -0.00042
Br14 -0.06508 0.00910 -0.02241
Br15 -0.00067 0.00260 0.00512
Br16 -0.00171 0.00065 -0.00019
Br17 -0.00221 0.00004 0.00052
Br18 -0.00066 0.00009 0.00074
Ag1 -0.00204 0.00067 -0.00069
Ba1 0.00082 -0.00062 -0.00001
Ba2 0.00066 -0.00471 -0.00497
Ba3 0.00063 0.00118 -0.00163
Ba4 0.00026 0.00009 -0.00740
Ba5 -0.01201 0.00114 0.00283

Zn1 moved by -0.00145 0.01493 -0.00006; energy -97443.203938
Mg1 0.00162 0.00540 0.00107
Fe1 0.00081 0.00032 0.00059
Zn1 0.01141 -0.07028 0.00711
Br1 -0.00028 0.00037 -0.00104
Br2 0.00102 -0.00050 0.00259
Br3 0.01607 0.01236 -0.00805
Br4 -0.01455 0.04772 -0.00817
Br5 0.00189 -0.00050 0.00123
Br6 0.00058 -0.00162 0.00083
Br7 -0.00067 -0.00013 -0.00063
Br8 -0.00033 0.00035 -0.00149
Br9 0.00046 -0.00006 0.00021
Br10 -0.00032 0.00043 0.00111
Br11 -0.00158 -0.00071 -0.00051
Br12 0.00179 -0.00021 -0.00005
Br13 0.00008 -0.00643 -0.00098
Br14 -0.01023 0.00261 -0.00533
Br15 -0.00060 0.00787 0.01081
Br16 -0.00245 0.00039 0.00090
Br17 -0.00032 0.00140 -0.00107
Br18 -0.00038 -0.00024 0.00011
Ag1 -0.00290 0.00122 -0.00031
Ba1 0.00002 0.00383 0.00167
Ba2 0.00170 0.00497 0.00414
Ba3 -0.00006 -0.00209 -0.00538
Ba4 0.00190 -0.00122 -0.00333
Ba5 -0.00468 -0.00524 0.00397

Zn1 moved by 0.00145 -0.01493 0.00006; energy -97443.203929
Mg1 -0.00398 -0.00640 0.00073
Fe1 0.00029 -0.00296 -0.00294
Zn1 -0.01195 0.07387 -0.00530
Br1 0.00052 0.00090 0.00060
Br2 -0.00049 -0.00027 0.00443
Br3 -0.01691 -0.01520 0.00840
Br4 0.01735 -0.04627 0.00803
Br5 -0.00119 0.00137 -0.00191
Br6 0.00089 0.00130 0.00043
Br7 -0.00028 0.00159 -0.00035
Br8 -0.00041 -0.00200 -0.00074
Br9 0.00037 0.00192 0.00019
Br10 -0.00171 -0.00138 -0.00024
Br11 -0.00029 0.00044 0.00134
Br12 -0.00004 0.00132 0.00148
Br13 -0.00179 0.00394 0.00076
Br14 0.01033 -0.00176 0.00455
Br15 0.00663 -0.00840 -0.01719
Br16 0.00050 -0.00096 -0.00079
Br17 0.00039 -0.00119 0.00366
Br18 -0.00031 0.00041 0.00057
Ag1 -0.00019 -0.00015 -0.00163
Ba1 0.00027 -0.00644 -0.00470
Ba2 -0.00229 -0.00706 -0.00275
Ba3 -0.00090 0.00557 0.00338
Ba4 0.00010 0.00182 0.00074
Ba5 0.00505 0.00600 -0.00071

Zn1 moved by -0.00226 -0.00302 0.01452; energy -97443.204035
Mg1 -0.00176 -0.00198 0.00008
Fe1 0.00197 -0.00151 -0.00054
Zn1 0.01555 0.01894 -0.05686
Br1 -0.00090 0.00010 -0.00136
Br2 0.00078 0.00092 -0.00013
Br3 -0.02335 -0.01557 0.01359
Br4 0.00470 -0.01303 0.00509
Br5 0.00006 0.00021 -0.00064
Br6 0.00115 -0.00136 -0.00042
Br7 0.00061 0.00062 0.00048
Br8 -0.00160 -0.00080 -0.00073
Br9 0.00045 0.00189 0.00018
Br10 -0.00071 -0.00102 -0.00058
Br11 -0.00082 -0.00046 0.00066
Br12 0.00043 0.00076 0.00095
Br13 -0.00119 -0.00012 0.00134
Br14 0.00785 -0.00245 0.00471
Br15 -0.00572 0.01261 0.03583
Br16 0.00008 0.00065 -0.00041
Br17 0.00028 -0.00155 -0.00406
Br18 -0.00069 -0.00041 0.00028
Ag1 -0.00525 0.00190 0.00089
Ba1 -0.00059 0.00148 -0.00278
Ba2 0.00462 0.00105 -0.00332
Ba3 -0.00021 -0.00464 0.00742
Ba4 0.00329 -0.00116 0.00235
Ba5 0.00099 0.00495 -0.00199

Zn1 moved by 0.00226 0.00302 -0.01452; energy -97443.204007
Mg1 -0.00053 0.00097 0.00165
Fe1 -0.00086 -0.00112 -0.00176
Zn1 -0.01430 -0.02115 0.05668
Br1 0.00113 0.00116 0.00090
Br2 -0.00024 -0.00171 0.00716
Br3 0.02291 0.01317 -0.01299
Br4 -0.00337 0.01827 -0.00632
Br5 0.00066 0.00065 -0.00002
Br6 0.00032 0.00104 0.00172
Br7 -0.00156 0.00084 -0.00146
Br8 0.00085 -0.00086 -0.00149
Br9 0.00039 -0.00003 0.00021
Br10 -0.00134 0.00008 0.00142
Br11 -0.00108 0.00020 0.00015
Br12 0.00133 0.00035 0.00047
Br13 -0.00054 -0.00229 -0.00154
Br14 -0.00790 0.00343 -0.00537
Br15 0.01128 -0.01180 -0.03955
Br16 -0.00203 -0.00120 0.00055
Br17 -0.00020 0.00183 0.00674
Br18 0.00001 0.00059 0.00038
Ag1 0.00215 -0.00082 -0.00283
Ba1 0.00088 -0.00414 -0.00016
Ba2 -0.00525 -0.00313 0.00465
Ba3 -0.00070 0.00811 -0.00947
Ba4 -0.00137 0.00177 -0.00495
Ba5 -0.00065 -0.00421 0.00523

Br1 moved by 0.01500 0.00005 0.00000; energy -97443.203831
Mg1 -0.00266 -0.00009 -0.00134
Fe1 0.04197 0.00822 0.02975
Zn1 0.00083 -0.00081 0.00035
Br1 -0.08685 -0.00541 -0.03453
Br2 0.00736 0.00361 0.00415
Br3 -0.00089 -0.00144 0.00024
Br4 0.00076 0.00290 -0.00044
Br5 0.00007 0.00043 -0.00017
Br6 0.00609 -0.00558 0.00668
Br7 -0.00018 0.00077 -0.00056
Br8 0.00165 -0.00321 -0.00323
Br9 0.00813 -0.00631 0.00625
Br10 -0.00183 0.00034 0.00021
Br11 0.00124 0.00067 0.00209
Br12 -0.00262 0.00033 0.00240
Br13 -0.00090 -0.00104 -0.00032
Br14 0.00075 0.00080 0.00008
Br15 0.00410 0.00165 0.00099
Br16 -0.00031 -0.00054 0.00064
Br17 0.00067 -0.00038 0.00142
Br18 0.01546 0.00662 -0.00141
Ag1 -0.00270 0.00116 -0.00115
Ba1 0.00635 -0.00396 -0.00573
Ba2 0.00273 0.00115 -0.00550
Ba3 0.00016 0.00071 -0.00127
Ba4 0.00008 -0.00059 -0.00100
Ba5 0.00055 0.00001 0.00140

Br1 moved by -0.01500 -0.00005 0.00000; energy -97443.203834
Mg1 0.00036 -0.00091 0.00308
Fe1 -0.03912 -0.01011 -0.02991
Zn1 0.00103 0.00003 0.00266
Br1 0.08571 0.00571 0.03179
Br2 -0.00702 -0.00452 0.00285
Br3 -0.00034 -0.00132 0.00022
Br4 0.00048 0.00249 -0.00062
Br5 0.00063 0.00042 -0.00051
Br6 -0.00468 0.00538 -0.00551
Br7 -0.00079 0.00067 -0.00042
Br8 -0.00240 0.00153 0.00097
Br9 -0.00718 0.00799 -0.00572
Br10 -0.00020 -0.00129 0.00065
Br11 -0.00313 -0.00091 -0.00126
Br12 0.00436 0.00076 -0.00105
Br13 -0.00082 -0.00137 0.00013
Br14 -0.00104 0.00024 -0.00098
Br15 0.00196 -0.00210 -0.00762
Br16 -0.00166 -0.00002 -0.00052
Br17 -0.00059 0.00063 0.00115
Br18 -0.01576 -0.00624 0.00204
Ag1 -0.00039 -0.00008 -0.00078
Ba1 -0.00662 0.00162 0.00309
Ba2 -0.00341 -0.00320 0.00679
Ba3 -0.00115 0.00272 -0.00075
Ba4 0.00195 0.00117 -0.00160
Ba5 -0.00017 0.00070 0.00185

Br1 moved by -0.00145 0.01493 -0.00006; energy -97443.204323
Mg1 -0.00096 -0.00056 0.00124
Fe1 0.00894 0.00445 0.00704
Zn1 0.00089 -0.00061 0.00102
Br1 0.00328 -0.02133 -0.00703
Br2 0.00357 0.00075 0.00368
Br3 -0.00070 -0.00150 0.00031
Br4 0.00060 0.00282 -0.00036
Br5 0.00031 0.00061 -0.00027
Br6 -0.00416 0.00327 -0.00409
Br7 -0.00055 0.00047 -0.00045
Br8 -0.00354 0.00164 0.00174
Br9 -0.00668 0.00425 -0.00504
Br10 -0.00024 0.00432 0.00182
Br11 -0.00189 -0.00052 -0.00022
Br12 0.00064 -0.00075 0.00468
Br13 -0.00086 -0.00133 0.00003
Br14 0.00037 0.00040 -0.00007
Br15 0.00413 0.00063 -0.00066
Br16 -0.00113 0.00001 0.00012
Br17 -0.00009 0.00048 0.00110
Br18 0.00452 0.00021 -0.00006
Ag1 -0.00140 0.00103 -0.00104
Ba1 -0.00605 0.00196 0.00229
Ba2 0.00097 0.00071 -0.00409
Ba3 -0.00076 -0.00063 -0.00133
Ba4 0.00062 -0.00076 -0.00079
Ba5 0.00017 -0.00001 0.00047

Br1 moved by 0.00145 -0.01493 0.00006; energy -97443.204303
Mg1 -0.00136 -0.00045 0.00050
Fe1 -0.00800 -0.00730 -0.00951
Zn1 0.00099 -0.00015 0.00200
Br1 -0.00272 0.02286 0.00677
Br2 -0.00308 -0.00153 0.00332
Br3 -0.00054 -0.00126 0.00014
Br4 0.00064 0.00256 -0.00071
Br5 0.00040 0.00024 -0.00041
Br6 0.00554 -0.00356 0.00530
Br7 -0.00041 0.00099 -0.00053
Br8 0.00288 -0.00334 -0.00405
Br9 0.00760 -0.00243 0.00551
Br10 -0.00177 -0.00513 -0.00091
Br11 0.00000 0.00027 0.00105
Br12 0.00111 0.00182 -0.00332
Br13 -0.00087 -0.00107 -0.00022
Br14 -0.00067 0.00066 -0.00084
Br15 0.00191 -0.00107 -0.00596
Br16 -0.00083 -0.00059 -0.00001
Br17 0.00015 -0.00025 0.00148
Br18 -0.00524 -0.00008 0.00072
Ag1 -0.00170 0.00004 -0.00090
Ba1 0.00618 -0.00460 -0.00519
Ba2 -0.00161 -0.00285 0.00548
Ba3 -0.00019 0.00413 -0.00067
Ba4 0.00138 0.00135 -0.00183
Ba5 0.00019 0.00074 0.00280

Br1 moved by -0.00226 -0.00302 0.01452; energy -97443.203967
Mg1 -0.00177 0.00008 -0.00123
Fe1 0.02283 0.00443 0.02435
Zn1 0.00081 -0.00107 0.00049
Br1 -0.01835 -0.00451 -0.07397
Br2 -0.00066 -0.00082 0.00247
Br3 -0.00066 -0.00058 0.00086
Br4 0.00072 0.00317 -0.00007
Br5 0.00008 0.00012 0.00017
Br6 0.00586 -0.00443 0.00476
Br7 -0.00093 0.00032 -0.00023
Br8 -0.00328 0.00176 0.00084
Br9 0.00711 -0.00376 0.00278
Br10 -0.00112 0.00042 0.00002
Br11 -0.00045 0.00035 0.00195
Br12 0.00002 0.00558 0.02117
Br13 -0.00046 -0.00165 0.00093
Br14 0.00043 0.00075 0.00001
Br15 0.00497 0.00196 0.00081
Br16 -0.00065 -0.00046 0.00058
Br17 0.00006 0.00060 0.00091
Br18 -0.00408 -0.00086 -0.00254
Ag1 -0.00154 0.00065 -0.00085
Ba1 -0.00624 0.00172 0.00431
Ba2 -0.00331 -0.00357 0.01218
Ba3 -0.00067 0.00100 -0.00057
Ba4 0.00092 0.00021 -0.00027
Ba5 0.00035 -0.00140 0.00016

Br1 moved by 0.00226 0.00302 -0.01452; energy -97443.203975
Mg1 -0.00054 -0.00110 0.00299
Fe1 -0.02073 -0.00667 -0.02631
Zn1 0.00106 0.00032 0.00253
Br1 0.01762 0.00494 0.07377
Br2 0.00124 0.00008 0.00453
Br3 -0.00058 -0.00221 -0.00043
Br4 0.00052 0.00221 -0.00101
Br5 0.00062 0.00076 -0.00084
Br6 -0.00448 0.00418 -0.00351
Br7 -0.00002 0.00114 -0.00075
Br8 0.00258 -0.00346 -0.00308
Br9 -0.00621 0.00558 -0.00240
Br10 -0.00091 -0.00140 0.00084
Br11 -0.00146 -0.00061 -0.00113
Br12 0.00177 -0.00428 -0.01924
Br13 -0.00127 -0.00074 -0.00114
Br14 -0.00072 0.00029 -0.00092
Br15 0.00103 -0.00245 -0.00749
Br16 -0.00131 -0.00011 -0.00046
Br17 0.00001 -0.00038 0.00166
Br18 0.00334 0.00102 0.00324
Ag1 -0.00156 0.00043 -0.00111
Ba1 0.00628 -0.00420 -0.00722
Ba2 0.00293 0.00174 -0.01181
Ba3 -0.00029 0.00245 -0.00148
Ba4 0.00108 0.00037 -0.00236
Ba5 0.00000 0.00211 0.00313

Br2 moved by 0.01500 0.00005 0.00000; energy -97443.204210
Mg1 -0.00047 -0.00086 0.00076
Fe1 -0.00210 0.00024 -0.00229
Zn1 0.00121 0.00041 0.00224
Br1 0.00741 0.00475 0.00076
Br2 -0.03624 -0.00528 -0.00907
Br3 0.00016 -0.00154 0.00034
Br4 0.00074 0.00266 -0.00038
Br5 0.00125 0.00061 0.00010
Br6 0.00050 -0.00033 0.00050
Br7 -0.00147 0.00147 -0.00130
Br8 0.00470 0.00077 0.00091
Br9 0.00663 -0.00153 -0.00246
Br10 0.00026 -0.00016 -0.00001
Br11 -0.00104 0.00004 0.00045
Br12 0.00112 0.00045 0.00069
Br13 -0.00122 -0.00091 0.00032
Br14 -0.00084 0.00037 -0.00097
Br15 0.00440 -0.00016 -0.00922
Br16 -0.00162 0.00014 0.00038
Br17 -0.00066 -0.00206 0.00164
Br18 0.00244 -0.00176 -0.00126
Ag1 0.00761 -0.00944 0.01651
Ba1 0.00114 -0.00059 -0.00050
Ba2 -0.00125 -0.00101 0.00052
Ba3 -0.00253 0.00332 0.00028
Ba4 0.00968 0.01031 0.00018
Ba5 0.00016 0.00009 0.00088

Br2 moved by -0.01500 -0.00005 0.00000; energy -97443.204201
Mg1 -0.00185 -0.00015 0.00099
Fe1 0.00319 -0.00288 -0.00005
Zn1 0.00066 -0.00117 0.00076
Br1 -0.00697 -0.00334 -0.00120
Br2 0.03701 0.00466 0.01661
Br3 -0.00139 -0.00123 0.00012
Br4 0.00049 0.00272 -0.00069
Br5 -0.00054 0.00024 -0.00079
Br6 0.00097 -0.00002 0.00078
Br7 0.00052 -0.00001 0.00030
Br8 -0.00549 -0.00243 -0.00316
Br9 -0.00600 0.00341 0.00296
Br10 -0.00229 -0.00079 0.00088
Br11 -0.00085 -0.00030 0.00037
Br12 0.00063 0.00065 0.00074
Br13 -0.00051 -0.00149 -0.00053
Br14 0.00055 0.00068 0.00006
Br15 0.00161 -0.00026 0.00257
Br16 -0.00035 -0.00070 -0.00026
Br17 0.00071 0.00229 0.00094
Br18 -0.00312 0.00194 0.00192
Ag1 -0.01065 0.01073 -0.01891
Ba1 -0.00088 -0.00205 -0.00250
Ba2 0.00063 -0.00106 0.00085
Ba3 0.00163 0.00011 -0.00232
Ba4 -0.00791 -0.01018 -0.00282
Ba5 0.00019 0.00062 0.00238

Br2 moved by -0.00145 0.01493 -0.00006; energy -97443.204092
Mg1 0.00000 -0.00187 0.00049
Fe1 0.00093 -0.00104 -0.00327
Zn1 0.00150 -0.00052 0.00286
Br1 0.00348 0.00177 0.00017
Br2 -0.00067 -0.05156 0.01879
Br3 -0.00062 -0.00143 -0.00013
Br4 0.00057 0.00308 0.00001
Br5 0.00053 0.00148 0.00069
Br6 0.00138 0.00221 -0.00027
Br7 -0.00039 -0.00032 -0.00004
Br8 -0.00094 -0.00212 -0.00108
Br9 -0.00063 -0.00046 0.00046
Br10 0.00027 0.00095 -0.00067
Br11 -0.00098 0.00023 0.00132
Br12 0.00117 0.00075 0.00118
Br13 -0.00080 -0.00147 0.00108
Br14 0.00009 0.00080 -0.00133
Br15 0.00471 -0.00220 -0.00458
Br16 -0.00144 0.00197 0.00232
Br17 -0.00279 0.01208 -0.00243
Br18 -0.00395 0.00365 0.00199
Ag1 -0.01232 0.01370 -0.02104
Ba1 0.00271 0.01124 0.00427
Ba2 -0.00066 -0.00097 0.00109
Ba3 0.00280 0.00027 -0.00299
Ba4 0.00634 0.00967 -0.00027
Ba5 -0.00031 0.00011 0.00140

Br2 moved by 0.00145 -0.01493 0.00006; energy -97443.204106
Mg1 -0.00231 0.00087 0.00127
Fe1 0.00019 -0.00153 0.00095
Zn1 0.00037 -0.00028 0.00010
Br1 -0.00321 -0.00051 -0.00062
Br2 0.00171 0.05063 -0.01160
Br3 -0.00062 -0.00133 0.00059
Br4 0.00067 0.00233 -0.00106
Br5 0.00018 -0.00063 -0.00138
Br6 0.00010 -0.00253 0.00153
Br7 -0.00059 0.00177 -0.00098
Br8 0.00025 0.00050 -0.00114
Br9 0.00150 0.00227 -0.00008
Br10 -0.00231 -0.00190 0.00155
Br11 -0.00093 -0.00050 -0.00050
Br12 0.00060 0.00034 0.00025
Br13 -0.00093 -0.00095 -0.00128
Br14 -0.00037 0.00025 0.00044
Br15 0.00126 0.00177 -0.00189
Br16 -0.00053 -0.00256 -0.00223
Br17 0.00292 -0.01214 0.00510
Br18 0.00320 -0.00345 -0.00131
Ag1 0.00890 -0.01253 0.01842
Ba1 -0.00225 -0.01292 -0.00682
Ba2 0.00003 -0.00107 0.00028
Ba3 -0.00372 0.00309 0.00096
Ba4 -0.00479 -0.00959 -0.00237
Ba5 0.00067 0.00059 0.00185

Br2 moved by -0.00226 -0.00302 0.01452; energy -97443.204113
Mg1 -0.00064 -0.00121 -0.00024
Fe1 0.00049 -0.00326 0.00010
Zn1 0.00040 -0.00143 -0.00279
Br1 -0.00116 -0.00006 -0.00135
Br2 -0.00525 0.02359 -0.04969
Br3 -0.00159 -0.00179 0.00173
Br4 0.00046 0.00346 0.00017
Br5 -0.00010 0.00042 -0.00066
Br6 0.00008 -0.00146 0.00107
Br7 -0.00105 0.00217 -0.00206
Br8 0.00323 0.00076 -0.00024
Br9 -0.00355 0.00246 0.00140
Br10 -0.00107 -0.00050 0.00049
Br11 -0.00112 -0.00006 0.00053
Br12 0.00100 0.00064 0.00083
Br13 -0.00106 -0.00029 0.00305
Br14 -0.00006 0.00023 0.00088
Br15 -0.00730 0.00118 0.01098
Br16 -0.00098 0.00087 0.00082
Br17 0.00094 -0.00374 0.00144
Br18 0.00131 -0.00147 -0.00127
Ag1 0.01679 -0.01930 0.03211
Ba1 0.00073 -0.00014 0.00032
Ba2 0.00018 0.00054 0.00022
Ba3 -0.00099 0.00076 0.00160
Ba4 -0.00010 -0.00229 0.00004
Ba5 0.00041 -0.00005 0.00052

Br2 moved by 0.00226 0.00302 -0.01452; energy -97443.203999
Mg1 -0.00165 0.00021 0.00199
Fe1 0.00062 0.00063 -0.00241
Zn1 0.00149 0.00068 0.00581
Br1 0.00138 0.00131 0.00091
Br2 0.00679 -0.02543 0.05886
Br3 0.00038 -0.00098 -0.00129
Br4 0.00078 0.00191 -0.00124
Br5 0.00081 0.00045 -0.00002
Br6 0.00140 0.00115 0.00021
Br7 0.00008 -0.00073 0.00109
Br8 -0.00400 -0.00242 -0.00198
Br9 0.00432 -0.00059 -0.00099
Br10 -0.00095 -0.00045 0.00036
Br11 -0.00078 -0.00020 0.00029
Br12 0.00076 0.00047 0.00060
Br13 -0.00067 -0.00206 -0.00316
Br14 -0.00026 0.00080 -0.00176
Br15 0.01363 -0.00163 -0.01797
Br16 -0.00099 -0.00145 -0.00071
Br17 -0.00086 0.00393 0.00112
Br18 -0.00199 0.00163 0.00194
Ag1 -0.02116 0.02154 -0.03586
Ba1 -0.00046 -0.00253 -0.00334
Ba2 -0.00083 -0.00262 0.00113
Ba3 0.00005 0.00268 -0.00363
Ba4 0.00215 0.00293 -0.00267
Ba5 -0.00005 0.00077 0.00274

Br3 moved by 0.01500 0.00005 0.00000; energy -97443.203917
Mg1 -0.00343 -0.00107 0.00175
Fe1 0.00030 -0.00227 -0.00079
Zn1 0.04915 0.01996 -0.00969
Br1 -0.00016 0.00052 -0.00033
Br2 0.00104 -0.00032 0.00261
Br3 -0.07388 -0.02590 0.02213
Br4 0.00124 0.00906 -0.00285
Br5 -0.00011 0.00017 -0.00012
Br6 0.00067 0.00008 0.00060
Br7 0.00169 0.00213 0.00030
Br8 -0.00013 -0.00150 0.00120
Br9 0.00248 0.00327 -0.00130
Br10 0.00034 -0.00242 -0.00186
Br11 -0.00001 -0.00039 0.00067
Br12 0.00087 0.00097 0.00021
Br13 0.00307 -0.00535 -0.00145
Br14 0.00479 0.00282 -0.00102
Br15 0.00780 0.00037 -0.01248
Br16 -0.00008 -0.00021 0.00062
Br17 0.00149 0.00298 0.00562
Br18 -0.00003 0.00026 0.00024
Ag1 -0.00301 0.00096 -0.00100
Ba1 0.00082 -0.00159 -0.00196
Ba2 0.00296 -0.00259 -0.00196
Ba3 0.00124 0.00114 0.00024
Ba4 -0.00100 0.00039 -0.00213
Ba5 0.00189 -0.00147 0.00275

Br3 moved by -0.01500 -0.00005 0.00000; energy -97443.203919
Mg1 0.00110 0.00005 0.00001
Fe1 0.00084 -0.00036 -0.00153
Zn1 -0.05062 -0.02289 0.01382
Br1 0.00039 0.00074 -0.00013
Br2 -0.00050 -0.00046 0.00439
Br3 0.07592 0.02544 -0.02290
Br4 0.00001 -0.00367 0.00178
Br5 0.00081 0.00068 -0.00056
Br6 0.00081 -0.00041 0.00068
Br7 -0.00260 -0.00064 -0.00125
Br8 -0.00063 -0.00015 -0.00343
Br9 -0.00157 -0.00134 0.00163
Br10 -0.00237 0.00144 0.00269
Br11 -0.00188 0.00012 0.00015
Br12 0.00088 0.00011 0.00122
Br13 -0.00488 0.00306 0.00128
Br14 -0.00518 -0.00180 0.00013
Br15 -0.00180 -0.00081 0.00602
Br16 -0.00188 -0.00036 -0.00050
Br17 -0.00142 -0.00278 -0.00307
Br18 -0.00066 -0.00009 0.00043
Ag1 -0.00009 0.00012 -0.00095
Ba1 -0.00054 -0.00101 -0.00103
Ba2 -0.00355 0.00049 0.00328
Ba3 -0.00220 0.00231 -0.00225
Ba4 0.00299 0.00019 -0.00047
Ba5 -0.00137 0.00201 0.00057

Br3 moved by -0.00145 0.01493 -0.00006; energy -97443.204094
Mg1 -0.00191 -0.00313 0.00036
Fe1 0.00001 -0.00234 -0.00107
Zn1 0.02334 0.01404 -0.00441
Br1 0.00008 0.00052 0.00059
Br2 0.00004 -0.00046 0.00312
Br3 -0.01866 -0.05216 0.00069
Br4 0.00534 0.01562 -0.00527
Br5 0.00046 0.00201 -0.00057
Br6 0.00053 0.00056 0.00084
Br7 0.00046 0.00119 -0.00005
Br8 -0.00065 -0.00138 -0.00215
Br9 0.00119 0.00173 -0.00040
Br10 -0.00290 0.00162 0.00269
Br11 -0.00127 0.00056 0.00066
Br12 0.00163 0.00407 0.00049
Br13 -0.00573 0.00466 0.00147
Br14 -0.00105 0.00039 -0.00084
Br15 0.00340 -0.00177 -0.00368
Br16 -0.00122 -0.00012 -0.00043
Br17 0.00204 0.00215 0.00500
Br18 -0.00026 0.00040 0.00049
Ag1 -0.00154 0.00079 -0.00108
Ba1 0.00043 -0.00315 -0.00160
Ba2 -0.00106 0.00394 0.00724
Ba3 -0.00031 0.00241 -0.00010
Ba4 0.00072 0.00087 -0.00125
Ba5 -0.00314 0.00701 -0.00071

Br3 moved by 0.00145 -0.01493 0.00006; energy -97443.204133
Mg1 -0.00039 0.00212 0.00138
Fe1 0.00110 -0.00028 -0.00124
Zn1 -0.02207 -0.01475 0.00759
Br1 0.00015 0.00075 -0.00103
Br2 0.00050 -0.00031 0.00387
Br3 0.01778 0.04955 -0.00085
Br4 -0.00422 -0.01048 0.00430
Br5 0.00025 -0.00114 -0.00011
Br6 0.00095 -0.00089 0.00045
Br7 -0.00141 0.00026 -0.00092
Br8 -0.00011 -0.00027 -0.00009
Br9 -0.00034 0.00013 0.00078
Br10 0.00092 -0.00259 -0.00187
Br11 -0.00064 -0.00082 0.00015
Br12 0.00015 -0.00285 0.00093
Br13 0.00387 -0.00696 -0.00164
Br14 0.00080 0.00068 -0.00006
Br15 0.00269 0.00134 -0.00299
Br16 -0.00074 -0.00044 0.00056
Br17 -0.00200 -0.00191 -0.00245
Br18 -0.00044 -0.00023 0.00019
Ag1 -0.00157 0.00030 -0.00086
Ba1 -0.00015 0.00053 -0.00137
Ba2 0.00043 -0.00582 -0.00556
Ba3 -0.00065 0.00103 -0.00192
Ba4 0.00127 -0.00028 -0.00137
Ba5 0.00383 -0.00666 0.00414

Br3 moved by -0.00226 -0.00302 0.01452; energy -97443.204103
Mg1 -0.00066 0.00008 0.00106
Fe1 0.00063 -0.00110 -0.00146
Zn1 -0.03100 -0.01688 0.01298
Br1 0.00018 0.00076 0.00029
Br2 0.00029 -0.00071 0.00518
Br3 0.03799 0.01603 -0.04334
Br4 -0.00160 -0.00421 0.00026
Br5 0.00064 0.00133 -0.00005
Br6 0.00039 -0.00006 0.00098
Br7 -0.00058 0.00091 -0.00085
Br8 0.00128 -0.00186 0.00185
Br9 -0.00107 -0.00049 0.00119
Br10 -0.00292 0.00194 0.00235
Br11 -0.00106 -0.00020 0.00009
Br12 0.00063 -0.00063 0.00058
Br13 -0.00086 -0.00159 -0.00101
Br14 0.00096 0.00037 -0.00048
Br15 -0.00391 -0.00053 0.00542
Br16 -0.00099 -0.00045 0.00018
Br17 0.00249 0.00311 0.00444
Br18 -0.00034 0.00023 0.00058
Ag1 -0.00102 0.00000 -0.00162
Ba1 -0.00008 -0.00168 -0.00126
Ba2 -0.00239 0.00582 0.01340
Ba3 -0.00033 0.00264 -0.00395
Ba4 0.00062 0.00103 -0.00256
Ba5 0.00270 -0.00386 0.00575

Br3 moved by 0.00226 0.00302 -0.01452; energy -97443.204088
Mg1 -0.00166 -0.00109 0.00070
Fe1 0.00049 -0.00153 -0.00087
Zn1 0.03195 0.01570 -0.01020
Br1 0.00006 0.00051 -0.00075
Br2 0.00024 -0.00006 0.00181
Br3 -0.03830 -0.01862 0.04352
Br4 0.00283 0.00956 -0.00136
Br5 0.00007 -0.00045 -0.00064
Br6 0.00109 -0.00027 0.00029
Br7 -0.00039 0.00053 -0.00014
Br8 -0.00199 0.00019 -0.00402
Br9 0.00195 0.00239 -0.00081
Br10 0.00093 -0.00295 -0.00150
Br11 -0.00083 -0.00006 0.00073
Br12 0.00113 0.00175 0.00086
Br13 -0.00085 -0.00083 0.00081
Br14 -0.00121 0.00068 -0.00042
Br15 0.00982 0.00011 -0.01186
Br16 -0.00097 -0.00011 -0.00007
Br17 -0.00247 -0.00293 -0.00186
Br18 -0.00035 -0.00006 0.00009
Ag1 -0.00208 0.00107 -0.00031
Ba1 0.00036 -0.00094 -0.00174
Ba2 0.00173 -0.00749 -0.01166
Ba3 -0.00063 0.00083 0.00198
Ba4 0.00138 -0.00044 -0.00005
Ba5 -0.00228 0.00451 -0.00251

Br4 moved by 0.01500 0.00005 0.00000; energy -97443.204173
Mg1 -0.00227 -0.00374 0.00136
Fe1 -0.00133 -0.00255 -0.00138
Zn1 0.00973 -0.01517 0.00381
Br1 0.00025 0.00062 -0.00010
Br2 0.00040 -0.00042 0.00335
Br3 -0.00004 0.00350 -0.00097
Br4 -0.04177 0.02280 -0.00537
Br5 0.00556 -0.00230 0.00536
Br6 0.00060 0.00008 0.00009
Br7 -0.00015 0.00091 -0.00050
Br8 0.00010 -0.00037 -0.00026
Br9 0.00053 0.00082 0.00013
Br10 -0.00058 -0.00029 -0.00018
Br11 0.00632 0.00309 0.00547
Br12 0.00541 -0.00227 -0.00220
Br13 -0.00188 -0.00015 0.00021
Br14 0.00588 -0.00173 0.00134
Br15 0.00310 -0.00415 -0.00583
Br16 0.00611 -0.00101 -0.00447
Br17 -0.00047 -0.00005 0.00203
Br18 -0.00037 -0.00009 0.00070
Ag1 -0.00210 0.00049 -0.00085
Ba1 0.00132 -0.00076 -0.00062
Ba2 0.00057 -0.00054 0.00014
Ba3 0.00169 0.00152 -0.00132
Ba4 -0.00019 -0.00001 -0.00174
Ba5 0.00356 0.00176 0.00180

Br4 moved by -0.01500 -0.00005 0.00000; energy -97443.204156
Mg1 -0.00014 0.00267 0.00042
Fe1 0.00244 -0.00005 -0.00091
Zn1 -0.00772 0.01481 -0.00089
Br1 -0.00003 0.00064 -0.00036
Br2 0.00015 -0.00035 0.00365
Br3 -0.00128 -0.00630 0.00142
Br4 0.04262 -0.01774 0.00428
Br5 -0.00476 0.00311 -0.00590
Br6 0.00088 -0.00040 0.00117
Br7 -0.00081 0.00054 -0.00049
Br8 -0.00085 -0.00128 -0.00196
Br9 0.00031 0.00102 0.00027
Br10 -0.00144 -0.00065 0.00103
Br11 -0.00842 -0.00347 -0.00481
Br12 -0.00358 0.00329 0.00357
Br13 0.00014 -0.00219 -0.00040
Br14 -0.00620 0.00283 -0.00229
Br15 0.00298 0.00369 -0.00078
Br16 -0.00824 0.00044 0.00474
Br17 0.00055 0.00027 0.00058
Br18 -0.00032 0.00026 -0.00003
Ag1 -0.00101 0.00059 -0.00109
Ba1 -0.00103 -0.00185 -0.00236
Ba2 -0.00118 -0.00151 0.00124
Ba3 -0.00263 0.00193 -0.00069
Ba4 0.00217 0.00059 -0.00089
Ba5 -0.00262 -0.00090 0.00146

Br4 moved by -0.00145 0.01493 -0.00006; energy -97443.203824
Mg1 -0.00617 -0.00412 0.00228
Fe1 0.00063 -0.00246 -0.00329
Zn1 -0.01807 0.04836 -0.00861
Br1 0.00030 0.00079 0.00031
Br2 0.00023 -0.00002 0.00438
Br3 0.00571 0.01197 -0.00298
Br4 0.02597 -0.08861 0.01025
Br5 -0.00383 0.00102 -0.00474
Br6 0.00119 0.00162 -0.00121
Br7 -0.00012 0.00157 -0.00064
Br8 0.00019 -0.00090 -0.00058
Br9 0.00022 0.00229 0.00023
Br10 -0.00095 -0.00095 0.00016
Br11 0.00229 0.00092 0.00268
Br12 -0.00301 0.00313 0.00312
Br13 -0.00027 0.01007 0.00169
Br14 -0.00483 0.00349 -0.00252
Br15 -0.00060 0.00946 0.00385
Br16 -0.00003 -0.00152 -0.00075
Br17 -0.00028 -0.00038 -0.00153
Br18 -0.00042 0.00011 0.00059
Ag1 -0.00084 0.00002 -0.00148
Ba1 0.00026 -0.00126 -0.00305
Ba2 -0.00031 -0.00436 -0.00028
Ba3 -0.00086 0.00456 0.00102
Ba4 0.00143 0.00092 0.00007
Ba5 0.00216 0.00428 0.00101

Br4 moved by 0.00145 -0.01493 0.00006; energy -97443.203767
Mg1 0.00389 0.00309 -0.00054
Fe1 0.00047 -0.00016 0.00098
Zn1 0.01829 -0.04518 0.01066
Br1 -0.00007 0.00048 -0.00077
Br2 0.00031 -0.00077 0.00262
Br3 -0.00677 -0.01443 0.00331
Br4 -0.02321 0.08996 -0.01028
Br5 0.00456 -0.00010 0.00409
Br6 0.00028 -0.00197 0.00253
Br7 -0.00084 -0.00012 -0.00034
Br8 -0.00094 -0.00076 -0.00165
Br9 0.00062 -0.00045 0.00017
Br10 -0.00108 0.00001 0.00071
Br11 -0.00420 -0.00117 -0.00187
Br12 0.00486 -0.00205 -0.00175
Br13 -0.00151 -0.01284 -0.00197
Br14 0.00449 -0.00241 0.00160
Br15 0.00655 -0.00969 -0.01027
Br16 -0.00190 0.00096 0.00085
Br17 0.00035 0.00061 0.00411
Br18 -0.00027 0.00007 0.00007
Ag1 -0.00225 0.00106 -0.00047
Ba1 0.00001 -0.00140 0.00001
Ba2 -0.00034 0.00228 0.00164
Ba3 -0.00011 -0.00112 -0.00301
Ba4 0.00057 -0.00032 -0.00268
Ba5 -0.00177 -0.00357 0.00225

Br4 moved by -0.00226 -0.00302 0.01452; energy -97443.204216
Mg1 0.00136 0.00269 0.00202
Fe1 0.00096 -0.00111 -0.00215
Zn1 0.00567 -0.01469 0.00766
Br1 0.00015 0.00079 0.00017
Br2 0.00040 0.00008 0.00419
Br3 -0.00420 -0.00973 0.00053
Br4 -0.00178 0.02652 -0.02998
Br5 0.00554 -0.00211 0.00394
Br6 0.00014 -0.00207 0.00289
Br7 -0.00083 0.00057 -0.00079
Br8 0.00018 -0.00033 -0.00122
Br9 0.00029 0.00075 0.00036
Br10 -0.00126 -0.00092 0.00144
Br11 0.00029 0.00053 0.00049
Br12 -0.00071 0.00184 0.00111
Br13 -0.00067 -0.00314 -0.00176
Br14 0.00196 -0.00082 -0.00016
Br15 0.00165 0.00412 -0.00186
Br16 -0.00706 0.00031 0.00336
Br17 0.00075 -0.00278 0.00951
Br18 -0.00028 -0.00012 0.00072
Ag1 -0.00124 0.00041 -0.00126
Ba1 0.00004 -0.00261 -0.00073
Ba2 -0.00100 -0.00010 0.00212
Ba3 0.00035 0.00282 -0.00157
Ba4 0.00013 0.00025 -0.00356
Ba5 -0.00083 -0.00116 0.00455

Br4 moved by 0.00226 0.00302 -0.01452; energy -97443.204252
Mg1 -0.00366 -0.00371 -0.00024
Fe1 0.00016 -0.00150 -0.00020
Zn1 -0.00398 0.01423 -0.00449
Br1 0.00009 0.00048 -0.00062
Br2 0.00013 -0.00085 0.00281
Br3 0.00298 0.00700 -0.00005
Br4 0.00320 -0.02140 0.02859
Br5 -0.00473 0.00293 -0.00455
Br6 0.00132 0.00169 -0.00156
Br7 -0.00013 0.00088 -0.00019
Br8 -0.00092 -0.00132 -0.00102
Br9 0.00054 0.00110 0.00004
Br10 -0.00074 -0.00003 -0.00057
Br11 -0.00217 -0.00078 0.00035
Br12 0.00245 -0.00073 0.00034
Br13 -0.00105 0.00076 0.00154
Br14 -0.00225 0.00185 -0.00073
Br15 0.00442 -0.00458 -0.00480
Br16 0.00498 -0.00086 -0.00320
Br17 -0.00074 0.00307 -0.00711
Br18 -0.00043 0.00028 -0.00004
Ag1 -0.00186 0.00066 -0.00067
Ba1 0.00023 -0.00010 -0.00247
Ba2 0.00038 -0.00194 -0.00075
Ba3 -0.00134 0.00069 -0.00007
Ba4 0.00188 0.00033 0.00092
Ba5 0.00122 0.00187 -0.00126

Br5 moved by 0.01500 0.00005 0.00000; energy -97443.204177
Mg1 -0.00318 0.00061 0.00053
Fe1 0.00172 -0.00124 -0.00137
Zn1 0.00018 0.00108 0.00138
Br1 -0.00016 0.00056 -0.00056
Br2 0.00116 -0.00012 0.00322
Br3 -0.00108 -0.00131 0.00046
Br4 0.00574 -0.00096 0.00473
Br5 -0.04064 -0.00558 -0.00323
Br6 0.00734 0.00317 -0.00025
Br7 0.00034 -0.00017 -0.00033
Br8 -0.00234 0.00036 -0.00117
Br9 0.00027 0.00099 0.00029
Br10 -0.00174 -0.00049 -0.00272
Br11 -0.00080 -0.00018 0.00043
Br12 0.00036 0.00031 -0.00007
Br13 -0.00077 -0.00116 0.00018
Br14 0.00088 0.00037 0.00022
Br15 0.00336 -0.00062 -0.00288
Br16 0.01142 0.00244 -0.00042
Br17 0.00129 0.00022 0.00114
Br18 0.00090 -0.00248 0.00286
Ag1 -0.00199 0.00041 -0.00106
Ba1 -0.00009 -0.00186 -0.00133
Ba2 0.00130 0.00361 0.00155
Ba3 0.00837 -0.00384 -0.00526
Ba4 0.00549 0.00370 0.00354
Ba5 0.00268 0.00219 0.00016

Br5 moved by -0.01500 -0.00005 0.00000; energy -97443.204165
Mg1 0.00087 -0.00161 0.00125
Fe1 -0.00058 -0.00138 -0.00095
Zn1 0.00169 -0.00186 0.00163
Br1 0.00040 0.00071 0.00011
Br2 -0.00063 -0.00065 0.00378
Br3 -0.00015 -0.00144 -0.00001
Br4 -0.00458 0.00642 -0.00593
Br5 0.04169 0.00578 0.00213
Br6 -0.00605 -0.00361 0.00158
Br7 -0.00130 0.00160 -0.00066
Br8 0.00159 -0.00208 -0.00107
Br9 0.00056 0.00086 0.00011
Br10 -0.00027 -0.00046 0.00358
Br11 -0.00111 -0.00009 0.00038
Br12 0.00138 0.00080 0.00153
Br13 -0.00095 -0.00124 -0.00037
Br14 -0.00119 0.00068 -0.00112
Br15 0.00270 0.00021 -0.00371
Br16 -0.01302 -0.00289 0.00050
Br17 -0.00123 0.00000 0.00144
Br18 -0.00160 0.00261 -0.00215
Ag1 -0.00109 0.00067 -0.00087
Ba1 0.00036 -0.00074 -0.00166
Ba2 -0.00188 -0.00561 -0.00017
Ba3 -0.00992 0.00770 0.00352
Ba4 -0.00337 -0.00297 -0.00592
Ba5 -0.00232 -0.00143 0.00308

Br5 moved by -0.00145 0.01493 -0.00006; energy -97443.204034
Mg1 -0.00112 0.00114 0.00053
Fe1 0.00101 -0.00158 -0.00035
Zn1 0.00043 -0.00151 0.00100
Br1 0.00015 0.00083 -0.00047
Br2 0.00036 0.00065 0.00377
Br3 -0.00083 0.00015 0.00138
Br4 -0.00260 0.00333 -0.00402
Br5 -0.00094 -0.06014 -0.00521
Br6 0.00417 0.00003 0.00002
Br7 -0.00149 0.00204 -0.00061
Br8 0.00057 0.01677 -0.00100
Br9 0.00023 0.00186 0.00036
Br10 -0.00120 -0.00186 0.00012
Br11 -0.00102 -0.00062 -0.00020
Br12 0.00007 0.00010 0.00312
Br13 -0.00036 -0.00155 0.00054
Br14 0.00044 0.00084 -0.00003
Br15 0.00405 0.00167 -0.00366
Br16 0.00101 -0.00151 -0.00066
Br17 0.00019 -0.00085 0.00183
Br18 -0.00273 0.00295 -0.00306
Ag1 -0.00244 -0.00065 -0.00063
Ba1 0.00009 -0.00053 -0.00105
Ba2 0.00327 0.01963 0.00694
Ba3 -0.00642 0.00774 0.00198
Ba4 0.00315 0.00385 0.00218
Ba5 0.00196 0.00724 -0.00279

Br5 moved by 0.00145 -0.01493 0.00006; energy -97443.204019
Mg1 -0.00119 -0.00219 0.00121
Fe1 0.00011 -0.00104 -0.00199
Zn1 0.00146 0.00078 0.00202
Br1 0.00009 0.00044 0.00004
Br2 0.00017 -0.00143 0.00324
Br3 -0.00040 -0.00295 -0.00097
Br4 0.00383 0.00201 0.00295
Br5 0.00200 0.06165 0.00498
Br6 -0.00270 -0.00033 0.00126
Br7 0.00057 -0.00059 -0.00039
Br8 -0.00126 -0.01792 -0.00119
Br9 0.00061 -0.00001 0.00003
Br10 -0.00081 0.00093 0.00067
Br11 -0.00088 0.00036 0.00102
Br12 0.00169 0.00102 -0.00169
Br13 -0.00138 -0.00084 -0.00074
Br14 -0.00074 0.00021 -0.00088
Br15 0.00197 -0.00214 -0.00292
Br16 -0.00305 0.00092 0.00078
Br17 -0.00012 0.00108 0.00075
Br18 0.00210 -0.00282 0.00381
Ag1 -0.00067 0.00172 -0.00131
Ba1 0.00018 -0.00209 -0.00193
Ba2 -0.00415 -0.02308 -0.00600
Ba3 0.00511 -0.00412 -0.00385
Ba4 -0.00104 -0.00322 -0.00466
Ba5 -0.00148 -0.00633 0.00575

Br5 moved by -0.00226 -0.00302 0.01452; energy -97443.204185
Mg1 -0.00090 -0.00115 0.00161
Fe1 0.00256 -0.00067 -0.00387
Zn1 0.00076 0.00108 0.00155
Br1 0.00032 0.00069 0.00042
Br2 0.00052 0.00041 0.00346
Br3 -0.00029 -0.00190 0.00024
Br4 0.00579 -0.00053 0.00355
Br5 0.00494 0.00792 -0.03771
Br6 -0.00222 -0.00139 -0.00017
Br7 -0.00101 0.00113 -0.00073
Br8 -0.00032 -0.00212 -0.00327
Br9 0.00016 0.00141 0.00037
Br10 -0.00254 -0.00101 0.01163
Br11 -0.00103 0.00012 0.00097
Br12 -0.00060 0.00165 0.00645
Br13 -0.00076 -0.00118 -0.00013
Br14 -0.00077 0.00009 0.00049
Br15 0.00329 0.00004 -0.00390
Br16 -0.00518 -0.00118 -0.00138
Br17 0.00029 -0.00038 0.00213
Br18 0.00159 -0.00305 0.00323
Ag1 -0.00140 0.00074 -0.00044
Ba1 -0.00025 -0.00103 -0.00296
Ba2 -0.00090 -0.00016 0.00150
Ba3 -0.00353 0.00341 0.00285
Ba4 0.00382 0.00326 0.00524
Ba5 -0.00236 -0.00618 0.00889

Br5 moved by 0.00226 0.00302 -0.01452; energy -97443.204196
Mg1 -0.00141 0.00014 0.00013
Fe1 -0.00147 -0.00195 0.00157
Zn1 0.00110 -0.00185 0.00144
Br1 -0.00009 0.00057 -0.00089
Br2 0.00002 -0.00117 0.00354
Br3 -0.00096 -0.00085 0.00022
Br4 -0.00467 0.00596 -0.00467
Br5 -0.00448 -0.00788 0.03732
Br6 0.00370 0.00107 0.00142
Br7 0.00004 0.00032 -0.00025
Br8 -0.00044 0.00041 0.00106
Br9 0.00068 0.00044 0.00003
Br10 0.00045 0.00007 -0.01048
Br11 -0.00087 -0.00039 -0.00016
Br12 0.00238 -0.00059 -0.00518
Br13 -0.00097 -0.00122 -0.00006
Br14 0.00050 0.00096 -0.00140
Br15 0.00277 -0.00046 -0.00268
Br16 0.00322 0.00061 0.00153
Br17 -0.00021 0.00061 0.00044
Br18 -0.00223 0.00317 -0.00255
Ag1 -0.00169 0.00034 -0.00150
Ba1 0.00053 -0.00158 -0.00001
Ba2 0.00028 -0.00180 -0.00011
Ba3 0.00246 0.00012 -0.00486
Ba4 -0.00162 -0.00250 -0.00764
Ba5 0.00296 0.00744 -0.00626

Br6 moved by 0.01500 0.00005 0.00000; energy -97443.204177
Mg1 0.01108 -0.00342 0.01571
Fe1 -0.00170 -0.00245 -0.00153
Zn1 0.00129 -0.00050 0.00196
Br1 0.00553 -0.00375 0.00509
Br2 0.00003 0.00024 0.00291
Br3 -0.00069 -0.00161 -0.00020
Br4 0.00047 0.00314 -0.00108
Br5 0.00714 0.00459 -0.00153
Br6 -0.04120 0.01070 -0.01696
Br7 0.00635 0.00360 0.00297
Br8 0.00052 -0.00062 -0.00117
Br9 0.00072 0.00064 0.00046
Br10 -0.00023 -0.00024 0.00130
Br11 -0.00064 -0.00003 0.00102
Br12 0.00106 0.00050 0.00068
Br13 -0.00230 -0.00132 -0.00114
Br14 -0.00015 0.00051 -0.00036
Br15 0.00227 -0.00048 -0.00357
Br16 0.00527 -0.00862 0.00220
Br17 -0.00001 -0.00162 -0.00121
Br18 0.00195 0.00065 -0.00129
Ag1 -0.00172 0.00006 -0.00089
Ba1 0.00168 -0.00083 -0.00263
Ba2 0.00263 -0.00181 -0.00037
Ba3 0.00228 0.00297 -0.00049
Ba4 -0.00059 -0.00009 -0.00123
Ba5 -0.00102 -0.00023 0.00137

Br6 moved by -0.01500 -0.00005 0.00000; energy -97443.204156
Mg1 -0.01356 0.00254 -0.01465
Fe1 0.00280 -0.00018 -0.00080
Zn1 0.00058 -0.00025 0.00105
Br1 -0.00522 0.00490 -0.00544
Br2 0.00051 -0.00101 0.00410
Br3 -0.00055 -0.00117 0.00063
Br4 0.00076 0.00224 0.00001
Br5 -0.00624 -0.00360 0.00081
Br6 0.04240 -0.01102 0.01910
Br7 -0.00739 -0.00219 -0.00404
Br8 -0.00127 -0.00104 -0.00106
Br9 0.00012 0.00121 -0.00007
Br10 -0.00179 -0.00069 -0.00042
Br11 -0.00126 -0.00023 -0.00020
Br12 0.00070 0.00061 0.00075
Br13 0.00055 -0.00106 0.00100
Br14 -0.00013 0.00053 -0.00054
Br15 0.00378 0.00005 -0.00301
Br16 -0.00727 0.00818 -0.00213
Br17 0.00011 0.00184 0.00378
Br18 -0.00270 -0.00050 0.00201
Ag1 -0.00139 0.00099 -0.00105
Ba1 -0.00138 -0.00180 -0.00036
Ba2 -0.00289 -0.00045 0.00156
Ba3 -0.00323 0.00051 -0.00153
Ba4 0.00257 0.00068 -0.00139
Ba5 0.00138 0.00094 0.00191

Br6 moved by -0.00145 0.01493 -0.00006; energy -97443.204168
Mg1 -0.00511 0.00490 -0.00600
Fe1 0.00173 -0.00006 0.00024
Zn1 0.00116 -0.00182 -0.00002
Br1 -0.00582 0.00391 -0.00537
Br2 0.00012 0.00189 0.00270
Br3 -0.00037 -0.00061 0.00056
Br4 0.00087 0.00447 -0.00203
Br5 0.00309 0.00053 -0.00086
Br6 0.01564 -0.04013 0.00629
Br7 0.00197 0.00021 0.00162
Br8 0.00018 0.00027 -0.00132
Br9 0.00010 0.00153 0.00017
Br10 -0.00067 -0.00102 0.00092
Br11 -0.00128 -0.00067 -0.00041
Br12 0.00094 0.00012 0.00051
Br13 -0.00105 -0.00198 0.00204
Br14 -0.00032 0.00077 -0.00034
Br15 0.00148 0.00515 -0.00174
Br16 -0.00966 0.00812 -0.00297
Br17 -0.00185 0.00199 0.00590
Br18 0.00010 -0.00025 -0.00001
Ag1 -0.00284 -0.00065 -0.00121
Ba1 0.00006 0.00040 -0.00141
Ba2 -0.00195 0.00121 0.00165
Ba3 0.00134 0.01220 0.00084
Ba4 0.00140 -0.00047 -0.00258
Ba5 0.00073 -0.00005 0.00283

Br6 moved by 0.00145 -0.01493 0.00006; energy -97443.204178
Mg1 0.00277 -0.00600 0.00768
Fe1 -0.00062 -0.00258 -0.00257
Zn1 0.00071 0.00104 0.00305
Br1 0.00620 -0.00270 0.00504
Br2 0.00041 -0.00270 0.00434
Br3 -0.00087 -0.00215 -0.00012
Br4 0.00038 0.00092 0.00093
Br5 -0.00238 0.00031 0.00018
Br6 -0.01446 0.03912 -0.00515
Br7 -0.00291 0.00129 -0.00261
Br8 -0.00092 -0.00191 -0.00092
Br9 0.00074 0.00031 0.00023
Br10 -0.00136 0.00007 -0.00006
Br11 -0.00062 0.00041 0.00124
Br12 0.00082 0.00098 0.00092
Br13 -0.00069 -0.00039 -0.00217
Br14 0.00003 0.00028 -0.00057
Br15 0.00461 -0.00575 -0.00493
Br16 0.00751 -0.00855 0.00301
Br17 0.00190 -0.00176 -0.00325
Br18 -0.00078 0.00042 0.00067
Ag1 -0.00028 0.00169 -0.00073
Ba1 0.00022 -0.00301 -0.00155
Ba2 0.00144 -0.00334 -0.00033
Ba3 -0.00209 -0.00785 -0.00270
Ba4 0.00060 0.00107 -0.00004
Ba5 -0.00036 0.00077 0.00044

Br6 moved by -0.00226 -0.00302 0.01452; energy -97443.204050
Mg1 0.01054 -0.00628 0.02493
Fe1 -0.00079 -0.00214 -0.00421
Zn1 0.00030 0.00006 0.00060
Br1 0.00638 -0.00330 0.00417
Br2 0.00020 -0.00186 0.00399
Br3 -0.00069 -0.00131 0.00061
Br4 0.00008 0.00043 0.00160
Br5 -0.00222 -0.00099 -0.00110
Br6 -0.01213 0.00960 -0.05947
Br7 0.00156 0.00253 -0.00046
Br8 -0.00034 -0.00084 -0.00158
Br9 0.00085 0.00024 0.00043
Br10 -0.00016 0.00022 0.00133
Br11 -0.00024 0.00005 0.00191
Br12 0.00064 0.00053 0.00178
Br13 -0.00354 0.00135 0.01551
Br14 -0.00028 0.00056 0.00013
Br15 0.00314 0.00003 -0.00377
Br16 0.00334 -0.00490 -0.00077
Br17 -0.00234 0.00464 0.00624
Br18 -0.00176 -0.00019 0.00130
Ag1 -0.00090 0.00122 0.00009
Ba1 -0.00031 0.00021 -0.00044
Ba2 -0.00223 -0.00056 0.00423
Ba3 -0.00094 0.00012 0.00223
Ba4 0.00158 0.00009 0.00036
Ba5 0.00025 0.00049 0.00035

Br6 moved by 0.00226 0.00302 -0.01452; energy -97443.204029
Mg1 -0.01405 0.00562 -0.02475
Fe1 0.00190 -0.00048 0.00187
Zn1 0.00158 -0.00084 0.00238
Br1 -0.00604 0.00450 -0.00459
Br2 0.00033 0.00106 0.00300
Br3 -0.00054 -0.00145 -0.00015
Br4 0.00116 0.00501 -0.00270
Br5 0.00292 0.00184 0.00045
Br6 0.01468 -0.00994 0.06190
Br7 -0.00250 -0.00106 -0.00049
Br8 -0.00041 -0.00082 -0.00065
Br9 -0.00001 0.00160 -0.00004
Br10 -0.00185 -0.00114 -0.00046
Br11 -0.00166 -0.00031 -0.00108
Br12 0.00112 0.00058 -0.00034
Br13 0.00184 -0.00388 -0.01599
Br14 -0.00002 0.00048 -0.00102
Br15 0.00291 -0.00045 -0.00280
Br16 -0.00527 0.00428 0.00092
Br17 0.00236 -0.00429 -0.00357
Br18 0.00104 0.00035 -0.00062
Ag1 -0.00220 -0.00015 -0.00202
Ba1 0.00049 -0.00295 -0.00204
Ba2 0.00172 -0.00159 -0.00292
Ba3 -0.00004 0.00332 -0.00422
Ba4 0.00043 0.00050 -0.00294
Ba5 0.00010 0.00022 0.00288

Br7 moved by 0.01500 0.00005 0.00000; energy -97443.203946
Mg1 0.02284 0.02274 0.00117
Fe1 0.00138 -0.00064 -0.00108
Zn1 0.00002 -0.00067 0.00242
Br1 0.00042 0.00059 -0.00065
Br2 -0.00073 -0.00039 0.00278
Br3 0.00151 -0.00025 0.00069
Br4 0.00095 0.00309 -0.00076
Br5 0.00117 -0.00051 -0.00095
Br6 0.00763 0.00300 0.00450
Br7 -0.07060 -0.01925 -0.00663
Br8 0.00056 0.00215 -0.00301
Br9 0.00022 0.00064 0.00034
Br10 -0.00098 -0.00045 0.00062
Br11 -0.00162 0.00065 -0.00126
Br12 0.00304 -0.00126 0.00326
Br13 0.00899 -0.00004 -0.00430
Br14 0.00006 -0.00019 -0.00120
Br15 0.00676 -0.00046 -0.00396
Br16 -0.00149 0.00117 0.00055
Br17 -0.00006 0.00042 0.00153
Br18 -0.00107 0.00007 -0.00112
Ag1 0.00570 -0.00824 0.01281
Ba1 -0.00021 -0.00169 -0.00141
Ba2 0.01439 -0.00096 -0.00340
Ba3 -0.00168 0.00069 -0.00122
Ba4 0.00195 0.00016 -0.00089
Ba5 0.00086 -0.00036 0.00116

Br7 moved by -0.01500 -0.00005 0.00000; energy -97443.203960
Mg1 -0.02417 -0.02230 0.00051
Fe1 -0.00032 -0.00199 -0.00123
Zn1 0.00189 -0.00009 0.00059
Br1 -0.00018 0.00067 0.00022
Br2 0.00126 -0.00039 0.00425
Br3 -0.00279 -0.00255 -0.00026
Br4 0.00029 0.00230 -0.00030
Br5 -0.00047 0.00140 0.00028
Br6 -0.00610 -0.00327 -0.00315
Br7 0.06974 0.01946 0.00522
Br8 -0.00125 -0.00381 0.00081
Br9 0.00062 0.00122 0.00009
Br10 -0.00104 -0.00050 0.00024
Br11 -0.00028 -0.00094 0.00211
Br12 -0.00132 0.00242 -0.00192
Br13 -0.01052 -0.00229 0.00396
Br14 -0.00036 0.00123 0.00029
Br15 -0.00072 -0.00001 -0.00262
Br16 -0.00048 -0.00177 -0.00045
Br17 0.00012 -0.00019 0.00105
Br18 0.00042 0.00008 0.00175
Ag1 -0.00891 0.00914 -0.01448
Ba1 0.00051 -0.00092 -0.00156
Ba2 -0.01619 -0.00113 0.00503
Ba3 0.00073 0.00276 -0.00080
Ba4 0.00004 0.00042 -0.00173
Ba5 -0.00052 0.00107 0.00210

Br7 moved by -0.00145 0.01493 -0.00006; energy -97443.204104
Mg1 0.01871 0.02361 0.00003
Fe1 0.00103 -0.00031 0.00104
Zn1 0.00086 -0.00123 0.00109
Br1 0.00014 0.00038 -0.00066
Br2 0.00111 -0.00135 0.00498
Br3 0.00054 -0.00089 0.00071
Br4 0.00077 0.00352 -0.00046
Br5 -0.00062 0.00176 0.00026
Br6 0.00294 -0.00074 0.00250
Br7 -0.01360 -0.05246 0.02261
Br8 0.00623 0.00632 -0.00448
Br9 0.00052 0.00000 0.00040
Br10 -0.00097 -0.00019 0.00036
Br11 -0.00072 0.00297 -0.00415
Br12 -0.00129 0.00207 -0.00175
Br13 0.00078 -0.00196 -0.00051
Br14 -0.00128 0.00213 0.00123
Br15 -0.00007 0.00111 -0.00271
Br16 -0.00054 0.00408 0.00190
Br17 0.00000 0.00052 0.00149
Br18 0.00039 -0.00137 -0.00075
Ag1 -0.01267 0.01524 -0.02149
Ba1 0.00008 -0.00124 -0.00088
Ba2 -0.00302 0.00147 0.00094
Ba3 -0.00194 0.00000 -0.00080
Ba4 0.00182 -0.00058 -0.00162
Ba5 0.00081 -0.00287 0.00075

Br7 moved by 0.00145 -0.01493 0.00006; energy -97443.204082
Mg1 -0.01978 -0.02373 0.00163
Fe1 0.00009 -0.00231 -0.00334
Zn1 0.00101 0.00047 0.00191
Br1 0.00010 0.00089 0.00020
Br2 -0.00057 0.00060 0.00203
Br3 -0.00179 -0.00187 -0.00027
Br4 0.00047 0.00187 -0.00061
Br5 0.00131 -0.00089 -0.00093
Br6 -0.00148 0.00038 -0.00123
Br7 0.01097 0.05347 -0.02439
Br8 -0.00709 -0.00809 0.00234
Br9 0.00031 0.00185 0.00003
Br10 -0.00106 -0.00075 0.00050
Br11 -0.00116 -0.00317 0.00488
Br12 0.00299 -0.00095 0.00313
Br13 -0.00254 -0.00045 0.00033
Br14 0.00104 -0.00113 -0.00218
Br15 0.00616 -0.00154 -0.00387
Br16 -0.00140 -0.00457 -0.00175
Br17 0.00008 -0.00029 0.00109
Br18 -0.00106 0.00152 0.00137
Ag1 0.01001 -0.01459 0.02052
Ba1 0.00019 -0.00136 -0.00209
Ba2 0.00250 -0.00359 0.00041
Ba3 0.00098 0.00347 -0.00123
Ba4 0.00019 0.00117 -0.00099
Ba5 -0.00044 0.00361 0.00253

Br7 moved by -0.00226 -0.00302 0.01452; energy -97443.204003
Mg1 -0.00713 -0.00779 0.00243
Fe1 0.00149 0.00003 -0.00458
Zn1 0.00112 -0.00030 0.00237
Br1 -0.00001 0.00072 0.00018
Br2 -0.00051 0.00018 0.00170
Br3 -0.00047 -0.00118 -0.00010
Br4 0.00053 0.00232 -0.00084
Br5 0.00057 0.00023 -0.00059
Br6 0.00250 0.00180 0.00064
Br7 0.00767 0.03739 -0.05644
Br8 -0.00576 -0.00673 0.00086
Br9 0.00052 0.00115 0.00551
Br10 -0.00108 -0.00060 0.00082
Br11 -0.00108 -0.00351 0.00539
Br12 0.00266 -0.00122 0.00359
Br13 -0.00697 -0.00181 0.00159
Br14 -0.00057 0.00095 -0.00005
Br15 0.00480 -0.00130 -0.00389
Br16 -0.00100 -0.00105 -0.00070
Br17 -0.00005 -0.00007 0.00163
Br18 -0.00485 0.00212 0.01060
Ag1 0.01621 -0.02223 0.03015
Ba1 -0.00006 -0.00072 -0.00313
Ba2 -0.00905 -0.00192 0.00359
Ba3 0.00044 0.00212 -0.00148
Ba4 0.00047 0.00005 -0.00199
Ba5 -0.00039 0.00135 0.00273

Br7 moved by 0.00226 0.00302 -0.01452; energy -97443.204027
Mg1 0.00485 0.00679 -0.00056
Fe1 -0.00035 -0.00263 0.00226
Zn1 0.00076 -0.00047 0.00063
Br1 0.00024 0.00054 -0.00064
Br2 0.00105 -0.00096 0.00528
Br3 -0.00076 -0.00159 0.00054
Br4 0.00071 0.00307 -0.00023
Br5 0.00014 0.00062 -0.00009
Br6 -0.00104 -0.00213 0.00062
Br7 -0.00947 -0.03469 0.05404
Br8 0.00494 0.00498 -0.00307
Br9 0.00031 0.00066 -0.00535
Br10 -0.00095 -0.00033 0.00004
Br11 -0.00079 0.00334 -0.00465
Br12 -0.00097 0.00236 -0.00220
Br13 0.00532 -0.00058 -0.00179
Br14 0.00029 0.00009 -0.00085
Br15 0.00125 0.00087 -0.00269
Br16 -0.00097 0.00046 0.00081
Br17 0.00012 0.00030 0.00095
Br18 0.00407 -0.00188 -0.00968
Ag1 -0.01829 0.02199 -0.03062
Ba1 0.00033 -0.00188 0.00016
Ba2 0.00833 -0.00015 -0.00230
Ba3 -0.00139 0.00134 -0.00053
Ba4 0.00152 0.00052 -0.00061
Ba5 0.00075 -0.00064 0.00053

Br8 moved by 0.01500 0.00005 0.00000; energy -97443.204278
Mg1 -0.00319 -0.00090 0.00118
Fe1 0.00244 -0.00083 -0.00042
Zn1 -0.00023 -0.00046 0.00005
Br1 0.00213 -0.00237 -0.00353
Br2 0.00542 -0.00048 0.00807
Br3 -0.00036 -0.00162 0.00190
Br4 0.00109 0.00331 0.00023
Br5 -0.00160 0.00127 -0.00042
Br6 0.00163 0.00047 0.00095
Br7 0.00039 0.00756 -0.00452
Br8 -0.02655 0.00035 -0.00027
Br9 0.00002 0.00094 0.00025
Br10 -0.00177 -0.00026 -0.00036
Br11 -0.00094 0.00000 -0.00010
Br12 0.00055 0.00027 0.00044
Br13 -0.00033 -0.00123 0.00029
Br14 0.00057 0.00063 0.00000
Br15 0.00829 -0.00125 -0.00212
Br16 0.00129 -0.00198 -0.00039
Br17 0.00139 0.00039 0.00058
Br18 -0.00097 0.00077 0.00101
Ag1 0.00243 0.00099 -0.00039
Ba1 -0.00061 -0.00240 -0.00206
Ba2 0.00198 -0.00093 0.00070
Ba3 -0.00093 0.00085 0.00026
Ba4 0.00423 -0.00137 0.00015
Ba5 0.00359 -0.00170 -0.00144

Br8 moved by -0.01500 -0.00005 0.00000; energy -97443.204290
Mg1 0.00088 -0.00010 0.00059
Fe1 -0.00134 -0.00178 -0.00190
Zn1 0.00210 -0.00031 0.00298
Br1 -0.00192 0.00370 0.00314
Br2 -0.00479 -0.00030 -0.00096
Br3 -0.00085 -0.00114 -0.00145
Br4 0.00014 0.00207 -0.00131
Br5 0.00232 -0.00031 -0.00025
Br6 -0.00015 -0.00081 0.00033
Br7 -0.00138 -0.00602 0.00348
Br8 0.02570 -0.00233 -0.00214
Br9 0.00081 0.00090 0.00013
Br10 -0.00025 -0.00069 0.00124
Br11 -0.00097 -0.00026 0.00091
Br12 0.00121 0.00084 0.00099
Br13 -0.00140 -0.00117 -0.00048
Br14 -0.00087 0.00042 -0.00090
Br15 -0.00239 0.00085 -0.00450
Br16 -0.00324 0.00137 0.00049
Br17 -0.00134 -0.00016 0.00201
Br18 0.00027 -0.00060 -0.00034
Ag1 -0.00502 0.00039 -0.00153
Ba1 0.00089 -0.00022 -0.00093
Ba2 -0.00268 -0.00105 0.00062
Ba3 -0.00031 0.00244 -0.00221
Ba4 -0.00216 0.00186 -0.00265
Ba5 -0.00325 0.00240 0.00468

Br8 moved by -0.00145 0.01493 -0.00006; energy -97443.204145
Mg1 -0.00233 -0.00309 0.00007
Fe1 0.00022 -0.00184 -0.00248
Zn1 0.00151 0.00085 0.00200
Br1 -0.00247 0.00321 0.00291
Br2 0.00135 -0.00153 0.00469
Br3 -0.00132 -0.00199 -0.00124
Br4 0.00103 0.00261 -0.00003
Br5 0.00168 0.01758 0.00217
Br6 0.00085 0.00089 0.00087
Br7 0.00242 0.00762 -0.00415
Br8 0.00362 -0.04369 -0.00553
Br9 0.00047 0.00039 0.00047
Br10 -0.00070 0.00012 0.00060
Br11 -0.00104 0.00052 0.00055
Br12 0.00088 0.00127 0.00092
Br13 -0.00108 -0.00091 -0.00060
Br14 -0.00065 0.00021 -0.00096
Br15 0.00175 -0.00087 -0.00350
Br16 -0.00227 0.00129 0.00100
Br17 -0.00067 0.00072 0.00053
Br18 -0.00034 0.00227 0.00164
Ag1 0.00048 0.00073 -0.00039
Ba1 0.00020 -0.00255 -0.00183
Ba2 -0.00161 0.00048 -0.00120
Ba3 -0.00081 0.00434 -0.00095
Ba4 0.00071 0.00484 -0.00264
Ba5 -0.00192 0.00656 0.00713

Br8 moved by 0.00145 -0.01493 0.00006; energy -97443.204167
Mg1 0.00001 0.00206 0.00168
Fe1 0.00089 -0.00076 0.00015
Zn1 0.00036 -0.00161 0.00100
Br1 0.00264 -0.00190 -0.00330
Br2 -0.00084 0.00075 0.00228
Br3 0.00009 -0.00079 0.00169
Br4 0.00022 0.00278 -0.00103
Br5 -0.00101 -0.01721 -0.00290
Br6 0.00062 -0.00121 0.00042
Br7 -0.00331 -0.00606 0.00310
Br8 -0.00438 0.04234 0.00350
Br9 0.00036 0.00144 -0.00009
Br10 -0.00133 -0.00106 0.00026
Br11 -0.00086 -0.00078 0.00026
Br12 0.00089 -0.00015 0.00051
Br13 -0.00066 -0.00148 0.00039
Br14 0.00035 0.00084 0.00007
Br15 0.00431 0.00042 -0.00307
Br16 0.00031 -0.00185 -0.00088
Br17 0.00074 -0.00049 0.00205
Br18 -0.00034 -0.00205 -0.00093
Ag1 -0.00346 0.00037 -0.00153
Ba1 0.00007 -0.00005 -0.00115
Ba2 0.00079 -0.00217 0.00242
Ba3 -0.00027 -0.00096 -0.00103
Ba4 0.00145 -0.00448 0.00027
Ba5 0.00235 -0.00594 -0.00414

Br8 moved by -0.00226 -0.00302 0.01452; energy -97443.204243
Mg1 -0.00009 0.00052 0.00119
Fe1 0.00074 -0.00359 -0.00257
Zn1 -0.00037 -0.00112 0.00170
Br1 -0.00177 0.00327 0.00191
Br2 0.00114 0.00009 0.00369
Br3 0.00170 -0.00198 0.00332
Br4 0.00128 0.00321 -0.00061
Br5 0.00037 -0.00310 -0.00299
Br6 0.00051 -0.00069 0.00002
Br7 -0.00302 -0.00526 0.00187
Br8 0.00407 0.00338 -0.03035
Br9 0.00018 0.00362 0.00421
Br10 -0.00109 -0.00135 0.00261
Br11 -0.00111 0.00018 0.00140
Br12 0.00077 0.00136 0.00178
Br13 -0.00085 -0.00133 0.00023
Br14 -0.00062 0.00049 0.00033
Br15 0.00358 0.00008 -0.00401
Br16 -0.00174 -0.00024 -0.00105
Br17 0.00103 -0.00027 0.00234
Br18 -0.00017 0.00037 0.00052
Ag1 -0.00293 0.00108 -0.00068
Ba1 0.00034 -0.00116 -0.00227
Ba2 -0.00024 -0.00167 0.00369
Ba3 0.00007 0.00169 0.00080
Ba4 0.00060 -0.00204 0.00126
Ba5 -0.00237 0.00449 0.01167

Br8 moved by 0.00226 0.00302 -0.01452; energy -97443.204267
Mg1 -0.00222 -0.00152 0.00056
Fe1 0.00038 0.00096 0.00028
Zn1 0.00225 0.00035 0.00129
Br1 0.00197 -0.00197 -0.00235
Br2 -0.00063 -0.00085 0.00327
Br3 -0.00299 -0.00076 -0.00295
Br4 -0.00004 0.00218 -0.00045
Br5 0.00034 0.00402 0.00231
Br6 0.00097 0.00036 0.00125
Br7 0.00211 0.00678 -0.00285
Br8 -0.00500 -0.00469 0.02847
Br9 0.00066 -0.00171 -0.00368
Br10 -0.00093 0.00040 -0.00175
Br11 -0.00078 -0.00045 -0.00059
Br12 0.00098 -0.00027 -0.00036
Br13 -0.00088 -0.00107 -0.00043
Br14 0.00033 0.00057 -0.00123
Br15 0.00250 -0.00051 -0.00256
Br16 -0.00023 -0.00032 0.00117
Br17 -0.00094 0.00050 0.00024
Br18 -0.00052 -0.00022 0.00014
Ag1 -0.00014 0.00001 -0.00124
Ba1 -0.00006 -0.00143 -0.00071
Ba2 -0.00045 -0.00030 -0.00237
Ba3 -0.00110 0.00170 -0.00279
Ba4 0.00153 0.00242 -0.00370
Ba5 0.00289 -0.00417 -0.00897

Br9 moved by 0.01500 0.00005 0.00000; energy -97443.204227
Mg1 -0.00123 -0.00072 0.00080
Fe1 0.01524 -0.03176 0.00164
Zn1 0.00082 -0.00036 0.00154
Br1 0.00771 -0.00570 0.00642
Br2 0.00669 -0.00088 0.00026
Br3 0.00138 -0.00044 -0.00080
Br4 0.00073 0.00251 -0.00069
Br5 0.00021 0.00023 -0.00067
Br6 0.00104 -0.00045 0.00107
Br7 -0.00068 0.00081 -0.00041
Br8 -0.00077 -0.00081 -0.00140
Br9 -0.03437 0.04606 -0.00484
Br10 -0.00132 -0.00112 0.00059
Br11 -0.00182 0.00138 0.00060
Br12 0.00416 -0.00378 -0.00127
Br13 0.00008 -0.00094 0.00071
Br14 0.00277 -0.00422 0.00275
Br15 0.00321 -0.00022 -0.00368
Br16 -0.00075 -0.00047 -0.00034
Br17 0.00026 -0.00012 0.00147
Br18 -0.00121 0.00166 -0.00030
Ag1 -0.00161 0.00020 -0.00032
Ba1 -0.00141 -0.00200 -0.00148
Ba2 -0.00009 -0.00121 0.00023
Ba3 -0.00087 0.00188 -0.00099
Ba4 0.00153 -0.00059 -0.00270
Ba5 0.00031 0.00105 0.00185

Br9 moved by -0.01500 -0.00005 0.00000; energy -97443.204216
Mg1 -0.00108 -0.00029 0.00095
Fe1 -0.01380 0.02951 -0.00399
Zn1 0.00107 -0.00041 0.00149
Br1 -0.00760 0.00708 -0.00703
Br2 -0.00593 0.00008 0.00662
Br3 -0.00268 -0.00237 0.00129
Br4 0.00051 0.00289 -0.00038
Br5 0.00050 0.00063 -0.00001
Br6 0.00044 0.00012 0.00021
Br7 -0.00028 0.00064 -0.00060
Br8 0.00002 -0.00084 -0.00081
Br9 0.03488 -0.04454 0.00540
Br10 -0.00071 0.00019 0.00028
Br11 -0.00008 -0.00168 0.00022
Br12 -0.00246 0.00496 0.00276
Br13 -0.00177 -0.00145 -0.00087
Br14 -0.00306 0.00521 -0.00363
Br15 0.00284 -0.00021 -0.00291
Br16 -0.00122 -0.00010 0.00046
Br17 -0.00019 0.00035 0.00112
Br18 0.00052 -0.00153 0.00097
Ag1 -0.00148 0.00087 -0.00161
Ba1 0.00168 -0.00062 -0.00150
Ba2 -0.00054 -0.00085 0.00114
Ba3 -0.00010 0.00158 -0.00103
Ba4 0.00046 0.00113 0.00006
Ba5 0.00005 -0.00036 0.00142

Br9 moved by -0.00145 0.01493 -0.00006; energy -97443.203453
Mg1 -0.00148 0.00040 -0.00047
Fe1 -0.03166 0.10134 -0.01268
Zn1 0.00057 -0.00143 0.00223
Br1 -0.00783 0.00384 -0.00630
Br2 -0.00282 -0.00193 0.00468
Br3 0.00148 -0.00045 -0.00059
Br4 0.00051 0.00409 -0.00043
Br5 0.00042 0.00140 0.00040
Br6 0.00043 0.00044 -0.00003
Br7 -0.00075 -0.00024 -0.00056
Br8 -0.00031 -0.00133 0.00156
Br9 0.05065 -0.13476 0.01862
Br10 -0.00049 0.00371 -0.00033
Br11 0.00113 0.00766 0.00498
Br12 -0.00446 0.00559 0.00416
Br13 -0.00090 -0.00172 -0.00005
Br14 -0.00677 0.00838 -0.00634
Br15 0.00309 -0.00057 -0.00406
Br16 -0.00151 0.00045 0.00144
Br17 -0.00053 0.00114 0.00102
Br18 0.00210 0.00733 -0.00465
Ag1 -0.00163 0.00160 -0.00105
Ba1 0.00032 -0.00117 -0.00128
Ba2 -0.00066 0.00037 0.00189
Ba3 -0.00160 0.00039 -0.00254
Ba4 0.00193 -0.00179 -0.00077
Ba5 0.00078 -0.00274 0.00116

Br9 moved by 0.00145 -0.01493 0.00006; energy -97443.203465
Mg1 -0.00083 -0.00134 0.00221
Fe1 0.02995 -0.09639 0.00920
Zn1 0.00137 0.00063 0.00081
Br1 0.00795 -0.00268 0.00575
Br2 0.00328 0.00117 0.00237
Br3 -0.00272 -0.00231 0.00104
Br4 0.00074 0.00133 -0.00063
Br5 0.00027 -0.00053 -0.00108
Br6 0.00105 -0.00078 0.00130
Br7 -0.00022 0.00168 -0.00051
Br8 -0.00043 -0.00030 -0.00373
Br9 -0.04721 0.12924 -0.01699
Br10 -0.00156 -0.00466 0.00119
Br11 -0.00290 -0.00773 -0.00397
Br12 0.00608 -0.00446 -0.00259
Br13 -0.00087 -0.00071 -0.00017
Br14 0.00657 -0.00744 0.00554
Br15 0.00294 0.00013 -0.00256
Br16 -0.00044 -0.00100 -0.00131
Br17 0.00061 -0.00090 0.00158
Br18 -0.00266 -0.00708 0.00516
Ag1 -0.00147 -0.00051 -0.00089
Ba1 0.00000 -0.00139 -0.00171
Ba2 0.00003 -0.00239 -0.00050
Ba3 0.00065 0.00303 0.00052
Ba4 0.00023 0.00198 -0.00209
Ba5 -0.00043 0.00337 0.00208

Br9 moved by -0.00226 -0.00302 0.01452; energy -97443.204214
Mg1 -0.00136 -0.00091 0.00058
Fe1 0.00804 -0.02964 0.00749
Zn1 0.00193 -0.00008 0.00150
Br1 0.00618 -0.00349 0.00239
Br2 -0.00279 0.00001 0.00459
Br3 -0.00284 -0.00246 0.00121
Br4 0.00055 0.00247 -0.00038
Br5 0.00045 0.00044 -0.00021
Br6 0.00101 -0.00024 0.00098
Br7 -0.00027 0.00113 0.00510
Br8 -0.00027 -0.00044 0.00235
Br9 -0.00854 0.03658 -0.03035
Br10 -0.00106 -0.00088 0.00037
Br11 -0.00065 0.00117 0.00036
Br12 -0.00103 0.00294 0.00132
Br13 -0.00045 -0.00113 0.00025
Br14 0.00328 -0.00405 0.00193
Br15 0.00286 -0.00026 -0.00303
Br16 -0.00100 -0.00027 0.00010
Br17 -0.00011 0.00004 0.00122
Br18 -0.00091 -0.00563 0.00289
Ag1 -0.00132 0.00093 -0.00153
Ba1 0.00017 -0.00134 -0.00084
Ba2 -0.00018 -0.00094 -0.00015
Ba3 -0.00056 0.00161 -0.00096
Ba4 -0.00108 0.00433 0.00169
Ba5 -0.00006 0.00010 0.00113

Br9 moved by 0.00226 0.00302 -0.01452; energy -97443.204219
Mg1 -0.00095 -0.00010 0.00118
Fe1 -0.00702 0.02703 -0.00939
Zn1 -0.00001 -0.00068 0.00151
Br1 -0.00600 0.00476 -0.00283
Br2 0.00337 -0.00080 0.00240
Br3 0.00153 -0.00034 -0.00074
Br4 0.00069 0.00291 -0.00069
Br5 0.00026 0.00042 -0.00046
Br6 0.00048 -0.00009 0.00031
Br7 -0.00068 0.00035 -0.00585
Br8 -0.00049 -0.00123 -0.00470
Br9 0.00944 -0.03464 0.03022
Br10 -0.00097 -0.00006 0.00049
Br11 -0.00125 -0.00148 0.00044
Br12 0.00279 -0.00185 0.00010
Br13 -0.00127 -0.00127 -0.00044
Br14 -0.00353 0.00504 -0.00284
Br15 0.00318 -0.00018 -0.00355
Br16 -0.00096 -0.00029 0.00002
Br17 0.00017 0.00019 0.00136
Br18 0.00025 0.00590 -0.00226
Ag1 -0.00178 0.00016 -0.00042
Ba1 0.00011 -0.00125 -0.00214
Ba2 -0.00045 -0.00113 0.00151
Ba3 -0.00041 0.00184 -0.00107
Ba4 0.00310 -0.00382 -0.00428
Ba5 0.00041 0.00061 0.00214

Br10 moved by 0.01500 0.00005 0.00000; energy -97443.204182
Mg1 -0.00213 0.00001 -0.00035
Fe1 0.00260 0.00135 -0.00143
Zn1 -0.00148 0.00008 0.00155
Br1 -0.00069 0.00135 -0.00031
Br2 0.00155 0.00106 0.00394
Br3 0.00075 -0.00316 -0.00191
Br4 0.00105 0.00280 -0.00071
Br5 -0.00039 0.00015 -0.00205
Br6 0.00151 0.00026 0.00172
Br7 -0.00045 0.00078 -0.00054
Br8 -0.00113 -0.00058 -0.00127
Br9 0.00010 0.00144 0.00021
Br10 -0.03878 -0.00678 0.00636
Br11 0.00082 -0.00156 0.00212
Br12 -0.00047 0.00175 0.00027
Br13 -0.00050 -0.00127 0.00005
Br14 0.00344 0.00101 0.00115
Br15 0.00360 -0.00082 -0.00256
Br16 0.00001 -0.00068 -0.00051
Br17 0.01218 -0.00207 0.00264
Br18 0.00220 -0.00220 -0.00089
Ag1 -0.00193 0.00059 -0.00063
Ba1 -0.00306 -0.00499 -0.00124
Ba2 0.00021 -0.00082 0.00108
Ba3 0.00111 0.00230 -0.00130
Ba4 0.01719 0.00952 -0.00957
Ba5 0.00269 0.00049 0.00422

Br10 moved by -0.01500 -0.00005 0.00000; energy -97443.204215
Mg1 -0.00018 -0.00102 0.00211
Fe1 -0.00144 -0.00400 -0.00089
Zn1 0.00334 -0.00085 0.00146
Br1 0.00094 -0.00006 -0.00013
Br2 -0.00100 -0.00180 0.00307
Br3 -0.00197 0.00042 0.00237
Br4 0.00019 0.00259 -0.00035
Br5 0.00108 0.00071 0.00140
Br6 -0.00004 -0.00059 -0.00045
Br7 -0.00051 0.00068 -0.00044
Br8 0.00038 -0.00107 -0.00097
Br9 0.00073 0.00040 0.00018
Br10 0.03623 0.00517 -0.00489
Br11 -0.00269 0.00127 -0.00127
Br12 0.00224 -0.00060 0.00113
Br13 -0.00123 -0.00113 -0.00024
Br14 -0.00369 0.00006 -0.00201
Br15 0.00246 0.00039 -0.00402
Br16 -0.00198 0.00010 0.00061
Br17 -0.01248 0.00236 -0.00010
Br18 -0.00286 0.00231 0.00153
Ag1 -0.00117 0.00048 -0.00130
Ba1 0.00331 0.00239 -0.00176
Ba2 -0.00085 -0.00126 0.00029
Ba3 -0.00217 0.00122 -0.00083
Ba4 -0.01433 -0.00839 0.00649
Ba5 -0.00235 0.00023 -0.00097

Br10 moved by -0.00145 0.01493 -0.00006; energy -97443.204351
Mg1 -0.00112 -0.00022 0.00183
Fe1 0.00569 -0.01097 -0.00038
Zn1 0.00109 0.00047 0.00112
Br1 0.00098 0.00529 0.00181
Br2 0.00045 0.00093 0.00378
Br3 -0.00269 0.00072 0.00306
Br4 0.00077 0.00222 -0.00105
Br5 0.00043 -0.00093 -0.00105
Br6 0.00089 -0.00073 0.00116
Br7 -0.00046 0.00100 -0.00056
Br8 -0.00008 -0.00025 -0.00186
Br9 -0.00021 0.00501 0.00053
Br10 -0.00330 -0.01719 0.00456
Br11 -0.00303 0.00106 -0.00167
Br12 0.00187 0.00747 -0.00534
Br13 -0.00108 -0.00073 -0.00033
Br14 0.00074 0.00069 0.00012
Br15 0.00286 0.00049 -0.00304
Br16 -0.00108 -0.00093 -0.00114
Br17 -0.00137 -0.00148 0.00184
Br18 -0.00351 0.00160 0.00214
Ag1 -0.00133 -0.00005 -0.00111
Ba1 -0.00219 -0.00204 -0.00159
Ba2 -0.00057 -0.00191 0.00048
Ba3 -0.00055 0.00353 -0.00142
Ba4 0.00665 0.00425 -0.00467
Ba5 0.00016 0.00272 0.00279

Br10 moved by 0.00145 -0.01493 0.00006; energy -97443.204361
Mg1 -0.00120 -0.00080 -0.00008
Fe1 -0.00465 0.00849 -0.00197
Zn1 0.00079 -0.00123 0.00191
Br1 -0.00078 -0.00418 -0.00233
Br2 0.00008 -0.00172 0.00322
Br3 0.00142 -0.00346 -0.00257
Br4 0.00048 0.00317 -0.00003
Br5 0.00028 0.00181 0.00041
Br6 0.00059 0.00041 0.00012
Br7 -0.00050 0.00045 -0.00042
Br8 -0.00066 -0.00142 -0.00038
Br9 0.00106 -0.00315 -0.00013
Br10 0.00128 0.01643 -0.00363
Br11 0.00117 -0.00133 0.00253
Br12 -0.00016 -0.00654 0.00696
Br13 -0.00065 -0.00167 0.00014
Br14 -0.00104 0.00035 -0.00103
Br15 0.00319 -0.00093 -0.00355
Br16 -0.00090 0.00036 0.00125
Br17 0.00148 0.00169 0.00075
Br18 0.00289 -0.00144 -0.00151
Ag1 -0.00177 0.00113 -0.00083
Ba1 0.00245 -0.00060 -0.00140
Ba2 -0.00006 -0.00017 0.00089
Ba3 -0.00050 0.00000 -0.00074
Ba4 -0.00450 -0.00364 0.00198
Ba5 0.00019 -0.00202 0.00046

Br10 moved by -0.00226 -0.00302 0.01452; energy -97443.204147
Mg1 -0.00118 -0.00032 -0.00081
Fe1 -0.00186 0.00228 0.00198
Zn1 0.00126 0.00001 0.00071
Br1 -0.00013 0.00089 -0.00079
Br2 -0.00041 -0.00201 0.00314
Br3 -0.00265 0.00053 0.00202
Br4 -0.00008 0.00244 0.00045
Br5 -0.00254 0.00023 0.01042
Br6 0.00141 0.00043 0.00150
Br7 -0.00031 0.00061 -0.00006
Br8 -0.00108 -0.00087 0.00115
Br9 0.00075 -0.00071 -0.00005
Br10 0.01097 0.00818 -0.04318
Br11 0.00082 -0.00151 0.00145
Br12 0.00046 -0.00657 0.00510
Br13 -0.00089 -0.00129 0.00035
Br14 0.00193 0.00089 -0.00063
Br15 0.00310 -0.00104 -0.00202
Br16 -0.00013 -0.00013 0.00190
Br17 -0.00129 0.00139 -0.00065
Br18 -0.00089 0.00147 -0.00008
Ag1 -0.00162 0.00058 -0.00138
Ba1 0.00161 -0.00056 0.00052
Ba2 -0.00021 -0.00207 -0.00112
Ba3 -0.00109 0.00147 0.00015
Ba4 -0.00829 -0.00495 0.00610
Ba5 0.00234 0.00065 0.01385

Br10 moved by 0.00226 0.00302 -0.01452; energy -97443.204130
Mg1 -0.00113 -0.00068 0.00258
Fe1 0.00300 -0.00498 -0.00424
Zn1 0.00062 -0.00079 0.00231
Br1 0.00038 0.00042 0.00036
Br2 0.00095 0.00125 0.00387
Br3 0.00140 -0.00326 -0.00157
Br4 0.00130 0.00294 -0.00151
Br5 0.00332 0.00062 -0.01138
Br6 0.00007 -0.00077 -0.00021
Br7 -0.00065 0.00084 -0.00092
Br8 0.00033 -0.00076 -0.00335
Br9 0.00008 0.00256 0.00045
Br10 -0.01352 -0.00933 0.04342
Br11 -0.00270 0.00123 -0.00065
Br12 0.00129 0.00751 -0.00361
Br13 -0.00084 -0.00111 -0.00056
Br14 -0.00223 0.00017 -0.00030
Br15 0.00295 0.00062 -0.00457
Br16 -0.00182 -0.00044 -0.00177
Br17 0.00142 -0.00118 0.00323
Br18 0.00017 -0.00129 0.00076
Ag1 -0.00148 0.00049 -0.00057
Ba1 -0.00135 -0.00207 -0.00348
Ba2 -0.00041 0.00001 0.00247
Ba3 -0.00005 0.00214 -0.00242
Ba4 0.01074 0.00578 -0.00886
Ba5 -0.00183 0.00007 -0.00949

Br11 moved by 0.01500 0.00005 0.00000; energy -97443.204042
Mg1 0.00129 -0.00111 0.00151
Fe1 0.01752 0.01139 0.01214
Zn1 0.00124 -0.00101 0.00155
Br1 0.00231 -0.00011 0.00049
Br2 0.00017 -0.00043 0.00330
Br3 0.00032 -0.00161 0.00020
Br4 0.00810 0.00674 0.00278
Br5 0.00051 0.00037 -0.00041
Br6 0.00105 -0.00046 0.00136
Br7 -0.00114 0.00092 -0.00074
Br8 -0.00035 -0.00091 -0.00130
Br9 -0.00044 0.00292 0.00080
Br10 0.00072 -0.00238 0.00210
Br11 -0.05728 -0.01536 -0.02141
Br12 0.02202 0.00683 -0.00152
Br13 0.00812 -0.00819 0.00275
Br14 -0.00164 0.00173 -0.00093
Br15 0.00309 -0.00019 -0.00282
Br16 -0.00284 0.00068 0.00208
Br17 0.00080 0.00127 0.00044
Br18 -0.00447 -0.00028 0.00257
Ag1 -0.00123 0.00042 -0.00106
Ba1 -0.00008 -0.00148 -0.00169
Ba2 -0.00143 -0.00136 -0.00003
Ba3 -0.00145 0.00154 -0.00187
Ba4 0.00238 0.00022 -0.00182
Ba5 0.00271 -0.00015 0.00154

Br11 moved by -0.01500 -0.00005 0.00000; energy -97443.204067
Mg1 -0.00351 0.00004 0.00040
Fe1 -0.01698 -0.01470 -0.01542
Zn1 0.00065 0.00024 0.00146
Br1 -0.00206 0.00136 -0.00094
Br2 0.00036 -0.00036 0.00370
Br3 -0.00155 -0.00116 0.00024
Br4 -0.00663 -0.00124 -0.00372
Br5 0.00021 0.00049 -0.00027
Br6 0.00043 0.00014 -0.00009
Br7 0.00020 0.00058 -0.00028
Br8 -0.00039 -0.00074 -0.00093
Br9 0.00130 -0.00103 -0.00038
Br10 -0.00278 0.00148 -0.00127
Br11 0.05607 0.01597 0.02290
Br12 -0.02088 -0.00596 0.00299
Br13 -0.00974 0.00564 -0.00288
Br14 0.00133 -0.00075 0.00002
Br15 0.00296 -0.00025 -0.00376
Br16 0.00086 -0.00129 -0.00208
Br17 -0.00073 -0.00101 0.00211
Br18 0.00381 0.00046 -0.00178
Ag1 -0.00186 0.00065 -0.00087
Ba1 0.00065 -0.00120 -0.00145
Ba2 0.00078 -0.00071 0.00138
Ba3 0.00049 0.00192 -0.00014
Ba4 -0.00039 0.00037 -0.00078
Ba5 -0.00259 0.00104 0.00183

Br11 moved by -0.00145 0.01493 -0.00006; energy -97443.204102
Mg1 -0.00480 0.00795 -0.00975
Fe1 0.01187 0.01524 0.01156
Zn1 0.00052 -0.00093 0.00097
Br1 0.00068 0.00038 0.00025
Br2 0.00044 -0.00001 0.00370
Br3 -0.00097 -0.00069 0.00025
Br4 0.00315 0.00366 0.00061
Br5 0.00030 -0.00006 -0.00018
Br6 0.00081 -0.00066 0.00065
Br7 0.00036 0.00384 -0.00321
Br8 -0.00024 -0.00015 -0.00062
Br9 0.00198 0.00845 0.00332
Br10 -0.00262 0.00079 -0.00116
Br11 -0.01069 -0.05168 -0.00729
Br12 0.00538 -0.00044 -0.00013
Br13 -0.00741 0.00357 -0.00261
Br14 0.00115 0.01137 0.00065
Br15 0.00302 0.00026 -0.00301
Br16 -0.00073 0.00019 0.00448
Br17 0.00088 0.00075 0.00056
Br18 -0.00019 -0.00266 0.00178
Ag1 -0.00143 0.00028 -0.00067
Ba1 -0.00180 0.00064 -0.00061
Ba2 -0.00008 -0.00095 0.00087
Ba3 -0.00076 0.00122 -0.00094
Ba4 0.00146 -0.00094 -0.00106
Ba5 -0.00027 0.00056 0.00157

Br11 moved by 0.00145 -0.01493 0.00006; energy -97443.204104
Mg1 0.00262 -0.00897 0.01191
Fe1 -0.01119 -0.01783 -0.01429
Zn1 0.00136 0.00017 0.00204
Br1 -0.00046 0.00087 -0.00070
Br2 0.00010 -0.00076 0.00331
Br3 -0.00027 -0.00207 0.00019
Br4 -0.00191 0.00171 -0.00168
Br5 0.00041 0.00091 -0.00050
Br6 0.00066 0.00033 0.00062
Br7 -0.00133 -0.00243 0.00228
Br8 -0.00050 -0.00150 -0.00161
Br9 -0.00119 -0.00684 -0.00301
Br10 0.00056 -0.00171 0.00199
Br11 0.00904 0.05122 0.00793
Br12 -0.00356 0.00159 0.00155
Br13 0.00581 -0.00604 0.00247
Br14 -0.00140 -0.00992 -0.00151
Br15 0.00303 -0.00069 -0.00357
Br16 -0.00123 -0.00080 -0.00437
Br17 -0.00079 -0.00050 0.00200
Br18 -0.00050 0.00283 -0.00099
Ag1 -0.00167 0.00079 -0.00127
Ba1 0.00209 -0.00322 -0.00240
Ba2 -0.00054 -0.00113 0.00050
Ba3 -0.00019 0.00224 -0.00107
Ba4 0.00053 0.00152 -0.00154
Ba5 0.00053 0.00021 0.00174

Br11 moved by -0.00226 -0.00302 0.01452; energy -97443.204023
Mg1 0.00247 -0.00810 0.01408
Fe1 0.00591 0.00437 0.01087
Zn1 0.00129 -0.00104 0.00173
Br1 0.00126 0.00036 0.00125
Br2 0.00029 0.00043 0.00381
Br3 -0.00046 -0.00121 -0.00001
Br4 0.00383 0.00452 0.00007
Br5 0.00036 -0.00006 0.00008
Br6 0.00127 -0.00075 0.00195
Br7 -0.00217 -0.00452 0.00396
Br8 -0.00089 -0.00085 -0.00025
Br9 0.00042 0.00343 0.00037
Br10 0.00065 -0.00227 0.00138
Br11 -0.01093 0.00368 -0.06457
Br12 -0.00335 -0.00108 -0.00382
Br13 0.00349 -0.00438 -0.00039
Br14 -0.00073 0.00006 -0.00213
Br15 0.00320 0.00002 -0.00291
Br16 -0.00095 0.00484 0.01201
Br17 -0.00085 -0.00118 0.00234
Br18 -0.00123 0.00292 0.02423
Ag1 -0.00133 0.00014 -0.00233
Ba1 -0.00153 -0.00118 0.00184
Ba2 -0.00054 -0.00120 -0.00120
Ba3 -0.00156 0.00157 -0.00265
Ba4 0.00210 0.00108 -0.00329
Ba5 -0.00004 0.00041 0.00359

Br11 moved by 0.00226 0.00302 -0.01452; energy -97443.204009
Mg1 -0.00421 0.00647 -0.01118
Fe1 -0.00518 -0.00735 -0.01347
Zn1 0.00059 0.00027 0.00129
Br1 -0.00102 0.00091 -0.00171
Br2 0.00025 -0.00120 0.00320
Br3 -0.00078 -0.00155 0.00045
Br4 -0.00257 0.00088 -0.00116
Br5 0.00035 0.00091 -0.00076
Br6 0.00021 0.00042 -0.00066
Br7 0.00118 0.00586 -0.00487
Br8 0.00014 -0.00081 -0.00198
Br9 0.00042 -0.00155 0.00005
Br10 -0.00268 0.00133 -0.00052
Br11 0.00866 -0.00293 0.06502
Br12 0.00518 0.00223 0.00519
Br13 -0.00524 0.00200 0.00014
Br14 0.00043 0.00094 0.00122
Br15 0.00285 -0.00045 -0.00368
Br16 -0.00101 -0.00527 -0.01159
Br17 0.00094 0.00143 0.00022
Br18 0.00051 -0.00289 -0.02428
Ag1 -0.00179 0.00094 0.00038
Ba1 0.00194 -0.00146 -0.00489
Ba2 -0.00007 -0.00087 0.00258
Ba3 0.00058 0.00189 0.00062
Ba4 -0.00008 -0.00049 0.00066
Ba5 0.00036 0.00034 -0.00028

Br12 moved by 0.01500 0.00005 0.00000; energy -97443.203975
Mg1 -0.00292 0.00086 0.00004
Fe1 0.02552 -0.00518 -0.02166
Zn1 -0.00012 0.00042 0.00105
Br1 -0.00338 0.00006 -0.00174
Br2 0.00051 -0.00008 0.00372
Br3 -0.00061 -0.00062 0.00011
Br4 0.00507 -0.00076 -0.00217
Br5 -0.00015 -0.00045 -0.00216
Br6 0.00092 -0.00009 0.00043
Br7 0.00171 -0.00122 0.00133
Br8 -0.00070 -0.00086 -0.00129
Br9 0.00376 -0.00409 -0.00230
Br10 -0.00237 0.00042 -0.00003
Br11 0.02082 0.00656 0.00067
Br12 -0.06835 -0.00188 0.02373
Br13 0.00824 0.00124 -0.00268
Br14 0.00067 0.00051 -0.00009
Br15 0.00340 -0.00047 -0.00379
Br16 -0.00086 -0.00013 0.00027
Br17 0.00057 -0.00040 0.00143
Br18 0.00171 0.00157 -0.00051
Ag1 -0.00188 0.00083 -0.00099
Ba1 0.00483 -0.00163 0.00225
Ba2 0.00008 -0.00239 0.00259
Ba3 -0.00057 0.00207 -0.00039
Ba4 0.00082 0.00052 -0.00055
Ba5 0.00330 0.00519 0.00274

Br12 moved by -0.01500 -0.00005 0.00000; energy -97443.203953
Mg1 0.00064 -0.00187 0.00171
Fe1 -0.02333 0.00240 0.01779
Zn1 0.00199 -0.00121 0.00197
Br1 0.00360 0.00123 0.00138
Br2 0.00002 -0.00070 0.00327
Br3 -0.00060 -0.00213 0.00033
Br4 -0.00392 0.00627 0.00116
Br5 0.00088 0.00130 0.00144
Br6 0.00056 -0.00024 0.00084
Br7 -0.00265 0.00263 -0.00228
Br8 -0.00004 -0.00080 -0.00096
Br9 -0.00288 0.00585 0.00266
Br10 0.00034 -0.00140 0.00092
Br11 -0.02209 -0.00658 0.00010
Br12 0.06925 0.00293 -0.02058
Br13 -0.01025 -0.00377 0.00257
Br14 -0.00097 0.00054 -0.00081
Br15 0.00266 0.00005 -0.00279
Br16 -0.00112 -0.00044 -0.00016
Br17 -0.00050 0.00065 0.00115
Br18 -0.00240 -0.00139 0.00117
Ag1 -0.00121 0.00025 -0.00094
Ba1 -0.00503 -0.00090 -0.00560
Ba2 -0.00076 0.00030 -0.00120
Ba3 -0.00041 0.00139 -0.00162
Ba4 0.00120 0.00007 -0.00205
Ba5 -0.00297 -0.00444 0.00053

Br12 moved by -0.00145 0.01493 -0.00006; energy -97443.204204
Mg1 -0.00082 0.00060 0.00086
Fe1 -0.00109 0.00502 0.00037
Zn1 0.00031 -0.00129 0.00147
Br1 0.00025 -0.00058 0.00466
Br2 0.00015 -0.00022 0.00359
Br3 -0.00022 0.00198 -0.00019
Br4 -0.00262 0.00537 0.00102
Br5 0.00016 0.00003 0.00083
Br6 0.00067 -0.00061 0.00053
Br7 -0.00251 0.00224 -0.00250
Br8 -0.00063 -0.00014 -0.00016
Br9 -0.00421 0.00597 0.00315
Br10 0.00028 0.00665 -0.00519
Br11 0.00331 -0.00119 -0.00040
Br12 0.00511 -0.03713 -0.00420
Br13 0.00155 -0.00135 -0.00083
Br14 0.00064 0.00066 -0.00060
Br15 0.00299 0.00040 -0.00295
Br16 -0.00076 -0.00061 0.00023
Br17 -0.00012 0.00009 0.00123
Br18 -0.00152 -0.00090 0.00108
Ag1 -0.00156 0.00010 -0.00077
Ba1 -0.00248 0.00048 -0.00265
Ba2 -0.00045 0.00087 -0.00133
Ba3 0.00019 0.00108 -0.00074
Ba4 0.00013 -0.00062 -0.00136
Ba5 0.00323 0.01312 0.00487

Br12 moved by 0.00145 -0.01493 0.00006; energy -97443.204194
Mg1 -0.00148 -0.00161 0.00092
Fe1 0.00211 -0.00755 -0.00256
Zn1 0.00157 0.00053 0.00153
Br1 0.00000 0.00190 -0.00501
Br2 0.00039 -0.00055 0.00341
Br3 -0.00106 -0.00487 0.00065
Br4 0.00378 0.00005 -0.00205
Br5 0.00055 0.00083 -0.00150
Br6 0.00081 0.00028 0.00075
Br7 0.00160 -0.00080 0.00157
Br8 -0.00013 -0.00151 -0.00205
Br9 0.00514 -0.00419 -0.00280
Br10 -0.00227 -0.00742 0.00591
Br11 -0.00529 0.00087 0.00120
Br12 -0.00346 0.03743 0.00508
Br13 -0.00327 -0.00103 0.00063
Br14 -0.00092 0.00040 -0.00032
Br15 0.00306 -0.00082 -0.00362
Br16 -0.00119 0.00004 -0.00011
Br17 0.00019 0.00013 0.00135
Br18 0.00082 0.00106 -0.00040
Ag1 -0.00154 0.00097 -0.00117
Ba1 0.00276 -0.00311 -0.00033
Ba2 -0.00020 -0.00296 0.00277
Ba3 -0.00114 0.00237 -0.00127
Ba4 0.00186 0.00121 -0.00126
Ba5 -0.00267 -0.01162 -0.00128

Br12 moved by -0.00226 -0.00302 0.01452; energy -97443.203965
Mg1 -0.00079 -0.00200 0.00099
Fe1 -0.02177 0.00167 0.02719
Zn1 0.00222 -0.00098 0.00185
Br1 0.00232 0.00504 0.02012
Br2 0.00023 -0.00001 0.00365
Br3 -0.00118 -0.00246 0.00005
Br4 -0.00229 0.00485 -0.00020
Br5 -0.00031 0.00299 0.00598
Br6 0.00068 -0.00028 0.00171
Br7 0.00210 -0.00139 0.00248
Br8 -0.00053 -0.00079 -0.00022
Br9 -0.00116 0.00384 0.00097
Br10 -0.00144 -0.00798 0.00465
Br11 -0.00768 -0.00209 -0.00451
Br12 0.03238 0.00610 -0.06473
Br13 -0.00722 -0.00258 0.00047
Br14 -0.00083 0.00080 -0.00118
Br15 0.00277 -0.00024 -0.00254
Br16 -0.00082 -0.00044 0.00018
Br17 -0.00010 -0.00026 0.00115
Br18 -0.00139 -0.00157 0.00186
Ag1 -0.00141 0.00073 -0.00215
Ba1 0.00617 -0.00229 0.00536
Ba2 0.00030 -0.00066 -0.00071
Ba3 -0.00021 0.00124 -0.00268
Ba4 0.00127 0.00024 -0.00274
Ba5 -0.00133 -0.00147 0.00300

Br12 moved by 0.00226 0.00302 -0.01452; energy -97443.203943
Mg1 -0.00153 0.00098 0.00078
Fe1 0.02484 -0.00464 -0.03119
Zn1 -0.00035 0.00022 0.00117
Br1 -0.00213 -0.00393 -0.02107
Br2 0.00031 -0.00075 0.00336
Br3 -0.00005 -0.00031 0.00038
Br4 0.00353 0.00054 -0.00091
Br5 0.00100 -0.00204 -0.00648
Br6 0.00079 -0.00004 -0.00043
Br7 -0.00301 0.00280 -0.00342
Br8 -0.00020 -0.00087 -0.00202
Br9 0.00200 -0.00199 -0.00056
Br10 -0.00060 0.00717 -0.00383
Br11 0.00570 0.00181 0.00538
Br12 -0.03212 -0.00440 0.06798
Br13 0.00542 0.00017 -0.00071
Br14 0.00053 0.00024 0.00027
Br15 0.00327 -0.00021 -0.00405
Br16 -0.00115 -0.00012 -0.00007
Br17 0.00017 0.00047 0.00144
Br18 0.00070 0.00173 -0.00119
Ag1 -0.00169 0.00035 0.00020
Ba1 -0.00611 -0.00031 -0.00845
Ba2 -0.00100 -0.00160 0.00235
Ba3 -0.00074 0.00222 0.00065
Ba4 0.00072 0.00034 0.00012
Ba5 0.00168 0.00215 0.00031

Br13 moved by 0.01500 0.00005 0.00000; energy -97443.204057
Mg1 0.01816 -0.01443 -0.01308
Fe1 -0.00298 -0.00184 -0.00121
Zn1 0.00198 0.00064 0.00154
Br1 0.00007 0.00064 0.00019
Br2 -0.00009 -0.00035 0.00326
Br3 0.00341 -0.00587 -0.00009
Br4 -0.00040 0.00323 -0.00039
Br5 0.00044 0.00095 -0.00011
Br6 -0.00068 -0.00050 -0.00246
Br7 0.00916 0.00330 -0.00473
Br8 0.00017 -0.00099 -0.00105
Br9 0.00133 0.00099 0.00077
Br10 -0.00065 -0.00065 0.00043
Br11 0.00793 -0.00580 0.00507
Br12 0.01026 0.00392 -0.00375
Br13 -0.05549 0.01563 0.01666
Br14 0.00006 0.00162 -0.00020
Br15 0.00235 -0.00075 -0.00275
Br16 -0.00073 -0.00097 -0.00042
Br17 -0.00007 0.00029 0.00117
Br18 -0.00002 0.00037 0.00049
Ag1 -0.00130 -0.00021 -0.00024
Ba1 0.00181 0.00004 -0.00438
Ba2 0.00580 -0.00250 0.00620
Ba3 -0.00024 0.00224 -0.00102
Ba4 0.00087 0.00045 -0.00155
Ba5 -0.00115 0.00058 0.00164

Br13 moved by -0.01500 -0.00005 0.00000; energy -97443.204081
Mg1 -0.02126 0.01432 0.01578
Fe1 0.00410 -0.00076 -0.00108
Zn1 -0.00010 -0.00140 0.00146
Br1 0.00015 0.00063 -0.00063
Br2 0.00063 -0.00041 0.00376
Br3 -0.00455 0.00297 0.00052
Br4 0.00162 0.00210 -0.00069
Br5 0.00026 -0.00009 -0.00057
Br6 0.00217 0.00016 0.00367
Br7 -0.01034 -0.00189 0.00386
Br8 -0.00091 -0.00067 -0.00118
Br9 -0.00053 0.00084 -0.00040
Br10 -0.00138 -0.00029 0.00043
Br11 -0.00993 0.00568 -0.00431
Br12 -0.00823 -0.00269 0.00507
Br13 0.05420 -0.01884 -0.01808
Br14 -0.00033 -0.00058 -0.00071
Br15 0.00369 0.00034 -0.00386
Br16 -0.00123 0.00040 0.00054
Br17 0.00014 -0.00007 0.00141
Br18 -0.00066 -0.00020 0.00018
Ag1 -0.00181 0.00129 -0.00171
Ba1 -0.00158 -0.00268 0.00144
Ba2 -0.00605 0.00032 -0.00447
Ba3 -0.00071 0.00123 -0.00099
Ba4 0.00112 0.00013 -0.00106
Ba5 0.00152 0.00014 0.00162

Br13 moved by -0.00145 0.01493 -0.00006; energy -97443.204047
Mg1 -0.02019 0.01674 0.01621
Fe1 0.00187 0.00048 0.00030
Zn1 0.00220 -0.00553 0.00177
Br1 0.00029 0.00052 -0.00073
Br2 0.00059 -0.00062 0.00442
Br3 -0.00511 0.00439 0.00032
Br4 0.00172 0.01434 0.00002
Br5 0.00039 0.00003 -0.00041
Br6 0.00076 -0.00095 0.00334
Br7 -0.00026 -0.00016 -0.00068
Br8 -0.00045 -0.00052 -0.00120
Br9 0.00058 0.00044 0.00015
Br10 -0.00112 0.00001 0.00042
Br11 -0.00880 0.00460 -0.00357
Br12 0.00247 0.00030 0.00014
Br13 0.02208 -0.05490 -0.00117
Br14 0.00236 0.00459 0.00037
Br15 0.00210 0.00564 -0.00714
Br16 -0.00130 0.00032 0.00049
Br17 -0.00010 0.00084 0.00114
Br18 -0.00052 -0.00002 -0.00021
Ag1 -0.00197 0.00086 -0.00064
Ba1 0.00191 0.00910 -0.01355
Ba2 -0.00016 0.00028 0.00142
Ba3 -0.00039 0.00051 -0.00135
Ba4 0.00108 -0.00025 -0.00151
Ba5 -0.00002 -0.00105 0.00165

Br13 moved by 0.00145 -0.01493 0.00006; energy -97443.204082
Mg1 0.01700 -0.01742 -0.01372
Fe1 -0.00074 -0.00309 -0.00263
Zn1 -0.00031 0.00478 0.00124
Br1 -0.00005 0.00075 0.00029
Br2 -0.00006 -0.00014 0.00258
Br3 0.00405 -0.00726 0.00010
Br4 -0.00043 -0.00865 -0.00106
Br5 0.00032 0.00083 -0.00027
Br6 0.00072 0.00059 -0.00214
Br7 -0.00065 0.00164 -0.00032
Br8 -0.00029 -0.00112 -0.00102
Br9 0.00026 0.00142 0.00025
Br10 -0.00091 -0.00096 0.00043
Br11 0.00675 -0.00478 0.00432
Br12 -0.00075 0.00078 0.00131
Br13 -0.02303 0.05205 0.00070
Br14 -0.00276 -0.00369 -0.00131
Br15 0.00397 -0.00621 0.00071
Br16 -0.00066 -0.00090 -0.00037
Br17 0.00017 -0.00063 0.00143
Br18 -0.00018 0.00018 0.00088
Ag1 -0.00113 0.00020 -0.00130
Ba1 -0.00155 -0.01155 0.01014
Ba2 -0.00048 -0.00238 -0.00007
Ba3 -0.00058 0.00297 -0.00067
Ba4 0.00092 0.00084 -0.00109
Ba5 0.00038 0.00179 0.00160

Br13 moved by -0.00226 -0.00302 0.01452; energy -97443.204020
Mg1 -0.01573 0.00988 0.01644
Fe1 0.00030 -0.00157 -0.00301
Zn1 0.00082 -0.00034 0.00276
Br1 -0.00012 0.00076 0.00083
Br2 0.00067 0.00084 0.00672
Br3 -0.00171 -0.00042 -0.00057
Br4 0.00086 0.00205 -0.00189
Br5 0.00060 0.00107 -0.00023
Br6 -0.00007 0.00211 0.01675
Br7 -0.00618 -0.00032 0.00117
Br8 -0.00008 -0.00130 -0.00081
Br9 0.00099 0.00114 0.00060
Br10 -0.00091 -0.00075 0.00087
Br11 0.00185 -0.00231 0.00014
Br12 -0.00353 -0.00091 0.00160
Br13 0.02078 0.00654 -0.05894
Br14 -0.00039 0.00025 -0.00099
Br15 0.00367 -0.00573 0.00030
Br16 -0.00141 0.00028 0.00010
Br17 0.00011 -0.00129 0.00215
Br18 -0.00004 -0.00017 0.00112
Ag1 -0.00138 0.00140 -0.00240
Ba1 -0.00291 -0.01116 0.01240
Ba2 0.00373 -0.00167 0.00628
Ba3 -0.00046 0.00077 -0.00199
Ba4 0.00045 -0.00011 -0.00217
Ba5 0.00009 0.00095 0.00278

Br13 moved by 0.00226 0.00302 -0.01452; energy -97443.204010
Mg1 0.01277 -0.01028 -0.01439
Fe1 0.00081 -0.00106 0.00065
Zn1 0.00105 -0.00045 0.00024
Br1 0.00037 0.00051 -0.00128
Br2 -0.00014 -0.00164 0.00018
Br3 0.00045 -0.00233 0.00103
Br4 0.00037 0.00327 0.00084
Br5 0.00011 -0.00021 -0.00046
Br6 0.00152 -0.00233 -0.01518
Br7 0.00518 0.00178 -0.00217
Br8 -0.00067 -0.00035 -0.00142
Br9 -0.00016 0.00070 -0.00020
Br10 -0.00111 -0.00019 0.00000
Br11 -0.00372 0.00203 0.00074
Br12 0.00533 0.00203 -0.00014
Br13 -0.02231 -0.01019 0.05889
Br14 0.00011 0.00083 0.00009
Br15 0.00241 0.00516 -0.00680
Br16 -0.00055 -0.00085 0.00000
Br17 -0.00006 0.00156 0.00044
Br18 -0.00067 0.00033 -0.00045
Ag1 -0.00172 -0.00033 0.00048
Ba1 0.00339 0.00932 -0.01639
Ba2 -0.00411 -0.00044 -0.00473
Ba3 -0.00052 0.00267 -0.00001
Ba4 0.00157 0.00070 -0.00044
Ba5 0.00027 -0.00024 0.00049

Br14 moved by 0.01500 0.00005 0.00000; energy -97443.203730
Mg1 0.00096 -0.00072 0.00120
Fe1 0.00015 -0.00204 -0.00110
Zn1 0.06588 -0.00483 0.01944
Br1 0.00101 0.00124 0.00063
Br2 -0.00042 -0.00022 0.00353
Br3 0.00443 -0.00182 0.00204
Br4 0.00669 -0.00142 0.00175
Br5 0.00138 0.00112 -0.00068
Br6 0.00073 -0.00034 0.00046
Br7 -0.00026 -0.00040 -0.00113
Br8 0.00035 -0.00126 -0.00157
Br9 0.00334 -0.00544 0.00281
Br10 0.00252 0.00076 0.00336
Br11 -0.00242 0.00107 -0.00017
Br12 0.00169 0.00141 0.00032
Br13 -0.00068 0.00141 0.00022
Br14 -0.10070 0.00739 -0.02596
Br15 0.00766 0.00214 0.00853
Br16 -0.00218 -0.00003 -0.00056
Br17 0.00601 -0.00408 -0.00830
Br18 -0.00111 0.00004 0.00083
Ag1 -0.00032 0.00026 -0.00080
Ba1 -0.00024 -0.00048 -0.00123
Ba2 -0.00229 -0.00273 -0.00009
Ba3 -0.00231 0.00266 -0.00178
Ba4 0.00454 0.00100 -0.00197
Ba5 0.00556 0.00531 0.00025

Br14 moved by -0.01500 -0.00005 0.00000; energy -97443.203759
Mg1 -0.00327 -0.00029 0.00057
Fe1 0.00093 -0.00052 -0.00125
Zn1 -0.05885 0.00362 -0.01447
Br1 -0.00078 0.00001 -0.00109
Br2 0.00096 -0.00056 0.00347
Br3 -0.00556 -0.00094 -0.00157
Br4 -0.00540 0.00674 -0.00278
Br5 -0.00067 -0.00026 0.00003
Br6 0.00075 0.00001 0.00081
Br7 -0.00069 0.00188 0.00016
Br8 -0.00110 -0.00039 -0.00064
Br9 -0.00250 0.00732 -0.00244
Br10 -0.00460 -0.00174 -0.00256
Br11 0.00055 -0.00127 0.00101
Br12 0.00006 -0.00032 0.00111
Br13 -0.00106 -0.00379 -0.00041
Br14 0.09558 -0.00555 0.02294
Br15 -0.00161 -0.00256 -0.01504
Br16 0.00022 -0.00052 0.00068
Br17 -0.00586 0.00424 0.01074
Br18 0.00043 0.00013 -0.00016
Ag1 -0.00279 0.00082 -0.00114
Ba1 0.00053 -0.00213 -0.00175
Ba2 0.00168 0.00067 0.00146
Ba3 0.00136 0.00079 -0.00023
Ba4 -0.00258 -0.00043 -0.00064
Ba5 -0.00573 -0.00495 0.00323

Br14 moved by -0.00145 0.01493 -0.00006; energy -97443.204233
Mg1 -0.00095 -0.00142 0.00103
Fe1 -0.00152 -0.00172 -0.00333
Zn1 -0.01359 0.00152 -0.00422
Br1 0.00030 0.00046 -0.00006
Br2 0.00018 -0.00014 0.00322
Br3 0.00119 -0.00126 0.00026
Br4 -0.00223 0.00581 -0.00191
Br5 0.00009 0.00067 -0.00071
Br6 0.00073 0.00009 0.00074
Br7 -0.00123 0.00242 0.00024
Br8 -0.00034 -0.00109 -0.00116
Br9 -0.00467 0.00906 -0.00399
Br10 -0.00089 -0.00037 0.00063
Br11 0.00038 0.01033 0.00243
Br12 0.00078 0.00060 0.00107
Br13 0.00023 0.00285 0.00064
Br14 0.01621 -0.03204 0.00631
Br15 0.00401 -0.00117 -0.00134
Br16 -0.00090 0.00054 -0.00110
Br17 -0.00303 0.00053 0.00489
Br18 -0.00009 0.00001 0.00028
Ag1 -0.00136 0.00055 -0.00112
Ba1 0.00036 -0.00213 -0.00161
Ba2 -0.00040 -0.00130 0.00037
Ba3 -0.00034 0.00228 -0.00080
Ba4 0.00114 0.00066 0.00060
Ba5 0.00594 0.00426 -0.00135

Br14 moved by 0.00145 -0.01493 0.00006; energy -97443.204218
Mg1 -0.00136 0.00041 0.00072
Fe1 0.00263 -0.00086 0.00101
Zn1 0.01522 -0.00204 0.00718
Br1 -0.00008 0.00079 -0.00041
Br2 0.00036 -0.00063 0.00377
Br3 -0.00244 -0.00150 0.00018
Br4 0.00351 -0.00044 0.00085
Br5 0.00062 0.00020 0.00004
Br6 0.00075 -0.00042 0.00054
Br7 0.00024 -0.00092 -0.00119
Br8 -0.00041 -0.00056 -0.00107
Br9 0.00536 -0.00710 0.00425
Br10 -0.00113 -0.00056 0.00023
Br11 -0.00230 -0.01099 -0.00164
Br12 0.00097 0.00050 0.00037
Br13 -0.00190 -0.00513 -0.00081
Br14 -0.01599 0.03291 -0.00710
Br15 0.00200 0.00071 -0.00532
Br16 -0.00107 -0.00112 0.00125
Br17 0.00311 -0.00027 -0.00231
Br18 -0.00059 0.00016 0.00038
Ag1 -0.00175 0.00053 -0.00082
Ba1 -0.00008 -0.00049 -0.00137
Ba2 -0.00022 -0.00076 0.00100
Ba3 -0.00061 0.00118 -0.00121
Ba4 0.00086 -0.00005 -0.00316
Ba5 -0.00570 -0.00353 0.00466

Br14 moved by -0.00226 -0.00302 0.01452; energy -97443.204174
Mg1 -0.00160 -0.00015 0.00132
Fe1 0.00091 -0.00129 -0.00024
Zn1 0.01350 -0.00281 0.00727
Br1 0.00044 0.00098 0.00023
Br2 -0.00008 -0.00135 0.00459
Br3 -0.00241 -0.00177 -0.00030
Br4 0.00191 0.00093 -0.00048
Br5 0.00087 0.00074 0.00093
Br6 0.00083 -0.00007 0.00126
Br7 -0.00110 0.00218 0.00009
Br8 -0.00007 -0.00115 -0.00028
Br9 0.00401 -0.00505 0.00231
Br10 -0.00013 0.00000 0.00010
Br11 -0.00142 -0.00145 -0.00143
Br12 0.00111 0.00029 0.00002
Br13 -0.00087 -0.00162 -0.00062
Br14 -0.01026 0.01007 -0.04100
Br15 0.00971 0.00280 0.00779
Br16 -0.00122 -0.00194 0.00293
Br17 -0.00667 0.00366 0.00770
Br18 -0.00050 0.00042 0.00043
Ag1 -0.00112 0.00010 -0.00218
Ba1 0.00032 -0.00218 -0.00083
Ba2 -0.00084 -0.00190 0.00089
Ba3 -0.00047 0.00329 -0.00319
Ba4 0.00055 0.00119 0.00727
Ba5 -0.00539 -0.00391 0.00544

Br14 moved by 0.00226 0.00302 -0.01452; energy -97443.204185
Mg1 -0.00073 -0.00085 0.00046
Fe1 0.00019 -0.00130 -0.00211
Zn1 -0.01165 0.00209 -0.00447
Br1 -0.00020 0.00028 -0.00068
Br2 0.00063 0.00061 0.00238
Br3 0.00113 -0.00100 0.00073
Br4 -0.00071 0.00448 -0.00061
Br5 -0.00018 0.00011 -0.00163
Br6 0.00065 -0.00026 0.00002
Br7 0.00013 -0.00071 -0.00107
Br8 -0.00068 -0.00049 -0.00196
Br9 -0.00323 0.00697 -0.00191
Br10 -0.00192 -0.00095 0.00076
Br11 -0.00046 0.00124 0.00226
Br12 0.00065 0.00081 0.00142
Br13 -0.00087 -0.00080 0.00042
Br14 0.01020 -0.00894 0.04104
Br15 -0.00353 -0.00318 -0.01427
Br16 -0.00073 0.00131 -0.00276
Br17 0.00687 -0.00350 -0.00518
Br18 -0.00018 -0.00026 0.00024
Ag1 -0.00199 0.00098 0.00025
Ba1 -0.00004 -0.00043 -0.00217
Ba2 0.00023 -0.00016 0.00050
Ba3 -0.00049 0.00016 0.00119
Ba4 0.00136 -0.00068 -0.01063
Ba5 0.00556 0.00451 -0.00218

Br15 moved by 0.01500 0.00005 0.00000; energy -97443.204196
Mg1 -0.00002 -0.00032 0.00027
Fe1 -0.00036 -0.00140 -0.00119
Zn1 0.00463 -0.00364 -0.00733
Br1 0.00119 0.00187 0.00224
Br2 0.00166 0.00142 -0.00662
Br3 0.00419 -0.00058 -0.00600
Br4 0.00065 -0.00085 -0.00267
Br5 0.00068 0.00153 0.00021
Br6 0.00000 -0.00179 0.00030
Br7 0.00323 -0.00198 0.00132
Br8 0.00504 -0.00160 0.00013
Br9 0.00060 0.00102 0.00008
Br10 -0.00045 -0.00058 0.00057
Br11 -0.00088 -0.00013 0.00060
Br12 0.00125 0.00056 0.00051
Br13 -0.00153 -0.00219 0.00023
Br14 0.00450 0.00201 0.00739
Br15 -0.04084 -0.00425 0.00874
Br16 0.00072 0.00399 0.00008
Br17 -0.00049 0.00014 0.00134
Br18 -0.00012 0.00015 0.00035
Ag1 0.00156 -0.00024 0.00002
Ba1 0.00054 -0.00032 -0.00083
Ba2 0.01282 0.01052 -0.00172
Ba3 0.00362 -0.00392 0.00237
Ba4 -0.00037 -0.00005 -0.00242
Ba5 -0.00181 0.00066 0.00202

Br15 moved by -0.01500 -0.00005 0.00000; energy -97443.204105
Mg1 -0.00232 -0.00071 0.00150
Fe1 0.00149 -0.00122 -0.00113
Zn1 -0.00295 0.00291 0.01035
Br1 -0.00096 -0.00059 -0.00268
Br2 -0.00111 -0.00222 0.01381
Br3 -0.00541 -0.00217 0.00637
Br4 0.00055 0.00627 0.00163
Br5 0.00003 -0.00064 -0.00088
Br6 0.00149 0.00147 0.00098
Br7 -0.00427 0.00352 -0.00236
Br8 -0.00564 -0.00007 -0.00232
Br9 0.00023 0.00083 0.00032
Br10 -0.00158 -0.00036 0.00029
Br11 -0.00102 -0.00013 0.00021
Br12 0.00051 0.00055 0.00091
Br13 -0.00019 -0.00022 -0.00041
Br14 -0.00477 -0.00097 -0.00837
Br15 0.04702 0.00315 -0.01553
Br16 -0.00270 -0.00465 0.00003
Br17 0.00057 0.00009 0.00124
Br18 -0.00058 0.00000 0.00032
Ag1 -0.00506 0.00143 -0.00183
Ba1 -0.00027 -0.00230 -0.00217
Ba2 -0.01300 -0.01198 0.00301
Ba3 -0.00464 0.00731 -0.00433
Ba4 0.00238 0.00066 -0.00021
Ba5 0.00219 0.00005 0.00127

Br15 moved by -0.00145 0.01493 -0.00006; energy -97443.204055
Mg1 -0.00095 -0.00313 0.00048
Fe1 -0.00019 -0.00169 -0.00179
Zn1 -0.00226 0.00784 0.01573
Br1 0.00187 0.00154 0.00230
Br2 0.00022 -0.00254 0.00545
Br3 -0.00050 -0.00297 0.00028
Br4 -0.00327 0.01214 0.00538
Br5 -0.00010 0.00219 0.00019
Br6 0.00052 0.00550 0.00203
Br7 -0.00106 0.00229 -0.00155
Br8 -0.00194 -0.00150 -0.00125
Br9 0.00039 0.00056 0.00009
Br10 -0.00166 0.00018 -0.00039
Br11 -0.00093 0.00035 0.00073
Br12 0.00059 0.00114 0.00079
Br13 -0.00137 0.00483 -0.00468
Br14 0.00175 -0.00031 0.00208
Br15 0.00337 -0.05606 -0.01483
Br16 0.00218 0.00519 0.00008
Br17 0.00062 0.00062 0.00101
Br18 -0.00026 0.00024 0.00041
Ag1 -0.00239 0.00117 -0.00120
Ba1 0.00004 -0.00291 -0.00219
Ba2 0.00972 0.00887 -0.00087
Ba3 -0.00613 0.01505 -0.00869
Ba4 0.00105 0.00080 -0.00114
Ba5 0.00067 0.00062 0.00156

Br15 moved by 0.00145 -0.01493 0.00006; energy -97443.204068
Mg1 -0.00136 0.00212 0.00129
Fe1 0.00130 -0.00092 -0.00053
Zn1 0.00418 -0.00852 -0.01313
Br1 -0.00162 -0.00028 -0.00273
Br2 0.00033 0.00175 0.00149
Br3 -0.00083 0.00019 0.00023
Br4 0.00459 -0.00693 -0.00658
Br5 0.00081 -0.00133 -0.00087
Br6 0.00094 -0.00567 -0.00070
Br7 0.00010 -0.00083 0.00056
Br8 0.00119 -0.00015 -0.00099
Br9 0.00044 0.00128 0.00030
Br10 -0.00034 -0.00113 0.00128
Br11 -0.00097 -0.00061 0.00008
Br12 0.00117 -0.00003 0.00063
Br13 -0.00037 -0.00710 0.00434
Br14 -0.00195 0.00140 -0.00288
Br15 0.00198 0.05596 0.00816
Br16 -0.00426 -0.00590 0.00004
Br17 -0.00057 -0.00039 0.00159
Br18 -0.00043 -0.00008 0.00026
Ag1 -0.00076 -0.00010 -0.00069
Ba1 0.00023 0.00031 -0.00079
Ba2 -0.00992 -0.01060 0.00221
Ba3 0.00548 -0.01228 0.00721
Ba4 0.00095 -0.00022 -0.00150
Ba5 -0.00032 0.00007 0.00172

Br15 moved by -0.00226 -0.00302 0.01452; energy -97443.203765
Mg1 -0.00238 -0.00021 0.00261
Fe1 -0.00075 -0.00127 -0.00286
Zn1 -0.00711 0.01082 0.03771
Br1 0.00378 0.00326 0.00430
Br2 -0.00578 -0.00209 0.01826
Br3 -0.01029 -0.00236 0.00818
Br4 -0.00106 0.00800 0.00109
Br5 0.00079 -0.00044 -0.00116
Br6 0.00063 0.00049 0.00020
Br7 -0.00165 0.00137 -0.00118
Br8 0.00017 -0.00065 -0.00187
Br9 0.00002 0.00021 0.00028
Br10 -0.00027 -0.00027 0.00203
Br11 -0.00051 0.00009 0.00084
Br12 0.00038 0.00071 0.00147
Br13 -0.00011 -0.00591 0.00357
Br14 0.00998 0.00350 0.01106
Br15 0.02184 0.00209 -0.09050
Br16 -0.00245 -0.00271 -0.00086
Br17 -0.00049 -0.00030 0.00284
Br18 -0.00044 0.00019 0.00039
Ag1 -0.00310 0.00112 -0.00179
Ba1 0.00018 -0.00235 -0.00353
Ba2 -0.00690 -0.00670 0.00370
Ba3 0.00260 -0.00654 0.00488
Ba4 0.00204 0.00126 -0.00306
Ba5 0.00083 -0.00131 0.00343

Br15 moved by 0.00226 0.00302 -0.01452; energy -97443.203862
Mg1 0.00007 -0.00079 -0.00086
Fe1 0.00186 -0.00135 0.00053
Zn1 0.00951 -0.01292 -0.03759
Br1 -0.00347 -0.00194 -0.00467
Br2 0.00606 0.00128 -0.01082
Br3 0.00929 -0.00037 -0.00791
Br4 0.00230 -0.00262 -0.00216
Br5 -0.00008 0.00129 0.00047
Br6 0.00085 -0.00086 0.00106
Br7 0.00069 0.00007 0.00021
Br8 -0.00094 -0.00099 -0.00037
Br9 0.00081 0.00163 0.00012
Br10 -0.00175 -0.00068 -0.00116
Br11 -0.00139 -0.00035 -0.00001
Br12 0.00137 0.00039 -0.00003
Br13 -0.00164 0.00366 -0.00385
Br14 -0.01047 -0.00251 -0.01213
Br15 -0.01630 -0.00099 0.08651
Br16 0.00048 0.00214 0.00096
Br17 0.00055 0.00052 -0.00025
Br18 -0.00025 -0.00002 0.00027
Ag1 -0.00009 0.00000 -0.00015
Ba1 0.00009 -0.00027 0.00054
Ba2 0.00635 0.00470 -0.00228
Ba3 -0.00340 0.00963 -0.00672
Ba4 -0.00004 -0.00066 0.00046
Ba5 -0.00047 0.00203 -0.00018

Br16 moved by 0.01500 0.00005 0.00000; energy -97443.204110
Mg1 0.00529 -0.00680 -0.00121
Fe1 0.00015 -0.00123 -0.00130
Zn1 0.00168 -0.00179 0.00242
Br1 0.00079 0.00055 0.00021
Br2 -0.00036 -0.00090 0.00330
Br3 0.00028 -0.00153 0.00032
Br4 0.00787 0.00431 -0.00538
Br5 0.01240 0.00358 -0.00208
Br6 0.00703 -0.00821 0.00441
Br7 -0.00097 0.00115 -0.00051
Br8 0.00188 -0.00188 -0.00176
Br9 0.00065 0.00042 0.00011
Br10 -0.00001 -0.00047 0.00146
Br11 -0.00279 -0.00005 0.00023
Br12 0.00102 0.00078 0.00095
Br13 -0.00062 -0.00150 -0.00056
Br14 -0.00135 0.00049 -0.00090
Br15 0.00474 0.00322 -0.00384
Br16 -0.04843 0.00867 0.00337
Br17 -0.00074 0.00003 0.00272
Br18 -0.00019 0.00029 0.00006
Ag1 -0.00082 0.00112 -0.00085
Ba1 0.00040 -0.00053 -0.00182
Ba2 -0.00202 -0.00172 0.00067
Ba3 0.00554 0.00301 0.00250
Ba4 0.00572 -0.00046 -0.00528
Ba5 0.00289 -0.00055 0.00277

Br16 moved by -0.01500 -0.00005 0.00000; energy -97443.204140
Mg1 -0.00755 0.00553 0.00283
Fe1 0.00092 -0.00140 -0.00103
Zn1 0.00022 0.00102 0.00059
Br1 -0.00055 0.00072 -0.00065
Br2 0.00090 0.00012 0.00369
Br3 -0.00152 -0.00122 0.00012
Br4 -0.00646 0.00109 0.00417
Br5 -0.01204 -0.00285 0.00146
Br6 -0.00551 0.00774 -0.00308
Br7 0.00003 0.00035 -0.00047
Br8 -0.00265 0.00027 -0.00047
Br9 0.00018 0.00144 0.00029
Br10 -0.00200 -0.00049 -0.00060
Br11 0.00091 -0.00019 0.00068
Br12 0.00075 0.00032 0.00047
Br13 -0.00112 -0.00090 0.00037
Br14 0.00106 0.00055 0.00001
Br15 0.00131 -0.00361 -0.00275
Br16 0.04638 -0.00914 -0.00348
Br17 0.00079 0.00020 -0.00016
Br18 -0.00051 -0.00012 0.00062
Ag1 -0.00228 -0.00005 -0.00108
Ba1 -0.00011 -0.00207 -0.00117
Ba2 0.00139 -0.00035 0.00070
Ba3 -0.00589 0.00056 -0.00419
Ba4 -0.00383 0.00109 0.00288
Ba5 -0.00283 0.00138 0.00024

Br16 moved by -0.00145 0.01493 -0.00006; energy -97443.204163
Mg1 -0.00745 0.01685 0.00762
Fe1 -0.00065 -0.00223 -0.00148
Zn1 -0.00006 0.00035 0.00235
Br1 -0.00021 0.00092 -0.00043
Br2 0.00075 0.00198 0.00528
Br3 -0.00064 -0.00121 0.00008
Br4 -0.00079 0.00123 0.00014
Br5 0.00185 -0.00082 -0.00087
Br6 -0.00816 0.00805 -0.00414
Br7 0.00101 0.00512 -0.00012
Br8 -0.00229 0.00069 -0.00097
Br9 0.00021 0.00167 0.00033
Br10 -0.00149 -0.00115 0.00028
Br11 0.00020 0.00047 0.00586
Br12 0.00102 0.00022 0.00048
Br13 -0.00157 -0.00062 0.00053
Br14 0.00021 0.00139 -0.00190
Br15 0.00721 0.00549 -0.00384
Br16 0.01211 -0.04089 -0.00904
Br17 0.00021 -0.00058 0.00091
Br18 -0.00013 0.00023 0.00070
Ag1 -0.00129 -0.00152 -0.00073
Ba1 0.00028 -0.00202 -0.00098
Ba2 -0.00032 -0.00250 0.00045
Ba3 -0.00065 0.00460 -0.00065
Ba4 0.00114 0.00209 -0.00182
Ba5 -0.00051 0.00219 0.00194

Br16 moved by 0.00145 -0.01493 0.00006; energy -97443.204162
Mg1 0.00583 -0.01920 -0.00675
Fe1 0.00176 -0.00040 -0.00085
Zn1 0.00194 -0.00109 0.00066
Br1 0.00045 0.00035 -0.00002
Br2 -0.00020 -0.00272 0.00177
Br3 -0.00060 -0.00157 0.00036
Br4 0.00199 0.00415 -0.00119
Br5 -0.00110 0.00171 0.00019
Br6 0.00984 -0.00853 0.00551
Br7 -0.00199 -0.00374 -0.00088
Br8 0.00149 -0.00233 -0.00125
Br9 0.00063 0.00017 0.00006
Br10 -0.00053 0.00021 0.00058
Br11 -0.00210 -0.00071 -0.00503
Br12 0.00073 0.00089 0.00094
Br13 -0.00016 -0.00177 -0.00073
Br14 -0.00050 -0.00033 0.00095
Br15 -0.00102 -0.00577 -0.00276
Br16 -0.01502 0.04165 0.01003
Br17 -0.00015 0.00082 0.00164
Br18 -0.00057 -0.00007 -0.00002
Ag1 -0.00182 0.00259 -0.00122
Ba1 0.00000 -0.00061 -0.00201
Ba2 -0.00031 0.00041 0.00092
Ba3 -0.00033 -0.00115 -0.00138
Ba4 0.00088 -0.00150 -0.00082
Ba5 0.00085 -0.00147 0.00132

Br16 moved by -0.00226 -0.00302 0.01452; energy -97443.204187
Mg1 -0.00275 0.00325 0.00615
Fe1 -0.00147 -0.00317 -0.00371
Zn1 0.00125 0.00056 0.00089
Br1 0.00063 0.00071 0.00037
Br2 0.00059 0.00149 0.00447
Br3 -0.00022 -0.00182 0.00035
Br4 -0.00472 0.00151 0.00247
Br5 -0.00246 -0.00061 -0.00162
Br6 0.00358 -0.00317 -0.00013
Br7 -0.00021 0.00160 -0.00087
Br8 -0.00080 -0.00008 -0.00204
Br9 0.00003 0.00217 0.00044
Br10 -0.00164 -0.00155 0.00178
Br11 0.00112 0.00422 0.01226
Br12 0.00103 0.00077 0.00092
Br13 -0.00123 -0.00089 -0.00009
Br14 -0.00060 -0.00081 0.00239
Br15 0.00192 -0.00192 -0.00398
Br16 0.00786 -0.00255 -0.03995
Br17 0.00128 -0.00103 0.00532
Br18 -0.00096 -0.00038 0.00221
Ag1 -0.00141 0.00014 -0.00042
Ba1 0.00048 -0.00097 -0.00296
Ba2 -0.00052 -0.00081 0.00136
Ba3 0.00044 0.00184 0.00176
Ba4 -0.00372 0.00135 0.00740
Ba5 0.00251 0.00014 0.00524

Br16 moved by 0.00226 0.00302 -0.01452; energy -97443.204181
Mg1 0.00051 -0.00448 -0.00444
Fe1 0.00262 0.00056 0.00139
Zn1 0.00063 -0.00132 0.00208
Br1 -0.00040 0.00056 -0.00083
Br2 -0.00004 -0.00223 0.00255
Br3 -0.00101 -0.00094 0.00010
Br4 0.00605 0.00387 -0.00356
Br5 0.00318 0.00147 0.00092
Br6 -0.00213 0.00288 0.00135
Br7 -0.00073 -0.00012 -0.00011
Br8 0.00005 -0.00157 -0.00021
Br9 0.00080 -0.00031 -0.00004
Br10 -0.00041 0.00060 -0.00092
Br11 -0.00305 -0.00461 -0.01171
Br12 0.00072 0.00033 0.00051
Br13 -0.00050 -0.00151 -0.00010
Br14 0.00032 0.00190 -0.00334
Br15 0.00411 0.00147 -0.00259
Br16 -0.00945 0.00201 0.03988
Br17 -0.00117 0.00124 -0.00264
Br18 0.00026 0.00054 -0.00154
Ag1 -0.00169 0.00093 -0.00150
Ba1 -0.00021 -0.00163 -0.00002
Ba2 -0.00010 -0.00127 0.00000
Ba3 -0.00136 0.00164 -0.00373
Ba4 0.00532 -0.00064 -0.00942
Ba5 -0.00232 0.00062 -0.00208

Br17 moved by 0.01500 0.00005 0.00000; energy -97443.204058
Mg1 0.00020 -0.00108 0.00159
Fe1 -0.00140 -0.00078 -0.00066
Zn1 0.00317 -0.00050 0.00211
Br1 0.00074 0.00058 -0.00011
Br2 -0.00040 -0.00328 0.00372
Br3 0.00083 0.00082 0.00349
Br4 0.00011 0.00234 0.00005
Br5 0.00161 0.00070 0.00016
Br6 0.00067 -0.00206 -0.00218
Br7 -0.00057 0.00068 -0.00060
Br8 0.00099 -0.00138 -0.00002
Br9 0.00064 0.00038 -0.00003
Br10 0.01149 -0.00075 0.00092
Br11 -0.00019 0.00077 -0.00020
Br12 0.00141 0.00045 0.00064
Br13 -0.00097 -0.00134 -0.00007
Br14 0.00575 -0.00198 -0.00696
Br15 0.00249 0.00033 -0.00380
Br16 -0.00174 -0.00018 0.00122
Br17 -0.05619 0.01221 0.00552
Br18 0.00182 0.00261 0.00053
Ag1 -0.00125 0.00049 -0.00120
Ba1 0.00147 -0.00602 -0.00089
Ba2 -0.00111 -0.00113 0.00022
Ba3 0.00796 0.00606 -0.01075
Ba4 0.02367 -0.00800 0.00654
Ba5 -0.00121 0.00007 0.00078

Br17 moved by -0.01500 -0.00005 0.00000; energy -97443.204052
Mg1 -0.00253 0.00007 0.00017
Fe1 0.00252 -0.00183 -0.00167
Zn1 -0.00131 -0.00023 0.00099
Br1 -0.00052 0.00069 -0.00034
Br2 0.00097 0.00250 0.00330
Br3 -0.00209 -0.00356 -0.00302
Br4 0.00112 0.00306 -0.00117
Br5 -0.00091 0.00015 -0.00086
Br6 0.00079 0.00173 0.00346
Br7 -0.00039 0.00078 -0.00038
Br8 -0.00175 -0.00024 -0.00224
Br9 0.00019 0.00148 0.00043
Br10 -0.01316 -0.00026 -0.00002
Br11 -0.00172 -0.00106 0.00104
Br12 0.00034 0.00066 0.00079
Br13 -0.00076 -0.00105 -0.00014
Br14 -0.00612 0.00310 0.00621
Br15 0.00356 -0.00076 -0.00279
Br16 -0.00021 -0.00040 -0.00110
Br17 0.05726 -0.01277 -0.00220
Br18 -0.00253 -0.00250 0.00013
Ag1 -0.00186 0.00058 -0.00075
Ba1 -0.00126 0.00345 -0.00210
Ba2 0.00050 -0.00094 0.00116
Ba3 -0.00871 -0.00240 0.00832
Ba4 -0.02300 0.00911 -0.00968
Ba5 0.00159 0.00065 0.00249

Br17 moved by -0.00145 0.01493 -0.00006; energy -97443.204050
Mg1 -0.00241 0.00024 0.00115
Fe1 0.00028 -0.00228 -0.00073
Zn1 0.00079 0.00095 0.00005
Br1 -0.00044 0.00096 0.00025
Br2 -0.00193 0.01194 0.00160
Br3 0.00210 0.00071 0.00394
Br4 0.00051 0.00223 -0.00376
Br5 0.00034 -0.00055 -0.00108
Br6 -0.00096 0.00172 0.00553
Br7 -0.00017 0.00117 -0.00053
Br8 -0.00024 -0.00015 -0.00144
Br9 0.00016 0.00198 0.00031
Br10 -0.00442 -0.00223 0.00099
Br11 0.00010 0.00051 -0.00054
Br12 0.00031 0.00049 0.00025
Br13 -0.00068 -0.00044 -0.00137
Br14 -0.00482 0.00075 0.00320
Br15 0.00310 0.00023 -0.00357
Br16 -0.00099 -0.00101 -0.00138
Br17 0.01804 -0.05563 0.01001
Br18 0.00184 0.00232 0.00104
Ag1 -0.00120 0.00003 -0.00026
Ba1 -0.00548 0.02619 -0.00554
Ba2 0.00048 -0.00195 0.00020
Ba3 0.00307 0.00572 -0.00559
Ba4 -0.00797 0.00454 -0.00499
Ba5 0.00056 0.00159 0.00226

Br17 moved by 0.00145 -0.01493 0.00006; energy -97443.204039
Mg1 0.00011 -0.00128 0.00059
Fe1 0.00083 -0.00034 -0.00160
Zn1 0.00109 -0.00169 0.00303
Br1 0.00069 0.00031 -0.00071
Br2 0.00236 -0.01243 0.00526
Br3 -0.00331 -0.00348 -0.00346
Br4 0.00073 0.00318 0.00270
Br5 0.00037 0.00142 0.00041
Br6 0.00246 -0.00206 -0.00433
Br7 -0.00079 0.00029 -0.00045
Br8 -0.00052 -0.00152 -0.00078
Br9 0.00068 -0.00013 0.00008
Br10 0.00237 0.00132 -0.00014
Br11 -0.00202 -0.00078 0.00137
Br12 0.00146 0.00062 0.00118
Br13 -0.00106 -0.00197 0.00121
Br14 0.00453 0.00027 -0.00411
Br15 0.00295 -0.00068 -0.00303
Br16 -0.00096 0.00044 0.00153
Br17 -0.01813 0.05751 -0.00752
Br18 -0.00259 -0.00217 -0.00038
Ag1 -0.00189 0.00106 -0.00165
Ba1 0.00612 -0.03063 0.00284
Ba2 -0.00112 -0.00011 0.00117
Ba3 -0.00395 -0.00227 0.00348
Ba4 0.00978 -0.00396 0.00231
Ba5 -0.00021 -0.00088 0.00100

Br17 moved by -0.00226 -0.00302 0.01452; energy -97443.204161
Mg1 -0.00095 -0.00070 -0.00147
Fe1 0.00094 -0.00094 0.00008
Zn1 0.00135 -0.00288 -0.00402
Br1 0.00026 0.00041 -0.00073
Br2 0.00116 -0.00596 0.00331
Br3 0.00281 0.00190 0.00357
Br4 0.00146 0.00015 0.00800
Br5 0.00001 0.00109 0.00066
Br6 -0.00131 0.00396 0.00550
Br7 -0.00030 0.00087 -0.00004
Br8 -0.00131 -0.00167 -0.00046
Br9 0.00060 0.00055 0.00011
Br10 -0.00112 0.00058 -0.00136
Br11 -0.00212 -0.00121 0.00148
Br12 0.00104 0.00054 0.00068
Br13 -0.00100 -0.00148 0.00095
Br14 -0.00954 0.00358 0.00552
Br15 0.00315 -0.00067 -0.00166
Br16 0.00053 -0.00035 0.00426
Br17 0.00939 0.01791 -0.03988
Br18 -0.00018 0.00014 -0.00037
Ag1 -0.00171 0.00067 -0.00140
Ba1 0.00133 -0.00814 0.00096
Ba2 0.00029 -0.00155 -0.00043
Ba3 -0.01150 -0.00561 0.01352
Ba4 0.00693 -0.00244 0.00308
Ba5 -0.00021 0.00125 0.00017

Br17 moved by 0.00226 0.00302 -0.01452; energy -97443.204121
Mg1 -0.00136 -0.00030 0.00323
Fe1 0.00016 -0.00169 -0.00237
Zn1 0.00054 0.00210 0.00706
Br1 -0.00002 0.00086 0.00028
Br2 -0.00064 0.00522 0.00372
Br3 -0.00398 -0.00460 -0.00311
Br4 -0.00017 0.00512 -0.00883
Br5 0.00072 -0.00024 -0.00132
Br6 0.00283 -0.00438 -0.00428
Br7 -0.00066 0.00059 -0.00094
Br8 0.00059 0.00002 -0.00176
Br9 0.00023 0.00130 0.00028
Br10 -0.00094 -0.00152 0.00222
Br11 0.00018 0.00091 -0.00066
Br12 0.00072 0.00057 0.00073
Br13 -0.00073 -0.00092 -0.00116
Br14 0.00902 -0.00243 -0.00634
Br15 0.00290 0.00025 -0.00493
Br16 -0.00253 -0.00020 -0.00423
Br17 -0.01000 -0.01811 0.04304
Br18 -0.00048 0.00006 0.00104
Ag1 -0.00139 0.00040 -0.00055
Ba1 -0.00102 0.00546 -0.00397
Ba2 -0.00092 -0.00053 0.00178
Ba3 0.01133 0.00955 -0.01640
Ba4 -0.00496 0.00303 -0.00565
Ba5 0.00057 -0.00053 0.00312

Br18 moved by 0.01500 0.00005 0.00000; energy -97443.204124
Mg1 -0.00171 -0.00145 0.00221
Fe1 0.02324 0.01057 -0.02057
Zn1 0.00126 -0.00039 0.00118
Br1 0.01554 0.00695 -0.00028
Br2 0.00307 -0.00372 0.00496
Br3 -0.00030 -0.00126 0.00030
Br4 0.00060 0.00261 -0.00047
Br5 0.00162 -0.00184 0.00133
Br6 0.00310 0.00052 -0.00033
Br7 -0.00125 0.00137 -0.00508
Br8 -0.00099 -0.00087 -0.00104
Br9 -0.00044 0.00326 -0.00008
Br10 0.00150 -0.00342 -0.00033
Br11 -0.00509 -0.00039 -0.00127
Br12 0.00295 -0.00043 -0.00026
Br13 -0.00054 -0.00134 0.00025
Br14 -0.00092 0.00070 -0.00070
Br15 0.00325 -0.00010 -0.00334
Br16 -0.00082 -0.00005 -0.00050
Br17 0.00222 0.00259 0.00230
Br18 -0.04701 -0.01336 0.02542
Ag1 -0.00135 0.00043 -0.00083
Ba1 -0.00034 -0.00044 -0.00139
Ba2 -0.00020 -0.00113 -0.00089
Ba3 -0.00195 0.00131 -0.00093
Ba4 0.00400 -0.00098 -0.00228
Ba5 0.00057 0.00087 0.00262

Br18 moved by -0.01500 -0.00005 0.00000; energy -97443.204130
Mg1 -0.00058 0.00043 -0.00043
Fe1 -0.02285 -0.01388 0.01958
Zn1 0.00062 -0.00037 0.00182
Br1 -0.01568 -0.00589 -0.00014
Br2 -0.00252 0.00288 0.00206
Br3 -0.00093 -0.00150 0.00014
Br4 0.00064 0.00277 -0.00059
Br5 -0.00089 0.00272 -0.00203
Br6 -0.00155 -0.00082 0.00157
Br7 0.00025 0.00010 0.00410
Br8 0.00025 -0.00077 -0.00119
Br9 0.00129 -0.00140 0.00046
Br10 -0.00356 0.00253 0.00121
Br11 0.00318 0.00013 0.00193
Br12 -0.00118 0.00153 0.00169
Br13 -0.00119 -0.00106 -0.00044
Br14 0.00062 0.00035 -0.00021
Br15 0.00280 -0.00033 -0.00325
Br16 -0.00114 -0.00052 0.00061
Br17 -0.00213 -0.00231 0.00030
Br18 0.04702 0.01435 -0.02604
Ag1 -0.00172 0.00059 -0.00116
Ba1 0.00093 -0.00219 -0.00142
Ba2 -0.00049 -0.00097 0.00220
Ba3 0.00097 0.00215 -0.00107
Ba4 -0.00197 0.00162 -0.00032
Ba5 -0.00021 -0.00015 0.00064

Br18 moved by -0.00145 0.01493 -0.00006; energy -97443.204261
Mg1 -0.00143 0.00002 0.00130
Fe1 0.00891 0.01225 -0.01242
Zn1 0.00091 -0.00071 0.00094
Br1 0.00503 0.00080 -0.00001
Br2 -0.00182 0.00328 0.00219
Br3 -0.00047 -0.00106 0.00046
Br4 0.00044 0.00270 -0.00077
Br5 -0.00236 0.00332 -0.00360
Br6 0.00110 -0.00051 0.00048
Br7 -0.00041 -0.00077 0.00168
Br8 0.00034 0.00138 -0.00027
Br9 0.00204 0.00800 -0.00388
Br10 -0.00353 0.00113 0.00187
Br11 -0.00092 -0.00290 0.00275
Br12 0.00215 -0.00020 -0.00084
Br13 -0.00062 -0.00125 -0.00037
Br14 -0.00012 0.00043 -0.00010
Br15 0.00307 -0.00006 -0.00313
Br16 -0.00079 -0.00014 -0.00031
Br17 0.00238 0.00239 0.00216
Br18 -0.00950 -0.03035 0.01322
Ag1 -0.00316 0.00334 0.00054
Ba1 -0.00203 0.00117 -0.00266
Ba2 0.00017 -0.00001 0.00128
Ba3 -0.00025 0.00045 -0.00056
Ba4 0.00070 -0.00298 -0.00140
Ba5 0.00014 0.00029 0.00148

Br18 moved by 0.00145 -0.01493 0.00006; energy -97443.204258
Mg1 -0.00088 -0.00103 0.00048
Fe1 -0.00800 -0.01472 0.01031
Zn1 0.00097 -0.00006 0.00205
Br1 -0.00477 0.00051 -0.00043
Br2 0.00242 -0.00408 0.00483
Br3 -0.00076 -0.00170 -0.00001
Br4 0.00079 0.00268 -0.00030
Br5 0.00299 -0.00240 0.00284
Br6 0.00038 0.00017 0.00080
Br7 -0.00056 0.00222 -0.00264
Br8 -0.00112 -0.00308 -0.00199
Br9 -0.00125 -0.00628 0.00440
Br10 0.00145 -0.00205 -0.00097
Br11 -0.00099 0.00261 -0.00207
Br12 -0.00040 0.00130 0.00227
Br13 -0.00111 -0.00114 0.00017
Br14 -0.00018 0.00062 -0.00080
Br15 0.00297 -0.00037 -0.00345
Br16 -0.00116 -0.00043 0.00040
Br17 -0.00227 -0.00212 0.00044
Br18 0.00898 0.03040 -0.01257
Ag1 0.00020 -0.00240 -0.00265
Ba1 0.00230 -0.00374 -0.00033
Ba2 -0.00081 -0.00205 0.00007
Ba3 -0.00070 0.00300 -0.00145
Ba4 0.00128 0.00372 -0.00120
Ba5 0.00022 0.00043 0.00179

Br18 moved by -0.00226 -0.00302 0.01452; energy -97443.203840
Mg1 -0.00130 0.00204 -0.00252
Fe1 -0.02815 -0.02236 0.03844
Zn1 0.00050 -0.00058 0.00151
Br1 -0.00519 -0.00103 -0.00354
Br2 -0.00133 0.00089 0.00198
Br3 -0.00079 -0.00133 0.00042
Br4 0.00101 0.00299 -0.00001
Br5 0.00309 -0.00282 0.00264
Br6 -0.00130 -0.00068 0.00144
Br7 -0.00172 -0.00023 0.00940
Br8 0.00023 0.00005 -0.00073
Br9 -0.00037 -0.00579 0.00258
Br10 -0.00212 0.00137 0.00001
Br11 0.00188 0.00217 0.02545
Br12 -0.00056 0.00153 0.00273
Br13 -0.00082 -0.00167 0.00059
Br14 0.00046 0.00051 -0.00032
Br15 0.00299 -0.00019 -0.00324
Br16 -0.00132 -0.00001 0.00213
Br17 -0.00063 -0.00007 0.00042
Br18 0.03541 0.02390 -0.07868
Ag1 -0.00140 0.00038 -0.00208
Ba1 0.00433 -0.00212 0.00313
Ba2 -0.00309 -0.00194 -0.00177
Ba3 -0.00059 0.00235 -0.00058
Ba4 -0.00026 0.00340 0.00101
Ba5 0.00103 -0.00075 -0.00040

Br18 moved by 0.00226 0.00302 -0.01452; energy -97443.203845
Mg1 -0.00103 -0.00304 0.00427
Fe1 0.02691 0.01835 -0.03844
Zn1 0.00138 -0.00019 0.00151
Br1 0.00544 0.00232 0.00304
Br2 0.00185 -0.00164 0.00502
Br3 -0.00045 -0.00144 0.00002
Br4 0.00023 0.00239 -0.00107
Br5 -0.00243 0.00375 -0.00334
Br6 0.00282 0.00037 -0.00017
Br7 0.00081 0.00164 -0.01066
Br8 -0.00098 -0.00170 -0.00149
Br9 0.00120 0.00752 -0.00215
Br10 0.00009 -0.00231 0.00084
Br11 -0.00372 -0.00232 -0.02392
Br12 0.00229 -0.00041 -0.00128
Br13 -0.00091 -0.00072 -0.00081
Br14 -0.00074 0.00054 -0.00059
Br15 0.00306 -0.00024 -0.00334
Br16 -0.00064 -0.00053 -0.00200
Br17 0.00066 0.00026 0.00216
Br18 -0.03396 -0.02241 0.07664
Ag1 -0.00165 0.00065 0.00013
Ba1 -0.00391 -0.00050 -0.00606
Ba2 0.00246 -0.00013 0.00313
Ba3 -0.00036 0.00111 -0.00146
Ba4 0.00225 -0.00277 -0.00365
Ba5 -0.00066 0.00145 0.00368

Ag1 moved by 0.01500 0.00005 0.00000; energy -97443.204257
Mg1 -0.00393 -0.00104 -0.00062
Fe1 0.00281 -0.00063 -0.00275
Zn1 0.00144 -0.00172 -0.00255
Br1 -0.00103 0.00067 -0.00039
Br2 0.00940 -0.01018 0.02272
Br3 -0.00208 -0.00151 0.00053
Br4 0.00007 0.00335 -0.00016
Br5 -0.00010 -0.00050 -0.00045
Br6 0.00058 -0.00147 0.00102
Br7 0.00688 -0.00968 0.01601
Br8 0.00312 0.00136 -0.00149
Br9 0.00035 0.00084 0.00041
Br10 -0.00139 -0.00029 0.00034
Br11 -0.00064 0.00002 0.00072
Br12 0.00054 0.00052 0.00079
Br13 -0.00061 -0.00160 0.00004
Br14 0.00109 0.00085 0.00026
Br15 0.00653 -0.00078 -0.00453
Br16 -0.00025 0.00005 0.00039
Br17 0.00034 0.00048 0.00125
Br18 -0.00017 -0.00155 0.00018
Ag1 -0.02825 0.02122 -0.03330
Ba1 -0.00026 0.00002 -0.00036
Ba2 0.00446 -0.00096 0.00169
Ba3 0.00305 0.00140 -0.00058
Ba4 -0.00158 -0.00016 -0.00291
Ba5 -0.00039 0.00128 0.00377

Ag1 moved by -0.01500 -0.00005 0.00000; energy -97443.204304
Mg1 0.00156 -0.00001 0.00236
Fe1 -0.00168 -0.00199 0.00046
Zn1 0.00044 0.00094 0.00548
Br1 0.00127 0.00059 -0.00007
Br2 -0.00886 0.00912 -0.01513
Br3 0.00084 -0.00126 -0.00006
Br4 0.00117 0.00205 -0.00090
Br5 0.00080 0.00138 -0.00022
Br6 0.00090 0.00114 0.00027
Br7 -0.00774 0.01145 -0.01733
Br8 -0.00431 -0.00332 -0.00074
Br9 0.00048 0.00101 -0.00002
Br10 -0.00063 -0.00066 0.00052
Br11 -0.00126 -0.00028 0.00008
Br12 0.00121 0.00059 0.00062
Br13 -0.00112 -0.00080 -0.00023
Br14 -0.00137 0.00020 -0.00115
Br15 -0.00008 0.00022 -0.00223
Br16 -0.00171 -0.00061 -0.00026
Br17 -0.00027 -0.00026 0.00133
Br18 -0.00055 0.00177 0.00055
Ag1 0.02508 -0.01977 0.03128
Ba1 0.00053 -0.00266 -0.00262
Ba2 -0.00505 -0.00108 -0.00035
Ba3 -0.00403 0.00203 -0.00140
Ba4 0.00363 0.00078 0.00031
Ba5 0.00077 -0.00057 -0.00053

Ag1 moved by -0.00145 0.01493 -0.00006; energy -97443.204215
Mg1 0.00059 0.00349 -0.00056
Fe1 -0.00179 -0.00314 0.00071
Zn1 0.00076 0.00043 0.00340
Br1 0.00085 0.00119 0.00011
Br2 -0.01059 0.01265 -0.01814
Br3 -0.00006 -0.00109 -0.00023
Br4 0.00062 0.00210 -0.00081
Br5 0.00027 -0.00068 -0.00039
Br6 0.00031 -0.00125 0.00099
Br7 -0.01018 0.01606 -0.02394
Br8 -0.00045 -0.00084 -0.00045
Br9 0.00008 0.00196 0.00073
Br10 -0.00092 -0.00108 0.00037
Br11 -0.00109 -0.00041 -0.00012
Br12 0.00120 0.00015 0.00086
Br13 -0.00164 -0.00090 0.00073
Br14 -0.00055 0.00047 -0.00101
Br15 0.00189 0.00039 -0.00263
Br16 -0.00047 -0.00232 -0.00070
Br17 -0.00004 -0.00045 0.00132
Br18 -0.00050 0.00316 0.00086
Ag1 0.02177 -0.03395 0.03915
Ba1 0.00112 -0.00264 -0.00006
Ba2 -0.00257 -0.00359 0.00074
Ba3 -0.00055 0.00513 -0.00165
Ba4 0.00175 0.00349 -0.00262
Ba5 0.00019 0.00166 0.00335

Ag1 moved by 0.00145 -0.01493 0.00006; energy -97443.204198
Mg1 -0.00293 -0.00452 0.00226
Fe1 0.00289 0.00050 -0.00298
Zn1 0.00111 -0.00119 -0.00040
Br1 -0.00061 0.00008 -0.00057
Br2 0.01148 -0.01349 0.02589
Br3 -0.00117 -0.00168 0.00067
Br4 0.00062 0.00328 -0.00025
Br5 0.00044 0.00154 -0.00028
Br6 0.00119 0.00093 0.00031
Br7 0.00875 -0.01412 0.02187
Br8 -0.00032 -0.00081 -0.00180
Br9 0.00075 -0.00010 -0.00034
Br10 -0.00111 0.00013 0.00049
Br11 -0.00080 0.00016 0.00091
Br12 0.00056 0.00096 0.00056
Br13 -0.00009 -0.00149 -0.00092
Br14 0.00026 0.00057 0.00011
Br15 0.00419 -0.00082 -0.00398
Br16 -0.00150 0.00175 0.00082
Br17 0.00011 0.00067 0.00126
Br18 -0.00028 -0.00288 -0.00007
Ag1 -0.02468 0.03450 -0.04083
Ba1 -0.00083 0.00002 -0.00289
Ba2 0.00197 0.00151 0.00060
Ba3 -0.00041 -0.00166 -0.00036
Ba4 0.00026 -0.00289 0.00004
Ba5 0.00016 -0.00094 -0.00010

Ag1 moved by -0.00226 -0.00302 0.01452; energy -97443.203982
Mg1 -0.00415 -0.00454 0.00195
Fe1 -0.00096 -0.00146 0.00185
Zn1 0.00062 0.00030 0.00374
Br1 -0.00001 0.00043 -0.00018
Br2 0.01879 -0.01934 0.03864
Br3 -0.00051 -0.00153 -0.00042
Br4 0.00083 0.00222 -0.00092
Br5 0.00035 0.00114 0.00027
Br6 0.00094 0.00006 0.00153
Br7 0.01296 -0.01887 0.02903
Br8 -0.00043 -0.00060 -0.00069
Br9 0.00112 0.00071 -0.00041
Br10 -0.00064 -0.00049 0.00008
Br11 -0.00107 0.00018 -0.00086
Br12 0.00085 0.00083 -0.00047
Br13 -0.00004 -0.00081 -0.00154
Br14 -0.00011 0.00035 -0.00167
Br15 0.00360 -0.00043 -0.00393
Br16 -0.00110 0.00032 0.00077
Br17 -0.00022 0.00081 0.00097
Br18 -0.00022 0.00134 -0.00049
Ag1 -0.03323 0.03943 -0.06473
Ba1 0.00146 0.00128 0.00075
Ba2 0.00095 -0.00140 -0.00079
Ba3 0.00017 0.00093 -0.00295
Ba4 -0.00073 -0.00172 -0.00116
Ba5 0.00079 0.00086 0.00163

Ag1 moved by 0.00226 0.00302 -0.01452; energy -97443.204008
Mg1 0.00183 0.00354 -0.00020
Fe1 0.00207 -0.00115 -0.00415
Zn1 0.00126 -0.00107 -0.00075
Br1 0.00025 0.00083 -0.00027
Br2 -0.01698 0.01742 -0.02984
Br3 -0.00073 -0.00123 0.00086
Br4 0.00041 0.00317 -0.00015
Br5 0.00036 -0.00028 -0.00095
Br6 0.00055 -0.00038 -0.00025
Br7 -0.01493 0.02166 -0.03147
Br8 -0.00029 -0.00103 -0.00154
Br9 -0.00028 0.00114 0.00080
Br10 -0.00138 -0.00046 0.00078
Br11 -0.00083 -0.00044 0.00166
Br12 0.00091 0.00028 0.00189
Br13 -0.00169 -0.00160 0.00134
Br14 -0.00018 0.00070 0.00077
Br15 0.00246 -0.00003 -0.00262
Br16 -0.00086 -0.00089 -0.00065
Br17 0.00029 -0.00059 0.00162
Br18 -0.00051 -0.00112 0.00115
Ag1 0.02984 -0.03861 0.06242
Ba1 -0.00118 -0.00388 -0.00373
Ba2 -0.00156 -0.00066 0.00215
Ba3 -0.00114 0.00252 0.00094
Ba4 0.00274 0.00232 -0.00145
Ba5 -0.00042 -0.00015 0.00164

Ba1 moved by 0.01500 0.00005 0.00000; energy -97443.204248
Mg1 -0.00224 0.00037 -0.00275
Fe1 0.01800 0.00236 -0.00173
Zn1 0.00027 -0.00057 0.00061
Br1 0.00690 -0.00504 -0.00699
Br2 0.00129 0.00227 0.00482
Br3 0.00007 -0.00103 0.00018
Br4 0.00179 0.00293 -0.00040
Br5 0.00013 0.00036 -0.00079
Br6 0.00226 -0.00009 0.00049
Br7 -0.00085 0.00064 -0.00077
Br8 -0.00113 -0.00083 -0.00103
Br9 -0.00113 0.00095 -0.00001
Br10 -0.00419 -0.00312 0.00092
Br11 -0.00146 -0.00208 -0.00178
Br12 0.00607 -0.00162 0.00756
Br13 0.00086 0.00076 -0.00275
Br14 -0.00054 0.00070 -0.00030
Br15 0.00344 -0.00027 -0.00319
Br16 -0.00073 -0.00012 0.00048
Br17 0.00144 -0.00550 0.00153
Br18 -0.00115 -0.00211 0.00394
Ag1 -0.00193 0.00147 0.00054
Ba1 -0.03127 0.00755 0.00000
Ba2 -0.00002 -0.00128 0.00041
Ba3 -0.00231 0.00224 -0.00125
Ba4 0.00394 -0.00045 -0.00115
Ba5 0.00248 0.00152 0.00343

Ba1 moved by -0.01500 -0.00005 0.00000; energy -97443.204247
Mg1 0.00000 -0.00140 0.00454
Fe1 -0.01688 -0.00501 -0.00059
Zn1 0.00162 -0.00021 0.00239
Br1 -0.00609 0.00603 0.00621
Br2 -0.00072 -0.00300 0.00218
Br3 -0.00129 -0.00173 0.00027
Br4 -0.00056 0.00246 -0.00067
Br5 0.00059 0.00049 0.00011
Br6 -0.00079 -0.00024 0.00080
Br7 -0.00013 0.00082 -0.00021
Br8 0.00038 -0.00082 -0.00120
Br9 0.00197 0.00093 0.00041
Br10 0.00218 0.00215 -0.00005
Br11 -0.00074 0.00190 0.00275
Br12 -0.00380 0.00262 -0.00578
Br13 -0.00254 -0.00310 0.00250
Br14 0.00022 0.00034 -0.00061
Br15 0.00262 -0.00016 -0.00339
Br16 -0.00124 -0.00045 -0.00038
Br17 -0.00130 0.00567 0.00105
Br18 0.00011 0.00231 -0.00344
Ag1 -0.00114 -0.00041 -0.00247
Ba1 0.03087 -0.00990 -0.00298
Ba2 -0.00065 -0.00080 0.00093
Ba3 0.00130 0.00120 -0.00077
Ba4 -0.00187 0.00106 -0.00147
Ba5 -0.00212 -0.00078 -0.00013

Ba1 moved by -0.00145 0.01493 -0.00006; energy -97443.203979
Mg1 0.00010 -0.00433 -0.00176
Fe1 -0.00350 -0.00575 -0.00254
Zn1 0.00031 0.00471 0.00546
Br1 -0.00321 0.00417 0.00359
Br2 0.00078 0.01103 0.00702
Br3 -0.00097 -0.00329 -0.00060
Br4 0.00104 0.00283 -0.00170
Br5 -0.00019 0.00116 0.00006
Br6 0.00107 0.00160 0.00272
Br7 -0.00083 0.00076 0.00008
Br8 -0.00137 -0.00219 -0.00143
Br9 -0.00011 0.00095 0.00007
Br10 -0.00438 -0.00128 0.00035
Br11 -0.00107 0.00198 0.00114
Br12 0.00002 0.00253 -0.00068
Br13 0.00026 0.00900 -0.00784
Br14 0.00072 -0.00023 -0.00140
Br15 0.00397 -0.00173 -0.00452
Br16 -0.00024 -0.00093 0.00036
Br17 -0.00510 0.02956 -0.00082
Br18 0.00059 0.00285 -0.00021
Ag1 -0.00018 -0.00074 0.00147
Ba1 0.01227 -0.06482 0.00483
Ba2 -0.00127 -0.00162 -0.00024
Ba3 0.00047 0.00715 -0.00337
Ba4 -0.00036 0.00612 -0.00329
Ba5 0.00118 0.00051 0.00326

Ba1 moved by 0.00145 -0.01493 0.00006; energy -97443.204023
Mg1 -0.00240 0.00331 0.00351
Fe1 0.00459 0.00316 0.00024
Zn1 0.00156 -0.00547 -0.00240
Br1 0.00358 -0.00291 -0.00412
Br2 -0.00040 -0.01275 -0.00045
Br3 -0.00028 0.00052 0.00102
Br4 0.00020 0.00263 0.00070
Br5 0.00089 -0.00029 -0.00073
Br6 0.00040 -0.00190 -0.00145
Br7 -0.00013 0.00069 -0.00107
Br8 0.00064 0.00053 -0.00080
Br9 0.00096 0.00087 0.00033
Br10 0.00234 0.00036 0.00051
Br11 -0.00085 -0.00223 -0.00031
Br12 0.00175 -0.00140 0.00209
Br13 -0.00206 -0.01158 0.00806
Br14 -0.00099 0.00128 0.00048
Br15 0.00207 0.00129 -0.00205
Br16 -0.00173 0.00037 -0.00022
Br17 0.00479 -0.02744 0.00311
Br18 -0.00126 -0.00267 0.00088
Ag1 -0.00293 0.00184 -0.00344
Ba1 -0.01150 0.06126 -0.00746
Ba2 0.00064 -0.00043 0.00162
Ba3 -0.00139 -0.00367 0.00130
Ba4 0.00232 -0.00553 0.00065
Ba5 -0.00081 0.00017 0.00000

Ba1 moved by -0.00226 -0.00302 0.01452; energy -97443.204108
Mg1 -0.00334 0.00020 0.01132
Fe1 -0.00130 -0.00270 -0.01356
Zn1 -0.00028 0.00158 -0.00007
Br1 -0.00447 0.00405 0.00585
Br2 0.00092 0.00225 0.00565
Br3 -0.00112 -0.00121 0.00053
Br4 0.00118 0.00126 0.00049
Br5 0.00065 0.00073 -0.00170
Br6 -0.00064 -0.00048 0.00059
Br7 -0.00026 0.00133 -0.00207
Br8 -0.00059 -0.00094 -0.00202
Br9 0.00080 0.00113 0.00096
Br10 0.00047 0.00009 0.00238
Br11 -0.00103 0.00066 0.00422
Br12 0.00408 -0.00022 0.00724
Br13 -0.00426 -0.01575 0.01400
Br14 0.00000 0.00055 0.00041
Br15 0.00342 -0.00053 -0.00513
Br16 -0.00148 0.00028 -0.00149
Br17 0.00138 -0.00864 0.00339
Br18 -0.00044 -0.00121 0.00417
Ag1 -0.00068 0.00211 0.00101
Ba1 0.00442 0.01615 -0.04615
Ba2 0.00041 -0.00095 0.00625
Ba3 -0.00177 -0.00143 0.00223
Ba4 0.00259 -0.00048 -0.00124
Ba5 0.00135 0.00218 0.00274

Ba1 moved by 0.00226 0.00302 -0.01452; energy -97443.204149
Mg1 0.00094 -0.00117 -0.00954
Fe1 0.00242 0.00008 0.01120
Zn1 0.00214 -0.00233 0.00305
Br1 0.00491 -0.00289 -0.00638
Br2 -0.00041 -0.00303 0.00136
Br3 -0.00013 -0.00155 -0.00008
Br4 0.00006 0.00419 -0.00136
Br5 0.00004 0.00013 0.00102
Br6 0.00222 0.00032 0.00013
Br7 -0.00067 0.00013 0.00109
Br8 -0.00016 -0.00071 -0.00022
Br9 0.00003 0.00072 -0.00056
Br10 -0.00248 -0.00102 -0.00153
Br11 -0.00097 -0.00090 -0.00331
Br12 -0.00220 0.00131 -0.00573
Br13 0.00233 0.01253 -0.01313
Br14 -0.00028 0.00050 -0.00130
Br15 0.00264 0.00009 -0.00147
Br16 -0.00046 -0.00087 0.00160
Br17 -0.00134 0.00896 -0.00076
Br18 -0.00032 0.00138 -0.00352
Ag1 -0.00244 -0.00107 -0.00293
Ba1 -0.00416 -0.01821 0.04231
Ba2 -0.00099 -0.00114 -0.00486
Ba3 0.00079 0.00494 -0.00421
Ba4 -0.00055 0.00108 -0.00136
Ba5 -0.00098 -0.00147 0.00051

Ba2 moved by 0.01500 0.00005 0.00000; energy -97443.204077
Mg1 0.00907 0.00118 0.00153
Fe1 -0.00245 -0.00240 -0.00103
Zn1 -0.00002 0.00157 0.00685
Br1 0.00320 0.00223 -0.00265
Br2 -0.00067 -0.00082 0.00379
Br3 0.00261 -0.00180 -0.00144
Br4 0.00149 0.00278 -0.00109
Br5 0.00192 0.00436 0.00012
Br6 0.00330 -0.00152 -0.00118
Br7 0.01544 -0.00056 -0.00754
Br8 0.00199 -0.00185 -0.00083
Br9 0.00065 0.00061 0.00031
Br10 -0.00048 -0.00068 0.00057
Br11 -0.00205 -0.00001 0.00002
Br12 0.00131 0.00048 0.00144
Br13 0.00485 -0.00040 0.00484
Br14 -0.00213 0.00024 -0.00137
Br15 0.01569 0.01063 -0.00579
Br16 -0.00268 -0.00047 -0.00046
Br17 -0.00077 0.00083 0.00193
Br18 -0.00018 0.00058 -0.00242
Ag1 0.00321 -0.00130 0.00070
Ba1 0.00047 -0.00223 -0.00091
Ba2 -0.05340 -0.01302 0.00692
Ba3 -0.00389 0.00126 -0.00215
Ba4 0.00295 0.00046 0.00029
Ba5 0.00058 -0.00015 -0.00045

Ba2 moved by -0.01500 -0.00005 0.00000; energy -97443.204087
Mg1 -0.01136 -0.00212 0.00020
Fe1 0.00348 -0.00022 -0.00129
Zn1 0.00194 -0.00233 -0.00388
Br1 -0.00294 -0.00096 0.00220
Br2 0.00121 0.00006 0.00321
Br3 -0.00389 -0.00094 0.00194
Br4 -0.00026 0.00260 0.00003
Br5 -0.00126 -0.00354 -0.00080
Br6 -0.00222 0.00135 0.00263
Br7 -0.01514 0.00206 0.00623
Br8 -0.00266 0.00010 -0.00135
Br9 0.00019 0.00124 0.00009
Br10 -0.00154 -0.00026 0.00029
Br11 0.00016 -0.00026 0.00081
Br12 0.00048 0.00062 -0.00001
Br13 -0.00699 -0.00191 -0.00540
Br14 0.00185 0.00081 0.00048
Br15 -0.01013 -0.01166 -0.00071
Br16 0.00073 -0.00012 0.00057
Br17 0.00084 -0.00061 0.00064
Br18 -0.00047 -0.00041 0.00308
Ag1 -0.00631 0.00234 -0.00262
Ba1 -0.00017 -0.00037 -0.00207
Ba2 0.05273 0.01137 -0.00519
Ba3 0.00296 0.00220 0.00013
Ba4 -0.00098 0.00012 -0.00292
Ba5 -0.00024 0.00085 0.00372

Ba2 moved by -0.00145 0.01493 -0.00006; energy -97443.204007
Mg1 -0.00376 -0.00038 -0.00071
Fe1 0.00170 -0.00343 -0.00385
Zn1 0.00465 0.00581 0.00503
Br1 0.00201 0.00249 -0.00201
Br2 0.00038 -0.00029 0.00510
Br3 -0.00246 0.00327 0.00774
Br4 0.00104 -0.00059 -0.00013
Br5 0.00486 0.02256 0.00592
Br6 -0.00025 0.00222 0.00172
Br7 -0.00188 0.00340 -0.00019
Br8 -0.00045 0.00040 -0.00149
Br9 0.00021 0.00231 0.00054
Br10 -0.00085 -0.00130 -0.00080
Br11 -0.00117 -0.00008 0.00025
Br12 -0.00051 0.00238 0.00126
Br13 -0.00287 -0.00008 -0.00123
Br14 -0.00164 0.00011 -0.00161
Br15 0.01272 0.00934 -0.00491
Br16 -0.00151 -0.00178 -0.00007
Br17 0.00002 -0.00088 0.00050
Br18 -0.00044 0.00104 -0.00012
Ag1 -0.00194 -0.00182 -0.00203
Ba1 -0.00013 -0.00184 -0.00163
Ba2 -0.00710 -0.06313 -0.00791
Ba3 -0.00241 0.00877 -0.00082
Ba4 0.00226 0.00398 0.00028
Ba5 -0.00049 0.00752 0.00119

Ba2 moved by 0.00145 -0.01493 0.00006; energy -97443.204040
Mg1 0.00143 -0.00069 0.00245
Fe1 -0.00060 0.00081 0.00150
Zn1 -0.00279 -0.00656 -0.00205
Br1 -0.00176 -0.00120 0.00157
Br2 0.00014 -0.00048 0.00188
Br3 0.00125 -0.00628 -0.00766
Br4 0.00022 0.00596 -0.00092
Br5 -0.00386 -0.02027 -0.00614
Br6 0.00164 -0.00248 -0.00039
Br7 0.00089 -0.00193 -0.00076
Br8 -0.00011 -0.00246 -0.00058
Br9 0.00062 -0.00047 -0.00015
Br10 -0.00118 0.00037 0.00164
Br11 -0.00074 -0.00017 0.00057
Br12 0.00229 -0.00122 0.00009
Br13 0.00112 -0.00231 0.00101
Br14 0.00135 0.00093 0.00071
Br15 -0.00713 -0.01016 -0.00162
Br16 -0.00048 0.00122 0.00020
Br17 0.00005 0.00112 0.00208
Br18 -0.00025 -0.00087 0.00079
Ag1 -0.00115 0.00292 0.00008
Ba1 0.00041 -0.00079 -0.00135
Ba2 0.00658 0.06051 0.00904
Ba3 0.00139 -0.00531 -0.00117
Ba4 -0.00022 -0.00339 -0.00286
Ba5 0.00088 -0.00680 0.00202

Ba2 moved by -0.00226 -0.00302 0.01452; energy -97443.204160
Mg1 -0.00092 -0.00346 -0.00310
Fe1 0.00150 0.00058 0.01111
Zn1 0.00580 0.00191 -0.00243
Br1 -0.00685 -0.00534 0.01105
Br2 0.00024 0.00005 0.00273
Br3 -0.00333 0.00356 0.01213
Br4 -0.00014 0.00236 0.00062
Br5 0.00001 0.00177 0.00061
Br6 -0.00051 0.00051 0.00439
Br7 -0.00681 0.00029 0.00292
Br8 -0.00067 -0.00273 0.00162
Br9 -0.00004 0.00182 -0.00056
Br10 -0.00075 -0.00045 -0.00111
Br11 -0.00142 -0.00006 -0.00147
Br12 0.00297 -0.00152 -0.00131
Br13 0.00357 -0.00028 0.00572
Br14 -0.00026 0.00027 -0.00006
Br15 -0.00348 -0.00581 -0.00028
Br16 -0.00060 -0.00018 0.00080
Br17 -0.00028 -0.00033 0.00006
Br18 -0.00186 0.00023 -0.00168
Ag1 -0.00129 0.00149 -0.00233
Ba1 -0.00013 -0.00194 0.00377
Ba2 0.01615 0.00597 -0.04131
Ba3 -0.00084 0.00075 -0.00047
Ba4 0.00126 0.00019 0.00000
Ba5 -0.00134 0.00035 -0.00140

Ba2 moved by 0.00226 0.00302 -0.01452; energy -97443.204135
Mg1 -0.00140 0.00243 0.00488
Fe1 -0.00028 -0.00317 -0.01340
Zn1 -0.00394 -0.00267 0.00547
Br1 0.00680 0.00633 -0.01047
Br2 0.00030 -0.00082 0.00428
Br3 0.00213 -0.00671 -0.01209
Br4 0.00138 0.00303 -0.00171
Br5 0.00069 -0.00098 -0.00132
Br6 0.00191 -0.00080 -0.00306
Br7 0.00597 0.00118 -0.00387
Br8 -0.00003 0.00101 -0.00381
Br9 0.00085 0.00005 0.00095
Br10 -0.00127 -0.00052 0.00198
Br11 -0.00051 -0.00021 0.00227
Br12 -0.00112 0.00282 0.00242
Br13 -0.00553 -0.00207 -0.00612
Br14 -0.00004 0.00078 -0.00085
Br15 0.00948 0.00533 -0.00636
Br16 -0.00136 -0.00039 -0.00069
Br17 0.00035 0.00055 0.00253
Br18 0.00114 -0.00008 0.00238
Ag1 -0.00181 -0.00041 0.00037
Ba1 0.00036 -0.00065 -0.00675
Ba2 -0.01638 -0.00747 0.04248
Ba3 -0.00010 0.00269 -0.00157
Ba4 0.00073 0.00039 -0.00265
Ba5 0.00170 0.00039 0.00472

Ba3 moved by 0.01500 0.00005 0.00000; energy -97443.204118
Mg1 -0.00136 0.00346 0.00423
Fe1 0.00233 -0.00133 -0.00101
Zn1 -0.00017 -0.00008 0.00164
Br1 0.00078 0.00040 -0.00037
Br2 -0.00186 0.00268 0.00328
Br3 0.00111 -0.00104 0.00073
Br4 0.00279 0.00253 0.00064
Br5 0.00979 -0.00466 -0.00316
Br6 0.00349 0.00185 0.00101
Br7 -0.00169 -0.00086 -0.00006
Br8 -0.00055 -0.00104 -0.00066
Br9 0.00004 -0.00026 -0.00019
Br10 0.00067 -0.00038 0.00023
Br11 -0.00192 -0.00052 -0.00092
Br12 0.00080 0.00121 0.00111
Br13 -0.00063 -0.00108 -0.00001
Br14 -0.00199 0.00048 -0.00074
Br15 0.00717 -0.00556 -0.00073
Br16 0.00442 0.00008 0.00181
Br17 0.00824 0.00433 -0.00813
Br18 -0.00181 0.00017 0.00001
Ag1 0.00200 0.00083 0.00031
Ba1 -0.00166 -0.00052 -0.00295
Ba2 -0.00376 -0.00327 -0.00070
Ba3 -0.04779 0.00140 0.00369
Ba4 0.01721 0.00071 0.00067
Ba5 0.00436 0.00045 0.00028

Ba3 moved by -0.01500 -0.00005 0.00000; energy -97443.204133
Mg1 -0.00090 -0.00452 -0.00248
Fe1 -0.00124 -0.00127 -0.00132
Zn1 0.00206 -0.00069 0.00140
Br1 -0.00053 0.00087 -0.00007
Br2 0.00231 -0.00345 0.00374
Br3 -0.00233 -0.00173 -0.00028
Br4 -0.00154 0.00285 -0.00172
Br5 -0.00849 0.00514 0.00222
Br6 -0.00201 -0.00219 0.00026
Br7 0.00072 0.00232 -0.00093
Br8 0.00007 -0.00047 -0.00165
Br9 0.00080 0.00209 0.00058
Br10 -0.00261 -0.00065 0.00074
Br11 0.00002 0.00026 0.00175
Br12 0.00096 -0.00011 0.00032
Br13 -0.00110 -0.00131 -0.00020
Br14 0.00167 0.00057 -0.00017
Br15 -0.00109 0.00519 -0.00592
Br16 -0.00701 -0.00074 -0.00200
Br17 -0.00844 -0.00430 0.01113
Br18 0.00111 0.00001 0.00066
Ag1 -0.00508 0.00025 -0.00226
Ba1 0.00195 -0.00206 -0.00004
Ba2 0.00309 0.00117 0.00206
Ba3 0.04675 0.00264 -0.00557
Ba4 -0.01516 -0.00014 -0.00317
Ba5 -0.00400 0.00027 0.00293

Ba3 moved by -0.00145 0.01493 -0.00006; energy -97443.204189
Mg1 0.00248 -0.00002 0.00623
Fe1 0.00165 0.00197 0.00035
Zn1 0.00161 -0.00423 -0.00584
Br1 -0.00096 -0.00184 -0.00165
Br2 0.00205 -0.00190 0.00253
Br3 -0.00138 -0.00077 0.00117
Br4 0.00020 0.00553 0.00100
Br5 -0.00612 0.00619 0.00176
Br6 0.00157 0.00932 0.00117
Br7 -0.00138 -0.00096 -0.00067
Br8 -0.00111 0.00181 -0.00078
Br9 0.00060 -0.00026 -0.00013
Br10 -0.00059 0.00129 0.00063
Br11 -0.00104 -0.00063 0.00024
Br12 0.00123 -0.00013 0.00010
Br13 -0.00038 -0.00239 -0.00124
Br14 0.00097 0.00118 0.00148
Br15 -0.00318 0.01378 -0.01029
Br16 -0.00033 0.00267 0.00077
Br17 0.00343 0.00409 -0.00403
Br18 -0.00063 -0.00125 0.00066
Ag1 -0.00223 0.00388 -0.00125
Ba1 0.00080 0.00410 -0.00340
Ba2 -0.00045 0.00618 0.00118
Ba3 0.00367 -0.04024 0.01130
Ba4 -0.00074 -0.00503 -0.00133
Ba5 0.00027 -0.00235 0.00006

Ba3 moved by 0.00145 -0.01493 0.00006; energy -97443.204135
Mg1 -0.00484 -0.00095 -0.00453
Fe1 -0.00049 -0.00456 -0.00262
Zn1 0.00028 0.00341 0.00877
Br1 0.00115 0.00307 0.00115
Br2 -0.00155 0.00119 0.00449
Br3 0.00013 -0.00198 -0.00071
Br4 0.00104 -0.00014 -0.00208
Br5 0.00713 -0.00551 -0.00257
Br6 -0.00028 -0.01057 -0.00003
Br7 0.00043 0.00241 -0.00031
Br8 0.00045 -0.00339 -0.00149
Br9 0.00023 0.00212 0.00053
Br10 -0.00134 -0.00233 0.00036
Br11 -0.00086 0.00035 0.00057
Br12 0.00053 0.00122 0.00132
Br13 -0.00135 0.00000 0.00106
Br14 -0.00125 -0.00012 -0.00237
Br15 0.00892 -0.01352 0.00319
Br16 -0.00162 -0.00324 -0.00066
Br17 -0.00342 -0.00387 0.00668
Br18 -0.00007 0.00140 0.00001
Ag1 -0.00089 -0.00280 -0.00069
Ba1 -0.00055 -0.00668 0.00047
Ba2 -0.00014 -0.00824 0.00015
Ba3 -0.00447 0.04406 -0.01260
Ba4 0.00275 0.00560 -0.00130
Ba5 0.00009 0.00306 0.00321

Ba3 moved by -0.00226 -0.00302 0.01452; energy -97443.204119
Mg1 -0.00020 0.00246 0.00146
Fe1 0.00084 -0.00257 -0.00002
Zn1 0.00159 -0.00380 0.01063
Br1 -0.00002 0.00083 0.00043
Br2 0.00151 -0.00238 0.00618
Br3 0.00044 -0.00058 -0.00264
Br4 0.00004 0.00404 -0.00165
Br5 -0.00407 0.00249 0.00337
Br6 0.00058 -0.00072 0.00414
Br7 -0.00030 0.00153 -0.00100
Br8 0.00108 -0.00111 0.00072
Br9 0.00046 -0.00012 0.00007
Br10 -0.00152 -0.00129 0.00174
Br11 -0.00160 0.00001 -0.00111
Br12 0.00141 0.00089 -0.00073
Br13 -0.00101 -0.00130 -0.00095
Br14 -0.00080 0.00052 -0.00308
Br15 0.00673 -0.00924 0.00228
Br16 0.00113 -0.00028 0.00297
Br17 -0.01166 -0.00692 0.01686
Br18 0.00002 0.00078 0.00087
Ag1 -0.00162 -0.00078 -0.00314
Ba1 0.00008 -0.00483 0.00185
Ba2 -0.00080 -0.00203 0.00122
Ba3 0.01151 0.02237 -0.04208
Ba4 -0.00132 0.00225 -0.00660
Ba5 -0.00249 -0.00020 0.00821

Ba3 moved by 0.00226 0.00302 -0.01452; energy -97443.204159
Mg1 -0.00214 -0.00349 0.00035
Fe1 0.00027 -0.00006 -0.00231
Zn1 0.00024 0.00309 -0.00762
Br1 0.00027 0.00045 -0.00087
Br2 -0.00099 0.00161 0.00084
Br3 -0.00168 -0.00220 0.00305
Br4 0.00123 0.00128 0.00017
Br5 0.00487 -0.00169 -0.00407
Br6 0.00089 0.00042 -0.00284
Br7 -0.00067 -0.00007 0.00001
Br8 -0.00173 -0.00048 -0.00300
Br9 0.00037 0.00197 0.00032
Br10 -0.00036 0.00018 -0.00065
Br11 -0.00029 -0.00027 0.00192
Br12 0.00034 0.00022 0.00216
Br13 -0.00071 -0.00108 0.00073
Br14 0.00053 0.00053 0.00217
Br15 -0.00084 0.00922 -0.00908
Br16 -0.00314 -0.00030 -0.00287
Br17 0.01096 0.00666 -0.01342
Br18 -0.00072 -0.00061 -0.00020
Ag1 -0.00149 0.00185 0.00119
Ba1 0.00019 0.00217 -0.00485
Ba2 0.00017 -0.00001 0.00018
Ba3 -0.01177 -0.01865 0.03969
Ba4 0.00328 -0.00164 0.00392
Ba5 0.00291 0.00089 -0.00492

Ba4 moved by 0.01500 0.00005 0.00000; energy -97443.203911
Mg1 -0.00065 -0.00290 -0.00098
Fe1 -0.00105 -0.00225 0.00004
Zn1 0.00165 0.00061 0.00424
Br1 -0.00082 0.00016 -0.00055
Br2 0.00921 0.00630 0.00507
Br3 -0.00261 -0.00186 -0.00059
Br4 -0.00056 0.00301 -0.00156
Br5 0.00472 0.00293 0.00359
Br6 -0.00085 0.00009 0.00105
Br7 0.00047 0.00164 -0.00070
Br8 0.00278 -0.00082 -0.00117
Br9 0.00094 0.00185 -0.00166
Br10 0.01433 0.00639 -0.00527
Br11 0.00043 0.00048 0.00188
Br12 0.00069 -0.00033 0.00078
Br13 -0.00099 -0.00113 -0.00068
Br14 0.00343 0.00101 -0.00022
Br15 0.00166 -0.00029 -0.00243
Br16 0.00385 0.00028 -0.00386
Br17 0.02405 -0.00675 0.00995
Br18 0.00264 0.00006 -0.00049
Ag1 -0.00417 0.00103 -0.00307
Ba1 0.00305 -0.00236 0.00037
Ba2 0.00165 0.00041 0.00157
Ba3 0.01569 0.00154 -0.00096
Ba4 -0.07690 -0.00906 -0.00413
Ba5 -0.00265 -0.00002 -0.00019

Ba4 moved by -0.01500 -0.00005 0.00000; energy -97443.203885
Mg1 -0.00167 0.00190 0.00273
Fe1 0.00220 -0.00040 -0.00236
Zn1 0.00018 -0.00136 -0.00120
Br1 0.00105 0.00111 0.00010
Br2 -0.00840 -0.00666 0.00197
Br3 0.00137 -0.00091 0.00101
Br4 0.00180 0.00238 0.00049
Br5 -0.00415 -0.00220 -0.00449
Br6 0.00233 -0.00041 0.00025
Br7 -0.00143 -0.00018 -0.00029
Br8 -0.00360 -0.00073 -0.00117
Br9 -0.00012 0.00007 0.00209
Br10 -0.01721 -0.00787 0.00656
Br11 -0.00233 -0.00074 -0.00106
Br12 0.00106 0.00144 0.00065
Br13 -0.00074 -0.00127 0.00048
Br14 -0.00370 0.00003 -0.00070
Br15 0.00440 -0.00014 -0.00413
Br16 -0.00568 -0.00089 0.00375
Br17 -0.02261 0.00648 -0.00682
Br18 -0.00333 0.00009 0.00117
Ag1 0.00105 0.00003 0.00113
Ba1 -0.00276 -0.00029 -0.00334
Ba2 -0.00227 -0.00249 -0.00019
Ba3 -0.01668 0.00194 -0.00117
Ba4 0.07820 0.01031 0.00105
Ba5 0.00303 0.00074 0.00350

Ba4 moved by -0.00145 0.01493 -0.00006; energy -97443.204229
Mg1 -0.00147 0.00082 0.00128
Fe1 0.00247 0.00927 -0.00504
Zn1 0.00103 -0.00199 -0.00058
Br1 -0.00066 -0.00047 -0.00065
Br2 0.00981 0.00986 0.00446
Br3 -0.00032 -0.00074 0.00121
Br4 0.00043 0.00325 -0.00039
Br5 0.00317 0.00402 0.00346
Br6 0.00051 -0.00100 0.00016
Br7 -0.00070 -0.00025 -0.00091
Br8 -0.00239 0.00379 -0.00284
Br9 -0.00055 -0.00098 0.00412
Br10 0.00632 0.00363 -0.00212
Br11 -0.00116 -0.00142 0.00079
Br12 0.00113 -0.00027 0.00051
Br13 -0.00070 -0.00174 -0.00054
Br14 0.00023 0.00090 0.00063
Br15 0.00281 0.00028 -0.00232
Br16 -0.00221 0.00139 0.00165
Br17 -0.01067 0.00418 -0.00293
Br18 -0.00189 -0.00348 0.00263
Ag1 -0.00176 0.00364 -0.00228
Ba1 -0.00089 0.00459 -0.00139
Ba2 -0.00036 0.00253 0.00127
Ba3 -0.00161 -0.00354 -0.00002
Ba4 -0.00112 -0.03409 0.00105
Ba5 0.00052 -0.00215 -0.00121

Ba4 moved by 0.00145 -0.01493 0.00006; energy -97443.204227
Mg1 -0.00084 -0.00180 0.00050
Fe1 -0.00143 -0.01183 0.00279
Zn1 0.00081 0.00121 0.00356
Br1 0.00091 0.00173 0.00021
Br2 -0.00881 -0.01014 0.00257
Br3 -0.00091 -0.00201 -0.00076
Br4 0.00081 0.00213 -0.00068
Br5 -0.00255 -0.00320 -0.00426
Br6 0.00096 0.00065 0.00112
Br7 -0.00026 0.00170 -0.00007
Br8 0.00149 -0.00522 0.00040
Br9 0.00124 0.00310 -0.00353
Br10 -0.00849 -0.00461 0.00306
Br11 -0.00075 0.00116 -0.00002
Br12 0.00064 0.00136 0.00091
Br13 -0.00104 -0.00066 0.00034
Br14 -0.00052 0.00015 -0.00157
Br15 0.00324 -0.00070 -0.00424
Br16 0.00024 -0.00195 -0.00154
Br17 0.01095 -0.00394 0.00559
Br18 0.00124 0.00345 -0.00201
Ag1 -0.00132 -0.00255 0.00031
Ba1 0.00121 -0.00714 -0.00158
Ba2 -0.00028 -0.00459 0.00008
Ba3 0.00065 0.00695 -0.00198
Ba4 0.00294 0.03388 -0.00366
Ba5 -0.00014 0.00286 0.00447

Ba4 moved by -0.00226 -0.00302 0.01452; energy -97443.204070
Mg1 -0.00310 0.00319 0.00537
Fe1 -0.00029 -0.00170 -0.00266
Zn1 0.00672 -0.00162 0.00574
Br1 0.00073 0.00147 0.00111
Br2 -0.00166 -0.00232 0.00487
Br3 -0.00114 -0.00146 -0.00122
Br4 0.00043 0.00382 -0.00242
Br5 0.00349 0.00298 0.00601
Br6 0.00114 -0.00125 0.00207
Br7 -0.00019 0.00050 -0.00105
Br8 0.00076 -0.00290 0.00154
Br9 -0.00085 0.00175 0.00264
Br10 -0.01315 -0.00660 0.00747
Br11 -0.00165 0.00022 -0.00194
Br12 0.00159 0.00088 -0.00057
Br13 -0.00112 -0.00134 -0.00086
Br14 -0.00144 0.00220 0.00889
Br15 0.00224 -0.00024 -0.00555
Br16 -0.00529 -0.00161 0.00768
Br17 0.00611 -0.00235 0.00571
Br18 -0.00149 0.00060 0.00216
Ag1 -0.00261 -0.00161 -0.00074
Ba1 0.00002 -0.00420 -0.00215
Ba2 0.00091 -0.00032 0.00233
Ba3 -0.00114 0.00297 -0.00614
Ba4 0.01221 0.01072 -0.05077
Ba5 -0.00124 -0.00178 0.01249

Ba4 moved by 0.00226 0.00302 -0.01452; energy -97443.204114
Mg1 0.00082 -0.00423 -0.00363
Fe1 0.00141 -0.00095 0.00030
Zn1 -0.00477 0.00084 -0.00271
Br1 -0.00048 -0.00021 -0.00157
Br2 0.00220 0.00158 0.00213
Br3 -0.00010 -0.00131 0.00167
Br4 0.00079 0.00158 0.00136
Br5 -0.00297 -0.00228 -0.00693
Br6 0.00033 0.00094 -0.00080
Br7 -0.00077 0.00096 0.00007
Br8 -0.00165 0.00145 -0.00396
Br9 0.00165 0.00019 -0.00223
Br10 0.01069 0.00541 -0.00647
Br11 -0.00025 -0.00045 0.00276
Br12 0.00017 0.00023 0.00200
Br13 -0.00062 -0.00107 0.00067
Br14 0.00121 -0.00108 -0.00902
Br15 0.00382 -0.00020 -0.00105
Br16 0.00373 0.00093 -0.00821
Br17 -0.00602 0.00258 -0.00317
Br18 0.00078 -0.00045 -0.00147
Ag1 -0.00048 0.00270 -0.00118
Ba1 0.00025 0.00161 -0.00086
Ba2 -0.00153 -0.00175 -0.00096
Ba3 0.00020 0.00049 0.00418
Ba4 -0.00993 -0.00998 0.04834
Ba5 0.00153 0.00248 -0.00925

Ba5 moved by 0.01500 0.00005 0.00000; energy -97443.204192
Mg1 0.00380 -0.00244 0.00051
Fe1 -0.00455 -0.00343 -0.00250
Zn1 0.01315 -0.00405 0.00348
Br1 0.00048 0.00066 0.00001
Br2 0.00026 -0.00088 0.00363
Br3 0.00092 -0.00459 0.00230
Br4 0.00340 0.00489 -0.00063
Br5 0.00285 0.00240 -0.00229
Br6 -0.00047 0.00027 0.00062
Br7 0.00021 0.00141 -0.00083
Br8 0.00306 -0.00263 -0.00365
Br9 0.00055 0.00153 0.00010
Br10 0.00153 -0.00022 0.00304
Br11 0.00180 -0.00034 0.00055
Br12 0.00403 0.00386 0.00032
Br13 -0.00221 -0.00153 -0.00047
Br14 0.00578 0.00710 -0.00403
Br15 0.00102 0.00008 -0.00288
Br16 0.00203 -0.00073 0.00304
Br17 -0.00137 0.00036 0.00073
Br18 0.00005 0.00008 0.00127
Ag1 -0.00213 0.00050 -0.00044
Ba1 0.00245 -0.00008 0.00032
Ba2 0.00011 -0.00165 -0.00094
Ba3 0.00372 0.00220 -0.00303
Ba4 -0.00187 0.00034 -0.00320
Ba5 -0.03860 -0.00310 0.00498

Ba5 moved by -0.01500 -0.00005 0.00000; energy -97443.204188
Mg1 -0.00611 0.00139 0.00126
Fe1 0.00559 0.00081 0.00017
Zn1 -0.01127 0.00338 -0.00050
Br1 -0.00024 0.00061 -0.00046
Br2 0.00028 0.00011 0.00337
Br3 -0.00235 0.00204 -0.00194
Br4 -0.00278 0.00030 -0.00041
Br5 -0.00215 -0.00157 0.00165
Br6 0.00194 -0.00059 0.00065
Br7 -0.00116 0.00005 -0.00015
Br8 -0.00378 0.00099 0.00145
Br9 0.00029 0.00032 0.00030
Br10 -0.00351 -0.00071 -0.00214
Br11 -0.00349 -0.00004 0.00020
Br12 -0.00224 -0.00276 0.00109
Br13 0.00046 -0.00085 0.00027
Br14 -0.00550 -0.00569 0.00290
Br15 0.00502 -0.00053 -0.00372
Br16 -0.00368 0.00005 -0.00268
Br17 0.00143 -0.00014 0.00186
Br18 -0.00073 0.00008 -0.00059
Ag1 -0.00099 0.00057 -0.00150
Ba1 -0.00215 -0.00255 -0.00333
Ba2 -0.00071 -0.00040 0.00232
Ba3 -0.00464 0.00124 0.00107
Ba4 0.00381 0.00025 0.00055
Ba5 0.03865 0.00366 -0.00167

Ba5 moved by -0.00145 0.01493 -0.00006; energy -97443.204173
Mg1 -0.00260 0.00269 -0.00039
Fe1 -0.00247 0.00246 0.00588
Zn1 -0.00103 -0.00573 0.00473
Br1 -0.00026 0.00022 -0.00217
Br2 0.00001 -0.00060 0.00297
Br3 -0.00270 0.00579 -0.00327
Br4 0.00163 0.00653 -0.00105
Br5 0.00184 0.00711 -0.00533
Br6 0.00027 -0.00068 0.00059
Br7 -0.00126 -0.00266 -0.00025
Br8 -0.00279 0.00546 0.00462
Br9 0.00112 -0.00213 -0.00055
Br10 -0.00114 0.00189 0.00096
Br11 -0.00174 -0.00004 0.00032
Br12 0.00522 0.01266 0.00214
Br13 -0.00051 -0.00256 0.00029
Br14 0.00449 0.00430 -0.00279
Br15 0.00352 0.00006 -0.00495
Br16 -0.00220 0.00148 -0.00025
Br17 -0.00012 0.00130 0.00248
Br18 0.00012 0.00006 -0.00080
Ag1 -0.00058 0.00192 -0.00006
Ba1 0.00105 -0.00112 0.00044
Ba2 -0.00089 0.00615 0.00226
Ba3 -0.00078 -0.00102 -0.00195
Ba4 0.00090 -0.00226 -0.00395
Ba5 0.00089 -0.04125 0.00009

Ba5 moved by 0.00145 -0.01493 0.00006; energy -97443.204160
Mg1 0.00034 -0.00366 0.00216
Fe1 0.00361 -0.00507 -0.00826
Zn1 0.00285 0.00493 -0.00173
Br1 0.00049 0.00105 0.00174
Br2 0.00053 -0.00016 0.00403
Br3 0.00114 -0.00818 0.00356
Br4 -0.00039 -0.00114 -0.00003
Br5 -0.00124 -0.00643 0.00491
Br6 0.00120 0.00034 0.00068
Br7 0.00027 0.00409 -0.00076
Br8 0.00197 -0.00700 -0.00658
Br9 -0.00028 0.00397 0.00097
Br10 -0.00088 -0.00283 -0.00006
Br11 -0.00005 -0.00031 0.00043
Br12 -0.00367 -0.01237 -0.00102
Br13 -0.00122 0.00016 -0.00049
Br14 -0.00462 -0.00325 0.00182
Br15 0.00253 -0.00048 -0.00164
Br16 0.00029 -0.00207 0.00041
Br17 0.00019 -0.00107 0.00011
Br18 -0.00081 0.00010 0.00148
Ag1 -0.00251 -0.00086 -0.00186
Ba1 -0.00078 -0.00146 -0.00343
Ba2 0.00022 -0.00822 -0.00085
Ba3 -0.00018 0.00446 -0.00007
Ba4 0.00109 0.00283 0.00133
Ba5 -0.00009 0.04262 0.00316

Ba5 moved by -0.00226 -0.00302 0.01452; energy -97443.204080
Mg1 0.00019 -0.00274 -0.00307
Fe1 0.00025 0.00216 0.00199
Zn1 -0.00190 0.00347 -0.00284
Br1 -0.00008 -0.00044 -0.00163
Br2 -0.00041 -0.00056 0.00230
Br3 0.00052 -0.00444 0.00438
Br4 0.00004 0.00095 0.00240
Br5 -0.00190 -0.00579 0.00782
Br6 0.00078 0.00100 -0.00042
Br7 -0.00089 0.00038 0.00036
Br8 -0.00354 0.00363 0.00942
Br9 0.00047 0.00100 -0.00019
Br10 0.00102 0.00043 0.01168
Br11 -0.00135 -0.00024 0.00226
Br12 0.00051 0.00057 0.00260
Br13 -0.00070 -0.00083 0.00104
Br14 -0.00333 -0.00431 0.00352
Br15 0.00363 -0.00036 -0.00118
Br16 0.00008 -0.00016 0.00365
Br17 -0.00052 0.00036 -0.00035
Br18 0.00045 0.00003 -0.00150
Ag1 0.00043 0.00215 -0.00053
Ba1 0.00127 0.00020 -0.00043
Ba2 -0.00229 -0.00300 -0.00287
Ba3 -0.00244 0.00057 0.00555
Ba4 -0.00024 -0.00208 0.00954
Ba5 0.00993 0.00806 -0.05349

Ba5 moved by 0.00226 0.00302 -0.01452; energy -97443.204036
Mg1 -0.00250 0.00174 0.00481
Fe1 0.00085 -0.00480 -0.00425
Zn1 0.00381 -0.00423 0.00583
Br1 0.00032 0.00172 0.00117
Br2 0.00094 -0.00022 0.00469
Br3 -0.00182 0.00173 -0.00393
Br4 0.00116 0.00442 -0.00346
Br5 0.00237 0.00614 -0.00784
Br6 0.00071 -0.00133 0.00170
Br7 -0.00007 0.00107 -0.00133
Br8 0.00262 -0.00494 -0.01106
Br9 0.00037 0.00082 0.00059
Br10 -0.00319 -0.00138 -0.01193
Br11 -0.00051 -0.00006 -0.00149
Br12 0.00126 0.00056 -0.00120
Br13 -0.00103 -0.00156 -0.00124
Br14 0.00328 0.00548 -0.00448
Br15 0.00242 -0.00007 -0.00540
Br16 -0.00189 -0.00045 -0.00339
Br17 0.00060 -0.00013 0.00292
Br18 -0.00115 0.00015 0.00216
Ag1 -0.00352 -0.00107 -0.00141
Ba1 -0.00101 -0.00283 -0.00252
Ba2 0.00166 0.00090 0.00419
Ba3 0.00141 0.00289 -0.00757
Ba4 0.00231 0.00269 -0.01213
Ba5 -0.00941 -0.00724 0.05657
```

The force constants are Φ(iα, jβ) = −ΔF(jβ)/Δu(iα), with the forces at rest taken off. In the first cell the force on Mg1 changes by -0.07099 eV/Å along its shift, so its spring that way is 0.07099/0.015 = 4.733 eV/Å² from this one sense. The two senses are averaged, and symmetry supplies the other atoms.

An exact Φ is symmetric, and each row sums to zero over the atoms, since moving the whole crystal costs nothing. The raw one is asymmetric by 0.00019 eV/Å² in root mean square and 0.003 at most, and its sums miss zero by up to 0.0007. Both faults were taken out. That repair, weighted by the masses and applied to a mode's eigenvector, measures the mode's noise, which is taken as no less than the root-mean-square asymmetry divided by the mode's mean mass, weighted by the squared displacements. For the lowest mode its size is 8.89e-06 eV/Å²/amu, which is worth 521.47 × √8.89e-06 = 1.6 cm⁻¹. A mode whose frequency is under its own noise can't be told from zero.

Each site's own block of Φ gives the springs that hold it when all other atoms stand still, and the frequencies at which it would rattle alone:

| Site | Atoms | Principal springs (eV/Å²) | Lone frequencies (cm⁻¹) |
| --- | --- | --- | --- |
| Mg1 | 1 | 4.02 4.90 5.42 | 212 234 246 |
| Fe1 | 1 | 7.98 8.73 9.31 | 197 206 213 |
| Zn1 | 1 | 3.74 4.96 8.89 | 125 144 192 |
| Br1 | 1 | 1.40 3.48 7.96 | 69 109 165 |
| Br2 | 1 | 1.69 3.29 4.60 | 76 106 125 |
| Br3 | 1 | 1.69 2.98 6.60 | 76 101 150 |
| Br4 | 1 | 1.81 2.30 6.49 | 78 88 149 |
| Br5 | 1 | 2.53 2.71 4.31 | 93 96 121 |
| Br6 | 1 | 1.75 2.82 5.11 | 77 98 132 |
| Br7 | 1 | 1.62 4.54 5.73 | 74 124 140 |
| Br8 | 1 | 1.73 1.98 2.99 | 77 82 101 |
| Br9 | 1 | 1.05 1.74 9.96 | 60 77 184 |
| Br10 | 1 | 1.03 2.29 3.20 | 59 88 104 |
| Br11 | 1 | 2.45 3.36 6.35 | 91 107 147 |
| Br12 | 1 | 2.42 3.10 5.96 | 91 103 142 |
| Br13 | 1 | 2.00 3.70 5.30 | 82 112 134 |
| Br14 | 1 | 2.05 2.41 7.23 | 84 91 157 |
| Br15 | 1 | 2.59 3.77 6.47 | 94 113 148 |
| Br16 | 1 | 2.05 2.78 3.89 | 83 97 115 |
| Br17 | 1 | 2.16 3.40 4.62 | 86 108 125 |
| Br18 | 1 | 1.58 2.20 6.35 | 73 86 147 |
| Ag1 | 1 | 0.48 0.58 7.08 | 35 38 134 |
| Ba1 | 1 | 1.88 2.89 4.42 | 61 76 94 |
| Ba2 | 1 | 2.32 3.59 4.78 | 68 84 97 |
| Ba3 | 1 | 1.85 3.08 3.65 | 60 78 85 |
| Ba4 | 1 | 2.18 3.42 5.32 | 66 82 103 |
| Ba5 | 1 | 2.41 2.95 3.82 | 69 76 87 |

### The modes

Dividing Φ by the square roots of the two masses gives the dynamical matrix, whose eigenvalues are the squared frequencies. Three are the crystal's rigid translations, which leaves 78 optical modes. The matrix was first split by the point group's representations, so that each mode has a label however close two frequencies lie. By symmetry the optical modes are 78A, allowed in both Raman and infrared spectra.

For the highest mode the eigenvalue is 0.2582 eV/Å²/amu, and 521.47 × √0.2582 = 265.0 cm⁻¹. These are transverse frequencies, without the field of a long polar wave. The number of atoms that take part is the inverse of the sum of the squares of their shares of the kinetic energy.

| Mode | cm⁻¹ | THz | Symmetry | Allowed in | Atoms taking part | Kinetic energy and motion |
| --- | --- | --- | --- | --- | --- | --- |
| 1 | 23.8 | 0.71 | A | Raman and infrared | 2.5 | Ag 62%, Br 21% |
| 2 | 30.0 | 0.90 | A | Raman and infrared | 5.8 | Br 39%, Ag 36%, Ba 23% |
| 3 | 32.4 | 0.97 | A | Raman and infrared | 10.9 | Br 58%, Ba 27% |
| 4 | 32.7 | 0.98 | A | Raman and infrared | 10.3 | Br 52%, Ag 23%, Ba 18% |
| 5 | 34.3 | 1.03 | A | Raman and infrared | 14.7 | Br 54%, Ba 27% |
| 6 | 37.6 | 1.13 | A | Raman and infrared | 10.1 | Br 40%, Ba 40%, Ag 16% |
| 7 | 39.0 | 1.17 | A | Raman and infrared | 13.1 | Br 54%, Ba 32% |
| 8 | 42.5 | 1.27 | A | Raman and infrared | 16.9 | Br 54%, Ba 30% |
| 9 | 44.6 | 1.34 | A | Raman and infrared | 10.8 | Br 72%, Ba 25% |
| 10 | 46.0 | 1.38 | A | Raman and infrared | 15.3 | Br 48%, Ba 36% |
| 11 | 48.5 | 1.45 | A | Raman and infrared | 14.1 | Br 47%, Ba 44% |
| 12 | 49.0 | 1.47 | A | Raman and infrared | 16.4 | Br 57%, Ba 34% |
| 13 | 50.9 | 1.53 | A | Raman and infrared | 10.1 | Br 57%, Ba 36% |
| 14 | 53.5 | 1.60 | A | Raman and infrared | 17.6 | Br 58%, Ba 26% |
| 15 | 54.3 | 1.63 | A | Raman and infrared | 19.3 | Br 63%, Ba 30% |
| 16 | 57.0 | 1.71 | A | Raman and infrared | 16.4 | Br 64%, Ba 27% |
| 17 | 58.1 | 1.74 | A | Raman and infrared | 12.6 | Br 64%, Ba 33% |
| 18 | 59.7 | 1.79 | A | Raman and infrared | 15.3 | Br 66%, Ba 30% |
| 19 | 61.6 | 1.85 | A | Raman and infrared | 17.4 | Br 59%, Ba 26% |
| 20 | 62.6 | 1.88 | A | Raman and infrared | 16.8 | Br 75%, Ba 20% |
| 21 | 64.2 | 1.93 | A | Raman and infrared | 18.9 | Br 71%, Ba 22% |
| 22 | 66.4 | 1.99 | A | Raman and infrared | 16.7 | Br 62%, Ba 29% |
| 23 | 68.0 | 2.04 | A | Raman and infrared | 10.6 | Br 68%, Ba 30% |
| 24 | 69.1 | 2.07 | A | Raman and infrared | 16.0 | Br 66%, Ba 28% |
| 25 | 70.7 | 2.12 | A | Raman and infrared | 10.8 | Br 74%, Ba 23% |
| 26 | 72.1 | 2.16 | A | Raman and infrared | 12.8 | Br 78%, Ba 18% |
| 27 | 73.5 | 2.20 | A | Raman and infrared | 15.2 | Br 70%, Ba 18% |
| 28 | 75.8 | 2.27 | A | Raman and infrared | 6.4 | Br 75%, Ba 18% |
| 29 | 76.8 | 2.30 | A | Raman and infrared | 10.0 | Br 85% |
| 30 | 78.4 | 2.35 | A | Raman and infrared | 12.4 | Br 74%, Ba 21% |
| 31 | 80.1 | 2.40 | A | Raman and infrared | 11.2 | Br 75%, Ba 20% |
| 32 | 82.4 | 2.47 | A | Raman and infrared | 13.4 | Br 79%, Ba 17% |
| 33 | 83.0 | 2.49 | A | Raman and infrared | 14.7 | Br 67%, Ba 30% |
| 34 | 84.7 | 2.54 | A | Raman and infrared | 15.6 | Br 74%, Ba 21% |
| 35 | 86.5 | 2.59 | A | Raman and infrared | 16.1 | Br 81%, Ba 16% |
| 36 | 87.1 | 2.61 | A | Raman and infrared | 16.7 | Br 69%, Ba 26% |
| 37 | 88.9 | 2.67 | A | Raman and infrared | 14.2 | Br 69%, Ba 24% |
| 38 | 90.0 | 2.70 | A | Raman and infrared | 16.5 | Br 72%, Ba 22% |
| 39 | 92.1 | 2.76 | A | Raman and infrared | 15.6 | Br 70%, Ba 27% |
| 40 | 92.7 | 2.78 | A | Raman and infrared | 10.7 | Br 74%, Ba 24% |
| 41 | 93.5 | 2.80 | A | Raman and infrared | 17.3 | Br 77%, Ba 17% |
| 42 | 96.7 | 2.90 | A | Raman and infrared | 14.7 | Br 80%, Ba 17% |
| 43 | 98.7 | 2.96 | A | Raman and infrared | 11.2 | Br 83% |
| 44 | 103.0 | 3.09 | A | Raman and infrared | 10.6 | Br 79%, Ba 18% |
| 45 | 103.2 | 3.09 | A | Raman and infrared | 16.2 | Br 77%, Ba 17% |
| 46 | 104.5 | 3.13 | A | Raman and infrared | 13.0 | Br 87% |
| 47 | 106.4 | 3.19 | A | Raman and infrared | 12.8 | Br 82% |
| 48 | 106.9 | 3.20 | A | Raman and infrared | 9.3 | Br 74%, Ba 23% |
| 49 | 108.7 | 3.26 | A | Raman and infrared | 14.5 | Br 68%, Ba 29% |
| 50 | 109.6 | 3.29 | A | Raman and infrared | 8.0 | Br 82%, Ba 15% |
| 51 | 112.1 | 3.36 | A | Raman and infrared | 16.1 | Br 79%, Ba 15% |
| 52 | 113.6 | 3.41 | A | Raman and infrared | 10.7 | Br 79% |
| 53 | 116.0 | 3.48 | A | Raman and infrared | 10.0 | Br 85% |
| 54 | 119.0 | 3.57 | A | Raman and infrared | 14.3 | Br 82% |
| 55 | 121.8 | 3.65 | A | Raman and infrared | 8.4 | Br 65%, Ba 34% |
| 56 | 122.7 | 3.68 | A | Raman and infrared | 11.1 | Br 86% |
| 57 | 123.7 | 3.71 | A | Raman and infrared | 14.5 | Br 80%, Ba 16% |
| 58 | 125.6 | 3.77 | A | Raman and infrared | 11.5 | Br 91% |
| 59 | 127.2 | 3.81 | A | Raman and infrared | 12.0 | Br 79%, Ba 18% |
| 60 | 128.1 | 3.84 | A | Raman and infrared | 12.0 | Br 86% |
| 61 | 129.9 | 3.90 | A | Raman and infrared | 10.6 | Br 90% |
| 62 | 134.6 | 4.04 | A | Raman and infrared | 10.3 | Br 89% |
| 63 | 136.7 | 4.10 | A | Raman and infrared | 11.2 | Br 83%, Ba 15% |
| 64 | 139.7 | 4.19 | A | Raman and infrared | 4.9 | Br 86% |
| 65 | 142.9 | 4.28 | A | Raman and infrared | 2.4 | Br 82%, Ba 18% |
| 66 | 146.8 | 4.40 | A | Raman and infrared | 6.9 | Br 94% |
| 67 | 168.6 | 5.05 | A | Raman and infrared | 3.9 | Br 87%; stretches Zn–Br |
| 68 | 175.4 | 5.26 | A | Raman and infrared | 6.4 | Br 64%, Ag 20% |
| 69 | 178.3 | 5.35 | A | Raman and infrared | 7.7 | Br 84% |
| 70 | 182.3 | 5.46 | A | Raman and infrared | 4.9 | Br 65%, Ag 21% |
| 71 | 188.3 | 5.65 | A | Raman and infrared | 2.9 | Br 52%, Zn 46%; stretches Zn–Br |
| 72 | 222.6 | 6.67 | A | Raman and infrared | 3.5 | Fe 42%, Mg 31%, Br 26%; stretches Fe–Br |
| 73 | 230.6 | 6.91 | A | Raman and infrared | 4.2 | Fe 42%, Br 29%, Mg 18%; stretches Fe–Br |
| 74 | 233.5 | 7.00 | A | Raman and infrared | 3.1 | Zn 52%, Br 34%; stretches Zn–Br |
| 75 | 242.0 | 7.26 | A | Raman and infrared | 2.7 | Mg 57%, Br 23%, Fe 17% |
| 76 | 258.2 | 7.74 | A | Raman and infrared | 3.3 | Mg 43%, Fe 32%, Br 24%; stretches Fe–Br |
| 77 | 264.2 | 7.92 | A | Raman and infrared | 2.2 | Mg 66%, Br 19% |
| 78 | 265.0 | 7.94 | A | Raman and infrared | 3.3 | Fe 40%, Br 31%, Mg 29%; stretches Fe–Br |

The eigenvectors of the lowest and highest modes follow, weighted by mass and of unit length, with one partner of any degenerate set:

| Atom | 24 cm⁻¹ (A) | 30 cm⁻¹ (A) | 32 cm⁻¹ (A) | 264 cm⁻¹ (A) | 265 cm⁻¹ (A) |
| --- | --- | --- | --- | --- | --- |
| Mg1 | -0.061 -0.094 0.002 | 0.005 -0.033 -0.011 | -0.090 -0.041 -0.001 | 0.154 -0.482 -0.634 | -0.308 0.438 0.081 |
| Fe1 | 0.029 0.029 0.013 | -0.067 -0.084 0.017 | 0.004 0.002 -0.009 | 0.036 0.352 0.139 | 0.016 0.629 0.010 |
| Zn1 | 0.011 0.047 0.079 | 0.026 0.034 -0.033 | -0.019 -0.081 0.036 | 0.013 0.022 -0.012 | -0.017 -0.040 0.004 |
| Br1 | 0.062 0.086 -0.014 | -0.156 -0.243 0.134 | 0.006 0.416 -0.086 | -0.083 -0.017 -0.079 | -0.070 -0.013 -0.067 |
| Br2 | 0.048 0.041 0.086 | -0.164 0.109 0.045 | 0.009 0.125 0.087 | -0.005 -0.009 -0.010 | -0.004 0.005 0.017 |
| Br3 | 0.003 0.014 -0.025 | 0.020 0.063 0.037 | -0.067 -0.056 -0.009 | 0.007 -0.016 0.004 | 0.009 0.022 -0.005 |
| Br4 | 0.079 0.044 -0.052 | 0.033 0.026 -0.107 | 0.028 -0.078 0.011 | 0.000 -0.005 0.014 | 0.010 0.020 -0.003 |
| Br5 | 0.051 -0.066 -0.044 | -0.030 -0.005 -0.105 | 0.111 -0.116 0.037 | 0.003 0.008 0.007 | -0.009 -0.006 0.000 |
| Br6 | -0.026 -0.076 -0.041 | -0.051 -0.112 0.053 | -0.133 -0.093 -0.054 | 0.056 -0.016 0.091 | 0.036 -0.022 0.049 |
| Br7 | -0.039 -0.218 -0.015 | 0.003 -0.056 -0.099 | -0.117 -0.108 -0.023 | 0.065 0.062 0.001 | -0.034 -0.043 -0.005 |
| Br8 | -0.122 -0.074 0.022 | 0.029 -0.013 0.000 | -0.017 -0.009 0.029 | -0.001 -0.013 0.011 | -0.006 0.010 0.010 |
| Br9 | 0.044 0.033 -0.033 | -0.065 -0.088 0.023 | -0.297 -0.102 -0.043 | 0.088 -0.241 0.033 | 0.165 -0.449 0.071 |
| Br10 | 0.061 -0.025 -0.015 | -0.052 0.017 -0.055 | 0.107 0.183 0.046 | -0.004 0.022 -0.014 | -0.009 0.030 -0.009 |
| Br11 | 0.035 -0.025 0.040 | 0.067 -0.098 -0.076 | -0.086 -0.007 0.071 | -0.033 -0.061 -0.008 | -0.042 -0.071 -0.025 |
| Br12 | 0.046 -0.007 0.025 | 0.040 0.048 0.059 | -0.064 0.018 -0.026 | 0.024 0.004 -0.020 | -0.008 -0.012 0.007 |
| Br13 | -0.018 -0.002 -0.040 | 0.118 -0.009 0.110 | -0.161 -0.077 -0.020 | -0.158 0.142 0.140 | 0.115 -0.111 -0.092 |
| Br14 | 0.061 -0.038 -0.097 | 0.043 -0.032 -0.073 | 0.017 0.003 0.017 | -0.016 0.009 -0.007 | -0.004 0.026 -0.011 |
| Br15 | -0.111 -0.005 0.030 | -0.007 -0.076 0.001 | 0.052 -0.132 0.077 | -0.005 -0.012 0.020 | 0.005 0.014 0.000 |
| Br16 | 0.009 -0.082 -0.047 | 0.014 -0.079 -0.071 | 0.025 0.006 0.007 | -0.044 0.103 0.065 | 0.032 -0.061 -0.017 |
| Br17 | 0.078 0.038 -0.112 | -0.039 0.053 -0.106 | 0.049 0.046 -0.023 | -0.001 0.010 -0.017 | 0.004 -0.002 0.000 |
| Br18 | 0.070 0.105 0.049 | -0.249 -0.014 -0.073 | 0.169 -0.061 0.108 | 0.000 -0.004 -0.003 | -0.033 -0.034 0.043 |
| Ag1 | -0.520 0.192 0.562 | 0.312 0.512 0.073 | 0.338 0.113 -0.094 | -0.004 0.006 -0.005 | -0.006 0.002 0.000 |
| Ba1 | 0.148 0.113 0.047 | -0.039 0.089 0.163 | -0.116 0.063 0.121 | -0.013 -0.014 0.041 | -0.012 0.023 -0.003 |
| Ba2 | -0.121 -0.047 -0.088 | 0.104 -0.154 0.321 | -0.162 -0.022 -0.217 | -0.002 0.000 -0.030 | 0.015 0.007 0.010 |
| Ba3 | 0.048 -0.106 -0.225 | 0.040 -0.095 -0.110 | 0.205 -0.257 -0.058 | 0.019 0.012 0.013 | -0.013 -0.010 -0.008 |
| Ba4 | 0.067 0.010 -0.048 | -0.067 0.042 -0.125 | 0.093 0.200 -0.005 | -0.011 -0.009 0.024 | 0.010 -0.028 -0.015 |
| Ba5 | 0.066 0.045 -0.031 | 0.048 0.098 -0.064 | 0.010 0.021 0.067 | -0.006 -0.004 -0.030 | 0.018 -0.021 0.002 |

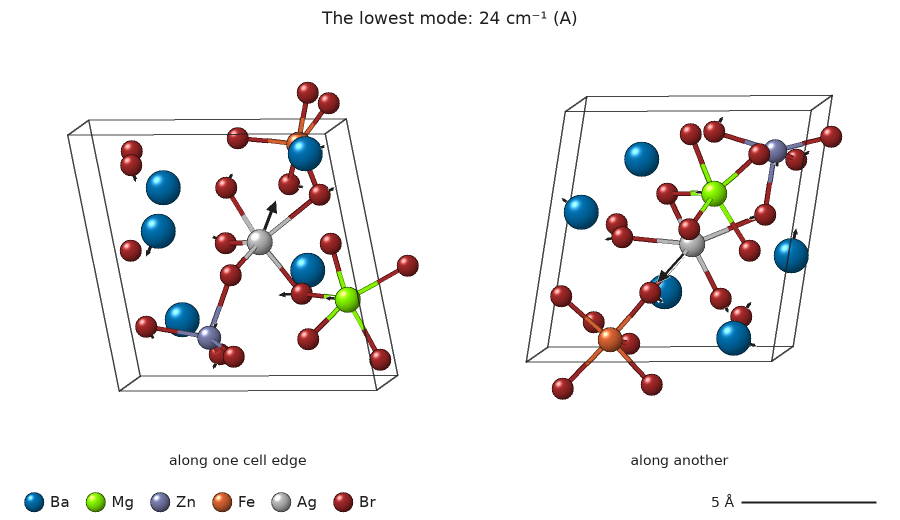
The lowest mode of polymorph F1 of Ba5MgZnFeAgBr18, at 24 cm⁻¹ (A). Its kinetic energy and motion: Ag 62%, Br 21%. The arrows give the atoms' displacements, much enlarged and seen along two edges of the cell. Those under 15% of the largest are left out.

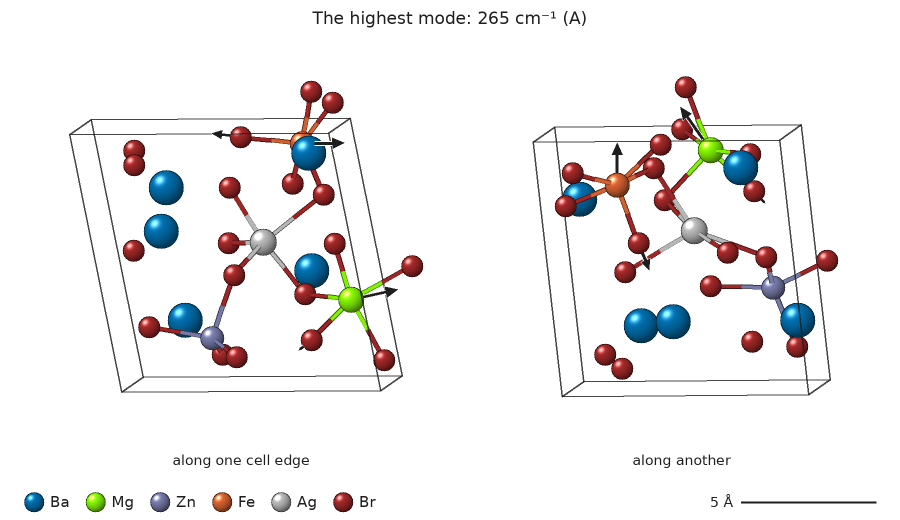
The highest mode of polymorph F1 of Ba5MgZnFeAgBr18, at 265 cm⁻¹ (A). Its kinetic energy and motion: Fe 40%, Br 31%, Mg 29%; stretches Fe–Br. The arrows give the atoms' displacements, much enlarged and seen along two edges of the cell. Those under 15% of the largest are left out.

### Convergence and error bars

To test the settings, a mode was frozen in, by 0.03 Å for the atom that moves most, in both senses. The table has its normal coordinate Q in Å √amu, and the returned forces projected on it, in eV/(Å √amu). The frequency is 521.47 times the root of (F₋ − F₊)/2Q.

| Mode | k-mesh | Cutoff (eV) | Q | F₊ | F₋ | cm⁻¹ |
| --- | --- | --- | --- | --- | --- | --- |
| 30 cm⁻¹ (A) | 4×3×3 | 500 | 0.51611 | -0.001721 | 0.001705 | 30.04 |
| 30 cm⁻¹ (A) | 5×5×5 | 500 | 0.51611 | -0.001721 | 0.001705 | 30.04 |
| 30 cm⁻¹ (A) | 4×3×3 | 650 | 0.51611 | -0.001712 | 0.001710 | 30.02 |
| 265 cm⁻¹ (A) | 4×3×3 | 500 | 0.27317 | -0.067002 | 0.074353 | 265.25 |
| 265 cm⁻¹ (A) | 5×5×5 | 500 | 0.27317 | -0.067003 | 0.074352 | 265.25 |
| 265 cm⁻¹ (A) | 4×3×3 | 650 | 0.27317 | -0.067075 | 0.074314 | 265.28 |

So the mode at 30 cm⁻¹ (A) moves by 0.00 for the finer mesh, 0.02 for the higher cutoff, 0.03 for freezing the mode in place of single atoms and 0.02 for the noise in the force constants, which add in quadrature to ±0.1 cm⁻¹.

So the mode at 265 cm⁻¹ (A) moves by 0.00 for the finer mesh, 0.03 for the higher cutoff, 0.29 for freezing the mode in place of single atoms and 0.02 for the noise in the force constants, which add in quadrature to ±0.3 cm⁻¹.

The error bars are numerical, and rounded up. They leave out the functional's own error, which is usually the larger, and all effects of temperature.

### Against the learned potential

The search for structures calculated the same modes in its learned interatomic potential, which is neither PET-MAD nor PET-OMat, and returned the frequencies in the last column.

| Place | DFT (cm⁻¹) | Potential (cm⁻¹) |
| --- | --- | --- |
| 1 | 24 | 21 |
| 2 | 30 | 28 |
| 3 | 32 | 31 |
| 4 | 33 | 33 |
| 5 | 34 | 36 |
| 6 | 38 | 38 |
| 7 | 39 | 39 |
| 8 | 42 | 42 |
| 9 | 45 | 45 |
| 10 | 46 | 46 |
| 11 | 49 | 47 |
| 12 | 49 | 49 |
| 13 | 51 | 51 |
| 14 | 53 | 54 |
| 15 | 54 | 55 |
| 16 | 57 | 57 |
| 17 | 58 | 59 |
| 18 | 60 | 61 |
| 19 | 62 | 62 |
| 20 | 63 | 63 |
| 21 | 64 | 65 |
| 22 | 66 | 67 |
| 23 | 68 | 67 |
| 24 | 69 | 69 |
| 25 | 71 | 71 |
| 26 | 72 | 72 |
| 27 | 73 | 74 |
| 28 | 76 | 76 |
| 29 | 77 | 78 |
| 30 | 78 | 80 |
| 31 | 80 | 81 |
| 32 | 82 | 83 |
| 33 | 83 | 83 |
| 34 | 85 | 86 |
| 35 | 87 | 88 |
| 36 | 87 | 88 |
| 37 | 89 | 90 |
| 38 | 90 | 91 |
| 39 | 92 | 92 |
| 40 | 93 | 94 |
| 41 | 94 | 96 |
| 42 | 97 | 98 |
| 43 | 99 | 99 |
| 44 | 103 | 104 |
| 45 | 103 | 104 |
| 46 | 104 | 106 |
| 47 | 106 | 108 |
| 48 | 107 | 109 |
| 49 | 109 | 112 |
| 50 | 110 | 112 |
| 51 | 112 | 114 |
| 52 | 114 | 116 |
| 53 | 116 | 118 |
| 54 | 119 | 120 |
| 55 | 122 | 124 |
| 56 | 123 | 126 |
| 57 | 124 | 126 |
| 58 | 126 | 129 |
| 59 | 127 | 130 |
| 60 | 128 | 131 |
| 61 | 130 | 133 |
| 62 | 135 | 137 |
| 63 | 137 | 139 |
| 64 | 140 | 141 |
| 65 | 143 | 144 |
| 66 | 147 | 150 |
| 67 | 169 | 173 |
| 68 | 175 | 181 |
| 69 | 178 | 184 |
| 70 | 182 | 193 |
| 71 | 188 | 193 |
| 72 | 223 | 223 |
| 73 | 231 | 232 |
| 74 | 233 | 239 |
| 75 | 242 | 244 |
| 76 | 258 | 265 |
| 77 | 264 | 268 |
| 78 | 265 | 295 |

Paired in order of frequency, the learned potential's 78 optical modes differ from DFT's by 4 cm⁻¹ in root mean square, and by 30 at most. Above 100 cm⁻¹ the potential is 2.1% higher at the median. Its lowest is 21 cm⁻¹ and its highest 295. Each method is on its own relaxed cell.

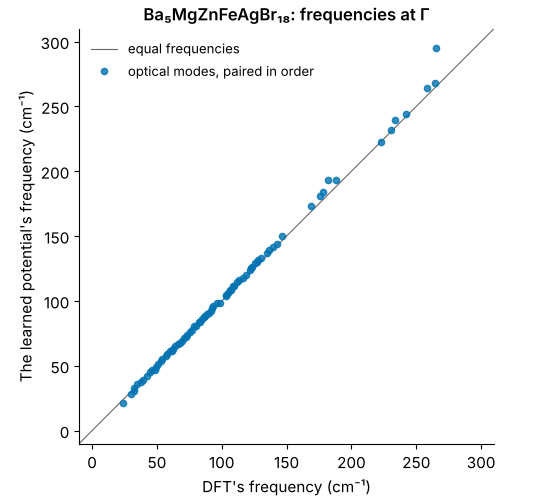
The optical frequencies at Γ of polymorph F1 of Ba5MgZnFeAgBr18, in the learned potential against DFT, paired in order of frequency and not by symmetry. An imaginary frequency is drawn as negative.


```
Our DFT code, r²SCAN+rVV10+U with spin, the search for a lower electronic state: 27 atoms (P1 at rest), 2×2×2 k-points, 500 eV, 7 s on one NVIDIA GB200 GPU
Our DFT code, r²SCAN+rVV10+U with spin, a relaxation of the cell and the atoms: 27 atoms (P1 at rest), 4×3×3 k-points, 500 eV, 94 s on one NVIDIA GB200 GPU
Our DFT code, r²SCAN+rVV10+U with spin, the forces and stress at rest: 27 atoms (P1 at rest), 4×3×3 k-points, 500 eV, 11 s on one NVIDIA GB200 GPU
Our DFT code, r²SCAN+rVV10+U with spin, the forces of a displaced cell: 27 atoms (P1 at rest), 4×3×3 k-points, 500 eV, 11 s (median of 162 runs) on one NVIDIA GB200 GPU
Our DFT code, r²SCAN+rVV10+U with spin, the forces of a frozen mode: 27 atoms (P1 at rest), 4×3×3 k-points, 500 eV, 11 s (median of 4 runs) on one NVIDIA GB200 GPU
Our DFT code, r²SCAN+rVV10+U with spin, the forces of a frozen mode: 27 atoms (P1 at rest), 5×5×5 k-points, 500 eV, 25 s (median of 4 runs) on one NVIDIA GB200 GPU
Our DFT code, r²SCAN+rVV10+U with spin, the forces of a frozen mode: 27 atoms (P1 at rest), 4×3×3 k-points, 650 eV, 15 s (median of 4 runs) on one NVIDIA GB200 GPU
```

### Limits

Only Γ was calculated, so these modes say nothing of distortions that enlarge the cell. They are harmonic, at 0 K.

## Permittivity and Born charges: polymorph F1 of Ba5MgZnFeAgBr18

The state of this polymorph that was run is F3-1.

### The electrons' response

A steady field polarises the electrons while the nuclei stay where they are. Density-functional perturbation theory gives that response, local fields included, here in HSE06 in our DFT code, starting from a mesh of 3×2×2 k-points. The cell is the one that was relaxed for the vibrations, in r²SCAN+rVV10 with a Hubbard U of 1.39 eV on Ag and 4.16 eV on Fe, and the axes are its Cartesian ones. The gap in this run is 2.12 eV. Our DFT code warns that this mesh is coarse for a field, which can put ε∞ off by several percent.

It printed the following, with the sites numbered from 0 in the order Mg1, Fe1, Zn1, Br1, Br2, Br3, Br4, Br5, Br6, Br7, Br8, Br9, Br10, Br11, Br12, Br13, Br14, Br15, Br16, Br17, Br18, Ag1, Ba1, Ba2, Ba3, Ba4, Ba5.

```
  ε∞ (high-frequency dielectric tensor):
        3.749600    -0.032940     0.016216
       -0.032940     3.633583    -0.025557
        0.016215    -0.025558     3.685259
  Born effective charges Z* (e; rows j = field, columns β = displacement):
    site 0:
         2.17534   -0.15194    0.15686
         0.13527    2.18867    0.09420
        -0.02135   -0.18592    2.46754
    site 1:
         3.13601    0.27631    0.01840
         0.04711    2.59594    0.04849
         0.10453    0.16853    3.10290
    site 2:
         2.29796   -0.04157    0.06346
        -0.09347    2.05832    0.15570
         0.17340    0.23715    2.18841
    site 3:
        -1.45552   -0.07393   -0.37774
        -0.04934   -0.53304   -0.16692
        -0.42990   -0.18184   -1.43586
    site 4:
        -1.16358   -0.17562   -0.02595
        -0.10774   -1.55511   -0.21988
        -0.05248   -0.17799   -0.99842
    site 5:
        -1.33127   -0.04368    0.00506
        -0.13314   -1.20135   -0.12540
         0.09981   -0.09826   -0.92745
    site 6:
        -1.24984   -0.00058    0.05098
         0.01857   -1.54617    0.04676
         0.01328   -0.05680   -1.20346
    site 7:
        -1.19587   -0.09212    0.03496
        -0.05047   -1.54146   -0.13982
        -0.01639   -0.11676   -1.36961
    site 8:
        -1.17830    0.04103   -0.12477
        -0.03653   -1.27880    0.11684
        -0.08464    0.13850   -1.49646
    site 9:
        -1.41049   -0.30479    0.06593
        -0.26396   -1.10024    0.23695
         0.02468    0.30644   -0.91340
    site 10:
        -1.39086   -0.02806   -0.05830
        -0.08504   -1.47267    0.05117
        -0.01926    0.04759   -1.23661
    site 11:
        -0.46280    0.55021    0.06486
         0.41025   -1.83354   -0.12340
         0.02796   -0.00360   -0.35946
    site 12:
        -1.35011   -0.01554   -0.05765
        -0.06748   -1.36265    0.32560
        -0.05523    0.29516   -1.53807
    site 13:
        -1.33615   -0.07236   -0.46601
        -0.10241   -0.79559   -0.31085
        -0.43175   -0.21352   -1.53114
    site 14:
        -1.35357    0.06675    0.49154
         0.05502   -0.83769   -0.04347
         0.45412   -0.08375   -1.47646
    site 15:
        -1.29381    0.24176    0.05128
         0.20984   -1.07532    0.19548
         0.08359    0.21078   -1.42451
    site 16:
        -1.72511   -0.13887   -0.19274
        -0.00290   -0.80946    0.13682
        -0.29086    0.02331   -1.21508
    site 17:
        -1.12785   -0.03570    0.04784
         0.01492   -1.27464   -0.06699
         0.12064   -0.11418   -1.49573
    site 18:
        -1.41377    0.24944   -0.07477
         0.23453   -1.11453   -0.28456
        -0.03734   -0.22969   -1.41460
    site 19:
        -1.36637    0.15320    0.08234
         0.15214   -1.39860    0.21270
         0.08763    0.26399   -1.32932
    site 20:
        -1.31188   -0.24114    0.37155
        -0.15555   -0.88442    0.15067
         0.44309    0.23908   -1.30386
    site 21:
         1.41446   -0.09912   -0.05595
        -0.06102    1.03507   -0.21005
        -0.06362   -0.12196    1.17862
    site 22:
         3.00159   -0.16158   -0.01585
         0.03864    2.68935   -0.01209
        -0.08104   -0.07154    2.63551
    site 23:
         2.74130    0.11883    0.08306
        -0.01530    2.77896    0.06848
         0.10060   -0.06632    2.80901
    site 24:
         2.89683   -0.04008   -0.13381
        -0.05897    2.81111   -0.30247
        -0.07362   -0.28073    2.67913
    site 25:
         2.68762    0.13596    0.13927
         0.07832    2.90231    0.13953
         0.07079   -0.11546    2.70869
    site 26:
         2.76606   -0.11680   -0.14386
        -0.11130    2.55556    0.02650
        -0.14663    0.18780    2.89968
  Z* charge neutrality: 5.749e-4 e pre-enforcement
```

The principal values of the electronic permittivity ε∞ are 3.618, 3.685 and 3.765, with a mean of 3.689. Their square roots, 1.902, 1.920 and 1.940, are the refractive indices well below the gap and above the vibrations.

The log of the vibrations tells of the spins and the U.

With spin, this code has no perturbation theory for an electric field in r²SCAN, so that is in the hybrid HSE06, without a U, on the same structure and in the same spin order.

### Born charges

A Born charge Z*(αβ) is the dipole along α that appears for each Å that the atom moves along β, which is also the force along β in a field along α. The charges have to sum to zero over the cell. Our DFT code's raw ones missed that by 0.00057 e, which it took off itself. The printed tensors come to the following in e, for one atom of each site:

| Site | Atoms | Mean | Principal values of the symmetric part |
| --- | --- | --- | --- |
| Mg1 | 1 | 2.277 | 2.16 2.18 2.49 |
| Fe1 | 1 | 2.945 | 2.54 3.06 3.24 |
| Zn1 | 1 | 2.182 | 1.88 2.28 2.39 |
| Br1 | 1 | -1.141 | -1.87 -1.05 -0.50 |
| Br2 | 1 | -1.239 | -1.66 -1.12 -0.93 |
| Br3 | 1 | -1.153 | -1.38 -1.21 -0.87 |
| Br4 | 1 | -1.333 | -1.55 -1.27 -1.19 |
| Br5 | 1 | -1.369 | -1.62 -1.31 -1.17 |
| Br6 | 1 | -1.318 | -1.58 -1.24 -1.14 |
| Br7 | 1 | -1.141 | -1.63 -1.10 -0.69 |
| Br8 | 1 | -1.367 | -1.50 -1.38 -1.21 |
| Br9 | 1 | -0.885 | -1.99 -0.37 -0.30 |
| Br10 | 1 | -1.417 | -1.77 -1.37 -1.11 |
| Br11 | 1 | -1.221 | -1.95 -1.01 -0.70 |
| Br12 | 1 | -1.223 | -1.90 -0.94 -0.83 |
| Br13 | 1 | -1.265 | -1.53 -1.41 -0.86 |
| Br14 | 1 | -1.250 | -1.82 -1.15 -0.78 |
| Br15 | 1 | -1.299 | -1.54 -1.25 -1.10 |
| Br16 | 1 | -1.314 | -1.61 -1.47 -0.86 |
| Br17 | 1 | -1.365 | -1.62 -1.43 -1.04 |
| Br18 | 1 | -1.167 | -1.80 -0.90 -0.80 |
| Ag1 | 1 | 1.209 | 0.91 1.29 1.43 |
| Ba1 | 1 | 2.775 | 2.60 2.71 3.02 |
| Ba2 | 1 | 2.776 | 2.66 2.78 2.88 |
| Ba3 | 1 | 2.796 | 2.42 2.92 3.05 |
| Ba4 | 1 | 2.766 | 2.58 2.76 2.96 |
| Ba5 | 1 | 2.740 | 2.50 2.68 3.04 |

The mean Born charges are +2.28 on Mg (nominally +2), +2.94 on Fe (nominally +2), +2.18 on Zn (nominally +2), -1.25 on Br (nominally -1), +1.21 on Ag (nominally +2) and +2.77 on Ba (nominally +2). A Born charge differs from the ion's own charge because electrons shift along the bonds as their lengths change. The nominal charges are only those assumed for the formula, and needn't be the ions' own.

### The lattice's part

In a slow field the ions move too, along the modes that were calculated for the vibrations at Γ. A mode with the mass-weighted eigenvector e has the dipole p(α) = Σ Z*(αβ) e(β)/√m, summed over the atoms, and adds 4π(e²/4πε₀) p(α) p(β)/(V ω²) to the permittivity, where e²/4πε₀ = 14.400 eV Å.

For the mode that adds most, at 30 cm⁻¹ (A), |p|² is 0.01707 e²/amu, ω² is 0.00331 eV/Å²/amu and V is 829.92 Å³. So it adds 4π × 14.400 × 0.01707/(829.92 × 0.00331) = 1.124 to the trace, or 0.375 to the mean. All the real modes that carry a dipole follow.

| cm⁻¹ | Symmetry | Dipole p (e/√amu) | Δε xx | yy | zz | yz | xz | xy | Mean |
| --- | --- | --- | --- | --- | --- | --- | --- | --- | --- |
| 23.8 | A | -0.0720 0.0309 0.0504 | 0.541 | 0.099 | 0.265 | 0.162 | -0.379 | -0.232 | 0.302 |
| 30.0 | A | 0.0864 0.0525 0.0827 | 0.492 | 0.181 | 0.451 | 0.286 | 0.471 | 0.299 | 0.375 |
| 32.4 | A | 0.0334 -0.0035 -0.0650 | 0.063 | 0.001 | 0.238 | 0.013 | -0.122 | -0.007 | 0.101 |
| 32.7 | A | -0.0098 0.0879 -0.0434 | 0.005 | 0.428 | 0.104 | -0.211 | 0.023 | -0.047 | 0.179 |
| 34.3 | A | -0.0985 -0.1094 -0.0117 | 0.489 | 0.603 | 0.007 | 0.065 | 0.058 | 0.543 | 0.366 |
| 37.6 | A | -0.0449 -0.0387 0.0116 | 0.084 | 0.063 | 0.006 | -0.019 | -0.022 | 0.073 | 0.051 |
| 39.0 | A | -0.0456 -0.0169 0.0857 | 0.081 | 0.011 | 0.287 | -0.057 | -0.153 | 0.030 | 0.126 |
| 42.5 | A | 0.0268 0.0617 -0.0294 | 0.024 | 0.125 | 0.028 | -0.059 | -0.026 | 0.054 | 0.059 |
| 44.6 | A | 0.0057 -0.0103 0.0205 | 0.001 | 0.003 | 0.013 | -0.006 | 0.003 | -0.002 | 0.006 |
| 46.0 | A | -0.0626 0.0167 -0.0333 | 0.110 | 0.008 | 0.031 | -0.016 | 0.058 | -0.029 | 0.050 |
| 48.5 | A | -0.0990 0.0339 0.0797 | 0.247 | 0.029 | 0.160 | 0.068 | -0.199 | -0.085 | 0.145 |
| 49.0 | A | -0.0816 0.1598 0.0469 | 0.165 | 0.631 | 0.054 | 0.185 | -0.095 | -0.322 | 0.283 |
| 50.9 | A | -0.0257 0.1165 0.0824 | 0.015 | 0.311 | 0.155 | 0.220 | -0.048 | -0.069 | 0.160 |
| 53.5 | A | -0.1084 0.0129 0.0177 | 0.244 | 0.003 | 0.007 | 0.005 | -0.040 | -0.029 | 0.085 |
| 54.3 | A | -0.0364 0.1493 -0.0304 | 0.027 | 0.448 | 0.019 | -0.091 | 0.022 | -0.109 | 0.164 |
| 57.0 | A | -0.0028 0.0530 0.0289 | 0.000 | 0.051 | 0.015 | 0.028 | -0.001 | -0.003 | 0.022 |
| 58.1 | A | 0.0346 -0.0950 -0.0900 | 0.021 | 0.159 | 0.143 | 0.150 | -0.055 | -0.058 | 0.107 |
| 59.7 | A | -0.0677 -0.0028 0.0156 | 0.076 | 0.000 | 0.004 | -0.001 | -0.018 | 0.003 | 0.027 |
| 61.6 | A | -0.0100 -0.0179 0.0280 | 0.002 | 0.005 | 0.012 | -0.008 | -0.004 | 0.003 | 0.006 |
| 62.6 | A | -0.0594 0.0797 -0.1496 | 0.053 | 0.096 | 0.339 | -0.180 | 0.135 | -0.072 | 0.163 |
| 64.2 | A | -0.0210 -0.0482 -0.0289 | 0.006 | 0.033 | 0.012 | 0.020 | 0.009 | 0.015 | 0.017 |
| 66.4 | A | -0.0414 -0.0231 0.0803 | 0.023 | 0.007 | 0.087 | -0.025 | -0.045 | 0.013 | 0.039 |
| 68.0 | A | -0.2274 0.0177 -0.1192 | 0.662 | 0.004 | 0.182 | -0.027 | 0.347 | -0.052 | 0.283 |
| 69.1 | A | 0.0953 -0.0157 -0.0300 | 0.113 | 0.003 | 0.011 | 0.006 | -0.035 | -0.019 | 0.042 |
| 70.7 | A | 0.0626 -0.0185 -0.0114 | 0.047 | 0.004 | 0.002 | 0.003 | -0.008 | -0.014 | 0.017 |
| 72.1 | A | -0.0820 -0.0121 0.1363 | 0.077 | 0.002 | 0.212 | -0.019 | -0.127 | 0.011 | 0.097 |
| 73.5 | A | 0.0706 -0.0183 -0.0429 | 0.055 | 0.004 | 0.020 | 0.009 | -0.033 | -0.014 | 0.026 |
| 75.8 | A | -0.1604 0.0286 0.0328 | 0.265 | 0.008 | 0.011 | 0.010 | -0.054 | -0.047 | 0.095 |
| 76.8 | A | -0.0717 -0.1095 -0.0652 | 0.052 | 0.120 | 0.043 | 0.072 | 0.047 | 0.079 | 0.072 |
| 78.4 | A | 0.1813 0.1004 0.0443 | 0.317 | 0.097 | 0.019 | 0.043 | 0.077 | 0.176 | 0.144 |
| 80.1 | A | -0.0012 0.0396 -0.1833 | 0.000 | 0.014 | 0.311 | -0.067 | 0.002 | 0.000 | 0.108 |
| 82.4 | A | -0.0310 0.0483 0.0008 | 0.008 | 0.020 | 0.000 | 0.000 | 0.000 | -0.013 | 0.010 |
| 83.0 | A | 0.2592 -0.0077 0.1681 | 0.578 | 0.001 | 0.243 | -0.011 | 0.375 | -0.017 | 0.274 |
| 84.7 | A | -0.0447 0.1620 0.1850 | 0.016 | 0.217 | 0.283 | 0.248 | -0.068 | -0.060 | 0.172 |
| 86.5 | A | -0.1639 0.0244 -0.0723 | 0.213 | 0.005 | 0.041 | -0.014 | 0.094 | -0.032 | 0.086 |
| 87.1 | A | -0.0309 -0.0831 0.0278 | 0.007 | 0.054 | 0.006 | -0.018 | -0.007 | 0.020 | 0.022 |
| 88.9 | A | 0.0779 -0.0358 -0.0560 | 0.046 | 0.010 | 0.023 | 0.015 | -0.033 | -0.021 | 0.026 |
| 90.0 | A | 0.1325 0.1043 -0.0561 | 0.128 | 0.080 | 0.023 | -0.043 | -0.054 | 0.101 | 0.077 |
| 92.1 | A | -0.0762 -0.1740 0.2012 | 0.041 | 0.212 | 0.283 | -0.245 | -0.107 | 0.093 | 0.179 |
| 92.7 | A | 0.1320 -0.0660 -0.0070 | 0.120 | 0.030 | 0.000 | 0.003 | -0.006 | -0.060 | 0.050 |
| 93.5 | A | -0.1685 -0.0435 0.0761 | 0.192 | 0.013 | 0.039 | -0.022 | -0.087 | 0.050 | 0.081 |
| 96.7 | A | -0.1612 0.0353 0.0731 | 0.165 | 0.008 | 0.034 | 0.016 | -0.075 | -0.036 | 0.069 |
| 98.7 | A | -0.1491 0.1289 -0.0147 | 0.135 | 0.101 | 0.001 | -0.012 | 0.013 | -0.117 | 0.079 |
| 103.0 | A | 0.0993 -0.0942 -0.1136 | 0.055 | 0.050 | 0.072 | 0.060 | -0.063 | -0.052 | 0.059 |
| 103.2 | A | 0.0677 -0.1224 0.1311 | 0.026 | 0.083 | 0.096 | -0.089 | 0.049 | -0.046 | 0.068 |
| 104.5 | A | 0.0792 0.1716 0.0024 | 0.034 | 0.160 | 0.000 | 0.002 | 0.001 | 0.074 | 0.065 |
| 106.4 | A | -0.0459 -0.0008 0.0976 | 0.011 | 0.000 | 0.050 | 0.000 | -0.023 | 0.000 | 0.020 |
| 106.9 | A | 0.0115 -0.0676 -0.3364 | 0.001 | 0.024 | 0.588 | 0.118 | -0.020 | -0.004 | 0.204 |
| 108.7 | A | 0.0602 -0.0563 -0.0828 | 0.018 | 0.016 | 0.034 | 0.023 | -0.025 | -0.017 | 0.023 |
| 109.6 | A | 0.0354 0.0331 0.1717 | 0.006 | 0.005 | 0.145 | 0.028 | 0.030 | 0.006 | 0.052 |
| 112.1 | A | -0.1064 0.1332 -0.0512 | 0.053 | 0.084 | 0.012 | -0.032 | 0.026 | -0.067 | 0.050 |
| 113.6 | A | 0.0674 -0.1638 -0.0756 | 0.021 | 0.123 | 0.026 | 0.057 | -0.023 | -0.051 | 0.057 |
| 116.0 | A | -0.0514 0.0462 0.0117 | 0.012 | 0.009 | 0.001 | 0.002 | -0.003 | -0.010 | 0.007 |
| 119.0 | A | -0.0694 -0.1661 -0.1393 | 0.020 | 0.115 | 0.081 | 0.097 | 0.041 | 0.048 | 0.072 |
| 121.8 | A | 0.1525 0.3367 -0.1668 | 0.093 | 0.453 | 0.111 | -0.225 | -0.102 | 0.205 | 0.219 |
| 122.7 | A | -0.0737 -0.0259 0.0417 | 0.021 | 0.003 | 0.007 | -0.004 | -0.012 | 0.008 | 0.010 |
| 123.7 | A | 0.0686 0.0160 0.0904 | 0.018 | 0.001 | 0.032 | 0.006 | 0.024 | 0.004 | 0.017 |
| 125.6 | A | -0.0206 -0.0309 0.0239 | 0.002 | 0.004 | 0.002 | -0.003 | -0.002 | 0.002 | 0.002 |
| 127.2 | A | -0.1243 0.0331 0.0603 | 0.057 | 0.004 | 0.013 | 0.007 | -0.027 | -0.015 | 0.025 |
| 128.1 | A | -0.0265 0.1092 0.0092 | 0.003 | 0.043 | 0.000 | 0.004 | -0.001 | -0.010 | 0.015 |
| 129.9 | A | 0.1108 0.1043 -0.0440 | 0.043 | 0.038 | 0.007 | -0.016 | -0.017 | 0.041 | 0.029 |
| 134.6 | A | 0.0551 -0.0705 0.0194 | 0.010 | 0.016 | 0.001 | -0.004 | 0.003 | -0.013 | 0.009 |
| 136.7 | A | 0.1227 0.0833 0.1045 | 0.048 | 0.022 | 0.035 | 0.028 | 0.041 | 0.032 | 0.035 |
| 139.7 | A | -0.0775 -0.1372 -0.0688 | 0.018 | 0.057 | 0.014 | 0.029 | 0.016 | 0.032 | 0.030 |
| 142.9 | A | -0.1265 0.1596 -0.0661 | 0.047 | 0.074 | 0.013 | -0.031 | 0.024 | -0.059 | 0.044 |
| 146.8 | A | -0.0554 0.0981 0.0030 | 0.008 | 0.026 | 0.000 | 0.001 | 0.000 | -0.015 | 0.012 |
| 168.6 | A | 0.0017 0.0381 0.1752 | 0.000 | 0.003 | 0.064 | 0.014 | 0.001 | 0.000 | 0.022 |
| 175.4 | A | 0.0511 -0.0382 0.2666 | 0.005 | 0.003 | 0.137 | -0.020 | 0.026 | -0.004 | 0.048 |
| 178.3 | A | 0.0192 0.0822 0.0864 | 0.001 | 0.013 | 0.014 | 0.013 | 0.003 | 0.003 | 0.009 |
| 182.3 | A | 0.0233 -0.1603 -0.0479 | 0.001 | 0.046 | 0.004 | 0.014 | -0.002 | -0.007 | 0.017 |
| 188.3 | A | 0.0209 0.2969 -0.0646 | 0.001 | 0.147 | 0.007 | -0.032 | -0.002 | 0.010 | 0.052 |
| 222.6 | A | -0.0877 -0.1090 0.6362 | 0.009 | 0.014 | 0.484 | -0.083 | -0.067 | 0.011 | 0.169 |
| 230.6 | A | 0.5051 -0.0561 0.0885 | 0.284 | 0.004 | 0.009 | -0.006 | 0.050 | -0.032 | 0.099 |
| 233.5 | A | -0.0602 0.0148 -0.0245 | 0.004 | 0.000 | 0.001 | 0.000 | 0.002 | -0.001 | 0.002 |
| 242.0 | A | -0.5138 -0.1848 -0.1351 | 0.267 | 0.035 | 0.018 | 0.025 | 0.070 | 0.096 | 0.107 |
| 258.2 | A | -0.0823 -0.0386 -0.0508 | 0.006 | 0.001 | 0.002 | 0.002 | 0.004 | 0.003 | 0.003 |
| 264.2 | A | 0.1103 -0.0740 -0.2545 | 0.010 | 0.005 | 0.055 | 0.016 | -0.024 | -0.007 | 0.023 |
| 265.0 | A | -0.1485 0.5197 0.0595 | 0.019 | 0.228 | 0.003 | 0.026 | -0.007 | -0.065 | 0.083 |

With ε∞, the static permittivity is:

```
10.987   0.066  -0.162
 0.066   9.847   0.476
-0.162   0.476  10.048
```

Its principal values are 9.45, 10.42 and 11.01, with a mean of 10.29, of which the lattice gives 64%. It is the value at fixed cell shape, harmonic and at 0 K.

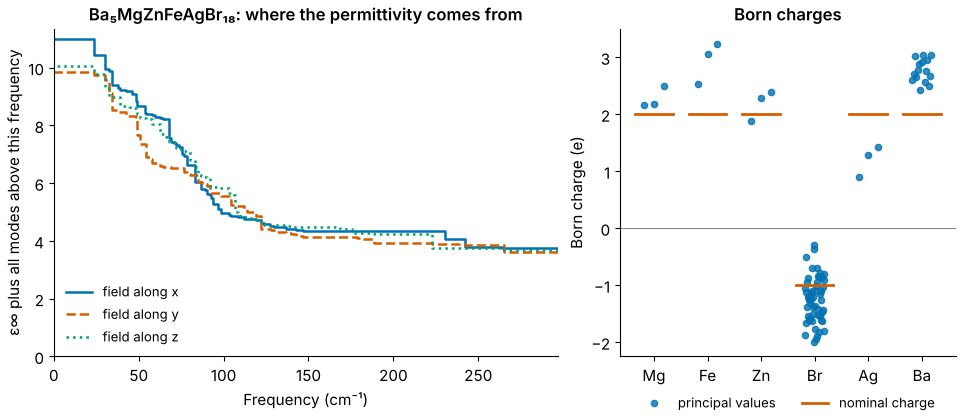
Left: the diagonal entries of the permittivity of polymorph F1 of Ba5MgZnFeAgBr18, as ε∞ plus what each real polar mode adds, summed from the highest mode down, so that they reach the static values at zero frequency. Right: the three principal values of the Born charge of each site, by element.

### Longitudinal modes

A long longitudinal wave of polarisation carries its own field, which stiffens it. For a wave along the unit vector q, the dynamical matrix gains 4π(e²/4πε₀) (q·p)(q·p)′/(V q·ε∞·q) between any two polar modes. The table has the polar modes' frequencies in cm⁻¹, in order, without that field and for waves along each axis. A row needn't be one mode throughout, since the field mixes them.

| No field | q along x | q along y | q along z |
| --- | --- | --- | --- |
| 23.8 | 24.3 | 23.9 | 24.1 |
| 30.0 | 30.6 | 30.2 | 30.5 |
| 32.4 | 32.5 | 32.4 | 32.6 |
| 32.7 | 32.7 | 33.1 | 33.2 |
| 34.3 | 35.1 | 35.5 | 34.3 |
| 37.6 | 37.8 | 37.8 | 37.7 |
| 39.0 | 39.2 | 39.0 | 39.6 |
| 42.5 | 42.5 | 42.7 | 42.6 |
| 44.6 | 44.6 | 44.6 | 44.6 |
| 46.0 | 46.2 | 46.0 | 46.1 |
| 48.5 | 48.7 | 48.5 | 48.7 |
| 49.0 | 49.6 | 49.9 | 49.2 |
| 50.9 | 50.9 | 51.9 | 51.3 |
| 53.5 | 54.0 | 53.5 | 53.5 |
| 54.3 | 54.5 | 55.9 | 54.3 |
| 57.0 | 57.0 | 57.2 | 57.0 |
| 58.1 | 58.1 | 59.4 | 58.4 |
| 59.7 | 59.9 | 59.7 | 59.7 |
| 61.6 | 61.6 | 61.6 | 61.6 |
| 62.6 | 62.7 | 63.2 | 63.5 |
| 64.2 | 64.2 | 64.5 | 64.3 |
| 66.4 | 66.4 | 66.4 | 66.6 |
| 68.0 | 68.8 | 68.1 | 68.7 |
| 69.1 | 70.0 | 69.1 | 69.2 |
| 70.7 | 71.0 | 70.7 | 70.7 |
| 72.1 | 72.4 | 72.1 | 72.9 |
| 73.5 | 73.7 | 73.5 | 73.6 |
| 75.8 | 76.4 | 75.8 | 75.8 |
| 76.8 | 77.0 | 77.2 | 77.0 |
| 78.4 | 79.6 | 78.9 | 78.4 |
| 80.1 | 80.1 | 80.2 | 80.9 |
| 82.4 | 82.4 | 82.5 | 82.4 |
| 83.0 | 84.6 | 83.0 | 83.6 |
| 84.7 | 85.2 | 85.6 | 86.1 |
| 86.5 | 87.1 | 86.6 | 87.0 |
| 87.1 | 88.0 | 87.5 | 87.5 |
| 88.9 | 89.2 | 89.0 | 89.1 |
| 90.0 | 90.9 | 90.3 | 90.1 |
| 92.1 | 92.2 | 92.6 | 92.7 |
| 92.7 | 93.1 | 93.4 | 93.2 |
| 93.5 | 95.4 | 94.2 | 94.7 |
| 96.7 | 97.9 | 96.8 | 97.1 |
| 98.7 | 101.7 | 99.4 | 98.7 |
| 103.0 | 103.1 | 103.0 | 103.0 |
| 103.2 | 104.1 | 103.6 | 103.7 |
| 104.5 | 106.1 | 106.0 | 104.5 |
| 106.4 | 106.8 | 106.4 | 106.4 |
| 106.9 | 107.6 | 107.3 | 108.5 |
| 108.7 | 109.3 | 108.9 | 109.1 |
| 109.6 | 110.0 | 109.7 | 112.0 |
| 112.1 | 113.0 | 112.5 | 113.3 |
| 113.6 | 114.6 | 114.7 | 116.0 |
| 116.0 | 116.4 | 116.1 | 116.3 |
| 119.0 | 119.3 | 119.5 | 120.1 |
| 121.8 | 122.4 | 122.7 | 122.6 |
| 122.7 | 123.3 | 123.7 | 123.3 |
| 123.7 | 124.7 | 125.5 | 125.5 |
| 125.6 | 125.6 | 126.9 | 126.7 |
| 127.2 | 128.0 | 127.4 | 128.1 |
| 128.1 | 128.6 | 129.3 | 129.2 |
| 129.9 | 131.9 | 132.8 | 131.0 |
| 134.6 | 134.9 | 135.2 | 134.7 |
| 136.7 | 138.1 | 137.4 | 137.9 |
| 139.7 | 140.4 | 141.0 | 140.4 |
| 142.9 | 145.0 | 145.5 | 143.4 |
| 146.8 | 147.5 | 150.0 | 146.8 |
| 168.6 | 168.6 | 168.7 | 169.6 |
| 175.4 | 175.5 | 175.5 | 177.7 |
| 178.3 | 178.3 | 178.6 | 179.8 |
| 182.3 | 182.3 | 183.1 | 182.5 |
| 188.3 | 188.4 | 193.8 | 188.6 |
| 222.6 | 222.8 | 223.1 | 230.3 |
| 230.6 | 233.4 | 230.7 | 233.4 |
| 233.5 | 235.0 | 233.5 | 237.9 |
| 242.0 | 255.0 | 243.1 | 244.8 |
| 258.2 | 259.1 | 258.3 | 258.3 |
| 264.2 | 264.4 | 264.2 | 264.9 |
| 265.0 | 268.2 | 275.9 | 268.5 |

The Lyddane–Sachs–Teller relation checks the bookkeeping: the product of the squared frequencies with the field, over that without it, has to equal ε(0)/ε∞ along q. Along x the product is 2.930, and 10.987/3.750 = 2.930. Along y the product is 2.710, and 9.847/3.634 = 2.710. Along z the product is 2.727, and 10.048/3.685 = 2.727.

Over all directions the highest polar vibration reaches 277 cm⁻¹, against 265 without the field.

### Error bars

The response was calculated again on the same structure on a mesh of 2×2×2, to see how much rests on the k-points. That run printed:

```
  ε∞ (high-frequency dielectric tensor):
        3.727468    -0.031899     0.018012
       -0.031898     3.630941    -0.025163
        0.018010    -0.025163     3.682270
  Born effective charges Z* (e; rows j = field, columns β = displacement):
    site 0:
         2.17539   -0.15153    0.15701
         0.13520    2.18885    0.09425
        -0.02123   -0.18598    2.46719
    site 1:
         3.13768    0.27583    0.01785
         0.04715    2.59627    0.04857
         0.10398    0.16880    3.10355
    site 2:
         2.29834   -0.04168    0.06330
        -0.09327    2.05814    0.15567
         0.17338    0.23697    2.18836
    site 3:
        -1.45584   -0.07399   -0.37766
        -0.04957   -0.53318   -0.16692
        -0.43014   -0.18203   -1.43584
    site 4:
        -1.16296   -0.17501   -0.02624
        -0.10771   -1.55502   -0.21970
        -0.05237   -0.17770   -0.99841
    site 5:
        -1.33131   -0.04425    0.00554
        -0.13327   -1.20118   -0.12537
         0.09988   -0.09815   -0.92763
    site 6:
        -1.24898   -0.00032    0.05057
         0.01868   -1.54583    0.04679
         0.01306   -0.05671   -1.20356
    site 7:
        -1.19533   -0.09223    0.03511
        -0.05044   -1.54150   -0.13982
        -0.01630   -0.11672   -1.36957
    site 8:
        -1.17785    0.04082   -0.12496
        -0.03646   -1.27896    0.11678
        -0.08491    0.13846   -1.49623
    site 9:
        -1.40989   -0.30461    0.06571
        -0.26403   -1.10024    0.23702
         0.02476    0.30647   -0.91328
    site 10:
        -1.39094   -0.02842   -0.05852
        -0.08515   -1.47253    0.05104
        -0.01930    0.04780   -1.23648
    site 11:
        -0.46337    0.55014    0.06441
         0.41074   -1.83385   -0.12329
         0.02791   -0.00369   -0.35957
    site 12:
        -1.34990   -0.01552   -0.05759
        -0.06737   -1.36235    0.32555
        -0.05524    0.29509   -1.53808
    site 13:
        -1.33661   -0.07261   -0.46619
        -0.10258   -0.79579   -0.31066
        -0.43206   -0.21359   -1.53129
    site 14:
        -1.35516    0.06622    0.49163
         0.05485   -0.83791   -0.04340
         0.45495   -0.08360   -1.47642
    site 15:
        -1.29302    0.24193    0.05136
         0.20995   -1.07537    0.19536
         0.08312    0.21081   -1.42442
    site 16:
        -1.72482   -0.13904   -0.19261
        -0.00292   -0.80936    0.13677
        -0.29099    0.02305   -1.21516
    site 17:
        -1.12840   -0.03528    0.04858
         0.01490   -1.27458   -0.06701
         0.12075   -0.11428   -1.49563
    site 18:
        -1.41369    0.24915   -0.07442
         0.23438   -1.11460   -0.28457
        -0.03725   -0.22962   -1.41446
    site 19:
        -1.36666    0.15335    0.08264
         0.15202   -1.39855    0.21262
         0.08770    0.26386   -1.32921
    site 20:
        -1.31236   -0.24027    0.37178
        -0.15575   -0.88479    0.15054
         0.44359    0.23865   -1.30399
    site 21:
         1.41464   -0.09958   -0.05602
        -0.06109    1.03504   -0.21010
        -0.06379   -0.12176    1.17847
    site 22:
         3.00084   -0.16083   -0.01617
         0.03882    2.68976   -0.01204
        -0.08085   -0.07168    2.63567
    site 23:
         2.74088    0.11869    0.08324
        -0.01514    2.77908    0.06842
         0.10069   -0.06623    2.80870
    site 24:
         2.89680   -0.04001   -0.13384
        -0.05876    2.81078   -0.30254
        -0.07363   -0.28072    2.67893
    site 25:
         2.68742    0.13580    0.13891
         0.07826    2.90228    0.13962
         0.07086   -0.11532    2.70869
    site 26:
         2.76509   -0.11676   -0.14341
        -0.11143    2.55539    0.02640
        -0.14657    0.18780    2.89969
  Z* charge neutrality: 5.555e-4 e pre-enforcement
```

Its mean ε∞ is 3.6802, and its Born charges differ from the first run's by at most 0.002 e. Our DFT code warns that this run's mesh is coarse for a field.

The mean of ε∞ is 3.69 ± 0.01. Worked out again, it changes by 0.009 with the field's response from the other k-mesh.

The mean static permittivity is 10.29 ± 0.03. Worked out again, it changes by 0.021 with every frequency raised by 0.12%, as the tests moved the first frozen mode, with its noise added in quadrature; by 0.010 with the field's response from the other k-mesh. In quadrature those give 0.023.

By our DFT code's own warning the response is unsettled on its k-mesh, so the true error from the mesh may be several times these bars.

The error bars are numerical, and rounded up. They leave out the functional's own error, which is usually the larger, and all effects of temperature.


```
Our DFT code, HSE06 with spin, ε∞ and the Born charges: 27 atoms (P1 at rest), 2×2×2 k-points, 500 eV, 105 s on one NVIDIA GB200 GPU
Our DFT code, HSE06 with spin, ε∞ and the Born charges on the finer mesh: 27 atoms (P1 at rest), 3×2×2 k-points, 500 eV, 3.4 min on one NVIDIA GB200 GPU
```

### Limits

The static value is harmonic, at 0 K and fixed cell shape, and leaves out any conduction by ions or electrons.

Further known sources of error: the mesh of k-points or wave vectors.

## Infrared spectrum and reflectivity: polymorph F1 of Ba5MgZnFeAgBr18

The state of this polymorph that was run is F3-1.

### The lines

A vibration absorbs infrared light if it moves charge. Its dipole p is the sum over the atoms of the Born charge times the mass-weighted eigenvector over the root of the mass. The modes are from r²SCAN+rVV10 with a Hubbard U of 1.39 eV on Ag and 4.16 eV on Fe and the Born charges from HSE06, both in our DFT code. A line's strength, averaged over directions, is 974.88 |p|² in km/mol of cells, with p in e/√amu. For the strongest, at 223 cm⁻¹ (A), that is 974.88 × 0.42427 = 413.6 km/mol, and the cell holds one formula unit.

The log of the vibrations tells of the spins and the U.

| cm⁻¹ | µm | Symmetry | Strength (km/mol per formula unit) | Share of all (%) | Share along x, y, z (%) | Kinetic energy and motion |
| --- | --- | --- | --- | --- | --- | --- |
| 23.8 | 419.6 | A | 8.45 | 0.3 | 60 11 29 | Ag 62%, Br 21% |
| 30.0 | 333.2 | A | 16.6 | 0.5 | 44 16 40 | Br 39%, Ag 36%, Ba 23% |
| 32.4 | 308.5 | A | 5.21 | 0.2 | 21 0 79 | Br 58%, Ba 27% |
| 32.7 | 305.5 | A | 9.47 | 0.3 | 1 80 19 | Br 52%, Ag 23%, Ba 18% |
| 34.3 | 291.5 | A | 21.3 | 0.6 | 45 55 1 | Br 54%, Ba 27% |
| 37.6 | 265.6 | A | 3.55 | 0.1 | 55 41 4 | Br 40%, Ba 40%, Ag 16% |
| 39.0 | 256.7 | A | 9.46 | 0.3 | 21 3 76 | Br 54%, Ba 32% |
| 42.5 | 235.3 | A | 5.25 | 0.2 | 13 71 16 | Br 54%, Ba 30% |
| 44.6 | 224.3 | A | 0.544 | 0.0 | 6 19 75 | Br 72%, Ba 25% |
| 46.0 | 217.3 | A | 5.17 | 0.2 | 74 5 21 | Br 48%, Ba 36% |
| 48.5 | 206.2 | A | 16.9 | 0.5 | 57 7 37 | Br 47%, Ba 44% |
| 49.0 | 204.1 | A | 33.5 | 1.0 | 19 74 6 | Br 57%, Ba 34% |
| 50.9 | 196.6 | A | 20.5 | 0.6 | 3 65 32 | Br 57%, Ba 36% |
| 53.5 | 187.0 | A | 11.9 | 0.4 | 96 1 3 | Br 58%, Ba 26% |
| 54.3 | 184.2 | A | 23.9 | 0.7 | 5 91 4 | Br 63%, Ba 30% |
| 57.0 | 175.5 | A | 3.56 | 0.1 | 0 77 23 | Br 64%, Ba 27% |
| 58.1 | 172.2 | A | 17.9 | 0.5 | 7 49 44 | Br 64%, Ba 33% |
| 59.7 | 167.4 | A | 4.72 | 0.1 | 95 0 5 | Br 66%, Ba 30% |
| 61.6 | 162.3 | A | 1.17 | 0.0 | 8 27 65 | Br 59%, Ba 26% |
| 62.6 | 159.7 | A | 31.5 | 1.0 | 11 20 69 | Br 75%, Ba 20% |
| 64.2 | 155.7 | A | 3.51 | 0.1 | 12 65 23 | Br 71%, Ba 22% |
| 66.4 | 150.7 | A | 8.47 | 0.3 | 20 6 74 | Br 62%, Ba 29% |
| 68.0 | 147.0 | A | 64.5 | 2.0 | 78 0 21 | Br 68%, Ba 30% |
| 69.1 | 144.7 | A | 9.97 | 0.3 | 89 2 9 | Br 66%, Ba 28% |
| 70.7 | 141.4 | A | 4.29 | 0.1 | 89 8 3 | Br 74%, Ba 23% |
| 72.1 | 138.6 | A | 24.8 | 0.8 | 26 1 73 | Br 78%, Ba 18% |
| 73.5 | 136.1 | A | 6.98 | 0.2 | 70 5 26 | Br 70%, Ba 18% |
| 75.8 | 131.9 | A | 26.9 | 0.8 | 93 3 4 | Br 75%, Ba 18% |
| 76.8 | 130.2 | A | 20.9 | 0.6 | 24 56 20 | Br 85% |
| 78.4 | 127.6 | A | 43.8 | 1.3 | 73 22 4 | Br 74%, Ba 21% |
| 80.1 | 124.9 | A | 34.3 | 1.0 | 0 4 96 | Br 75%, Ba 20% |
| 82.4 | 121.3 | A | 3.21 | 0.1 | 29 71 0 | Br 79%, Ba 17% |
| 83.0 | 120.4 | A | 93.1 | 2.8 | 70 0 30 | Br 67%, Ba 30% |
| 84.7 | 118.1 | A | 60.9 | 1.8 | 3 42 55 | Br 74%, Ba 21% |
| 86.5 | 115.5 | A | 31.9 | 1.0 | 82 2 16 | Br 81%, Ba 16% |
| 87.1 | 114.8 | A | 8.41 | 0.3 | 11 80 9 | Br 69%, Ba 26% |
| 88.9 | 112.5 | A | 10.2 | 0.3 | 58 12 30 | Br 69%, Ba 24% |
| 90.0 | 111.1 | A | 30.8 | 0.9 | 56 34 10 | Br 72%, Ba 22% |
| 92.1 | 108.6 | A | 74.6 | 2.3 | 8 40 53 | Br 70%, Ba 27% |
| 92.7 | 107.8 | A | 21.3 | 0.6 | 80 20 0 | Br 74%, Ba 24% |
| 93.5 | 106.9 | A | 35.2 | 1.1 | 79 5 16 | Br 77%, Ba 17% |
| 96.7 | 103.4 | A | 31.8 | 1.0 | 80 4 16 | Br 80%, Ba 17% |
| 98.7 | 101.3 | A | 38.1 | 1.2 | 57 43 1 | Br 83% |
| 103.0 | 97.1 | A | 30.9 | 0.9 | 31 28 41 | Br 79%, Ba 18% |
| 103.2 | 96.9 | A | 35.8 | 1.1 | 12 41 47 | Br 77%, Ba 17% |
| 104.5 | 95.7 | A | 34.8 | 1.1 | 18 82 0 | Br 87% |
| 106.4 | 94.0 | A | 11.3 | 0.3 | 18 0 82 | Br 82% |
| 106.9 | 93.6 | A | 115 | 3.5 | 0 4 96 | Br 74%, Ba 23% |
| 108.7 | 92.0 | A | 13.3 | 0.4 | 27 23 50 | Br 68%, Ba 29% |
| 109.6 | 91.2 | A | 31.0 | 0.9 | 4 3 93 | Br 82%, Ba 15% |
| 112.1 | 89.2 | A | 30.9 | 0.9 | 36 56 8 | Br 79%, Ba 15% |
| 113.6 | 88.0 | A | 36.2 | 1.1 | 12 72 15 | Br 79% |
| 116.0 | 86.2 | A | 4.78 | 0.1 | 54 43 3 | Br 85% |
| 119.0 | 84.0 | A | 50.5 | 1.5 | 9 53 37 | Br 82% |
| 121.8 | 82.1 | A | 160 | 4.9 | 14 69 17 | Br 65%, Ba 34% |
| 122.7 | 81.5 | A | 7.64 | 0.2 | 69 9 22 | Br 86% |
| 123.7 | 80.9 | A | 12.8 | 0.4 | 36 2 62 | Br 80%, Ba 16% |
| 125.6 | 79.6 | A | 1.91 | 0.1 | 22 49 29 | Br 91% |
| 127.2 | 78.6 | A | 19.7 | 0.6 | 77 5 18 | Br 79%, Ba 18% |
| 128.1 | 78.1 | A | 12.4 | 0.4 | 6 94 1 | Br 86% |
| 129.9 | 77.0 | A | 24.5 | 0.7 | 49 43 8 | Br 90% |
| 134.6 | 74.3 | A | 8.17 | 0.2 | 36 59 4 | Br 89% |
| 136.7 | 73.1 | A | 32.1 | 1.0 | 46 21 33 | Br 83%, Ba 15% |
| 139.7 | 71.6 | A | 28.8 | 0.9 | 20 64 16 | Br 86% |
| 142.9 | 70.0 | A | 44.7 | 1.4 | 35 56 10 | Br 82%, Ba 18% |
| 146.8 | 68.1 | A | 12.4 | 0.4 | 24 76 0 | Br 94% |
| 168.6 | 59.3 | A | 31.3 | 0.9 | 0 5 95 | Br 87%; stretches Zn–Br |
| 175.4 | 57.0 | A | 73.2 | 2.2 | 3 2 95 | Br 64%, Ag 20% |
| 178.3 | 56.1 | A | 14.2 | 0.4 | 3 46 51 | Br 84% |
| 182.3 | 54.9 | A | 27.8 | 0.8 | 2 90 8 | Br 65%, Ag 21% |
| 188.3 | 53.1 | A | 90.4 | 2.7 | 0 95 4 | Br 52%, Zn 46%; stretches Zn–Br |
| 222.6 | 44.9 | A | 414 | 12.5 | 2 3 95 | Fe 42%, Mg 31%, Br 26%; stretches Fe–Br |
| 230.6 | 43.4 | A | 259 | 7.9 | 96 1 3 | Fe 42%, Br 29%, Mg 18%; stretches Fe–Br |
| 233.5 | 42.8 | A | 4.33 | 0.1 | 82 5 13 | Zn 52%, Br 34%; stretches Zn–Br |
| 242.0 | 41.3 | A | 308 | 9.3 | 83 11 6 | Mg 57%, Br 23%, Fe 17% |
| 258.2 | 38.7 | A | 10.6 | 0.3 | 62 14 24 | Mg 43%, Fe 32%, Br 24%; stretches Fe–Br |
| 264.2 | 37.9 | A | 80.3 | 2.4 | 15 7 79 | Mg 66%, Br 19% |
| 265.0 | 37.7 | A | 288 | 8.7 | 7 91 1 | Fe 40%, Br 31%, Mg 29%; stretches Fe–Br |

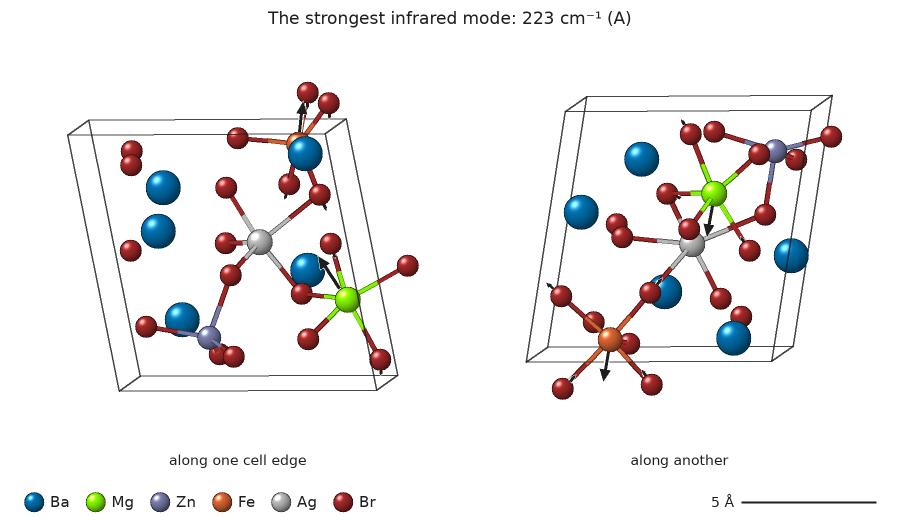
The strongest infrared mode of polymorph F1 of Ba5MgZnFeAgBr18, at 223 cm⁻¹ (A). Its kinetic energy and motion: Fe 42%, Mg 31%, Br 26%; stretches Fe–Br. The arrows give the atoms' displacements, much enlarged and seen along two edges of the cell. Those under 15% of the largest are left out.

### The spectrum

A line's oscillator tensor is S(αβ) = 4π(e²/4πε₀) p(α) p(β)/V, with e²/4πε₀ = 14.400 eV Å and V = 829.92 Å³, times 521.47² to put it in cm⁻². With ε∞, from the permittivity's run, in the last row:

| cm⁻¹ | S xx | yy | zz | yz | xz | xy |
| --- | --- | --- | --- | --- | --- | --- |
| 23.8 | 307 | 56 | 151 | 92 | -215 | -132 |
| 30.0 | 443 | 163 | 406 | 257 | 424 | 269 |
| 32.4 | 66 | 1 | 250 | 13 | -129 | -7 |
| 32.7 | 6 | 458 | 112 | -226 | 25 | -51 |
| 34.3 | 576 | 710 | 8 | 76 | 68 | 639 |
| 37.6 | 119 | 89 | 8 | -27 | -31 | 103 |
| 39.0 | 123 | 17 | 435 | -86 | -232 | 46 |
| 42.5 | 43 | 226 | 51 | -107 | -47 | 98 |
| 44.6 | 2 | 6 | 25 | -13 | 7 | -3 |
| 46.0 | 232 | 16 | 66 | -33 | 124 | -62 |
| 48.5 | 581 | 68 | 376 | 160 | -467 | -199 |
| 49.0 | 395 | 1513 | 131 | 445 | -227 | -773 |
| 50.9 | 39 | 804 | 402 | 569 | -126 | -178 |
| 53.5 | 696 | 10 | 19 | 14 | -114 | -83 |
| 54.3 | 79 | 1321 | 55 | -269 | 66 | -322 |
| 57.0 | 0 | 167 | 49 | 91 | -5 | -9 |
| 58.1 | 71 | 535 | 481 | 507 | -185 | -195 |
| 59.7 | 272 | 0 | 15 | -3 | -63 | 11 |
| 61.6 | 6 | 19 | 46 | -30 | -17 | 11 |
| 62.6 | 209 | 377 | 1327 | -707 | 527 | -281 |
| 64.2 | 26 | 138 | 49 | 83 | 36 | 60 |
| 66.4 | 101 | 32 | 382 | -110 | -197 | 57 |
| 68.0 | 3065 | 19 | 842 | -125 | 1606 | -239 |
| 69.1 | 538 | 15 | 53 | 28 | -169 | -89 |
| 70.7 | 233 | 20 | 8 | 13 | -42 | -69 |
| 72.1 | 399 | 9 | 1101 | -98 | -663 | 59 |
| 73.5 | 296 | 20 | 109 | 47 | -179 | -77 |
| 75.8 | 1525 | 48 | 64 | 56 | -312 | -272 |
| 76.8 | 305 | 711 | 252 | 424 | 277 | 465 |
| 78.4 | 1949 | 598 | 116 | 263 | 476 | 1079 |
| 80.1 | 0 | 93 | 1992 | -430 | 13 | -3 |
| 82.4 | 57 | 138 | 0 | 2 | -1 | -89 |
| 83.0 | 3983 | 4 | 1675 | -77 | 2583 | -118 |
| 84.7 | 118 | 1557 | 2030 | 1778 | -490 | -429 |
| 86.5 | 1593 | 35 | 310 | -105 | 702 | -237 |
| 87.1 | 57 | 409 | 46 | -137 | -51 | 152 |
| 88.9 | 360 | 76 | 186 | 119 | -259 | -166 |
| 90.0 | 1040 | 645 | 187 | -347 | -440 | 819 |
| 92.1 | 345 | 1796 | 2400 | -2076 | -909 | 787 |
| 92.7 | 1033 | 258 | 3 | 27 | -55 | -516 |
| 93.5 | 1683 | 112 | 343 | -196 | -760 | 435 |
| 96.7 | 1540 | 74 | 317 | 153 | -699 | -337 |
| 98.7 | 1317 | 985 | 13 | -112 | 130 | -1139 |
| 103.0 | 585 | 527 | 766 | 635 | -669 | -555 |
| 103.2 | 272 | 888 | 1019 | -952 | 526 | -491 |
| 104.5 | 372 | 1745 | 0 | 24 | 11 | 806 |
| 106.4 | 125 | 0 | 565 | -4 | -266 | 2 |
| 106.9 | 8 | 271 | 6710 | 1349 | -229 | -46 |
| 108.7 | 215 | 188 | 407 | 277 | -296 | -201 |
| 109.6 | 74 | 65 | 1747 | 337 | 361 | 69 |
| 112.1 | 671 | 1052 | 155 | -404 | 323 | -840 |
| 113.6 | 269 | 1591 | 339 | 734 | -302 | -654 |
| 116.0 | 156 | 126 | 8 | 32 | -36 | -141 |
| 119.0 | 286 | 1635 | 1150 | 1371 | 573 | 684 |
| 121.8 | 1379 | 6722 | 1649 | -3329 | -1508 | 3045 |
| 122.7 | 322 | 40 | 103 | -64 | -182 | 113 |
| 123.7 | 279 | 15 | 484 | 86 | 368 | 65 |
| 125.6 | 25 | 57 | 34 | -44 | -29 | 38 |
| 127.2 | 916 | 65 | 216 | 118 | -444 | -244 |
| 128.1 | 42 | 707 | 5 | 60 | -14 | -171 |
| 129.9 | 728 | 645 | 115 | -272 | -289 | 685 |
| 134.6 | 180 | 294 | 22 | -81 | 63 | -230 |
| 136.7 | 893 | 412 | 648 | 517 | 761 | 606 |
| 139.7 | 356 | 1116 | 281 | 560 | 316 | 631 |
| 142.9 | 949 | 1510 | 259 | -626 | 496 | -1197 |
| 146.8 | 182 | 571 | 1 | 18 | -10 | -322 |
| 168.6 | 0 | 86 | 1819 | 396 | 17 | 4 |
| 175.4 | 155 | 87 | 4213 | -604 | 808 | -116 |
| 178.3 | 22 | 401 | 442 | 421 | 99 | 94 |
| 182.3 | 32 | 1524 | 136 | 455 | -66 | -222 |
| 188.3 | 26 | 5227 | 247 | -1137 | -80 | 367 |
| 222.6 | 456 | 705 | 23994 | -4112 | -3308 | 567 |
| 230.6 | 15128 | 186 | 465 | -294 | 2652 | -1679 |
| 233.5 | 215 | 13 | 35 | -21 | 87 | -53 |
| 242.0 | 15652 | 2025 | 1082 | 1480 | 4116 | 5629 |
| 258.2 | 402 | 88 | 153 | 116 | 248 | 188 |
| 264.2 | 721 | 325 | 3839 | 1117 | -1664 | -484 |
| 265.0 | 1308 | 16014 | 210 | 1832 | -524 | -4576 |
| ε∞ | 3.750 | 3.634 | 3.685 | -0.026 | 0.016 | -0.033 |

Each line is a damped oscillator, which adds S/(ω₀² − ω² − iγω) to ε∞. A harmonic calculation gives no γ, so for drawing and tabulating the curves it is set to 3 cm⁻¹ plus 2% of ω₀, which is a setting and not a result. The peaks' heights rest on that, and their areas don't. With the complex index N = √ε, the reflectivity at normal incidence is |(N − 1)/(N + 1)|² and the absorption coefficient is 4πω Im N, with ω in cm⁻¹. Where a line is strong enough for its longitudinal frequency to lie well above it compared with the damping, the real part of the permittivity along its polarisation is negative over much of the range between the two, so light of that polarisation is strongly reflected there (a reststrahlen band), with a peak reflectivity that depends on the assumed damping. The permittivity has off-diagonal entries, which mix the polarisations, so these curves from its diagonal are approximate.

| cm⁻¹ | ε xx (real, imaginary) | ε yy (real, imaginary) | ε zz (real, imaginary) | Reflectivity along x, y, z (%) | Mean absorption (cm⁻¹) |
| --- | --- | --- | --- | --- | --- |
| 4 | 11.04, 0.05 | 9.88, 0.04 | 10.08, 0.04 | 28.9 26.8 27.1 | 0.316 |
| 8 | 11.19, 0.11 | 10.00, 0.08 | 10.20, 0.08 | 29.1 27.0 27.4 | 1.37 |
| 12 | 11.49, 0.19 | 10.22, 0.14 | 10.42, 0.14 | 29.6 27.4 27.8 | 3.58 |
| 16 | 12.04, 0.37 | 10.57, 0.23 | 10.80, 0.25 | 30.5 28.1 28.5 | 8.42 |
| 20 | 13.16, 0.97 | 11.19, 0.44 | 11.54, 0.60 | 32.3 29.2 29.8 | 24.2 |
| 24 | 12.15, 4.32 | 11.73, 1.29 | 11.40, 2.39 | 32.5 30.2 30.1 | 116 |
| 28 | 13.13, 3.11 | 13.33, 1.98 | 12.62, 2.66 | 33.0 32.8 32.1 | 125 |
| 32 | 11.05, 4.76 | 13.66, 6.70 | 9.35, 5.02 | 31.5 36.2 29.5 | 319 |
| 36 | 8.23, 4.07 | 6.50, 4.92 | 9.33, 2.23 | 26.6 25.7 26.5 | 296 |
| 40 | 9.20, 2.35 | 9.17, 2.42 | 8.34, 3.14 | 26.4 26.4 25.6 | 220 |
| 44 | 11.65, 2.48 | 10.97, 3.15 | 9.85, 1.88 | 30.6 30.0 27.3 | 208 |
| 48 | 11.67, 6.27 | 13.70, 9.23 | 10.83, 3.97 | 33.7 38.5 30.4 | 537 |
| 52 | 9.84, 4.66 | 5.66, 8.79 | 8.68, 3.24 | 29.7 33.7 26.3 | 612 |
| 56 | 9.10, 3.19 | 2.83, 6.74 | 10.83, 2.86 | 27.0 29.7 29.5 | 574 |
| 60 | 11.40, 3.51 | 3.18, 3.55 | 11.32, 4.39 | 30.9 18.2 31.5 | 514 |
| 64 | 14.23, 4.83 | 4.03, 2.73 | 8.72, 6.05 | 35.4 16.3 30.3 | 603 |
| 68 | 12.10, 14.23 | 5.56, 1.45 | 8.73, 6.23 | 43.0 17.3 30.6 | 888 |
| 72 | 8.16, 8.43 | 7.38, 1.55 | 8.64, 6.19 | 33.7 22.0 30.4 | 789 |
| 76 | 9.39, 11.26 | 8.81, 3.79 | 9.96, 4.95 | 38.6 27.2 30.2 | 958 |
| 80 | 6.82, 10.67 | 7.20, 3.83 | 10.38, 9.75 | 37.3 24.6 37.0 | 1270 |
| 84 | 2.34, 13.75 | 8.23, 5.85 | 5.61, 11.57 | 44.7 29.4 39.0 | 1858 |
| 88 | 1.58, 9.60 | 6.71, 5.29 | 4.08, 6.46 | 38.6 26.7 28.2 | 1589 |
| 92 | 1.97, 10.26 | 5.22, 7.21 | 4.37, 8.45 | 39.3 30.2 33.2 | 1935 |
| 96 | -0.85, 8.74 | 5.05, 3.99 | 3.98, 4.53 | 42.1 21.6 22.2 | 1625 |
| 100 | -2.35, 5.79 | 6.16, 4.82 | 7.83, 4.71 | 44.4 25.0 27.0 | 1588 |
| 104 | -1.24, 4.22 | 4.92, 7.42 | 9.24, 10.66 | 36.4 30.6 37.7 | 2026 |
| 108 | 0.10, 2.67 | 4.25, 4.52 | -1.50, 15.27 | 21.9 22.4 51.3 | 2273 |
| 112 | 1.03, 2.90 | 5.81, 6.09 | -3.67, 6.25 | 17.4 27.7 51.0 | 2106 |
| 116 | 1.59, 2.26 | 5.29, 5.90 | -0.50, 3.65 | 12.1 26.9 30.0 | 1633 |
| 120 | 2.64, 3.23 | 5.34, 10.74 | 0.35, 4.84 | 16.7 37.6 28.9 | 2111 |
| 124 | 1.13, 3.42 | -3.15, 7.86 | -1.35, 3.62 | 19.8 48.8 36.9 | 2668 |
| 128 | 1.06, 3.05 | -1.18, 4.17 | -0.34, 1.79 | 18.1 35.9 24.2 | 2005 |
| 132 | 1.01, 2.03 | -0.28, 2.63 | 0.83, 1.18 | 12.1 25.2 6.8 | 1411 |
| 136 | 1.62, 2.23 | 1.09, 2.55 | 1.60, 1.52 | 11.9 15.2 7.5 | 1266 |
| 140 | 1.35, 1.97 | 1.16, 3.27 | 1.50, 1.27 | 10.7 19.0 6.0 | 1336 |
| 144 | 0.92, 1.67 | 0.02, 2.84 | 1.78, 0.84 | 10.0 23.3 4.0 | 1325 |
| 148 | 1.20, 0.80 | 0.10, 1.51 | 2.36, 0.49 | 3.0 16.6 5.0 | 835 |
| 152 | 1.75, 0.41 | 0.88, 0.70 | 2.93, 0.41 | 2.4 2.9 7.1 | 396 |
| 156 | 2.18, 0.28 | 1.58, 0.46 | 3.47, 0.44 | 3.9 2.0 9.3 | 256 |
| 160 | 2.52, 0.22 | 2.12, 0.38 | 4.07, 0.57 | 5.3 3.8 11.6 | 228 |
| 164 | 2.81, 0.20 | 2.59, 0.38 | 4.82, 1.04 | 6.4 5.7 14.6 | 281 |
| 168 | 3.06, 0.19 | 3.03, 0.47 | 4.97, 2.46 | 7.5 7.6 17.6 | 510 |
| 172 | 3.30, 0.23 | 3.49, 0.58 | 4.60, 2.83 | 8.5 9.5 17.7 | 612 |
| 176 | 3.42, 0.30 | 4.04, 1.01 | 2.56, 4.29 | 9.0 12.1 21.3 | 1056 |
| 180 | 3.56, 0.23 | 4.34, 1.86 | 1.60, 1.93 | 9.5 14.7 10.0 | 884 |
| 184 | 3.75, 0.21 | 3.96, 2.75 | 2.37, 0.98 | 10.2 16.3 6.3 | 789 |
| 188 | 3.96, 0.21 | 2.50, 4.52 | 2.98, 0.76 | 11.0 22.3 7.9 | 1122 |
| 192 | 4.17, 0.21 | 0.41, 2.12 | 3.43, 0.56 | 11.8 16.5 9.3 | 914 |
| 196 | 4.41, 0.22 | 1.18, 0.85 | 3.97, 0.49 | 12.6 3.3 11.2 | 447 |
| 200 | 4.68, 0.26 | 1.80, 0.47 | 4.53, 0.54 | 13.6 2.8 13.2 | 302 |
| 204 | 4.99, 0.32 | 2.22, 0.32 | 5.18, 0.69 | 14.6 4.1 15.4 | 282 |
| 208 | 5.37, 0.41 | 2.55, 0.26 | 6.01, 1.00 | 15.8 5.4 18.1 | 325 |
| 212 | 5.85, 0.56 | 2.84, 0.25 | 7.21, 1.69 | 17.4 6.6 21.7 | 447 |
| 216 | 6.51, 0.84 | 3.11, 0.29 | 9.00, 3.59 | 19.3 7.7 27.2 | 756 |
| 220 | 7.43, 1.47 | 3.34, 0.48 | 9.75, 9.82 | 22.0 8.8 36.7 | 1686 |
| 224 | 8.55, 2.83 | 3.22, 0.60 | -1.64, 12.86 | 25.6 8.5 49.2 | 3139 |
| 228 | 9.27, 6.66 | 3.39, 0.45 | -3.55, 4.98 | 31.8 9.0 51.7 | 3204 |
| 232 | 3.18, 8.85 | 3.62, 0.47 | -1.83, 2.36 | 34.9 9.9 44.7 | 3342 |
| 236 | 2.90, 5.46 | 3.96, 0.59 | -0.50, 1.39 | 25.5 11.2 27.9 | 2397 |
| 240 | 3.59, 7.85 | 4.16, 1.13 | 0.36, 1.22 | 32.2 12.7 11.3 | 2548 |
| 244 | -2.26, 7.28 | 3.59, 1.19 | 0.55, 1.01 | 45.0 10.9 7.7 | 3150 |
| 248 | -2.14, 2.97 | 3.90, 0.80 | 1.03, 0.64 | 45.6 11.3 2.2 | 2292 |
| 252 | -0.74, 1.53 | 4.54, 0.89 | 1.54, 0.55 | 32.2 13.6 2.2 | 1618 |
| 256 | 0.25, 1.13 | 5.35, 1.47 | 2.02, 0.68 | 12.5 16.8 4.1 | 1314 |
| 260 | 0.82, 1.10 | 6.24, 3.21 | 2.37, 1.17 | 6.3 21.8 7.0 | 1657 |
| 264 | 0.92, 1.34 | 4.20, 7.16 | 1.71, 2.02 | 7.5 30.1 10.6 | 2998 |
| 268 | 0.69, 0.87 | -0.84, 4.84 | 0.87, 1.14 | 5.3 34.9 6.3 | 3017 |
| 272 | 1.02, 0.46 | -0.47, 1.94 | 1.17, 0.52 | 1.2 26.3 1.5 | 1788 |
| 276 | 1.33, 0.30 | 0.38, 0.95 | 1.47, 0.30 | 0.9 9.3 1.3 | 946 |
| 280 | 1.58, 0.22 | 0.97, 0.56 | 1.70, 0.20 | 1.5 1.8 1.9 | 512 |
| 284 | 1.77, 0.17 | 1.36, 0.36 | 1.87, 0.15 | 2.1 1.2 2.5 | 326 |
| 288 | 1.93, 0.14 | 1.65, 0.26 | 2.01, 0.12 | 2.7 1.8 3.0 | 232 |
| 292 | 2.06, 0.12 | 1.86, 0.19 | 2.13, 0.10 | 3.2 2.5 3.5 | 178 |
| 296 | 2.18, 0.10 | 2.02, 0.15 | 2.23, 0.08 | 3.7 3.1 3.9 | 142 |
| 300 | 2.27, 0.09 | 2.16, 0.12 | 2.31, 0.07 | 4.1 3.6 4.3 | 118 |
| 304 | 2.36, 0.08 | 2.27, 0.10 | 2.38, 0.06 | 4.5 4.1 4.6 | 100.0 |
| 308 | 2.44, 0.07 | 2.36, 0.08 | 2.45, 0.06 | 4.8 4.5 4.9 | 86.4 |
| 312 | 2.50, 0.06 | 2.44, 0.07 | 2.51, 0.05 | 5.1 4.8 5.1 | 75.8 |
| 316 | 2.57, 0.05 | 2.51, 0.06 | 2.56, 0.05 | 5.4 5.1 5.3 | 67.3 |
| 320 | 2.62, 0.05 | 2.58, 0.06 | 2.61, 0.04 | 5.6 5.4 5.6 | 60.4 |

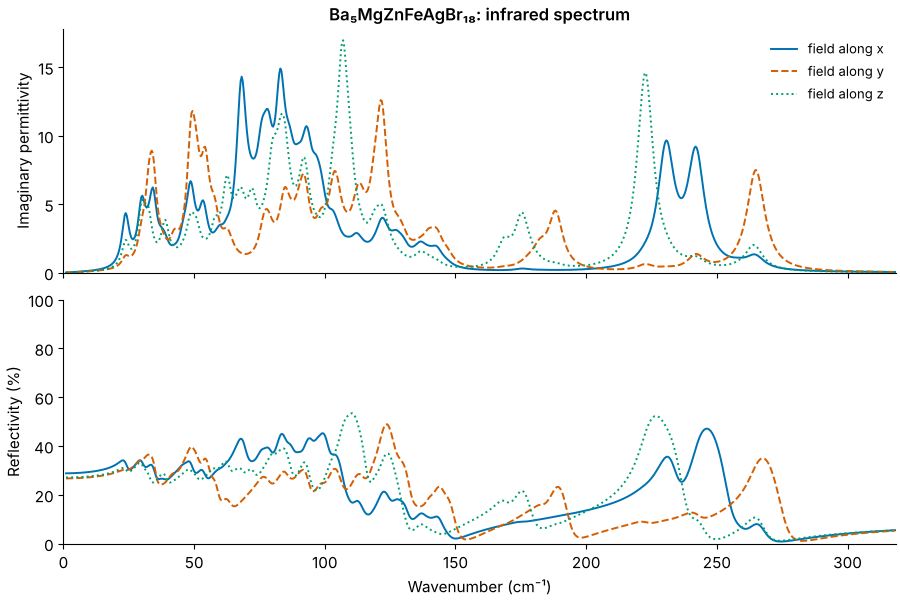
The imaginary permittivity (top) and the reflectivity at normal incidence (bottom) of polymorph F1 of Ba5MgZnFeAgBr18, for light polarised along each Cartesian axis. Each line has an assumed width of 3 cm⁻¹ plus 2% of its frequency.

Without damping, the widest bands of negative permittivity are 242–255 cm⁻¹ along x; 265–276 cm⁻¹ along y; 223–238 cm⁻¹ along z.

### Error bars

The whole strength is 3300 ± 1 km/mol per formula unit. Worked out again, it changes by 0.1 with the field's response from the other k-mesh.

The error bars are numerical, and rounded up. They leave out the functional's own error, which is usually the larger, and all effects of temperature.

### Limits

Widths are assumed. Overtones, combinations, free carriers and the shifts that a powder's grains cause are left out.

## The vibrations under pressure: polymorph F1 of Ba5MgZnFeAgBr18

The state of this polymorph that was run is F3-1.

The modes are from r²SCAN+rVV10 with a Hubbard U of 1.39 eV on Ag and 4.16 eV on Fe, in our DFT code. The log of the vibrations tells of the spins and the U.

Pressure shortens bonds and usually raises their frequencies, and a mode that falls instead may point to a coming distortion. The elastic constants and the atoms' shifts under strain, from strained cells, gave the cell and the atoms for a small pressure of each sign. Each of those cells then had its force constants calculated as the relaxed one had, by displacements of 0.015 Å in r²SCAN+rVV10 with a Hubbard U of 1.39 eV on Ag and 4.16 eV on Fe, in our DFT code.

### The squeezed cell

Its vectors, as rows in Å, are:

```
 9.1327   0.0267   0.0014
-0.9276   9.5098  -0.0536
-1.4651  -1.9798   9.4497
```

It returned this stress in GPa, positive in tension:

```
-0.2662   0.0000   0.0006
 0.0000  -0.2643   0.0010
 0.0006   0.0010  -0.2668
```

So its pressure is +0.2664 GPa from the relaxed cell's -0.0006, at a volume -1.20% from it. The largest force left on an atom is 5.9 meV/Å. Its displaced cells returned these forces in eV/Å, with the shifts in Å:

```
at rest
Mg1 -0.00095 -0.00032 0.00072
Fe1 -0.00171 0.00045 -0.00130
Zn1 -0.00031 -0.00165 -0.00148
Br1 0.00089 0.00091 0.00064
Br2 -0.00200 0.00064 0.00447
Br3 0.00091 -0.00088 0.00117
Br4 0.00091 0.00362 0.00048
Br5 -0.00029 0.00017 -0.00038
Br6 0.00028 -0.00045 0.00059
Br7 -0.00049 0.00128 0.00017
Br8 0.00107 -0.00140 -0.00160
Br9 0.00019 0.00224 0.00028
Br10 -0.00072 -0.00052 0.00037
Br11 -0.00140 -0.00088 0.00027
Br12 0.00143 0.00042 0.00035
Br13 -0.00090 -0.00074 -0.00033
Br14 0.00000 -0.00006 0.00057
Br15 0.00458 -0.00177 -0.00335
Br16 -0.00073 -0.00094 -0.00019
Br17 0.00032 -0.00084 0.00110
Br18 0.00030 -0.00022 0.00049
Ag1 -0.00327 0.00112 -0.00115
Ba1 0.00014 -0.00227 -0.00113
Ba2 -0.00049 -0.00112 0.00088
Ba3 0.00127 0.00242 -0.00174
Ba4 0.00105 0.00062 -0.00121
Ba5 -0.00008 0.00017 0.00130

Mg1 moved by 0.01500 0.00004 0.00000
Mg1 -0.07226 0.00818 -0.00090
Fe1 0.00313 0.00237 0.00085
Zn1 -0.00316 0.00105 -0.00212
Br1 -0.00059 0.00097 -0.00018
Br2 -0.00131 0.00189 0.00537
Br3 -0.00140 -0.00193 0.00115
Br4 -0.00003 -0.00163 0.00197
Br5 -0.00228 0.00002 -0.00049
Br6 0.01261 -0.00325 0.01506
Br7 0.02274 0.02256 0.00222
Br8 -0.00098 -0.00276 -0.00110
Br9 0.00010 0.00190 0.00000
Br10 -0.00174 -0.00057 0.00016
Br11 0.00094 -0.00443 0.00342
Br12 -0.00033 0.00058 0.00052
Br13 0.01921 -0.01833 -0.01605
Br14 0.00218 0.00034 0.00052
Br15 0.00578 -0.00152 -0.00442
Br16 0.00575 -0.00715 -0.00222
Br17 0.00168 -0.00194 0.00132
Br18 -0.00029 -0.00055 0.00017
Ag1 -0.00609 0.00259 -0.00430
Ba1 -0.00094 -0.00121 -0.00334
Ba2 0.00972 -0.00274 0.00233
Ba3 0.00095 0.00601 -0.00001
Ba4 0.00160 0.00035 -0.00321
Ba5 0.00501 -0.00081 0.00327

Mg1 moved by -0.01500 -0.00004 0.00000
Mg1 0.07033 -0.00655 0.00250
Fe1 -0.00653 -0.00144 -0.00345
Zn1 0.00251 -0.00430 -0.00085
Br1 0.00238 0.00085 0.00147
Br2 -0.00268 -0.00062 0.00357
Br3 0.00321 0.00015 0.00119
Br4 0.00188 0.00882 -0.00099
Br5 0.00171 0.00032 -0.00028
Br6 -0.01189 0.00220 -0.01328
Br7 -0.02469 -0.02138 -0.00182
Br8 0.00311 -0.00004 -0.00211
Br9 0.00028 0.00257 0.00057
Br10 0.00030 -0.00047 0.00058
Br11 -0.00377 0.00268 -0.00296
Br12 0.00318 0.00026 0.00021
Br13 -0.02023 0.01595 0.01452
Br14 -0.00216 -0.00047 0.00062
Br15 0.00338 -0.00203 -0.00228
Br16 -0.00723 0.00546 0.00194
Br17 -0.00103 0.00026 0.00089
Br18 0.00090 0.00010 0.00080
Ag1 -0.00044 -0.00035 0.00202
Ba1 0.00123 -0.00334 0.00105
Ba2 -0.01067 0.00046 -0.00057
Ba3 0.00159 -0.00117 -0.00344
Ba4 0.00050 0.00090 0.00079
Ba5 -0.00516 0.00117 -0.00067

Mg1 moved by -0.00146 0.01493 -0.00008
Mg1 0.01419 -0.07296 -0.00698
Fe1 -0.00556 -0.00383 -0.00411
Zn1 -0.00072 0.00411 -0.00189
Br1 0.00144 0.00090 0.00138
Br2 -0.00240 -0.00092 0.00325
Br3 0.00059 -0.00349 0.00115
Br4 -0.00217 0.00020 0.00242
Br5 0.00100 0.00194 -0.00051
Br6 -0.00408 0.00496 -0.00657
Br7 0.01923 0.02470 0.00143
Br8 0.00086 -0.00386 -0.00119
Br9 0.00000 0.00308 0.00007
Br10 -0.00008 -0.00015 0.00077
Br11 -0.00240 0.00786 -0.00625
Br12 0.00293 0.00165 -0.00074
Br13 -0.01707 0.01683 0.01251
Br14 -0.00042 -0.00102 0.00070
Br15 0.00470 -0.00441 -0.00347
Br16 -0.00825 0.01809 0.00735
Br17 -0.00036 -0.00009 0.00100
Br18 -0.00055 0.00024 0.00306
Ag1 -0.00357 0.00500 -0.00420
Ba1 0.00115 -0.00613 -0.00097
Ba2 0.00011 -0.00064 -0.00197
Ba3 0.00521 0.00298 0.00198
Ba4 -0.00139 0.00170 0.00264
Ba5 -0.00240 0.00325 -0.00086

Mg1 moved by 0.00146 -0.01493 0.00008
Mg1 -0.01477 0.07208 0.00842
Fe1 0.00213 0.00475 0.00151
Zn1 0.00010 -0.00738 -0.00109
Br1 0.00035 0.00093 -0.00009
Br2 -0.00160 0.00219 0.00569
Br3 0.00123 0.00171 0.00119
Br4 0.00394 0.00705 -0.00144
Br5 -0.00156 -0.00159 -0.00025
Br6 0.00459 -0.00575 0.00771
Br7 -0.02145 -0.02306 -0.00102
Br8 0.00126 0.00105 -0.00201
Br9 0.00039 0.00139 0.00050
Br10 -0.00136 -0.00089 -0.00004
Br11 -0.00052 -0.00959 0.00651
Br12 -0.00007 -0.00080 0.00145
Br13 0.01609 -0.01870 -0.01385
Br14 0.00043 0.00089 0.00044
Br15 0.00446 0.00085 -0.00323
Br16 0.00607 -0.01859 -0.00685
Br17 0.00100 -0.00158 0.00119
Br18 0.00116 -0.00069 -0.00209
Ag1 -0.00298 -0.00276 0.00193
Ba1 -0.00087 0.00159 -0.00131
Ba2 -0.00109 -0.00159 0.00372
Ba3 -0.00264 0.00185 -0.00542
Ba4 0.00347 -0.00045 -0.00504
Ba5 0.00223 -0.00291 0.00346

Mg1 moved by -0.00225 -0.00304 0.01452
Mg1 0.00602 0.00522 -0.06861
Fe1 0.00477 0.00627 0.00838
Zn1 0.00038 -0.00308 -0.00189
Br1 -0.00106 0.00106 -0.00174
Br2 -0.00215 0.00033 0.00335
Br3 0.00221 -0.00059 0.00139
Br4 0.00213 0.00664 0.00129
Br5 -0.00057 -0.00054 0.00028
Br6 0.01456 -0.00644 0.02680
Br7 -0.00826 -0.00795 0.00078
Br8 0.00175 -0.00143 -0.00155
Br9 0.00018 0.00082 -0.00021
Br10 -0.00192 0.00023 -0.00141
Br11 -0.00117 -0.01225 0.01120
Br12 0.00065 0.00005 0.00049
Br13 -0.01477 0.01193 0.01556
Br14 0.00003 0.00024 0.00105
Br15 0.00374 -0.00172 -0.00157
Br16 -0.00254 0.00353 0.00520
Br17 0.00091 -0.00048 -0.00112
Br18 0.00182 0.00025 -0.00305
Ag1 -0.00416 -0.00146 0.00050
Ba1 -0.00342 -0.00454 0.00856
Ba2 -0.00164 -0.00246 -0.00297
Ba3 0.00371 0.00725 -0.00053
Ba4 -0.00034 0.00066 0.00267
Ba5 -0.00084 -0.00156 -0.00287

Mg1 moved by 0.00225 0.00304 -0.01452
Mg1 -0.00904 -0.00571 0.07020
Fe1 -0.00824 -0.00539 -0.01102
Zn1 -0.00100 -0.00021 -0.00108
Br1 0.00286 0.00077 0.00303
Br2 -0.00185 0.00096 0.00559
Br3 -0.00040 -0.00118 0.00095
Br4 -0.00033 0.00060 -0.00035
Br5 -0.00002 0.00088 -0.00103
Br6 -0.01287 0.00517 -0.02405
Br7 0.00726 0.01051 -0.00059
Br8 0.00037 -0.00138 -0.00164
Br9 0.00021 0.00366 0.00078
Br10 0.00049 -0.00128 0.00215
Br11 -0.00219 0.01112 -0.01184
Br12 0.00223 0.00080 0.00020
Br13 0.01351 -0.01391 -0.01645
Br14 -0.00003 -0.00037 0.00008
Br15 0.00543 -0.00183 -0.00513
Br16 0.00106 -0.00531 -0.00560
Br17 -0.00026 -0.00121 0.00332
Br18 -0.00120 -0.00070 0.00401
Ag1 -0.00238 0.00369 -0.00281
Ba1 0.00375 -0.00002 -0.01087
Ba2 0.00069 0.00022 0.00470
Ba3 -0.00116 -0.00240 -0.00295
Ba4 0.00243 0.00059 -0.00511
Ba5 0.00068 0.00190 0.00550

Fe1 moved by 0.01500 0.00004 0.00000
Mg1 0.00389 -0.00367 0.00749
Fe1 -0.13092 -0.00590 -0.00646
Zn1 0.00126 -0.00116 0.00034
Br1 0.04054 0.01390 0.03116
Br2 -0.00466 0.00074 0.00402
Br3 0.00062 -0.00142 0.00111
Br4 -0.00102 0.00346 0.00057
Br5 0.00088 0.00070 0.00198
Br6 -0.00194 0.00048 -0.00094
Br7 0.00035 0.00187 0.00139
Br8 0.00301 -0.00155 -0.00116
Br9 0.01458 -0.02685 0.00421
Br10 0.00126 0.00522 -0.00076
Br11 0.01653 0.01319 0.01239
Br12 0.02537 0.00148 -0.01951
Br13 -0.00441 0.00024 -0.00095
Br14 -0.00035 -0.00228 0.00047
Br15 0.00364 -0.00261 -0.00510
Br16 -0.00112 -0.00221 -0.00264
Br17 -0.00166 -0.00135 0.00109
Br18 0.02385 0.01076 -0.02307
Ag1 -0.00101 -0.00099 -0.00275
Ba1 0.01763 -0.00469 -0.00091
Ba2 -0.00358 -0.00033 0.00133
Ba3 0.00312 0.00385 -0.00077
Ba4 -0.00069 0.00243 -0.00193
Ba5 -0.00518 -0.00333 -0.00062

Fe1 moved by -0.01500 -0.00004 0.00000
Mg1 -0.00580 0.00306 -0.00608
Fe1 0.12940 0.00651 0.00476
Zn1 -0.00188 -0.00216 -0.00329
Br1 -0.04049 -0.01287 -0.03192
Br2 0.00067 0.00054 0.00493
Br3 0.00119 -0.00033 0.00123
Br4 0.00286 0.00380 0.00041
Br5 -0.00144 -0.00037 -0.00273
Br6 0.00251 -0.00139 0.00213
Br7 -0.00136 0.00070 -0.00107
Br8 -0.00089 -0.00124 -0.00204
Br9 -0.01453 0.03106 -0.00364
Br10 -0.00272 -0.00630 0.00150
Br11 -0.01874 -0.01433 -0.01096
Br12 -0.02358 -0.00056 0.02173
Br13 0.00261 -0.00173 0.00028
Br14 0.00034 0.00218 0.00064
Br15 0.00552 -0.00094 -0.00160
Br16 -0.00035 0.00034 0.00226
Br17 0.00230 -0.00034 0.00111
Br18 -0.02255 -0.01062 0.02283
Ag1 -0.00553 0.00324 0.00046
Ba1 -0.01737 0.00019 -0.00135
Ba2 0.00260 -0.00190 0.00039
Ba3 -0.00058 0.00098 -0.00271
Ba4 0.00277 -0.00119 -0.00048
Ba5 0.00501 0.00366 0.00322

Fe1 moved by -0.00146 0.01493 -0.00008
Mg1 0.00047 -0.00403 0.00542
Fe1 0.00320 -0.12915 -0.00299
Zn1 0.00027 0.00000 -0.00122
Br1 0.00681 0.00672 0.00669
Br2 -0.00021 0.00085 0.00284
Br3 0.00003 -0.00201 0.00092
Br4 -0.00021 0.00243 0.00021
Br5 -0.00036 -0.00009 0.00013
Br6 -0.00060 0.00063 0.00001
Br7 0.00010 0.00228 0.00174
Br8 0.00137 -0.00189 -0.00404
Br9 -0.03060 0.09510 -0.01342
Br10 0.00218 -0.01117 0.00276
Br11 0.01040 0.01549 0.01141
Br12 -0.00433 0.00590 0.00590
Br13 -0.00110 0.00083 -0.00022
Br14 -0.00090 -0.00020 0.00020
Br15 0.00458 -0.00215 -0.00333
Br16 -0.00062 -0.00167 -0.00199
Br17 0.00114 -0.00171 0.00135
Br18 0.01063 0.01313 -0.01376
Ag1 -0.00282 -0.00038 -0.00139
Ba1 0.00209 -0.00642 -0.00281
Ba2 -0.00133 -0.00340 0.00210
Ba3 0.00099 0.00585 -0.00260
Ba4 0.00053 0.01118 0.00028
Ba5 -0.00172 0.00387 0.00580

Fe1 moved by 0.00146 -0.01493 0.00008
Mg1 -0.00239 0.00343 -0.00403
Fe1 -0.01067 0.13819 -0.00116
Zn1 -0.00084 -0.00334 -0.00168
Br1 -0.00475 -0.00485 -0.00518
Br2 -0.00386 0.00037 0.00613
Br3 0.00182 0.00025 0.00139
Br4 0.00203 0.00487 0.00076
Br5 -0.00022 0.00048 -0.00084
Br6 0.00117 -0.00153 0.00116
Br7 -0.00109 0.00026 -0.00146
Br8 0.00077 -0.00092 0.00088
Br9 0.03386 -0.09823 0.01520
Br10 -0.00352 0.01000 -0.00198
Br11 -0.01274 -0.01728 -0.01039
Br12 0.00733 -0.00523 -0.00527
Br13 -0.00073 -0.00234 -0.00044
Br14 0.00077 0.00018 0.00083
Br15 0.00458 -0.00142 -0.00342
Br16 -0.00085 -0.00017 0.00165
Br17 -0.00047 0.00007 0.00086
Br18 -0.00977 -0.01380 0.01456
Ag1 -0.00372 0.00266 -0.00089
Ba1 -0.00180 0.00184 0.00055
Ba2 0.00036 0.00122 -0.00030
Ba3 0.00151 -0.00099 -0.00096
Ba4 0.00170 -0.01005 -0.00284
Ba5 0.00153 -0.00366 -0.00311

Fe1 moved by -0.00225 -0.00304 0.01452
Mg1 0.00002 -0.00144 0.00808
Fe1 0.01360 0.02572 -0.11971
Zn1 -0.00092 -0.00040 -0.00101
Br1 0.02126 0.00884 0.02561
Br2 -0.00311 -0.00158 0.00552
Br3 0.00152 -0.00039 0.00106
Br4 0.00121 0.00178 -0.00090
Br5 -0.00068 0.00087 -0.00347
Br6 0.00053 0.00046 -0.00180
Br7 -0.00070 0.00311 -0.00331
Br8 0.00142 -0.00248 -0.00275
Br9 0.00708 -0.02255 0.00886
Br10 -0.00194 0.00149 0.00341
Br11 0.00720 0.00780 0.01363
Br12 -0.02203 -0.00143 0.03023
Br13 -0.00026 0.00018 -0.00178
Br14 0.00034 -0.00181 0.00119
Br15 0.00471 -0.00215 -0.00489
Br16 -0.00082 -0.00089 -0.00204
Br17 0.00092 -0.00015 0.00255
Br18 -0.02428 -0.01691 0.03915
Ag1 -0.00526 0.00339 0.00224
Ba1 -0.00373 -0.00248 -0.01357
Ba2 0.00036 -0.00340 0.01240
Ba3 0.00119 0.00316 -0.00024
Ba4 0.00259 -0.00561 -0.00351
Ba5 -0.00022 0.00685 0.00507

Fe1 moved by 0.00225 0.00304 -0.01452
Mg1 -0.00192 0.00085 -0.00669
Fe1 -0.01707 -0.02647 0.11828
Zn1 0.00029 -0.00291 -0.00194
Br1 -0.02019 -0.00733 -0.02457
Br2 -0.00089 0.00286 0.00342
Br3 0.00030 -0.00137 0.00128
Br4 0.00062 0.00548 0.00186
Br5 0.00012 -0.00054 0.00273
Br6 0.00002 -0.00137 0.00298
Br7 -0.00030 -0.00054 0.00365
Br8 0.00072 -0.00031 -0.00046
Br9 -0.00665 0.02713 -0.00868
Br10 0.00051 -0.00255 -0.00269
Br11 -0.00967 -0.00931 -0.01293
Br12 0.02300 0.00247 -0.02782
Br13 -0.00153 -0.00168 0.00113
Br14 -0.00035 0.00170 -0.00007
Br15 0.00445 -0.00140 -0.00182
Br16 -0.00065 -0.00098 0.00167
Br17 -0.00028 -0.00154 -0.00035
Br18 0.02719 0.01777 -0.04053
Ag1 -0.00125 -0.00116 -0.00453
Ba1 0.00403 -0.00207 0.01132
Ba2 -0.00139 0.00117 -0.01068
Ba3 0.00136 0.00169 -0.00322
Ba4 -0.00052 0.00690 0.00112
Ba5 0.00006 -0.00651 -0.00247

Zn1 moved by 0.01500 0.00004 0.00000
Mg1 -0.00378 -0.00100 0.00085
Fe1 -0.00015 0.00117 -0.00153
Zn1 -0.13286 -0.00424 -0.00519
Br1 0.00080 0.00084 0.00049
Br2 -0.00172 0.00120 0.00407
Br3 0.05284 0.02802 -0.01790
Br4 0.00947 -0.01346 0.00351
Br5 -0.00103 -0.00043 -0.00076
Br6 0.00062 -0.00019 0.00003
Br7 -0.00142 0.00112 0.00017
Br8 -0.00008 -0.00094 -0.00301
Br9 0.00011 0.00168 0.00126
Br10 -0.00309 -0.00054 0.00034
Br11 -0.00107 -0.00122 0.00063
Br12 0.00038 -0.00035 0.00137
Br13 0.00009 0.00062 0.00002
Br14 0.06003 -0.00867 0.01932
Br15 0.00831 -0.00465 -0.01186
Br16 0.00001 -0.00182 0.00004
Br17 0.00261 -0.00071 0.00196
Br18 0.00063 -0.00021 0.00007
Ag1 -0.00278 0.00098 -0.00145
Ba1 -0.00052 -0.00299 -0.00259
Ba2 -0.00145 0.00256 0.00649
Ba3 0.00021 0.00299 -0.00131
Ba4 0.00175 0.00085 0.00486
Ba5 0.01210 -0.00060 0.00011

Zn1 moved by -0.01500 -0.00004 0.00000
Mg1 0.00188 0.00035 0.00059
Fe1 -0.00329 -0.00025 -0.00108
Zn1 0.13412 -0.00148 0.00546
Br1 0.00099 0.00098 0.00080
Br2 -0.00229 0.00007 0.00488
Br3 -0.04770 -0.02766 0.01916
Br4 -0.00787 0.02061 -0.00251
Br5 0.00046 0.00078 0.00001
Br6 -0.00006 -0.00072 0.00115
Br7 0.00043 0.00144 0.00015
Br8 0.00221 -0.00185 -0.00020
Br9 0.00030 0.00275 -0.00068
Br10 0.00165 -0.00050 0.00040
Br11 -0.00173 -0.00053 -0.00007
Br12 0.00248 0.00118 -0.00066
Br13 -0.00189 -0.00210 -0.00068
Br14 -0.06521 0.00905 -0.02006
Br15 0.00103 0.00099 0.00488
Br16 -0.00148 -0.00004 -0.00044
Br17 -0.00196 -0.00096 0.00024
Br18 -0.00002 -0.00024 0.00091
Ag1 -0.00374 0.00126 -0.00084
Ba1 0.00080 -0.00154 0.00031
Ba2 0.00047 -0.00478 -0.00472
Ba3 0.00233 0.00185 -0.00217
Ba4 0.00034 0.00039 -0.00729
Ba5 -0.01225 0.00092 0.00248

Zn1 moved by -0.00146 0.01493 -0.00008
Mg1 0.00195 0.00576 0.00092
Fe1 -0.00139 0.00210 0.00044
Zn1 0.01035 -0.07095 0.00555
Br1 0.00049 0.00064 -0.00015
Br2 -0.00128 0.00059 0.00356
Br3 0.01762 0.01274 -0.00690
Br4 -0.01429 0.04832 -0.00799
Br5 0.00128 -0.00074 0.00117
Br6 0.00013 -0.00194 0.00077
Br7 -0.00069 0.00043 0.00002
Br8 0.00113 -0.00024 -0.00200
Br9 0.00022 0.00127 0.00028
Br10 -0.00001 0.00040 0.00100
Br11 -0.00205 -0.00144 -0.00067
Br12 0.00231 -0.00031 -0.00037
Br13 0.00010 -0.00603 -0.00131
Br14 -0.01061 0.00206 -0.00427
Br15 0.00116 0.00588 0.01006
Br16 -0.00221 -0.00024 0.00062
Br17 -0.00002 0.00054 -0.00144
Br18 0.00024 -0.00056 0.00027
Ag1 -0.00463 0.00181 -0.00046
Ba1 -0.00004 0.00302 0.00200
Ba2 0.00150 0.00480 0.00435
Ba3 0.00163 -0.00151 -0.00587
Ba4 0.00203 -0.00095 -0.00326
Ba5 -0.00493 -0.00545 0.00367

Zn1 moved by 0.00146 -0.01493 0.00008
Mg1 -0.00390 -0.00640 0.00056
Fe1 -0.00205 -0.00122 -0.00306
Zn1 -0.01335 0.07199 -0.00976
Br1 0.00130 0.00119 0.00145
Br2 -0.00272 0.00068 0.00540
Br3 -0.01542 -0.01458 0.00915
Br4 0.01764 -0.04497 0.00996
Br5 -0.00186 0.00109 -0.00193
Br6 0.00043 0.00104 0.00039
Br7 -0.00029 0.00215 0.00031
Br8 0.00101 -0.00256 -0.00120
Br9 0.00017 0.00321 0.00028
Br10 -0.00143 -0.00145 -0.00026
Br11 -0.00073 -0.00033 0.00123
Br12 0.00055 0.00116 0.00108
Br13 -0.00187 0.00446 0.00063
Br14 0.01099 -0.00239 0.00551
Br15 0.00799 -0.00952 -0.01656
Br16 0.00075 -0.00164 -0.00101
Br17 0.00068 -0.00224 0.00364
Br18 0.00036 0.00012 0.00071
Ag1 -0.00189 0.00043 -0.00184
Ba1 0.00034 -0.00755 -0.00432
Ba2 -0.00244 -0.00705 -0.00257
Ba3 0.00091 0.00637 0.00242
Ba4 0.00006 0.00220 0.00086
Ba5 0.00478 0.00582 -0.00107

Zn1 moved by -0.00225 -0.00304 0.01452
Mg1 -0.00167 -0.00189 0.00005
Fe1 -0.00029 0.00039 -0.00079
Zn1 0.01445 0.01903 -0.05688
Br1 -0.00012 0.00035 -0.00046
Br2 -0.00153 0.00204 0.00076
Br3 -0.02177 -0.01506 0.01391
Br4 0.00533 -0.01294 0.00631
Br5 -0.00060 -0.00006 -0.00076
Br6 0.00073 -0.00172 -0.00063
Br7 0.00059 0.00117 0.00113
Br8 -0.00013 -0.00136 -0.00129
Br9 0.00023 0.00315 0.00029
Br10 -0.00032 -0.00113 -0.00050
Br11 -0.00128 -0.00121 0.00055
Br12 0.00098 0.00062 0.00062
Br13 -0.00122 0.00039 0.00114
Br14 0.00722 -0.00298 0.00493
Br15 -0.00369 0.01060 0.03404
Br16 0.00030 -0.00003 -0.00079
Br17 0.00052 -0.00261 -0.00458
Br18 -0.00012 -0.00078 0.00046
Ag1 -0.00710 0.00249 0.00081
Ba1 -0.00067 0.00082 -0.00261
Ba2 0.00442 0.00099 -0.00295
Ba3 0.00127 -0.00400 0.00703
Ba4 0.00370 -0.00090 0.00246
Ba5 0.00075 0.00462 -0.00225

Zn1 moved by 0.00225 0.00304 -0.01452
Mg1 -0.00021 0.00125 0.00135
Fe1 -0.00314 0.00051 -0.00179
Zn1 -0.01575 -0.02366 0.05083
Br1 0.00190 0.00147 0.00173
Br2 -0.00247 -0.00079 0.00821
Br3 0.02435 0.01365 -0.01139
Br4 -0.00341 0.01998 -0.00549
Br5 0.00004 0.00041 0.00003
Br6 -0.00018 0.00082 0.00184
Br7 -0.00158 0.00140 -0.00079
Br8 0.00226 -0.00144 -0.00191
Br9 0.00017 0.00133 0.00026
Br10 -0.00113 0.00009 0.00122
Br11 -0.00153 -0.00055 -0.00001
Br12 0.00188 0.00022 0.00007
Br13 -0.00058 -0.00189 -0.00180
Br14 -0.00694 0.00278 -0.00356
Br15 0.01238 -0.01295 -0.03796
Br16 -0.00176 -0.00183 0.00043
Br17 0.00014 0.00099 0.00686
Br18 0.00074 0.00034 0.00051
Ag1 0.00056 -0.00024 -0.00311
Ba1 0.00097 -0.00541 0.00039
Ba2 -0.00539 -0.00323 0.00466
Ba3 0.00134 0.00885 -0.01054
Ba4 -0.00169 0.00217 -0.00487
Ba5 -0.00094 -0.00426 0.00482

Br1 moved by 0.01500 0.00004 0.00000
Mg1 -0.00243 0.00007 -0.00146
Fe1 0.03967 0.01080 0.02960
Zn1 -0.00042 -0.00208 -0.00263
Br1 -0.08778 -0.00557 -0.03325
Br2 0.00576 0.00500 0.00508
Br3 0.00062 -0.00093 0.00117
Br4 0.00107 0.00383 0.00057
Br5 -0.00057 0.00018 -0.00020
Br6 0.00546 -0.00586 0.00646
Br7 -0.00020 0.00132 0.00009
Br8 0.00345 -0.00411 -0.00406
Br9 0.00834 -0.00515 0.00661
Br10 -0.00158 0.00044 0.00017
Br11 0.00083 -0.00010 0.00196
Br12 -0.00196 0.00018 0.00207
Br13 -0.00093 -0.00058 -0.00055
Br14 0.00093 0.00021 0.00110
Br15 0.00577 0.00019 0.00128
Br16 -0.00006 -0.00119 0.00039
Br17 0.00094 -0.00134 0.00122
Br18 0.01556 0.00628 -0.00128
Ag1 -0.00440 0.00173 -0.00135
Ba1 0.00704 -0.00530 -0.00573
Ba2 0.00258 0.00119 -0.00541
Ba3 0.00192 0.00122 -0.00202
Ba4 0.00011 -0.00028 -0.00091
Ba5 0.00028 -0.00017 0.00107

Br1 moved by -0.01500 -0.00004 0.00000
Mg1 0.00053 -0.00071 0.00289
Fe1 -0.04137 -0.00911 -0.03006
Zn1 -0.00023 -0.00124 -0.00033
Br1 0.08823 0.00639 0.03225
Br2 -0.00998 -0.00388 0.00386
Br3 0.00120 -0.00082 0.00118
Br4 0.00075 0.00342 0.00041
Br5 -0.00001 0.00016 -0.00056
Br6 -0.00497 0.00508 -0.00539
Br7 -0.00080 0.00124 0.00024
Br8 -0.00131 0.00127 0.00081
Br9 -0.00783 0.00946 -0.00591
Br10 0.00014 -0.00150 0.00056
Br11 -0.00362 -0.00165 -0.00139
Br12 0.00481 0.00064 -0.00144
Br13 -0.00085 -0.00092 -0.00008
Br14 -0.00093 -0.00034 0.00003
Br15 0.00341 -0.00376 -0.00803
Br16 -0.00142 -0.00067 -0.00077
Br17 -0.00028 -0.00032 0.00098
Br18 -0.01459 -0.00651 0.00222
Ag1 -0.00213 0.00052 -0.00093
Ba1 -0.00732 0.00104 0.00382
Ba2 -0.00361 -0.00340 0.00709
Ba3 0.00060 0.00358 -0.00146
Ba4 0.00200 0.00152 -0.00149
Ba5 -0.00044 0.00050 0.00151

Br1 moved by -0.00146 0.01493 -0.00008
Mg1 -0.00075 -0.00037 0.00109
Fe1 0.00740 0.00647 0.00743
Zn1 -0.00037 -0.00189 -0.00200
Br1 0.00390 -0.02282 -0.00717
Br2 0.00169 0.00191 0.00465
Br3 0.00081 -0.00099 0.00125
Br4 0.00089 0.00376 0.00067
Br5 -0.00034 0.00034 -0.00029
Br6 -0.00466 0.00318 -0.00419
Br7 -0.00056 0.00102 0.00021
Br8 -0.00251 0.00127 0.00158
Br9 -0.00711 0.00559 -0.00508
Br10 0.00009 0.00479 0.00194
Br11 -0.00237 -0.00127 -0.00035
Br12 0.00118 -0.00083 0.00425
Br13 -0.00089 -0.00087 -0.00020
Br14 0.00057 -0.00021 0.00098
Br15 0.00576 -0.00090 -0.00051
Br16 -0.00090 -0.00060 -0.00012
Br17 0.00021 -0.00045 0.00090
Br18 0.00520 0.00000 0.00009
Ag1 -0.00312 0.00164 -0.00122
Ba1 -0.00652 0.00129 0.00296
Ba2 0.00093 0.00076 -0.00422
Ba3 0.00094 -0.00011 -0.00210
Ba4 0.00063 -0.00048 -0.00065
Ba5 -0.00009 -0.00021 0.00007

Br1 moved by 0.00146 -0.01493 0.00008
Mg1 -0.00117 -0.00027 0.00032
Fe1 -0.01097 -0.00580 -0.01016
Zn1 -0.00025 -0.00141 -0.00095
Br1 -0.00180 0.02491 0.00863
Br2 -0.00574 -0.00064 0.00429
Br3 0.00100 -0.00077 0.00109
Br4 0.00092 0.00348 0.00029
Br5 -0.00023 -0.00001 -0.00047
Br6 0.00511 -0.00405 0.00529
Br7 -0.00043 0.00155 0.00012
Br8 0.00473 -0.00412 -0.00487
Br9 0.00758 -0.00114 0.00571
Br10 -0.00150 -0.00569 -0.00115
Br11 -0.00042 -0.00048 0.00091
Br12 0.00168 0.00164 -0.00362
Br13 -0.00090 -0.00061 -0.00045
Br14 -0.00058 0.00010 0.00015
Br15 0.00339 -0.00265 -0.00623
Br16 -0.00056 -0.00127 -0.00027
Br17 0.00044 -0.00123 0.00130
Br18 -0.00462 -0.00048 0.00089
Ag1 -0.00342 0.00059 -0.00107
Ba1 0.00665 -0.00586 -0.00514
Ba2 -0.00190 -0.00306 0.00598
Ba3 0.00163 0.00498 -0.00136
Ba4 0.00145 0.00173 -0.00177
Ba5 -0.00008 0.00056 0.00254

Br1 moved by -0.00225 -0.00304 0.01452
Mg1 -0.00154 0.00024 -0.00137
Fe1 0.02045 0.00662 0.02366
Zn1 -0.00043 -0.00233 -0.00246
Br1 -0.01682 -0.00486 -0.07359
Br2 -0.00310 0.00015 0.00337
Br3 0.00087 -0.00010 0.00180
Br4 0.00102 0.00408 0.00094
Br5 -0.00054 -0.00009 0.00011
Br6 0.00529 -0.00475 0.00462
Br7 -0.00094 0.00087 0.00042
Br8 -0.00216 0.00143 0.00059
Br9 0.00714 -0.00248 0.00296
Br10 -0.00083 0.00046 -0.00005
Br11 -0.00093 -0.00041 0.00181
Br12 0.00064 0.00544 0.02061
Br13 -0.00051 -0.00118 0.00067
Br14 0.00057 0.00016 0.00102
Br15 0.00669 0.00050 0.00108
Br16 -0.00040 -0.00111 0.00032
Br17 0.00035 -0.00034 0.00072
Br18 -0.00343 -0.00121 -0.00225
Ag1 -0.00325 0.00124 -0.00103
Ba1 -0.00658 0.00100 0.00480
Ba2 -0.00366 -0.00390 0.01288
Ba3 0.00108 0.00161 -0.00129
Ba4 0.00095 0.00054 -0.00017
Ba5 0.00008 -0.00158 -0.00018

Br1 moved by 0.00225 0.00304 -0.01452
Mg1 -0.00037 -0.00089 0.00280
Fe1 -0.02294 -0.00533 -0.02594
Zn1 -0.00020 -0.00097 -0.00049
Br1 0.01766 0.00583 0.07521
Br2 -0.00085 0.00115 0.00557
Br3 0.00095 -0.00167 0.00052
Br4 0.00079 0.00315 0.00002
Br5 -0.00003 0.00046 -0.00085
Br6 -0.00482 0.00392 -0.00347
Br7 -0.00003 0.00170 -0.00008
Br8 0.00435 -0.00428 -0.00381
Br9 -0.00669 0.00692 -0.00242
Br10 -0.00061 -0.00154 0.00078
Br11 -0.00189 -0.00136 -0.00126
Br12 0.00225 -0.00440 -0.01942
Br13 -0.00129 -0.00029 -0.00135
Br14 -0.00057 -0.00029 0.00011
Br15 0.00242 -0.00411 -0.00787
Br16 -0.00106 -0.00076 -0.00071
Br17 0.00030 -0.00134 0.00147
Br18 0.00399 0.00075 0.00327
Ag1 -0.00328 0.00101 -0.00127
Ba1 0.00663 -0.00541 -0.00700
Ba2 0.00294 0.00192 -0.01215
Ba3 0.00147 0.00321 -0.00221
Ba4 0.00114 0.00071 -0.00227
Ba5 -0.00025 0.00191 0.00280

Br2 moved by 0.01500 0.00004 0.00000
Mg1 -0.00027 -0.00066 0.00059
Fe1 -0.00439 0.00201 -0.00254
Zn1 -0.00003 -0.00090 -0.00079
Br1 0.00888 0.00550 0.00165
Br2 -0.03957 -0.00501 -0.00715
Br3 0.00168 -0.00104 0.00131
Br4 0.00103 0.00360 0.00064
Br5 0.00068 0.00031 0.00004
Br6 0.00002 -0.00066 0.00045
Br7 -0.00148 0.00200 -0.00060
Br8 0.00622 0.00017 0.00039
Br9 0.00669 -0.00027 -0.00249
Br10 0.00058 -0.00019 -0.00006
Br11 -0.00147 -0.00071 0.00036
Br12 0.00165 0.00032 0.00034
Br13 -0.00127 -0.00044 0.00007
Br14 -0.00068 -0.00022 0.00006
Br15 0.00589 -0.00167 -0.00924
Br16 -0.00140 -0.00047 0.00016
Br17 -0.00037 -0.00317 0.00153
Br18 0.00308 -0.00196 -0.00106
Ag1 0.00533 -0.00853 0.01560
Ba1 0.00113 -0.00137 -0.00009
Ba2 -0.00141 -0.00107 0.00074
Ba3 -0.00036 0.00365 -0.00066
Ba4 0.00995 0.01089 0.00019
Ba5 -0.00011 -0.00011 0.00055

Br2 moved by -0.01500 -0.00004 0.00000
Mg1 -0.00164 0.00002 0.00083
Fe1 0.00095 -0.00113 -0.00007
Zn1 -0.00060 -0.00241 -0.00218
Br1 -0.00686 -0.00352 -0.00035
Br2 0.03578 0.00647 0.01660
Br3 0.00014 -0.00073 0.00104
Br4 0.00079 0.00364 0.00033
Br5 -0.00125 0.00003 -0.00080
Br6 0.00052 -0.00027 0.00073
Br7 0.00049 0.00058 0.00091
Br8 -0.00413 -0.00298 -0.00363
Br9 -0.00651 0.00478 0.00315
Br10 -0.00202 -0.00086 0.00080
Br11 -0.00133 -0.00105 0.00020
Br12 0.00121 0.00053 0.00037
Br13 -0.00053 -0.00104 -0.00074
Br14 0.00069 0.00009 0.00107
Br15 0.00323 -0.00186 0.00249
Br16 -0.00007 -0.00139 -0.00054
Br17 0.00101 0.00149 0.00067
Br18 -0.00246 0.00153 0.00202
Ag1 -0.01179 0.01098 -0.01832
Ba1 -0.00086 -0.00321 -0.00219
Ba2 0.00045 -0.00117 0.00102
Ba3 0.00298 0.00113 -0.00284
Ba4 -0.00811 -0.01012 -0.00263
Ba5 -0.00006 0.00044 0.00205

Br2 moved by -0.00146 0.01493 -0.00008
Mg1 0.00023 -0.00171 0.00031
Fe1 -0.00135 0.00057 -0.00340
Zn1 0.00022 -0.00172 0.00000
Br1 0.00456 0.00218 0.00108
Br2 -0.00361 -0.05214 0.01937
Br3 0.00092 -0.00092 0.00078
Br4 0.00086 0.00399 0.00104
Br5 -0.00017 0.00125 0.00069
Br6 0.00092 0.00196 -0.00032
Br7 -0.00034 0.00025 0.00065
Br8 0.00038 -0.00272 -0.00159
Br9 -0.00098 0.00090 0.00058
Br10 0.00055 0.00097 -0.00072
Br11 -0.00142 -0.00051 0.00119
Br12 0.00171 0.00063 0.00082
Br13 -0.00083 -0.00100 0.00088
Br14 0.00024 0.00018 -0.00030
Br15 0.00649 -0.00378 -0.00493
Br16 -0.00116 0.00148 0.00225
Br17 -0.00262 0.01171 -0.00289
Br18 -0.00318 0.00329 0.00208
Ag1 -0.01381 0.01410 -0.02090
Ba1 0.00284 0.01062 0.00477
Ba2 -0.00084 -0.00113 0.00128
Ba3 0.00432 0.00136 -0.00354
Ba4 0.00668 0.01024 -0.00023
Ba5 -0.00058 -0.00004 0.00104

Br2 moved by 0.00146 -0.01493 0.00008
Mg1 -0.00213 0.00108 0.00113
Fe1 -0.00208 0.00038 0.00080
Zn1 -0.00085 -0.00162 -0.00300
Br1 -0.00274 -0.00036 0.00021
Br2 0.00007 0.05329 -0.01025
Br3 0.00089 -0.00083 0.00157
Br4 0.00095 0.00328 -0.00005
Br5 -0.00039 -0.00092 -0.00145
Br6 -0.00035 -0.00285 0.00148
Br7 -0.00067 0.00232 -0.00035
Br8 0.00180 -0.00005 -0.00160
Br9 0.00141 0.00354 -0.00003
Br10 -0.00200 -0.00202 0.00147
Br11 -0.00139 -0.00125 -0.00065
Br12 0.00116 0.00021 -0.00011
Br13 -0.00096 -0.00051 -0.00154
Br14 -0.00024 -0.00031 0.00145
Br15 0.00260 0.00023 -0.00165
Br16 -0.00031 -0.00338 -0.00268
Br17 0.00334 -0.01369 0.00519
Br18 0.00374 -0.00370 -0.00110
Ag1 0.00697 -0.01176 0.01793
Ba1 -0.00236 -0.01422 -0.00659
Ba2 -0.00012 -0.00108 0.00048
Ba3 -0.00171 0.00337 0.00004
Ba4 -0.00504 -0.00950 -0.00222
Ba5 0.00042 0.00035 0.00155

Br2 moved by -0.00225 -0.00304 0.01452
Mg1 -0.00042 -0.00108 -0.00040
Fe1 -0.00177 -0.00148 -0.00001
Zn1 -0.00086 -0.00271 -0.00588
Br1 -0.00060 0.00011 -0.00057
Br2 -0.00626 0.02476 -0.04912
Br3 -0.00008 -0.00129 0.00272
Br4 0.00074 0.00440 0.00118
Br5 -0.00077 0.00017 -0.00070
Br6 -0.00037 -0.00174 0.00102
Br7 -0.00117 0.00278 -0.00141
Br8 0.00472 0.00018 -0.00074
Br9 -0.00391 0.00378 0.00152
Br10 -0.00077 -0.00054 0.00043
Br11 -0.00158 -0.00081 0.00040
Br12 0.00154 0.00050 0.00046
Br13 -0.00111 0.00024 0.00299
Br14 0.00009 -0.00035 0.00188
Br15 -0.00605 -0.00039 0.01129
Br16 -0.00073 0.00037 0.00069
Br17 0.00132 -0.00518 0.00140
Br18 0.00192 -0.00178 -0.00107
Ag1 0.01486 -0.01871 0.03149
Ba1 0.00074 -0.00103 0.00064
Ba2 0.00004 0.00048 0.00041
Ba3 0.00050 0.00166 0.00109
Ba4 -0.00019 -0.00209 0.00011
Ba5 0.00014 -0.00024 0.00018

Br2 moved by 0.00225 0.00304 -0.01452
Mg1 -0.00146 0.00044 0.00182
Fe1 -0.00166 0.00236 -0.00257
Zn1 0.00023 -0.00057 0.00293
Br1 0.00237 0.00170 0.00187
Br2 0.00324 -0.02454 0.06024
Br3 0.00192 -0.00047 -0.00038
Br4 0.00107 0.00283 -0.00022
Br5 0.00020 0.00018 -0.00005
Br6 0.00093 0.00085 0.00017
Br7 0.00017 -0.00023 0.00176
Br8 -0.00261 -0.00298 -0.00247
Br9 0.00424 0.00072 -0.00095
Br10 -0.00066 -0.00050 0.00030
Br11 -0.00123 -0.00095 0.00015
Br12 0.00132 0.00034 0.00024
Br13 -0.00069 -0.00168 -0.00355
Br14 -0.00012 0.00020 -0.00072
Br15 0.01551 -0.00317 -0.01840
Br16 -0.00074 -0.00226 -0.00108
Br17 -0.00066 0.00346 0.00077
Br18 -0.00132 0.00133 0.00205
Ag1 -0.02264 0.02213 -0.03559
Ba1 -0.00046 -0.00358 -0.00294
Ba2 -0.00104 -0.00273 0.00132
Ba3 0.00207 0.00316 -0.00457
Ba4 0.00232 0.00339 -0.00254
Ba5 -0.00031 0.00058 0.00241

Br3 moved by 0.01500 0.00004 0.00000
Mg1 -0.00327 -0.00087 0.00160
Fe1 -0.00199 -0.00048 -0.00091
Zn1 0.04828 0.01876 -0.01252
Br1 0.00061 0.00079 0.00053
Br2 -0.00123 0.00072 0.00357
Br3 -0.07333 -0.02539 0.02223
Br4 0.00164 0.00984 -0.00181
Br5 -0.00075 -0.00010 -0.00012
Br6 0.00020 -0.00019 0.00058
Br7 0.00176 0.00276 0.00100
Br8 0.00128 -0.00205 0.00068
Br9 0.00244 0.00473 -0.00132
Br10 0.00060 -0.00260 -0.00191
Br11 -0.00046 -0.00115 0.00053
Br12 0.00141 0.00088 -0.00016
Br13 0.00320 -0.00506 -0.00174
Br14 0.00450 0.00215 -0.00003
Br15 0.00943 -0.00126 -0.01258
Br16 0.00018 -0.00087 0.00041
Br17 0.00209 0.00258 0.00621
Br18 0.00065 -0.00003 0.00039
Ag1 -0.00475 0.00155 -0.00115
Ba1 0.00087 -0.00263 -0.00157
Ba2 0.00275 -0.00273 -0.00185
Ba3 0.00305 0.00188 -0.00053
Ba4 -0.00102 0.00076 -0.00200
Ba5 0.00187 -0.00198 0.00250

Br3 moved by -0.01500 -0.00004 0.00000
Mg1 0.00134 0.00022 -0.00016
Fe1 -0.00142 0.00137 -0.00169
Zn1 -0.05229 -0.02423 0.01065
Br1 0.00118 0.00104 0.00075
Br2 -0.00277 0.00055 0.00537
Br3 0.07845 0.02595 -0.02106
Br4 0.00019 -0.00259 0.00278
Br5 0.00017 0.00043 -0.00063
Br6 0.00037 -0.00071 0.00060
Br7 -0.00270 -0.00015 -0.00064
Br8 0.00083 -0.00074 -0.00388
Br9 -0.00197 -0.00018 0.00182
Br10 -0.00203 0.00153 0.00262
Br11 -0.00235 -0.00062 0.00002
Br12 0.00143 -0.00007 0.00087
Br13 -0.00508 0.00369 0.00112
Br14 -0.00459 -0.00230 0.00118
Br15 -0.00031 -0.00229 0.00601
Br16 -0.00164 -0.00100 -0.00079
Br17 -0.00144 -0.00429 -0.00406
Br18 -0.00004 -0.00042 0.00059
Ag1 -0.00178 0.00070 -0.00114
Ba1 -0.00059 -0.00191 -0.00071
Ba2 -0.00367 0.00047 0.00355
Ba3 -0.00050 0.00295 -0.00294
Ba4 0.00310 0.00049 -0.00041
Ba5 -0.00189 0.00213 0.00016

Br3 moved by -0.00146 0.01493 -0.00008
Mg1 -0.00175 -0.00297 0.00020
Fe1 -0.00223 -0.00064 -0.00116
Zn1 0.02226 0.01267 -0.00738
Br1 0.00086 0.00081 0.00143
Br2 -0.00223 0.00057 0.00408
Br3 -0.01706 -0.05276 0.00102
Br4 0.00566 0.01623 -0.00422
Br5 -0.00018 0.00172 -0.00062
Br6 0.00007 0.00027 0.00079
Br7 0.00046 0.00177 0.00062
Br8 0.00080 -0.00194 -0.00262
Br9 0.00104 0.00310 -0.00036
Br10 -0.00267 0.00179 0.00265
Br11 -0.00172 -0.00020 0.00052
Br12 0.00225 0.00429 0.00011
Br13 -0.00587 0.00522 0.00129
Br14 -0.00104 -0.00020 0.00020
Br15 0.00494 -0.00329 -0.00373
Br16 -0.00099 -0.00079 -0.00069
Br17 0.00265 0.00144 0.00531
Br18 0.00039 0.00010 0.00065
Ag1 -0.00326 0.00136 -0.00125
Ba1 0.00044 -0.00414 -0.00122
Ba2 -0.00128 0.00392 0.00763
Ba3 0.00148 0.00316 -0.00086
Ba4 0.00072 0.00121 -0.00114
Ba5 -0.00376 0.00728 -0.00128

Br3 moved by 0.00146 -0.01493 0.00008
Mg1 -0.00014 0.00233 0.00122
Fe1 -0.00120 0.00154 -0.00143
Zn1 -0.02348 -0.01592 0.00459
Br1 0.00092 0.00102 -0.00014
Br2 -0.00177 0.00070 0.00484
Br3 0.01920 0.05115 0.00071
Br4 -0.00396 -0.00923 0.00528
Br5 -0.00039 -0.00137 -0.00014
Br6 0.00049 -0.00117 0.00040
Br7 -0.00144 0.00080 -0.00028
Br8 0.00132 -0.00085 -0.00059
Br9 -0.00063 0.00138 0.00090
Br10 0.00128 -0.00286 -0.00197
Br11 -0.00109 -0.00157 0.00002
Br12 0.00064 -0.00332 0.00058
Br13 0.00395 -0.00661 -0.00191
Br14 0.00108 0.00009 0.00093
Br15 0.00427 -0.00026 -0.00305
Br16 -0.00047 -0.00107 0.00032
Br17 -0.00203 -0.00311 -0.00313
Br18 0.00021 -0.00055 0.00033
Ag1 -0.00328 0.00089 -0.00104
Ba1 -0.00015 -0.00042 -0.00104
Ba2 0.00030 -0.00597 -0.00556
Ba3 0.00108 0.00167 -0.00262
Ba4 0.00136 0.00003 -0.00129
Ba5 0.00393 -0.00733 0.00406

Br3 moved by -0.00225 -0.00304 0.01452
Mg1 -0.00042 0.00029 0.00088
Fe1 -0.00162 0.00059 -0.00157
Zn1 -0.03181 -0.01790 0.00945
Br1 0.00095 0.00104 0.00116
Br2 -0.00196 0.00028 0.00619
Br3 0.03882 0.01607 -0.04236
Br4 -0.00138 -0.00324 0.00137
Br5 -0.00001 0.00109 -0.00008
Br6 -0.00007 -0.00034 0.00095
Br7 -0.00059 0.00148 -0.00019
Br8 0.00270 -0.00243 0.00138
Br9 -0.00143 0.00074 0.00132
Br10 -0.00263 0.00205 0.00222
Br11 -0.00151 -0.00095 -0.00006
Br12 0.00117 -0.00088 0.00018
Br13 -0.00090 -0.00114 -0.00125
Br14 0.00111 -0.00021 0.00051
Br15 -0.00238 -0.00203 0.00535
Br16 -0.00073 -0.00110 -0.00005
Br17 0.00312 0.00250 0.00450
Br18 0.00031 -0.00007 0.00076
Ag1 -0.00270 0.00059 -0.00182
Ba1 -0.00006 -0.00268 -0.00088
Ba2 -0.00259 0.00583 0.01381
Ba3 0.00144 0.00329 -0.00482
Ba4 0.00062 0.00137 -0.00248
Ba5 0.00256 -0.00423 0.00553

Br3 moved by 0.00225 0.00304 -0.01452
Mg1 -0.00149 -0.00093 0.00055
Fe1 -0.00181 0.00030 -0.00105
Zn1 0.03030 0.01420 -0.01266
Br1 0.00084 0.00079 0.00012
Br2 -0.00205 0.00100 0.00274
Br3 -0.03613 -0.01768 0.04443
Br4 0.00319 0.01045 -0.00043
Br5 -0.00056 -0.00073 -0.00068
Br6 0.00062 -0.00056 0.00022
Br7 -0.00041 0.00107 0.00052
Br8 -0.00053 -0.00038 -0.00453
Br9 0.00187 0.00379 -0.00079
Br10 0.00123 -0.00316 -0.00150
Br11 -0.00129 -0.00081 0.00062
Br12 0.00170 0.00174 0.00054
Br13 -0.00087 -0.00037 0.00059
Br14 -0.00107 0.00009 0.00063
Br15 0.01140 -0.00150 -0.01191
Br16 -0.00074 -0.00077 -0.00034
Br17 -0.00252 -0.00423 -0.00230
Br18 0.00029 -0.00038 0.00022
Ag1 -0.00382 0.00165 -0.00046
Ba1 0.00035 -0.00187 -0.00140
Ba2 0.00159 -0.00766 -0.01166
Ba3 0.00111 0.00156 0.00140
Ba4 0.00147 -0.00012 0.00006
Ba5 -0.00266 0.00450 -0.00296

Br4 moved by 0.01500 0.00004 0.00000
Mg1 -0.00196 -0.00353 0.00120
Fe1 -0.00365 -0.00086 -0.00156
Zn1 0.00842 -0.01648 0.00114
Br1 0.00104 0.00091 0.00078
Br2 -0.00188 0.00060 0.00431
Br3 0.00160 0.00403 -0.00006
Br4 -0.04279 0.02359 -0.00494
Br5 0.00511 -0.00263 0.00553
Br6 0.00014 -0.00020 0.00002
Br7 -0.00016 0.00148 0.00016
Br8 0.00154 -0.00095 -0.00075
Br9 0.00031 0.00215 0.00021
Br10 -0.00026 -0.00038 -0.00024
Br11 0.00642 0.00254 0.00572
Br12 0.00609 -0.00247 -0.00262
Br13 -0.00193 0.00036 -0.00001
Br14 0.00586 -0.00218 0.00222
Br15 0.00467 -0.00580 -0.00594
Br16 0.00653 -0.00172 -0.00484
Br17 -0.00020 -0.00103 0.00196
Br18 0.00028 -0.00041 0.00087
Ag1 -0.00382 0.00107 -0.00102
Ba1 0.00133 -0.00169 -0.00024
Ba2 0.00039 -0.00065 0.00033
Ba3 0.00340 0.00223 -0.00204
Ba4 -0.00014 0.00031 -0.00162
Ba5 0.00367 0.00168 0.00144

Br4 moved by -0.01500 -0.00004 0.00000
Mg1 -0.00005 0.00281 0.00026
Fe1 0.00022 0.00178 -0.00101
Zn1 -0.00891 0.01357 -0.00419
Br1 0.00073 0.00091 0.00050
Br2 -0.00212 0.00068 0.00462
Br3 0.00014 -0.00583 0.00241
Br4 0.04421 -0.01664 0.00588
Br5 -0.00559 0.00291 -0.00615
Br6 0.00042 -0.00070 0.00115
Br7 -0.00083 0.00109 0.00017
Br8 0.00059 -0.00184 -0.00244
Br9 0.00009 0.00231 0.00036
Br10 -0.00117 -0.00066 0.00096
Br11 -0.00945 -0.00443 -0.00534
Br12 -0.00314 0.00323 0.00327
Br13 0.00014 -0.00179 -0.00063
Br14 -0.00588 0.00211 -0.00112
Br15 0.00453 0.00222 -0.00078
Br16 -0.00816 -0.00015 0.00462
Br17 0.00086 -0.00065 0.00027
Br18 0.00033 -0.00004 0.00011
Ag1 -0.00273 0.00117 -0.00126
Ba1 -0.00102 -0.00285 -0.00202
Ba2 -0.00135 -0.00156 0.00144
Ba3 -0.00083 0.00260 -0.00142
Ba4 0.00221 0.00093 -0.00081
Ba5 -0.00325 -0.00119 0.00116

Br4 moved by -0.00146 0.01493 -0.00008
Mg1 -0.00605 -0.00396 0.00214
Fe1 -0.00170 -0.00067 -0.00345
Zn1 -0.01910 0.04674 -0.01248
Br1 0.00108 0.00108 0.00117
Br2 -0.00204 0.00099 0.00536
Br3 0.00708 0.01213 -0.00206
Br4 0.02621 -0.08800 0.01214
Br5 -0.00460 0.00075 -0.00491
Br6 0.00075 0.00140 -0.00136
Br7 -0.00014 0.00214 0.00001
Br8 0.00163 -0.00146 -0.00107
Br9 0.00000 0.00357 0.00032
Br10 -0.00063 -0.00101 0.00011
Br11 0.00203 0.00020 0.00268
Br12 -0.00252 0.00305 0.00277
Br13 -0.00032 0.01095 0.00160
Br14 -0.00443 0.00285 -0.00143
Br15 0.00078 0.00826 0.00405
Br16 0.00020 -0.00218 -0.00101
Br17 -0.00004 -0.00127 -0.00221
Br18 0.00022 -0.00020 0.00075
Ag1 -0.00252 0.00061 -0.00167
Ba1 0.00030 -0.00202 -0.00246
Ba2 -0.00049 -0.00437 -0.00005
Ba3 0.00088 0.00518 0.00023
Ba4 0.00153 0.00122 0.00015
Ba5 0.00187 0.00401 0.00068

Br4 moved by 0.00146 -0.01493 0.00008
Mg1 0.00417 0.00330 -0.00071
Fe1 -0.00174 0.00157 0.00086
Zn1 0.01684 -0.04614 0.00848
Br1 0.00071 0.00075 0.00011
Br2 -0.00196 0.00027 0.00358
Br3 -0.00510 -0.01360 0.00429
Br4 -0.02289 0.09126 -0.01006
Br5 0.00405 -0.00035 0.00419
Br6 -0.00020 -0.00232 0.00259
Br7 -0.00085 0.00042 0.00032
Br8 0.00050 -0.00135 -0.00213
Br9 0.00039 0.00090 0.00024
Br10 -0.00081 -0.00003 0.00063
Br11 -0.00483 -0.00194 -0.00214
Br12 0.00547 -0.00223 -0.00213
Br13 -0.00153 -0.01282 -0.00233
Br14 0.00439 -0.00294 0.00255
Br15 0.00828 -0.01160 -0.01057
Br16 -0.00164 0.00031 0.00061
Br17 0.00069 -0.00041 0.00442
Br18 0.00038 -0.00024 0.00023
Ag1 -0.00400 0.00164 -0.00063
Ba1 -0.00002 -0.00257 0.00013
Ba2 -0.00050 0.00213 0.00179
Ba3 0.00166 -0.00035 -0.00368
Ba4 0.00056 0.00003 -0.00257
Ba5 -0.00201 -0.00369 0.00192

Br4 moved by -0.00225 -0.00304 0.01452
Mg1 0.00168 0.00297 0.00183
Fe1 -0.00131 0.00064 -0.00225
Zn1 0.00470 -0.01675 0.00487
Br1 0.00091 0.00108 0.00103
Br2 -0.00187 0.00112 0.00515
Br3 -0.00265 -0.00914 0.00158
Br4 -0.00184 0.02834 -0.03019
Br5 0.00515 -0.00244 0.00416
Br6 -0.00034 -0.00244 0.00301
Br7 -0.00086 0.00112 -0.00013
Br8 0.00158 -0.00092 -0.00171
Br9 0.00006 0.00206 0.00044
Br10 -0.00104 -0.00095 0.00133
Br11 -0.00006 -0.00018 0.00036
Br12 -0.00015 0.00171 0.00070
Br13 -0.00070 -0.00286 -0.00206
Br14 0.00196 -0.00138 0.00085
Br15 0.00318 0.00256 -0.00197
Br16 -0.00699 -0.00029 0.00326
Br17 0.00118 -0.00388 0.00995
Br18 0.00038 -0.00042 0.00087
Ag1 -0.00294 0.00101 -0.00144
Ba1 0.00007 -0.00342 0.00004
Ba2 -0.00118 -0.00016 0.00229
Ba3 0.00217 0.00341 -0.00268
Ba4 0.00011 0.00059 -0.00350
Ba5 -0.00120 -0.00139 0.00420

Br4 moved by 0.00225 0.00304 -0.01452
Mg1 -0.00358 -0.00362 -0.00037
Fe1 -0.00211 0.00027 -0.00038
Zn1 -0.00552 0.01379 -0.00767
Br1 0.00088 0.00075 0.00026
Br2 -0.00213 0.00016 0.00378
Br3 0.00448 0.00742 0.00078
Br4 0.00386 -0.02141 0.03089
Br5 -0.00561 0.00275 -0.00485
Br6 0.00088 0.00147 -0.00178
Br7 -0.00013 0.00145 0.00046
Br8 0.00055 -0.00187 -0.00151
Br9 0.00032 0.00242 0.00013
Br10 -0.00038 -0.00010 -0.00059
Br11 -0.00273 -0.00158 0.00021
Br12 0.00299 -0.00087 0.00002
Br13 -0.00109 0.00139 0.00139
Br14 -0.00194 0.00124 0.00030
Br15 0.00601 -0.00614 -0.00480
Br16 0.00540 -0.00157 -0.00361
Br17 -0.00059 0.00227 -0.00795
Br18 0.00021 -0.00003 0.00012
Ag1 -0.00359 0.00124 -0.00084
Ba1 0.00020 -0.00123 -0.00254
Ba2 0.00021 -0.00205 -0.00052
Ba3 0.00035 0.00149 -0.00043
Ba4 0.00199 0.00065 0.00106
Ba5 0.00106 0.00171 -0.00157

Br5 moved by 0.01500 0.00004 0.00000
Mg1 -0.00295 0.00078 0.00036
Fe1 -0.00054 0.00049 -0.00153
Zn1 -0.00107 -0.00016 -0.00162
Br1 0.00062 0.00083 0.00032
Br2 -0.00104 0.00085 0.00416
Br3 0.00045 -0.00081 0.00141
Br4 0.00622 -0.00013 0.00600
Br5 -0.04219 -0.00669 -0.00391
Br6 0.00726 0.00311 -0.00042
Br7 0.00030 0.00042 0.00035
Br8 -0.00093 -0.00015 -0.00166
Br9 0.00004 0.00232 0.00038
Br10 -0.00141 -0.00050 -0.00290
Br11 -0.00125 -0.00092 0.00030
Br12 0.00091 0.00018 -0.00046
Br13 -0.00082 -0.00070 -0.00006
Br14 0.00103 -0.00022 0.00127
Br15 0.00491 -0.00217 -0.00295
Br16 0.01173 0.00181 -0.00064
Br17 0.00155 -0.00077 0.00101
Br18 0.00165 -0.00291 0.00311
Ag1 -0.00371 0.00097 -0.00124
Ba1 -0.00008 -0.00282 -0.00096
Ba2 0.00094 0.00354 0.00174
Ba3 0.00986 -0.00306 -0.00598
Ba4 0.00606 0.00445 0.00447
Ba5 0.00248 0.00227 -0.00054

Br5 moved by -0.01500 -0.00004 0.00000
Mg1 0.00105 -0.00141 0.00109
Fe1 -0.00286 0.00041 -0.00108
Zn1 0.00043 -0.00316 -0.00134
Br1 0.00118 0.00100 0.00097
Br2 -0.00297 0.00044 0.00478
Br3 0.00137 -0.00094 0.00094
Br4 -0.00449 0.00745 -0.00518
Br5 0.04196 0.00637 0.00271
Br6 -0.00691 -0.00414 0.00164
Br7 -0.00129 0.00212 -0.00002
Br8 0.00305 -0.00271 -0.00155
Br9 0.00035 0.00216 0.00018
Br10 0.00000 -0.00054 0.00362
Br11 -0.00156 -0.00085 0.00024
Br12 0.00193 0.00067 0.00120
Br13 -0.00097 -0.00079 -0.00059
Br14 -0.00104 0.00010 -0.00013
Br15 0.00427 -0.00135 -0.00376
Br16 -0.01283 -0.00356 0.00022
Br17 -0.00091 -0.00091 0.00120
Br18 -0.00106 0.00242 -0.00208
Ag1 -0.00280 0.00128 -0.00104
Ba1 0.00036 -0.00171 -0.00132
Ba2 -0.00187 -0.00569 0.00004
Ba3 -0.00788 0.00830 0.00279
Ba4 -0.00385 -0.00305 -0.00664
Ba5 -0.00265 -0.00190 0.00311

Br5 moved by -0.00146 0.01493 -0.00008
Mg1 -0.00091 0.00130 0.00035
Fe1 -0.00130 0.00021 -0.00051
Zn1 -0.00084 -0.00277 -0.00200
Br1 0.00093 0.00110 0.00044
Br2 -0.00197 0.00170 0.00474
Br3 0.00069 0.00062 0.00234
Br4 -0.00241 0.00426 -0.00313
Br5 -0.00233 -0.06296 -0.00520
Br6 0.00388 -0.00017 -0.00007
Br7 -0.00147 0.00256 0.00004
Br8 0.00209 0.01676 -0.00154
Br9 0.00001 0.00316 0.00045
Br10 -0.00087 -0.00197 -0.00013
Br11 -0.00148 -0.00136 -0.00033
Br12 0.00060 -0.00002 0.00286
Br13 -0.00041 -0.00108 0.00030
Br14 0.00061 0.00026 0.00100
Br15 0.00564 0.00008 -0.00372
Br16 0.00123 -0.00214 -0.00089
Br17 0.00052 -0.00176 0.00161
Br18 -0.00221 0.00280 -0.00303
Ag1 -0.00416 -0.00004 -0.00080
Ba1 0.00010 -0.00153 -0.00068
Ba2 0.00316 0.02097 0.00756
Ba3 -0.00457 0.00828 0.00127
Ba4 0.00356 0.00432 0.00273
Ba5 0.00191 0.00741 -0.00366

Br5 moved by 0.00146 -0.01493 0.00008
Mg1 -0.00099 -0.00199 0.00107
Fe1 -0.00212 0.00068 -0.00211
Zn1 0.00022 -0.00050 -0.00095
Br1 0.00086 0.00073 0.00087
Br2 -0.00204 -0.00044 0.00420
Br3 0.00113 -0.00242 -0.00003
Br4 0.00421 0.00294 0.00409
Br5 0.00210 0.06399 0.00492
Br6 -0.00333 -0.00071 0.00125
Br7 0.00052 0.00001 0.00028
Br8 0.00010 -0.01903 -0.00162
Br9 0.00037 0.00131 0.00010
Br10 -0.00055 0.00094 0.00079
Br11 -0.00133 -0.00040 0.00089
Br12 0.00227 0.00087 -0.00216
Br13 -0.00139 -0.00039 -0.00096
Br14 -0.00061 -0.00039 0.00013
Br15 0.00349 -0.00367 -0.00297
Br16 -0.00277 0.00025 0.00051
Br17 0.00013 0.00009 0.00059
Br18 0.00288 -0.00329 0.00409
Ag1 -0.00239 0.00229 -0.00149
Ba1 0.00018 -0.00303 -0.00159
Ba2 -0.00438 -0.02465 -0.00624
Ba3 0.00677 -0.00328 -0.00459
Ba4 -0.00136 -0.00304 -0.00501
Ba5 -0.00196 -0.00687 0.00595

Br5 moved by -0.00225 -0.00304 0.01452
Mg1 -0.00072 -0.00097 0.00145
Fe1 0.00027 0.00117 -0.00401
Zn1 -0.00046 -0.00021 -0.00150
Br1 0.00110 0.00100 0.00126
Br2 -0.00176 0.00147 0.00443
Br3 0.00127 -0.00140 0.00119
Br4 0.00627 0.00031 0.00481
Br5 0.00399 0.00829 -0.03987
Br6 -0.00287 -0.00177 -0.00021
Br7 -0.00102 0.00167 -0.00007
Br8 0.00109 -0.00281 -0.00380
Br9 -0.00007 0.00274 0.00045
Br10 -0.00235 -0.00125 0.01194
Br11 -0.00147 -0.00062 0.00085
Br12 -0.00007 0.00151 0.00622
Br13 -0.00079 -0.00073 -0.00035
Br14 -0.00072 -0.00050 0.00155
Br15 0.00486 -0.00154 -0.00396
Br16 -0.00493 -0.00184 -0.00164
Br17 0.00061 -0.00133 0.00200
Br18 0.00235 -0.00345 0.00343
Ag1 -0.00312 0.00133 -0.00061
Ba1 -0.00023 -0.00199 -0.00261
Ba2 -0.00106 -0.00023 0.00154
Ba3 -0.00173 0.00411 0.00204
Ba4 0.00447 0.00405 0.00607
Ba5 -0.00293 -0.00703 0.00940

Br5 moved by 0.00225 0.00304 -0.01452
Mg1 -0.00119 0.00034 -0.00004
Fe1 -0.00373 -0.00027 0.00143
Zn1 -0.00018 -0.00310 -0.00148
Br1 0.00068 0.00083 0.00001
Br2 -0.00223 -0.00019 0.00451
Br3 0.00053 -0.00035 0.00116
Br4 -0.00457 0.00698 -0.00390
Br5 -0.00484 -0.00882 0.03942
Br6 0.00343 0.00087 0.00136
Br7 0.00002 0.00089 0.00041
Br8 0.00102 -0.00005 0.00061
Br9 0.00046 0.00173 0.00011
Br10 0.00084 0.00020 -0.01090
Br11 -0.00133 -0.00115 -0.00031
Br12 0.00296 -0.00072 -0.00568
Br13 -0.00100 -0.00075 -0.00029
Br14 0.00074 0.00038 -0.00042
Br15 0.00432 -0.00200 -0.00273
Br16 0.00347 -0.00003 0.00129
Br17 0.00004 -0.00035 0.00019
Br18 -0.00169 0.00296 -0.00244
Ag1 -0.00341 0.00091 -0.00168
Ba1 0.00052 -0.00255 0.00036
Ba2 0.00010 -0.00189 0.00023
Ba3 0.00417 0.00080 -0.00550
Ba4 -0.00217 -0.00262 -0.00826
Ba5 0.00302 0.00793 -0.00747

Br6 moved by 0.01500 0.00004 0.00000
Mg1 0.01121 -0.00332 0.01578
Fe1 -0.00394 -0.00066 -0.00162
Zn1 0.00003 -0.00176 -0.00098
Br1 0.00614 -0.00351 0.00580
Br2 -0.00225 0.00125 0.00389
Br3 0.00082 -0.00111 0.00075
Br4 0.00076 0.00408 -0.00008
Br5 0.00689 0.00455 -0.00166
Br6 -0.04227 0.01035 -0.01693
Br7 0.00632 0.00415 0.00366
Br8 0.00194 -0.00121 -0.00165
Br9 0.00050 0.00198 0.00054
Br10 0.00017 -0.00025 0.00136
Br11 -0.00110 -0.00079 0.00086
Br12 0.00162 0.00037 0.00030
Br13 -0.00228 -0.00086 -0.00137
Br14 0.00002 -0.00007 0.00066
Br15 0.00381 -0.00203 -0.00361
Br16 0.00563 -0.00933 0.00201
Br17 0.00033 -0.00258 -0.00148
Br18 0.00270 0.00036 -0.00118
Ag1 -0.00339 0.00071 -0.00109
Ba1 0.00166 -0.00176 -0.00242
Ba2 0.00251 -0.00196 -0.00022
Ba3 0.00398 0.00358 -0.00124
Ba4 -0.00056 0.00024 -0.00116
Ba5 -0.00128 -0.00043 0.00105

Br6 moved by -0.01500 -0.00004 0.00000
Mg1 -0.01328 0.00280 -0.01504
Fe1 0.00050 0.00155 -0.00100
Zn1 -0.00066 -0.00153 -0.00197
Br1 -0.00428 0.00522 -0.00441
Br2 -0.00175 0.00002 0.00506
Br3 0.00098 -0.00066 0.00158
Br4 0.00105 0.00315 0.00105
Br5 -0.00727 -0.00407 0.00086
Br6 0.04252 -0.01126 0.01897
Br7 -0.00740 -0.00163 -0.00341
Br8 0.00018 -0.00160 -0.00155
Br9 -0.00011 0.00249 0.00001
Br10 -0.00159 -0.00078 -0.00061
Br11 -0.00169 -0.00097 -0.00031
Br12 0.00124 0.00048 0.00040
Br13 0.00046 -0.00060 0.00077
Br14 -0.00001 -0.00005 0.00047
Br15 0.00534 -0.00151 -0.00308
Br16 -0.00713 0.00758 -0.00244
Br17 0.00035 0.00089 0.00366
Br18 -0.00216 -0.00082 0.00221
Ag1 -0.00316 0.00150 -0.00121
Ba1 -0.00134 -0.00279 0.00014
Ba2 -0.00312 -0.00046 0.00179
Ba3 -0.00142 0.00127 -0.00224
Ba4 0.00263 0.00101 -0.00127
Ba5 0.00112 0.00076 0.00156

Br6 moved by -0.00146 0.01493 -0.00008
Mg1 -0.00496 0.00502 -0.00631
Fe1 -0.00057 0.00173 0.00008
Zn1 -0.00008 -0.00312 -0.00308
Br1 -0.00503 0.00439 -0.00448
Br2 -0.00218 0.00294 0.00368
Br3 0.00117 -0.00011 0.00151
Br4 0.00117 0.00547 -0.00107
Br5 0.00264 0.00037 -0.00091
Br6 0.01522 -0.04063 0.00677
Br7 0.00195 0.00074 0.00231
Br8 0.00159 -0.00033 -0.00181
Br9 -0.00013 0.00283 0.00025
Br10 -0.00037 -0.00110 0.00085
Br11 -0.00171 -0.00141 -0.00053
Br12 0.00147 0.00000 0.00017
Br13 -0.00107 -0.00146 0.00176
Br14 -0.00020 0.00018 0.00068
Br15 0.00299 0.00368 -0.00171
Br16 -0.00950 0.00755 -0.00327
Br17 -0.00153 0.00106 0.00574
Br18 0.00079 -0.00055 0.00012
Ag1 -0.00453 -0.00005 -0.00141
Ba1 0.00011 -0.00055 -0.00129
Ba2 -0.00217 0.00116 0.00186
Ba3 0.00303 0.01254 0.00006
Ba4 0.00144 -0.00011 -0.00251
Ba5 0.00046 -0.00024 0.00252

Br6 moved by 0.00146 -0.01493 0.00008
Mg1 0.00303 -0.00576 0.00766
Fe1 -0.00287 -0.00085 -0.00268
Zn1 -0.00055 -0.00019 0.00015
Br1 0.00696 -0.00262 0.00588
Br2 -0.00182 -0.00170 0.00530
Br3 0.00064 -0.00164 0.00082
Br4 0.00065 0.00178 0.00201
Br5 -0.00321 -0.00005 0.00016
Br6 -0.01494 0.03906 -0.00573
Br7 -0.00293 0.00188 -0.00199
Br8 0.00055 -0.00246 -0.00140
Br9 0.00052 0.00164 0.00031
Br10 -0.00107 0.00005 -0.00012
Br11 -0.00109 -0.00036 0.00108
Br12 0.00139 0.00084 0.00054
Br13 -0.00074 0.00000 -0.00234
Br14 0.00020 -0.00030 0.00044
Br15 0.00622 -0.00739 -0.00508
Br16 0.00785 -0.00928 0.00280
Br17 0.00216 -0.00273 -0.00348
Br18 -0.00018 0.00012 0.00085
Ag1 -0.00202 0.00225 -0.00088
Ba1 0.00018 -0.00398 -0.00096
Ba2 0.00132 -0.00345 -0.00016
Ba3 -0.00028 -0.00681 -0.00337
Ba4 0.00065 0.00137 0.00009
Ba5 -0.00062 0.00058 0.00009

Br6 moved by -0.00225 -0.00304 0.01452
Mg1 0.01089 -0.00617 0.02509
Fe1 -0.00305 -0.00035 -0.00430
Zn1 -0.00096 -0.00122 -0.00254
Br1 0.00702 -0.00312 0.00493
Br2 -0.00206 -0.00084 0.00495
Br3 0.00087 -0.00080 0.00158
Br4 0.00034 0.00124 0.00277
Br5 -0.00308 -0.00135 -0.00113
Br6 -0.01241 0.00982 -0.06073
Br7 0.00160 0.00311 0.00025
Br8 0.00112 -0.00141 -0.00207
Br9 0.00062 0.00158 0.00051
Br10 0.00028 0.00025 0.00142
Br11 -0.00072 -0.00071 0.00175
Br12 0.00122 0.00038 0.00142
Br13 -0.00354 0.00178 0.01511
Br14 -0.00018 -0.00002 0.00115
Br15 0.00470 -0.00152 -0.00381
Br16 0.00364 -0.00560 -0.00100
Br17 -0.00203 0.00365 0.00622
Br18 -0.00120 -0.00051 0.00149
Ag1 -0.00263 0.00181 -0.00009
Ba1 -0.00042 -0.00100 0.00068
Ba2 -0.00244 -0.00062 0.00441
Ba3 0.00084 0.00090 0.00149
Ba4 0.00158 0.00040 0.00049
Ba5 0.00000 0.00032 -0.00002

Br6 moved by 0.00225 0.00304 -0.01452
Mg1 -0.01401 0.00588 -0.02527
Fe1 -0.00038 0.00124 0.00169
Zn1 0.00034 -0.00210 -0.00044
Br1 -0.00513 0.00488 -0.00362
Br2 -0.00195 0.00208 0.00398
Br3 0.00096 -0.00095 0.00077
Br4 0.00148 0.00606 -0.00183
Br5 0.00250 0.00168 0.00041
Br6 0.01405 -0.01074 0.06305
Br7 -0.00257 -0.00053 0.00011
Br8 0.00101 -0.00139 -0.00114
Br9 -0.00023 0.00288 0.00005
Br10 -0.00169 -0.00127 -0.00068
Br11 -0.00208 -0.00105 -0.00119
Br12 0.00165 0.00046 -0.00070
Br13 0.00177 -0.00339 -0.01603
Br14 0.00018 -0.00010 -0.00001
Br15 0.00446 -0.00201 -0.00286
Br16 -0.00507 0.00368 0.00065
Br17 0.00263 -0.00521 -0.00394
Br18 0.00177 0.00006 -0.00050
Ag1 -0.00391 0.00043 -0.00219
Ba1 0.00061 -0.00369 -0.00240
Ba2 0.00159 -0.00170 -0.00272
Ba3 0.00169 0.00393 -0.00493
Ba4 0.00052 0.00085 -0.00287
Ba5 -0.00018 0.00002 0.00260

Br7 moved by 0.01500 0.00004 0.00000
Mg1 0.02326 0.02323 0.00109
Fe1 -0.00089 0.00113 -0.00122
Zn1 -0.00123 -0.00194 -0.00056
Br1 0.00120 0.00087 0.00022
Br2 -0.00298 0.00069 0.00366
Br3 0.00311 0.00028 0.00166
Br4 0.00124 0.00401 0.00024
Br5 0.00051 -0.00073 -0.00098
Br6 0.00716 0.00272 0.00451
Br7 -0.07269 -0.01851 -0.00585
Br8 0.00199 0.00157 -0.00354
Br9 -0.00002 0.00194 0.00042
Br10 -0.00068 -0.00050 0.00058
Br11 -0.00208 -0.00009 -0.00142
Br12 0.00382 -0.00153 0.00310
Br13 0.00932 0.00043 -0.00472
Br14 0.00024 -0.00091 -0.00029
Br15 0.00856 -0.00208 -0.00405
Br16 -0.00125 0.00052 0.00031
Br17 0.00025 -0.00052 0.00136
Br18 -0.00042 -0.00022 -0.00105
Ag1 0.00400 -0.00797 0.01299
Ba1 -0.00022 -0.00266 -0.00105
Ba2 0.01514 -0.00106 -0.00349
Ba3 0.00011 0.00140 -0.00197
Ba4 0.00197 0.00048 -0.00079
Ba5 0.00059 -0.00055 0.00084

Br7 moved by -0.01500 -0.00004 0.00000
Mg1 -0.02417 -0.02242 0.00027
Fe1 -0.00260 -0.00024 -0.00137
Zn1 0.00062 -0.00136 -0.00240
Br1 0.00060 0.00095 0.00109
Br2 -0.00102 0.00056 0.00531
Br3 -0.00135 -0.00208 0.00066
Br4 0.00057 0.00323 0.00073
Br5 -0.00108 0.00111 0.00024
Br6 -0.00656 -0.00356 -0.00325
Br7 0.07182 0.01984 0.00573
Br8 0.00021 -0.00438 0.00037
Br9 0.00041 0.00253 0.00017
Br10 -0.00075 -0.00054 0.00016
Br11 -0.00073 -0.00170 0.00200
Br12 -0.00100 0.00244 -0.00248
Br13 -0.01090 -0.00185 0.00392
Br14 -0.00025 0.00078 0.00142
Br15 0.00059 -0.00150 -0.00264
Br16 -0.00023 -0.00242 -0.00070
Br17 0.00039 -0.00116 0.00084
Br18 0.00107 -0.00024 0.00199
Ag1 -0.01064 0.01002 -0.01500
Ba1 0.00052 -0.00189 -0.00121
Ba2 -0.01733 -0.00120 0.00552
Ba3 0.00245 0.00343 -0.00150
Ba4 0.00011 0.00076 -0.00163
Ba5 -0.00078 0.00088 0.00176

Br7 moved by -0.00146 0.01493 -0.00008
Mg1 0.01915 0.02391 -0.00005
Fe1 -0.00123 0.00146 0.00091
Zn1 -0.00038 -0.00250 -0.00190
Br1 0.00091 0.00065 0.00020
Br2 -0.00119 -0.00032 0.00602
Br3 0.00213 -0.00037 0.00169
Br4 0.00106 0.00446 0.00055
Br5 -0.00122 0.00146 0.00021
Br6 0.00246 -0.00107 0.00246
Br7 -0.01323 -0.05267 0.02330
Br8 0.00779 0.00577 -0.00509
Br9 0.00029 0.00131 0.00050
Br10 -0.00066 -0.00024 0.00029
Br11 -0.00116 0.00231 -0.00436
Br12 -0.00095 0.00205 -0.00230
Br13 0.00075 -0.00154 -0.00073
Br14 -0.00133 0.00178 0.00246
Br15 0.00126 -0.00038 -0.00276
Br16 -0.00028 0.00350 0.00170
Br17 0.00028 -0.00041 0.00133
Br18 0.00102 -0.00171 -0.00053
Ag1 -0.01455 0.01602 -0.02190
Ba1 0.00009 -0.00223 -0.00052
Ba2 -0.00322 0.00135 0.00114
Ba3 -0.00021 0.00071 -0.00150
Ba4 0.00186 -0.00023 -0.00155
Ba5 0.00055 -0.00308 0.00042

Br7 moved by 0.00146 -0.01493 0.00008
Mg1 -0.01981 -0.02366 0.00139
Fe1 -0.00221 -0.00054 -0.00349
Zn1 -0.00025 -0.00081 -0.00106
Br1 0.00088 0.00118 0.00108
Br2 -0.00281 0.00162 0.00292
Br3 -0.00033 -0.00139 0.00065
Br4 0.00075 0.00278 0.00041
Br5 0.00063 -0.00111 -0.00095
Br6 -0.00192 0.00013 -0.00129
Br7 0.01053 0.05482 -0.02378
Br8 -0.00578 -0.00869 0.00198
Br9 0.00010 0.00317 0.00010
Br10 -0.00077 -0.00081 0.00044
Br11 -0.00163 -0.00400 0.00481
Br12 0.00376 -0.00119 0.00295
Br13 -0.00258 0.00005 0.00010
Br14 0.00138 -0.00196 -0.00139
Br15 0.00794 -0.00316 -0.00394
Br16 -0.00116 -0.00529 -0.00206
Br17 0.00037 -0.00127 0.00087
Br18 -0.00040 0.00124 0.00146
Ag1 0.00847 -0.01421 0.02060
Ba1 0.00020 -0.00230 -0.00174
Ba2 0.00236 -0.00363 0.00058
Ba3 0.00276 0.00414 -0.00198
Ba4 0.00023 0.00147 -0.00087
Ba5 -0.00071 0.00344 0.00220

Br7 moved by -0.00225 -0.00304 0.01452
Mg1 -0.00697 -0.00764 0.00213
Fe1 -0.00076 0.00180 -0.00470
Zn1 -0.00014 -0.00157 -0.00062
Br1 0.00076 0.00102 0.00105
Br2 -0.00273 0.00122 0.00267
Br3 0.00107 -0.00067 0.00086
Br4 0.00081 0.00323 0.00019
Br5 -0.00005 -0.00004 -0.00062
Br6 0.00208 0.00156 0.00065
Br7 0.00810 0.03809 -0.05654
Br8 -0.00443 -0.00733 0.00049
Br9 0.00030 0.00253 0.00588
Br10 -0.00079 -0.00066 0.00076
Br11 -0.00154 -0.00432 0.00530
Br12 0.00341 -0.00147 0.00339
Br13 -0.00720 -0.00135 0.00143
Br14 -0.00048 0.00046 0.00104
Br15 0.00647 -0.00292 -0.00394
Br16 -0.00075 -0.00168 -0.00095
Br17 0.00023 -0.00102 0.00145
Br18 -0.00433 0.00184 0.01109
Ag1 0.01467 -0.02175 0.02964
Ba1 -0.00005 -0.00167 -0.00277
Ba2 -0.00973 -0.00200 0.00386
Ba3 0.00221 0.00280 -0.00224
Ba4 0.00051 0.00037 -0.00190
Ba5 -0.00065 0.00118 0.00240

Br7 moved by 0.00225 0.00304 -0.01452
Mg1 0.00509 0.00700 -0.00058
Fe1 -0.00264 -0.00087 0.00211
Zn1 -0.00050 -0.00174 -0.00235
Br1 0.00102 0.00081 0.00023
Br2 -0.00127 0.00004 0.00625
Br3 0.00075 -0.00109 0.00148
Br4 0.00100 0.00401 0.00078
Br5 -0.00052 0.00037 -0.00013
Br6 -0.00153 -0.00246 0.00051
Br7 -0.00992 -0.03429 0.05550
Br8 0.00647 0.00443 -0.00367
Br9 0.00009 0.00191 -0.00556
Br10 -0.00064 -0.00038 -0.00003
Br11 -0.00124 0.00266 -0.00483
Br12 -0.00061 0.00236 -0.00273
Br13 0.00549 -0.00013 -0.00209
Br14 0.00049 -0.00060 0.00010
Br15 0.00270 -0.00062 -0.00275
Br16 -0.00072 -0.00020 0.00056
Br17 0.00042 -0.00065 0.00075
Br18 0.00485 -0.00221 -0.00984
Ag1 -0.02017 0.02268 -0.03050
Ba1 0.00033 -0.00286 0.00052
Ba2 0.00866 -0.00023 -0.00218
Ba3 0.00035 0.00204 -0.00123
Ba4 0.00157 0.00087 -0.00051
Ba5 0.00049 -0.00085 0.00020

Br8 moved by 0.01500 0.00004 0.00000
Mg1 -0.00300 -0.00072 0.00103
Fe1 0.00023 0.00095 -0.00053
Zn1 -0.00147 -0.00171 -0.00290
Br1 0.00326 -0.00246 -0.00303
Br2 0.00323 0.00044 0.00909
Br3 0.00114 -0.00111 0.00283
Br4 0.00138 0.00423 0.00122
Br5 -0.00227 0.00109 -0.00047
Br6 0.00116 0.00015 0.00091
Br7 0.00037 0.00822 -0.00393
Br8 -0.02602 0.00025 -0.00019
Br9 -0.00022 0.00225 0.00036
Br10 -0.00146 -0.00034 -0.00041
Br11 -0.00139 -0.00075 -0.00024
Br12 0.00109 0.00012 0.00006
Br13 -0.00036 -0.00076 0.00006
Br14 0.00071 0.00004 0.00099
Br15 0.00981 -0.00280 -0.00222
Br16 0.00162 -0.00270 -0.00065
Br17 0.00166 -0.00055 0.00038
Br18 -0.00034 0.00053 0.00118
Ag1 0.00097 0.00165 -0.00065
Ba1 -0.00062 -0.00333 -0.00168
Ba2 0.00200 -0.00138 0.00103
Ba3 0.00101 0.00177 -0.00050
Ba4 0.00421 -0.00107 0.00024
Ba5 0.00330 -0.00203 -0.00197

Br8 moved by -0.01500 -0.00004 0.00000
Mg1 0.00110 0.00009 0.00041
Fe1 -0.00367 -0.00004 -0.00207
Zn1 0.00082 -0.00160 -0.00005
Br1 -0.00151 0.00437 0.00438
Br2 -0.00714 0.00082 -0.00004
Br3 0.00069 -0.00065 -0.00048
Br4 0.00043 0.00300 -0.00026
Br5 0.00171 -0.00063 -0.00027
Br6 -0.00060 -0.00107 0.00027
Br7 -0.00139 -0.00558 0.00420
Br8 0.02806 -0.00339 -0.00320
Br9 0.00061 0.00221 0.00018
Br10 0.00003 -0.00071 0.00116
Br11 -0.00143 -0.00101 0.00079
Br12 0.00177 0.00072 0.00064
Br13 -0.00143 -0.00072 -0.00071
Br14 -0.00072 -0.00017 0.00014
Br15 -0.00079 -0.00071 -0.00451
Br16 -0.00306 0.00079 0.00024
Br17 -0.00102 -0.00113 0.00184
Br18 0.00093 -0.00097 -0.00020
Ag1 -0.00697 0.00089 -0.00163
Ba1 0.00091 -0.00122 -0.00060
Ba2 -0.00304 -0.00075 0.00067
Ba3 0.00125 0.00290 -0.00290
Ba4 -0.00205 0.00222 -0.00256
Ba5 -0.00349 0.00234 0.00455

Br8 moved by -0.00146 0.01493 -0.00008
Mg1 -0.00211 -0.00288 -0.00010
Fe1 -0.00206 -0.00008 -0.00262
Zn1 0.00025 -0.00044 -0.00098
Br1 -0.00204 0.00370 0.00406
Br2 -0.00095 -0.00052 0.00563
Br3 0.00023 -0.00147 -0.00029
Br4 0.00130 0.00355 0.00097
Br5 0.00111 0.01787 0.00217
Br6 0.00038 0.00058 0.00081
Br7 0.00241 0.00818 -0.00350
Br8 0.00564 -0.04626 -0.00652
Br9 0.00024 0.00165 0.00055
Br10 -0.00040 0.00010 0.00059
Br11 -0.00151 -0.00023 0.00042
Br12 0.00145 0.00113 0.00053
Br13 -0.00112 -0.00046 -0.00084
Br14 -0.00049 -0.00038 0.00006
Br15 0.00331 -0.00240 -0.00353
Br16 -0.00206 0.00066 0.00075
Br17 -0.00037 -0.00027 0.00032
Br18 0.00033 0.00214 0.00188
Ag1 -0.00106 0.00131 -0.00063
Ba1 0.00022 -0.00350 -0.00147
Ba2 -0.00222 0.00109 -0.00133
Ba3 0.00110 0.00511 -0.00171
Ba4 0.00076 0.00516 -0.00255
Ba5 -0.00233 0.00667 0.00731

Br8 moved by 0.00146 -0.01493 0.00008
Mg1 0.00020 0.00222 0.00152
Fe1 -0.00137 0.00100 0.00001
Zn1 -0.00089 -0.00286 -0.00199
Br1 0.00376 -0.00183 -0.00270
Br2 -0.00306 0.00179 0.00329
Br3 0.00159 -0.00030 0.00263
Br4 0.00052 0.00370 0.00000
Br5 -0.00172 -0.01803 -0.00297
Br6 0.00017 -0.00148 0.00037
Br7 -0.00332 -0.00551 0.00376
Br8 -0.00349 0.04376 0.00354
Br9 0.00015 0.00280 -0.00002
Br10 -0.00104 -0.00114 0.00014
Br11 -0.00130 -0.00153 0.00013
Br12 0.00142 -0.00027 0.00017
Br13 -0.00068 -0.00102 0.00017
Br14 0.00049 0.00026 0.00107
Br15 0.00587 -0.00116 -0.00316
Br16 0.00061 -0.00253 -0.00114
Br17 0.00103 -0.00140 0.00188
Br18 0.00028 -0.00253 -0.00085
Ag1 -0.00535 0.00096 -0.00164
Ba1 0.00007 -0.00104 -0.00079
Ba2 0.00103 -0.00291 0.00292
Ba3 0.00133 -0.00035 -0.00172
Ba4 0.00150 -0.00414 0.00038
Ba5 0.00223 -0.00643 -0.00499

Br8 moved by -0.00225 -0.00304 0.01452
Mg1 0.00012 0.00072 0.00104
Fe1 -0.00154 -0.00188 -0.00272
Zn1 -0.00159 -0.00241 -0.00136
Br1 -0.00130 0.00387 0.00303
Br2 -0.00116 0.00111 0.00465
Br3 0.00319 -0.00147 0.00428
Br4 0.00156 0.00413 0.00041
Br5 -0.00029 -0.00357 -0.00310
Br6 0.00006 -0.00098 -0.00002
Br7 -0.00308 -0.00486 0.00262
Br8 0.00611 0.00269 -0.03224
Br9 -0.00001 0.00501 0.00464
Br10 -0.00078 -0.00134 0.00248
Br11 -0.00158 -0.00056 0.00128
Br12 0.00133 0.00124 0.00144
Br13 -0.00089 -0.00087 0.00002
Br14 -0.00051 -0.00010 0.00135
Br15 0.00516 -0.00148 -0.00405
Br16 -0.00150 -0.00090 -0.00133
Br17 0.00129 -0.00118 0.00221
Br18 0.00049 0.00010 0.00068
Ag1 -0.00475 0.00164 -0.00089
Ba1 0.00036 -0.00215 -0.00191
Ba2 -0.00021 -0.00208 0.00401
Ba3 0.00169 0.00224 0.00004
Ba4 0.00064 -0.00173 0.00133
Ba5 -0.00281 0.00481 0.01211

Br8 moved by 0.00225 0.00304 -0.01452
Mg1 -0.00202 -0.00136 0.00038
Fe1 -0.00189 0.00277 0.00015
Zn1 0.00096 -0.00090 -0.00162
Br1 0.00306 -0.00200 -0.00174
Br2 -0.00286 0.00018 0.00426
Br3 -0.00143 -0.00027 -0.00202
Br4 0.00025 0.00312 0.00056
Br5 -0.00028 0.00397 0.00233
Br6 0.00050 0.00007 0.00120
Br7 0.00214 0.00749 -0.00229
Br8 -0.00416 -0.00514 0.02940
Br9 0.00040 -0.00048 -0.00394
Br10 -0.00065 0.00030 -0.00175
Br11 -0.00122 -0.00120 -0.00074
Br12 0.00153 -0.00042 -0.00074
Br13 -0.00090 -0.00061 -0.00067
Br14 0.00052 -0.00003 -0.00021
Br15 0.00403 -0.00206 -0.00263
Br16 0.00002 -0.00096 0.00094
Br17 -0.00063 -0.00050 -0.00001
Br18 0.00012 -0.00056 0.00028
Ag1 -0.00176 0.00062 -0.00138
Ba1 -0.00007 -0.00238 -0.00035
Ba2 -0.00083 -0.00005 -0.00230
Ba3 0.00078 0.00252 -0.00348
Ba4 0.00157 0.00276 -0.00357
Ba5 0.00281 -0.00488 -0.01008

Br9 moved by 0.01500 0.00004 0.00000
Mg1 -0.00104 -0.00052 0.00063
Fe1 0.01300 -0.02998 0.00154
Zn1 -0.00040 -0.00164 -0.00145
Br1 0.00891 -0.00557 0.00758
Br2 0.00471 0.00004 0.00110
Br3 0.00308 0.00015 0.00004
Br4 0.00102 0.00344 0.00033
Br5 -0.00044 -0.00002 -0.00071
Br6 0.00058 -0.00075 0.00102
Br7 -0.00072 0.00135 0.00024
Br8 0.00065 -0.00139 -0.00186
Br9 -0.03587 0.04827 -0.00484
Br10 -0.00102 -0.00118 0.00054
Br11 -0.00226 0.00066 0.00051
Br12 0.00485 -0.00402 -0.00171
Br13 0.00010 -0.00048 0.00053
Br14 0.00298 -0.00502 0.00396
Br15 0.00477 -0.00179 -0.00377
Br16 -0.00049 -0.00111 -0.00059
Br17 0.00055 -0.00106 0.00129
Br18 -0.00053 0.00130 -0.00016
Ag1 -0.00334 0.00079 -0.00049
Ba1 -0.00142 -0.00297 -0.00112
Ba2 -0.00024 -0.00127 0.00043
Ba3 0.00082 0.00256 -0.00176
Ba4 0.00171 -0.00061 -0.00285
Ba5 0.00004 0.00082 0.00155

Br9 moved by -0.01500 -0.00004 0.00000
Mg1 -0.00086 -0.00012 0.00079
Fe1 -0.01611 0.03129 -0.00418
Zn1 -0.00021 -0.00167 -0.00149
Br1 -0.00725 0.00752 -0.00646
Br2 -0.00848 0.00121 0.00771
Br3 -0.00133 -0.00195 0.00234
Br4 0.00080 0.00381 0.00064
Br5 -0.00013 0.00037 -0.00004
Br6 -0.00003 -0.00016 0.00016
Br7 -0.00028 0.00121 0.00006
Br8 0.00148 -0.00140 -0.00133
Br9 0.03595 -0.04416 0.00556
Br10 -0.00042 0.00016 0.00020
Br11 -0.00055 -0.00245 0.00004
Br12 -0.00205 0.00494 0.00248
Br13 -0.00185 -0.00099 -0.00115
Br14 -0.00298 0.00484 -0.00280
Br15 0.00440 -0.00176 -0.00294
Br16 -0.00097 -0.00076 0.00021
Br17 0.00010 -0.00061 0.00091
Br18 0.00113 -0.00178 0.00114
Ag1 -0.00319 0.00145 -0.00180
Ba1 0.00170 -0.00158 -0.00115
Ba2 -0.00074 -0.00095 0.00133
Ba3 0.00172 0.00228 -0.00172
Ba4 0.00037 0.00180 0.00039
Ba5 -0.00021 -0.00051 0.00106

Br9 moved by -0.00146 0.01493 -0.00008
Mg1 -0.00128 0.00054 -0.00063
Fe1 -0.03370 0.10104 -0.01264
Zn1 -0.00080 -0.00269 -0.00083
Br1 -0.00726 0.00414 -0.00551
Br2 -0.00518 -0.00086 0.00567
Br3 0.00314 0.00012 0.00031
Br4 0.00081 0.00498 0.00058
Br5 -0.00020 0.00114 0.00038
Br6 -0.00001 0.00014 -0.00005
Br7 -0.00077 0.00031 0.00015
Br8 0.00113 -0.00194 0.00114
Br9 0.05142 -0.13293 0.01842
Br10 -0.00027 0.00362 -0.00044
Br11 0.00065 0.00714 0.00486
Br12 -0.00400 0.00555 0.00383
Br13 -0.00091 -0.00123 -0.00027
Br14 -0.00686 0.00817 -0.00564
Br15 0.00467 -0.00213 -0.00412
Br16 -0.00127 -0.00024 0.00120
Br17 -0.00028 0.00017 0.00081
Br18 0.00260 0.00717 -0.00450
Ag1 -0.00332 0.00215 -0.00124
Ba1 0.00031 -0.00217 -0.00090
Ba2 -0.00083 0.00025 0.00204
Ba3 0.00011 0.00110 -0.00327
Ba4 0.00153 -0.00072 -0.00010
Ba5 0.00055 -0.00281 0.00074

Br9 moved by 0.00146 -0.01493 0.00008
Mg1 -0.00064 -0.00111 0.00203
Fe1 0.02743 -0.09266 0.00889
Zn1 0.00025 -0.00065 -0.00210
Br1 0.00894 -0.00243 0.00670
Br2 0.00110 0.00215 0.00332
Br3 -0.00133 -0.00187 0.00202
Br4 0.00100 0.00230 0.00039
Br5 -0.00038 -0.00078 -0.00114
Br6 0.00057 -0.00105 0.00122
Br7 -0.00023 0.00224 0.00009
Br8 0.00101 -0.00083 -0.00428
Br9 -0.04843 0.13016 -0.01661
Br10 -0.00119 -0.00466 0.00117
Br11 -0.00332 -0.00870 -0.00411
Br12 0.00673 -0.00468 -0.00297
Br13 -0.00092 -0.00028 -0.00041
Br14 0.00695 -0.00840 0.00688
Br15 0.00448 -0.00142 -0.00261
Br16 -0.00019 -0.00161 -0.00158
Br17 0.00093 -0.00183 0.00141
Br18 -0.00186 -0.00752 0.00532
Ag1 -0.00321 0.00010 -0.00104
Ba1 0.00001 -0.00232 -0.00137
Ba2 -0.00015 -0.00243 -0.00026
Ba3 0.00245 0.00370 -0.00020
Ba4 0.00073 0.00153 -0.00260
Ba5 -0.00074 0.00305 0.00184

Br9 moved by -0.00225 -0.00304 0.01452
Mg1 -0.00115 -0.00069 0.00041
Fe1 0.00580 -0.02749 0.00714
Zn1 0.00076 -0.00135 -0.00143
Br1 0.00719 -0.00327 0.00335
Br2 -0.00518 0.00107 0.00561
Br3 -0.00148 -0.00203 0.00221
Br4 0.00083 0.00341 0.00064
Br5 -0.00019 0.00019 -0.00025
Br6 0.00054 -0.00053 0.00091
Br7 -0.00028 0.00172 0.00605
Br8 0.00121 -0.00099 0.00219
Br9 -0.00887 0.03748 -0.03148
Br10 -0.00076 -0.00088 0.00033
Br11 -0.00105 0.00041 0.00028
Br12 -0.00059 0.00285 0.00107
Br13 -0.00047 -0.00069 0.00004
Br14 0.00362 -0.00495 0.00316
Br15 0.00440 -0.00182 -0.00311
Br16 -0.00076 -0.00092 -0.00015
Br17 0.00018 -0.00090 0.00103
Br18 -0.00020 -0.00597 0.00307
Ag1 -0.00304 0.00152 -0.00168
Ba1 0.00017 -0.00231 -0.00049
Ba2 -0.00036 -0.00099 0.00006
Ba3 0.00119 0.00229 -0.00168
Ba4 -0.00117 0.00501 0.00190
Ba5 -0.00036 -0.00017 0.00081

Br9 moved by 0.00225 0.00304 -0.01452
Mg1 -0.00076 0.00005 0.00102
Fe1 -0.00933 0.02838 -0.00932
Zn1 -0.00136 -0.00195 -0.00152
Br1 -0.00548 0.00511 -0.00206
Br2 0.00123 0.00019 0.00333
Br3 0.00321 0.00024 0.00015
Br4 0.00098 0.00383 0.00032
Br5 -0.00038 0.00016 -0.00050
Br6 0.00002 -0.00038 0.00027
Br7 -0.00070 0.00088 -0.00547
Br8 0.00091 -0.00183 -0.00552
Br9 0.00935 -0.03293 0.03151
Br10 -0.00067 -0.00016 0.00040
Br11 -0.00175 -0.00221 0.00026
Br12 0.00345 -0.00201 -0.00037
Br13 -0.00132 -0.00080 -0.00069
Br14 -0.00357 0.00475 -0.00202
Br15 0.00476 -0.00173 -0.00358
Br16 -0.00071 -0.00095 -0.00023
Br17 0.00046 -0.00077 0.00117
Br18 0.00084 0.00564 -0.00214
Ag1 -0.00349 0.00074 -0.00062
Ba1 0.00012 -0.00222 -0.00178
Ba2 -0.00061 -0.00124 0.00169
Ba3 0.00135 0.00254 -0.00179
Ba4 0.00327 -0.00385 -0.00429
Ba5 0.00018 0.00050 0.00179

Br10 moved by 0.01500 0.00004 0.00000
Mg1 -0.00197 0.00022 -0.00057
Fe1 0.00031 0.00346 -0.00162
Zn1 -0.00269 -0.00117 -0.00133
Br1 0.00004 0.00166 0.00056
Br2 -0.00070 0.00206 0.00491
Br3 0.00223 -0.00273 -0.00099
Br4 0.00136 0.00375 0.00024
Br5 -0.00100 -0.00007 -0.00217
Br6 0.00116 -0.00001 0.00183
Br7 -0.00046 0.00134 0.00010
Br8 0.00032 -0.00115 -0.00174
Br9 -0.00011 0.00268 0.00028
Br10 -0.03856 -0.00679 0.00616
Br11 0.00060 -0.00243 0.00216
Br12 -0.00002 0.00161 -0.00008
Br13 -0.00052 -0.00080 -0.00019
Br14 0.00353 0.00041 0.00209
Br15 0.00515 -0.00237 -0.00261
Br16 0.00024 -0.00132 -0.00076
Br17 0.01256 -0.00320 0.00239
Br18 0.00317 -0.00268 -0.00092
Ag1 -0.00367 0.00119 -0.00081
Ba1 -0.00307 -0.00598 -0.00087
Ba2 0.00006 -0.00090 0.00128
Ba3 0.00276 0.00309 -0.00212
Ba4 0.01686 0.00983 -0.00924
Ba5 0.00243 0.00032 0.00400

Br10 moved by -0.01500 -0.00004 0.00000
Mg1 0.00007 -0.00086 0.00201
Fe1 -0.00369 -0.00259 -0.00099
Zn1 0.00205 -0.00214 -0.00163
Br1 0.00176 0.00020 0.00074
Br2 -0.00329 -0.00076 0.00403
Br3 -0.00040 0.00099 0.00335
Br4 0.00045 0.00349 0.00073
Br5 0.00041 0.00042 0.00144
Br6 -0.00061 -0.00090 -0.00067
Br7 -0.00053 0.00123 0.00022
Br8 0.00181 -0.00165 -0.00148
Br9 0.00049 0.00179 0.00028
Br10 0.03662 0.00509 -0.00483
Br11 -0.00336 0.00063 -0.00158
Br12 0.00290 -0.00072 0.00074
Br13 -0.00127 -0.00068 -0.00046
Br14 -0.00349 -0.00052 -0.00092
Br15 0.00402 -0.00117 -0.00409
Br16 -0.00171 -0.00056 0.00035
Br17 -0.01228 0.00159 -0.00022
Br18 -0.00252 0.00218 0.00187
Ag1 -0.00286 0.00106 -0.00147
Ba1 0.00332 0.00144 -0.00141
Ba2 -0.00104 -0.00134 0.00048
Ba3 -0.00031 0.00182 -0.00146
Ba4 -0.01392 -0.00804 0.00636
Ba5 -0.00262 0.00001 -0.00142

Br10 moved by -0.00146 0.01493 -0.00008
Mg1 -0.00090 -0.00001 0.00170
Fe1 0.00382 -0.00981 -0.00043
Zn1 -0.00011 -0.00078 -0.00192
Br1 0.00191 0.00610 0.00291
Br2 -0.00180 0.00203 0.00477
Br3 -0.00129 0.00144 0.00421
Br4 0.00101 0.00313 -0.00001
Br5 -0.00018 -0.00125 -0.00129
Br6 0.00045 -0.00104 0.00117
Br7 -0.00048 0.00156 0.00009
Br8 0.00133 -0.00079 -0.00229
Br9 -0.00045 0.00628 0.00066
Br10 -0.00295 -0.01804 0.00453
Br11 -0.00366 0.00032 -0.00195
Br12 0.00257 0.00789 -0.00642
Br13 -0.00113 -0.00025 -0.00058
Br14 0.00090 0.00017 0.00113
Br15 0.00440 -0.00101 -0.00310
Br16 -0.00079 -0.00159 -0.00141
Br17 -0.00142 -0.00234 0.00162
Br18 -0.00316 0.00130 0.00248
Ag1 -0.00303 0.00052 -0.00128
Ba1 -0.00214 -0.00284 -0.00123
Ba2 -0.00076 -0.00198 0.00067
Ba3 0.00132 0.00393 -0.00194
Ba4 0.00662 0.00451 -0.00449
Ba5 -0.00010 0.00256 0.00241

Br10 moved by 0.00146 -0.01493 0.00008
Mg1 -0.00101 -0.00064 -0.00028
Fe1 -0.00733 0.01085 -0.00220
Zn1 -0.00052 -0.00252 -0.00102
Br1 -0.00016 -0.00444 -0.00170
Br2 -0.00221 -0.00077 0.00416
Br3 0.00306 -0.00317 -0.00181
Br4 0.00081 0.00412 0.00097
Br5 -0.00040 0.00161 0.00057
Br6 0.00010 0.00014 0.00001
Br7 -0.00051 0.00100 0.00025
Br8 0.00081 -0.00202 -0.00093
Br9 0.00085 -0.00180 -0.00009
Br10 0.00153 0.01720 -0.00374
Br11 0.00089 -0.00209 0.00254
Br12 0.00024 -0.00724 0.00733
Br13 -0.00067 -0.00124 -0.00008
Br14 -0.00091 -0.00030 0.00000
Br15 0.00476 -0.00255 -0.00361
Br16 -0.00068 -0.00027 0.00103
Br17 0.00211 0.00064 0.00058
Br18 0.00383 -0.00175 -0.00154
Ag1 -0.00351 0.00173 -0.00100
Ba1 0.00241 -0.00174 -0.00103
Ba2 -0.00021 -0.00026 0.00108
Ba3 0.00114 0.00100 -0.00168
Ba4 -0.00436 -0.00324 0.00199
Ba5 -0.00008 -0.00225 0.00018

Br10 moved by -0.00225 -0.00304 0.01452
Mg1 -0.00099 -0.00011 -0.00100
Fe1 -0.00428 0.00421 0.00195
Zn1 0.00002 -0.00131 -0.00215
Br1 0.00064 0.00123 0.00007
Br2 -0.00267 -0.00098 0.00411
Br3 -0.00108 0.00102 0.00287
Br4 0.00022 0.00340 0.00143
Br5 -0.00330 -0.00019 0.01074
Br6 0.00104 0.00016 0.00158
Br7 -0.00030 0.00116 0.00061
Br8 0.00037 -0.00140 0.00060
Br9 0.00054 0.00057 0.00003
Br10 0.01116 0.00826 -0.04464
Br11 0.00049 -0.00228 0.00140
Br12 0.00095 -0.00725 0.00528
Br13 -0.00091 -0.00084 0.00013
Br14 0.00199 0.00028 0.00034
Br15 0.00465 -0.00259 -0.00211
Br16 0.00008 -0.00080 0.00161
Br17 -0.00096 0.00037 -0.00083
Br18 -0.00041 0.00129 0.00013
Ag1 -0.00334 0.00114 -0.00156
Ba1 0.00158 -0.00157 0.00094
Ba2 -0.00035 -0.00213 -0.00094
Ba3 0.00060 0.00233 -0.00080
Ba4 -0.00793 -0.00452 0.00591
Ba5 0.00222 0.00055 0.01429

Br10 moved by 0.00225 0.00304 -0.01452
Mg1 -0.00091 -0.00052 0.00244
Fe1 0.00087 -0.00340 -0.00448
Zn1 -0.00064 -0.00200 -0.00080
Br1 0.00116 0.00065 0.00124
Br2 -0.00132 0.00227 0.00484
Br3 0.00287 -0.00275 -0.00053
Br4 0.00158 0.00385 -0.00046
Br5 0.00281 0.00053 -0.01180
Br6 -0.00049 -0.00108 -0.00039
Br7 -0.00069 0.00140 -0.00027
Br8 0.00175 -0.00138 -0.00377
Br9 -0.00015 0.00390 0.00053
Br10 -0.01312 -0.00949 0.04472
Br11 -0.00328 0.00051 -0.00087
Br12 0.00192 0.00792 -0.00451
Br13 -0.00088 -0.00064 -0.00079
Br14 -0.00199 -0.00040 0.00078
Br15 0.00451 -0.00094 -0.00460
Br16 -0.00153 -0.00108 -0.00199
Br17 0.00167 -0.00207 0.00304
Br18 0.00098 -0.00172 0.00088
Ag1 -0.00319 0.00109 -0.00073
Ba1 -0.00132 -0.00300 -0.00318
Ba2 -0.00061 -0.00009 0.00267
Ba3 0.00179 0.00266 -0.00290
Ba4 0.01045 0.00600 -0.00847
Ba5 -0.00224 -0.00019 -0.01057

Br11 moved by 0.01500 0.00004 0.00000
Mg1 0.00143 -0.00104 0.00150
Fe1 0.01563 0.01358 0.01252
Zn1 0.00002 -0.00228 -0.00143
Br1 0.00313 0.00015 0.00133
Br2 -0.00207 0.00061 0.00427
Br3 0.00185 -0.00111 0.00115
Br4 0.00896 0.00793 0.00405
Br5 -0.00012 0.00011 -0.00044
Br6 0.00057 -0.00074 0.00127
Br7 -0.00116 0.00148 -0.00008
Br8 0.00109 -0.00149 -0.00180
Br9 -0.00065 0.00420 0.00093
Br10 0.00124 -0.00258 0.00216
Br11 -0.05925 -0.01651 -0.02214
Br12 0.02235 0.00676 -0.00198
Br13 0.00796 -0.00766 0.00248
Br14 -0.00157 0.00112 0.00006
Br15 0.00465 -0.00174 -0.00284
Br16 -0.00258 -0.00001 0.00179
Br17 0.00122 0.00043 0.00018
Br18 -0.00376 -0.00057 0.00279
Ag1 -0.00295 0.00101 -0.00123
Ba1 0.00021 -0.00248 -0.00149
Ba2 -0.00157 -0.00144 0.00020
Ba3 0.00030 0.00222 -0.00262
Ba4 0.00243 0.00056 -0.00174
Ba5 0.00265 -0.00052 0.00111

Br11 moved by -0.01500 -0.00004 0.00000
Mg1 -0.00326 0.00034 0.00009
Fe1 -0.01964 -0.01338 -0.01610
Zn1 -0.00064 -0.00102 -0.00153
Br1 -0.00133 0.00167 -0.00004
Br2 -0.00193 0.00066 0.00467
Br3 -0.00004 -0.00065 0.00119
Br4 -0.00690 -0.00056 -0.00295
Br5 -0.00044 0.00023 -0.00031
Br6 -0.00002 -0.00017 -0.00010
Br7 0.00018 0.00113 0.00038
Br8 0.00105 -0.00130 -0.00140
Br9 0.00106 0.00032 -0.00034
Br10 -0.00272 0.00158 -0.00146
Br11 0.05713 0.01563 0.02337
Br12 -0.02009 -0.00615 0.00273
Br13 -0.00965 0.00603 -0.00307
Br14 0.00156 -0.00131 0.00107
Br15 0.00452 -0.00181 -0.00385
Br16 0.00109 -0.00191 -0.00229
Br17 -0.00056 -0.00208 0.00200
Br18 0.00440 0.00014 -0.00170
Ag1 -0.00357 0.00123 -0.00105
Ba1 0.00038 -0.00213 -0.00094
Ba2 0.00058 -0.00080 0.00154
Ba3 0.00225 0.00261 -0.00085
Ba4 -0.00035 0.00069 -0.00067
Ba5 -0.00307 0.00102 0.00161

Br11 moved by -0.00146 0.01493 -0.00008
Mg1 -0.00469 0.00809 -0.01004
Fe1 0.00994 0.01690 0.01166
Zn1 -0.00069 -0.00218 -0.00200
Br1 0.00143 0.00067 0.00111
Br2 -0.00182 0.00102 0.00467
Br3 0.00055 -0.00020 0.00120
Br4 0.00357 0.00460 0.00169
Br5 -0.00034 -0.00030 -0.00021
Br6 0.00034 -0.00094 0.00059
Br7 0.00037 0.00449 -0.00260
Br8 0.00120 -0.00073 -0.00110
Br9 0.00178 0.00999 0.00345
Br10 -0.00246 0.00075 -0.00128
Br11 -0.01134 -0.05351 -0.00752
Br12 0.00599 -0.00047 -0.00049
Br13 -0.00735 0.00406 -0.00280
Br14 0.00122 0.01133 0.00173
Br15 0.00457 -0.00129 -0.00307
Br16 -0.00049 -0.00049 0.00416
Br17 0.00128 -0.00007 0.00028
Br18 0.00048 -0.00295 0.00184
Ag1 -0.00314 0.00087 -0.00085
Ba1 -0.00189 -0.00033 -0.00022
Ba2 -0.00025 -0.00101 0.00108
Ba3 0.00099 0.00186 -0.00166
Ba4 0.00151 -0.00064 -0.00095
Ba5 -0.00075 0.00048 0.00132

Br11 moved by 0.00146 -0.01493 0.00008
Mg1 0.00292 -0.00874 0.01187
Fe1 -0.01379 -0.01595 -0.01466
Zn1 0.00007 -0.00112 -0.00096
Br1 0.00034 0.00115 0.00017
Br2 -0.00218 0.00025 0.00428
Br3 0.00126 -0.00156 0.00114
Br4 -0.00176 0.00263 -0.00072
Br5 -0.00023 0.00064 -0.00054
Br6 0.00021 0.00003 0.00058
Br7 -0.00137 -0.00197 0.00299
Br8 0.00093 -0.00207 -0.00210
Br9 -0.00144 -0.00576 -0.00298
Br10 0.00099 -0.00177 0.00198
Br11 0.00878 0.05153 0.00787
Br12 -0.00306 0.00136 0.00119
Br13 0.00569 -0.00561 0.00221
Br14 -0.00119 -0.01103 -0.00055
Br15 0.00459 -0.00225 -0.00363
Br16 -0.00097 -0.00142 -0.00456
Br17 -0.00061 -0.00158 0.00190
Br18 0.00012 0.00251 -0.00074
Ag1 -0.00339 0.00137 -0.00144
Ba1 0.00220 -0.00418 -0.00208
Ba2 -0.00071 -0.00123 0.00068
Ba3 0.00156 0.00298 -0.00180
Ba4 0.00057 0.00188 -0.00146
Ba5 0.00047 -0.00008 0.00133

Br11 moved by -0.00225 -0.00304 0.01452
Mg1 0.00282 -0.00806 0.01416
Fe1 0.00393 0.00643 0.01094
Zn1 0.00005 -0.00233 -0.00123
Br1 0.00203 0.00065 0.00212
Br2 -0.00195 0.00147 0.00479
Br3 0.00106 -0.00071 0.00092
Br4 0.00437 0.00558 0.00114
Br5 -0.00027 -0.00031 0.00006
Br6 0.00079 -0.00103 0.00188
Br7 -0.00221 -0.00405 0.00465
Br8 0.00053 -0.00143 -0.00072
Br9 0.00023 0.00471 0.00049
Br10 0.00110 -0.00242 0.00139
Br11 -0.01163 0.00301 -0.06566
Br12 -0.00293 -0.00127 -0.00410
Br13 0.00337 -0.00391 -0.00059
Br14 -0.00059 -0.00055 -0.00119
Br15 0.00476 -0.00154 -0.00294
Br16 -0.00073 0.00413 0.01180
Br17 -0.00068 -0.00225 0.00222
Br18 -0.00042 0.00256 0.02437
Ag1 -0.00307 0.00074 -0.00247
Ba1 -0.00176 -0.00213 0.00228
Ba2 -0.00071 -0.00128 -0.00101
Ba3 0.00020 0.00224 -0.00340
Ba4 0.00214 0.00144 -0.00322
Ba5 -0.00045 0.00030 0.00331

Br11 moved by 0.00225 0.00304 -0.01452
Mg1 -0.00415 0.00680 -0.01158
Fe1 -0.00775 -0.00588 -0.01381
Zn1 -0.00067 -0.00099 -0.00172
Br1 -0.00023 0.00117 -0.00084
Br2 -0.00205 -0.00019 0.00416
Br3 0.00075 -0.00105 0.00142
Br4 -0.00253 0.00168 -0.00020
Br5 -0.00030 0.00065 -0.00081
Br6 -0.00023 0.00011 -0.00069
Br7 0.00119 0.00651 -0.00426
Br8 0.00159 -0.00138 -0.00248
Br9 0.00017 -0.00020 0.00009
Br10 -0.00255 0.00138 -0.00065
Br11 0.00845 -0.00376 0.06583
Br12 0.00586 0.00215 0.00475
Br13 -0.00518 0.00244 -0.00011
Br14 0.00058 0.00037 0.00231
Br15 0.00440 -0.00200 -0.00376
Br16 -0.00073 -0.00586 -0.01188
Br17 0.00137 0.00060 -0.00003
Br18 0.00099 -0.00314 -0.02411
Ag1 -0.00347 0.00151 0.00017
Ba1 0.00219 -0.00245 -0.00462
Ba2 -0.00024 -0.00096 0.00277
Ba3 0.00234 0.00260 -0.00008
Ba4 -0.00004 -0.00020 0.00078
Ba5 0.00024 0.00007 -0.00065

Br12 moved by 0.01500 0.00004 0.00000
Mg1 -0.00270 0.00102 -0.00010
Fe1 0.02330 -0.00318 -0.02228
Zn1 -0.00137 -0.00088 -0.00194
Br1 -0.00250 0.00034 -0.00077
Br2 -0.00178 0.00093 0.00468
Br3 0.00091 -0.00006 0.00106
Br4 0.00547 0.00011 -0.00114
Br5 -0.00078 -0.00074 -0.00223
Br6 0.00047 -0.00039 0.00041
Br7 0.00193 -0.00085 0.00219
Br8 0.00072 -0.00142 -0.00177
Br9 0.00367 -0.00286 -0.00235
Br10 -0.00218 0.00051 -0.00015
Br11 0.02012 0.00586 0.00038
Br12 -0.06876 -0.00239 0.02388
Br13 0.00859 0.00190 -0.00297
Br14 0.00081 -0.00009 0.00092
Br15 0.00497 -0.00203 -0.00386
Br16 -0.00060 -0.00079 0.00000
Br17 0.00086 -0.00134 0.00122
Br18 0.00229 0.00126 -0.00034
Ag1 -0.00360 0.00141 -0.00118
Ba1 0.00520 -0.00268 0.00289
Ba2 -0.00009 -0.00238 0.00260
Ba3 0.00120 0.00277 -0.00112
Ba4 0.00087 0.00086 -0.00044
Ba5 0.00299 0.00513 0.00241

Br12 moved by -0.01500 -0.00004 0.00000
Mg1 0.00082 -0.00165 0.00152
Fe1 -0.02568 0.00395 0.01814
Zn1 0.00073 -0.00245 -0.00101
Br1 0.00427 0.00151 0.00215
Br2 -0.00222 0.00033 0.00426
Br3 0.00093 -0.00169 0.00128
Br4 -0.00375 0.00725 0.00216
Br5 0.00023 0.00107 0.00143
Br6 0.00009 -0.00051 0.00076
Br7 -0.00290 0.00338 -0.00181
Br8 0.00141 -0.00138 -0.00145
Br9 -0.00323 0.00724 0.00286
Br10 0.00073 -0.00158 0.00091
Br11 -0.02231 -0.00738 0.00012
Br12 0.07081 0.00316 -0.02144
Br13 -0.01068 -0.00351 0.00241
Br14 -0.00081 -0.00004 0.00022
Br15 0.00420 -0.00151 -0.00283
Br16 -0.00088 -0.00108 -0.00039
Br17 -0.00020 -0.00032 0.00097
Br18 -0.00169 -0.00170 0.00131
Ag1 -0.00293 0.00084 -0.00110
Ba1 -0.00541 -0.00177 -0.00553
Ba2 -0.00092 0.00012 -0.00082
Ba3 0.00133 0.00207 -0.00235
Ba4 0.00124 0.00040 -0.00197
Ba5 -0.00319 -0.00476 0.00020

Br12 moved by -0.00146 0.01493 -0.00008
Mg1 -0.00063 0.00080 0.00070
Fe1 -0.00303 0.00648 -0.00009
Zn1 -0.00097 -0.00253 -0.00152
Br1 0.00100 -0.00026 0.00548
Br2 -0.00212 0.00081 0.00456
Br3 0.00136 0.00282 0.00072
Br4 -0.00241 0.00634 0.00205
Br5 -0.00047 -0.00022 0.00078
Br6 0.00020 -0.00089 0.00047
Br7 -0.00270 0.00291 -0.00200
Br8 0.00080 -0.00072 -0.00063
Br9 -0.00455 0.00738 0.00329
Br10 0.00059 0.00715 -0.00571
Br11 0.00294 -0.00184 -0.00054
Br12 0.00538 -0.03933 -0.00327
Br13 0.00167 -0.00085 -0.00111
Br14 0.00081 0.00007 0.00043
Br15 0.00454 -0.00116 -0.00301
Br16 -0.00052 -0.00125 -0.00001
Br17 0.00018 -0.00085 0.00105
Br18 -0.00084 -0.00119 0.00122
Ag1 -0.00327 0.00068 -0.00094
Ba1 -0.00269 -0.00047 -0.00247
Ba2 -0.00052 0.00098 -0.00149
Ba3 0.00194 0.00172 -0.00147
Ba4 0.00017 -0.00031 -0.00126
Ba5 0.00315 0.01373 0.00476

Br12 moved by 0.00146 -0.01493 0.00008
Mg1 -0.00128 -0.00144 0.00075
Fe1 -0.00051 -0.00549 -0.00237
Zn1 0.00035 -0.00077 -0.00144
Br1 0.00081 0.00213 -0.00409
Br2 -0.00187 0.00047 0.00438
Br3 0.00042 -0.00472 0.00163
Br4 0.00413 0.00093 -0.00104
Br5 -0.00009 0.00056 -0.00152
Br6 0.00035 -0.00002 0.00072
Br7 0.00176 -0.00036 0.00238
Br8 0.00133 -0.00207 -0.00255
Br9 0.00505 -0.00297 -0.00279
Br10 -0.00198 -0.00801 0.00628
Br11 -0.00582 0.00002 0.00107
Br12 -0.00262 0.03934 0.00340
Br13 -0.00346 -0.00062 0.00045
Br14 -0.00080 -0.00018 0.00070
Br15 0.00462 -0.00238 -0.00369
Br16 -0.00094 -0.00062 -0.00037
Br17 0.00047 -0.00083 0.00115
Br18 0.00144 0.00073 -0.00023
Ag1 -0.00327 0.00156 -0.00136
Ba1 0.00298 -0.00410 0.00021
Ba2 -0.00047 -0.00324 0.00332
Ba3 0.00061 0.00311 -0.00200
Ba4 0.00191 0.00155 -0.00117
Ba5 -0.00311 -0.01258 -0.00182

Br12 moved by -0.00225 -0.00304 0.01452
Mg1 -0.00057 -0.00183 0.00081
Fe1 -0.02457 0.00331 0.02769
Zn1 0.00098 -0.00221 -0.00109
Br1 0.00310 0.00529 0.02079
Br2 -0.00203 0.00101 0.00462
Br3 0.00032 -0.00206 0.00096
Br4 -0.00206 0.00579 0.00077
Br5 -0.00098 0.00284 0.00611
Br6 0.00021 -0.00055 0.00166
Br7 0.00228 -0.00098 0.00329
Br8 0.00090 -0.00139 -0.00070
Br9 -0.00145 0.00516 0.00117
Br10 -0.00111 -0.00885 0.00508
Br11 -0.00820 -0.00289 -0.00455
Br12 0.03362 0.00770 -0.06723
Br13 -0.00746 -0.00223 0.00022
Br14 -0.00069 0.00025 -0.00018
Br15 0.00434 -0.00181 -0.00258
Br16 -0.00058 -0.00108 -0.00005
Br17 0.00021 -0.00121 0.00093
Br18 -0.00073 -0.00191 0.00204
Ag1 -0.00314 0.00134 -0.00233
Ba1 0.00637 -0.00335 0.00588
Ba2 -0.00003 -0.00114 0.00012
Ba3 0.00150 0.00191 -0.00343
Ba4 0.00135 0.00059 -0.00269
Ba5 -0.00160 -0.00167 0.00270

Br12 moved by 0.00225 0.00304 -0.01452
Mg1 -0.00134 0.00117 0.00063
Fe1 0.02314 -0.00274 -0.03203
Zn1 -0.00161 -0.00109 -0.00186
Br1 -0.00137 -0.00362 -0.01999
Br2 -0.00197 0.00027 0.00433
Br3 0.00150 0.00030 0.00137
Br4 0.00388 0.00147 0.00016
Br5 0.00040 -0.00241 -0.00669
Br6 0.00034 -0.00035 -0.00048
Br7 -0.00321 0.00351 -0.00292
Br8 0.00124 -0.00142 -0.00251
Br9 0.00183 -0.00068 -0.00059
Br10 -0.00033 0.00797 -0.00440
Br11 0.00532 0.00111 0.00515
Br12 -0.03229 -0.00628 0.06980
Br13 0.00561 0.00073 -0.00092
Br14 0.00068 -0.00037 0.00131
Br15 0.00482 -0.00175 -0.00413
Br16 -0.00089 -0.00079 -0.00034
Br17 0.00044 -0.00047 0.00128
Br18 0.00133 0.00146 -0.00106
Ag1 -0.00339 0.00091 0.00003
Ba1 -0.00631 -0.00118 -0.00826
Ba2 -0.00102 -0.00131 0.00195
Ba3 0.00106 0.00293 -0.00005
Ba4 0.00073 0.00065 0.00025
Ba5 0.00142 0.00197 -0.00004

Br13 moved by 0.01500 0.00004 0.00000
Mg1 0.01838 -0.01464 -0.01343
Fe1 -0.00522 -0.00006 -0.00128
Zn1 0.00068 -0.00058 -0.00143
Br1 0.00085 0.00091 0.00104
Br2 -0.00236 0.00067 0.00422
Br3 0.00510 -0.00546 0.00084
Br4 -0.00013 0.00413 0.00063
Br5 -0.00021 0.00068 -0.00015
Br6 -0.00109 -0.00078 -0.00245
Br7 0.00950 0.00389 -0.00422
Br8 0.00160 -0.00157 -0.00154
Br9 0.00115 0.00233 0.00088
Br10 -0.00035 -0.00072 0.00036
Br11 0.00735 -0.00647 0.00484
Br12 0.01121 0.00398 -0.00424
Br13 -0.05645 0.01592 0.01689
Br14 0.00031 0.00121 0.00086
Br15 0.00389 -0.00233 -0.00277
Br16 -0.00049 -0.00160 -0.00066
Br17 0.00022 -0.00067 0.00098
Br18 0.00066 0.00007 0.00064
Ag1 -0.00300 0.00037 -0.00041
Ba1 0.00178 -0.00080 -0.00418
Ba2 0.00561 -0.00256 0.00646
Ba3 0.00149 0.00292 -0.00173
Ba4 0.00092 0.00078 -0.00146
Ba5 -0.00139 0.00037 0.00131

Br13 moved by -0.01500 -0.00004 0.00000
Mg1 -0.02106 0.01490 0.01579
Fe1 0.00179 0.00099 -0.00129
Zn1 -0.00130 -0.00272 -0.00153
Br1 0.00092 0.00091 0.00025
Br2 -0.00163 0.00061 0.00474
Br3 -0.00319 0.00356 0.00148
Br4 0.00193 0.00305 0.00034
Br5 -0.00036 -0.00032 -0.00060
Br6 0.00165 -0.00014 0.00357
Br7 -0.01071 -0.00137 0.00467
Br8 0.00053 -0.00124 -0.00166
Br9 -0.00080 0.00213 -0.00034
Br10 -0.00109 -0.00033 0.00037
Br11 -0.01026 0.00484 -0.00435
Br12 -0.00805 -0.00300 0.00483
Br13 0.05507 -0.01822 -0.01875
Br14 -0.00029 -0.00134 0.00027
Br15 0.00527 -0.00120 -0.00396
Br16 -0.00098 -0.00027 0.00028
Br17 0.00044 -0.00102 0.00122
Br18 -0.00005 -0.00051 0.00034
Ag1 -0.00354 0.00188 -0.00189
Ba1 -0.00154 -0.00378 0.00195
Ba2 -0.00620 0.00023 -0.00434
Ba3 0.00107 0.00192 -0.00173
Ba4 0.00115 0.00046 -0.00096
Ba5 0.00123 -0.00003 0.00130

Br13 moved by -0.00146 0.01493 -0.00008
Mg1 -0.02035 0.01740 0.01645
Fe1 -0.00039 0.00220 0.00016
Zn1 0.00096 -0.00685 -0.00117
Br1 0.00107 0.00080 0.00015
Br2 -0.00167 0.00042 0.00546
Br3 -0.00377 0.00498 0.00127
Br4 0.00207 0.01571 0.00098
Br5 -0.00025 -0.00022 -0.00045
Br6 0.00029 -0.00117 0.00324
Br7 -0.00029 0.00036 -0.00001
Br8 0.00099 -0.00110 -0.00169
Br9 0.00035 0.00178 0.00022
Br10 -0.00082 -0.00002 0.00035
Br11 -0.00917 0.00387 -0.00366
Br12 0.00319 0.00022 -0.00028
Br13 0.02196 -0.05660 -0.00117
Br14 0.00279 0.00436 0.00143
Br15 0.00360 0.00446 -0.00756
Br16 -0.00106 -0.00032 0.00024
Br17 0.00019 -0.00011 0.00096
Br18 0.00011 -0.00032 -0.00005
Ag1 -0.00370 0.00146 -0.00081
Ba1 0.00203 0.00852 -0.01355
Ba2 -0.00031 0.00019 0.00163
Ba3 0.00139 0.00117 -0.00207
Ba4 0.00112 0.00007 -0.00142
Ba5 -0.00033 -0.00125 0.00134

Br13 moved by 0.00146 -0.01493 0.00008
Mg1 0.01753 -0.01769 -0.01426
Fe1 -0.00303 -0.00129 -0.00278
Zn1 -0.00158 0.00356 -0.00178
Br1 0.00072 0.00103 0.00114
Br2 -0.00233 0.00086 0.00348
Br3 0.00577 -0.00686 0.00105
Br4 -0.00020 -0.00815 0.00002
Br5 -0.00032 0.00056 -0.00030
Br6 0.00027 0.00024 -0.00213
Br7 -0.00064 0.00223 0.00032
Br8 0.00114 -0.00169 -0.00151
Br9 0.00004 0.00270 0.00034
Br10 -0.00062 -0.00103 0.00038
Br11 0.00622 -0.00555 0.00414
Br12 -0.00036 0.00060 0.00100
Br13 -0.02296 0.05464 0.00022
Br14 -0.00290 -0.00464 -0.00033
Br15 0.00558 -0.00815 0.00104
Br16 -0.00040 -0.00156 -0.00063
Br17 0.00046 -0.00159 0.00123
Br18 0.00049 -0.00013 0.00103
Ag1 -0.00283 0.00077 -0.00148
Ba1 -0.00165 -0.01289 0.01085
Ba2 -0.00068 -0.00245 0.00010
Ba3 0.00115 0.00369 -0.00141
Ba4 0.00097 0.00117 -0.00098
Ba5 0.00016 0.00161 0.00125

Br13 moved by -0.00225 -0.00304 0.01452
Mg1 -0.01557 0.01037 0.01630
Fe1 -0.00199 0.00023 -0.00315
Zn1 -0.00040 -0.00168 -0.00022
Br1 0.00065 0.00104 0.00167
Br2 -0.00162 0.00189 0.00784
Br3 -0.00023 0.00010 0.00037
Br4 0.00114 0.00300 -0.00090
Br5 -0.00005 0.00080 -0.00026
Br6 -0.00054 0.00178 0.01650
Br7 -0.00644 0.00023 0.00189
Br8 0.00136 -0.00188 -0.00129
Br9 0.00080 0.00246 0.00071
Br10 -0.00063 -0.00082 0.00081
Br11 0.00137 -0.00306 0.00004
Br12 -0.00314 -0.00113 0.00122
Br13 0.02133 0.00772 -0.05991
Br14 -0.00026 -0.00038 0.00000
Br15 0.00527 -0.00770 0.00061
Br16 -0.00116 -0.00039 -0.00014
Br17 0.00041 -0.00223 0.00190
Br18 0.00061 -0.00048 0.00129
Ag1 -0.00307 0.00200 -0.00259
Ba1 -0.00302 -0.01263 0.01324
Ba2 0.00355 -0.00172 0.00641
Ba3 0.00132 0.00149 -0.00274
Ba4 0.00050 0.00022 -0.00208
Ba5 -0.00018 0.00076 0.00245

Br13 moved by 0.00225 0.00304 -0.01452
Mg1 0.01303 -0.01040 -0.01459
Fe1 -0.00145 0.00067 0.00052
Zn1 -0.00023 -0.00165 -0.00276
Br1 0.00116 0.00079 -0.00039
Br2 -0.00238 -0.00065 0.00100
Br3 0.00201 -0.00185 0.00199
Br4 0.00066 0.00418 0.00188
Br5 -0.00052 -0.00046 -0.00050
Br6 0.00108 -0.00258 -0.01504
Br7 0.00541 0.00235 -0.00157
Br8 0.00077 -0.00092 -0.00192
Br9 -0.00042 0.00201 -0.00015
Br10 -0.00080 -0.00022 -0.00006
Br11 -0.00415 0.00128 0.00056
Br12 0.00604 0.00199 -0.00049
Br13 -0.02294 -0.01047 0.05942
Br14 0.00028 0.00028 0.00114
Br15 0.00393 0.00400 -0.00723
Br16 -0.00031 -0.00149 -0.00025
Br17 0.00022 0.00060 0.00030
Br18 -0.00002 0.00003 -0.00031
Ag1 -0.00345 0.00024 0.00031
Ba1 0.00352 0.00888 -0.01653
Ba2 -0.00427 -0.00055 -0.00447
Ba3 0.00121 0.00334 -0.00071
Ba4 0.00161 0.00103 -0.00034
Ba5 0.00002 -0.00043 0.00016

Br14 moved by 0.01500 0.00004 0.00000
Mg1 0.00122 -0.00054 0.00104
Fe1 -0.00208 -0.00039 -0.00120
Zn1 0.06491 -0.00655 0.01551
Br1 0.00182 0.00158 0.00151
Br2 -0.00268 0.00081 0.00451
Br3 0.00551 -0.00149 0.00289
Br4 0.00681 -0.00025 0.00262
Br5 0.00075 0.00088 -0.00081
Br6 0.00029 -0.00065 0.00036
Br7 -0.00025 -0.00004 -0.00057
Br8 0.00178 -0.00183 -0.00211
Br9 0.00319 -0.00436 0.00304
Br10 0.00276 0.00073 0.00320
Br11 -0.00295 0.00024 -0.00033
Br12 0.00224 0.00130 -0.00005
Br13 -0.00061 0.00217 0.00005
Br14 -0.10202 0.00703 -0.02336
Br15 0.00947 0.00076 0.00918
Br16 -0.00196 -0.00071 -0.00083
Br17 0.00686 -0.00547 -0.00949
Br18 -0.00049 -0.00029 0.00099
Ag1 -0.00198 0.00083 -0.00097
Ba1 -0.00030 -0.00135 -0.00092
Ba2 -0.00255 -0.00280 0.00017
Ba3 -0.00063 0.00328 -0.00237
Ba4 0.00467 0.00135 -0.00169
Ba5 0.00622 0.00575 -0.00039

Br14 moved by -0.01500 -0.00004 0.00000
Mg1 -0.00312 -0.00010 0.00040
Fe1 -0.00138 0.00136 -0.00142
Zn1 -0.06030 0.00277 -0.01661
Br1 -0.00004 0.00023 -0.00024
Br2 -0.00131 0.00046 0.00443
Br3 -0.00360 -0.00026 -0.00052
Br4 -0.00494 0.00743 -0.00162
Br5 -0.00131 -0.00054 0.00009
Br6 0.00026 -0.00026 0.00082
Br7 -0.00073 0.00263 0.00091
Br8 0.00035 -0.00097 -0.00108
Br9 -0.00278 0.00885 -0.00251
Br10 -0.00426 -0.00181 -0.00253
Br11 0.00018 -0.00193 0.00090
Br12 0.00062 -0.00048 0.00075
Br13 -0.00120 -0.00363 -0.00070
Br14 0.09714 -0.00630 0.02245
Br15 -0.00030 -0.00429 -0.01578
Br16 0.00049 -0.00115 0.00045
Br17 -0.00612 0.00372 0.01153
Br18 0.00110 -0.00016 -0.00002
Ag1 -0.00457 0.00141 -0.00132
Ba1 0.00060 -0.00318 -0.00135
Ba2 0.00159 0.00058 0.00158
Ba3 0.00320 0.00154 -0.00110
Ba4 -0.00261 -0.00012 -0.00072
Ba5 -0.00694 -0.00580 0.00322

Br14 moved by -0.00146 0.01493 -0.00008
Mg1 -0.00076 -0.00122 0.00086
Fe1 -0.00390 0.00014 -0.00354
Zn1 -0.01543 0.00028 -0.00714
Br1 0.00107 0.00071 0.00079
Br2 -0.00208 0.00085 0.00420
Br3 0.00268 -0.00075 0.00121
Br4 -0.00180 0.00668 -0.00084
Br5 -0.00055 0.00042 -0.00075
Br6 0.00026 -0.00019 0.00070
Br7 -0.00138 0.00322 0.00104
Br8 0.00110 -0.00167 -0.00164
Br9 -0.00512 0.01075 -0.00420
Br10 -0.00060 -0.00036 0.00057
Br11 -0.00008 0.01011 0.00241
Br12 0.00132 0.00046 0.00075
Br13 0.00036 0.00366 0.00048
Br14 0.01678 -0.03445 0.00716
Br15 0.00558 -0.00278 -0.00145
Br16 -0.00065 -0.00009 -0.00134
Br17 -0.00296 -0.00039 0.00498
Br18 0.00060 -0.00029 0.00041
Ag1 -0.00309 0.00115 -0.00128
Ba1 0.00038 -0.00310 -0.00124
Ba2 -0.00056 -0.00134 0.00056
Ba3 0.00142 0.00298 -0.00156
Ba4 0.00119 0.00089 0.00079
Ba5 0.00622 0.00432 -0.00192

Br14 moved by 0.00146 -0.01493 0.00008
Mg1 -0.00115 0.00057 0.00056
Fe1 0.00047 0.00081 0.00095
Zn1 0.01457 -0.00334 0.00414
Br1 0.00070 0.00110 0.00047
Br2 -0.00191 0.00042 0.00473
Br3 -0.00088 -0.00101 0.00112
Br4 0.00365 0.00055 0.00182
Br5 -0.00002 -0.00006 0.00000
Br6 0.00029 -0.00071 0.00048
Br7 0.00035 -0.00060 -0.00068
Br8 0.00103 -0.00114 -0.00156
Br9 0.00536 -0.00616 0.00461
Br10 -0.00083 -0.00067 0.00016
Br11 -0.00274 -0.01229 -0.00189
Br12 0.00154 0.00038 -0.00002
Br13 -0.00209 -0.00502 -0.00110
Br14 -0.01627 0.03414 -0.00593
Br15 0.00355 -0.00079 -0.00533
Br16 -0.00082 -0.00179 0.00099
Br17 0.00362 -0.00126 -0.00278
Br18 0.00002 -0.00015 0.00056
Ag1 -0.00345 0.00110 -0.00100
Ba1 -0.00009 -0.00145 -0.00103
Ba2 -0.00041 -0.00088 0.00119
Ba3 0.00114 0.00186 -0.00192
Ba4 0.00089 0.00037 -0.00316
Ba5 -0.00653 -0.00398 0.00458

Br14 moved by -0.00225 -0.00304 0.01452
Mg1 -0.00142 0.00002 0.00115
Fe1 -0.00130 0.00037 -0.00032
Zn1 0.01109 -0.00406 0.00343
Br1 0.00122 0.00129 0.00109
Br2 -0.00234 -0.00031 0.00554
Br3 -0.00083 -0.00121 0.00063
Br4 0.00207 0.00189 0.00054
Br5 0.00026 0.00049 0.00095
Br6 0.00037 -0.00035 0.00122
Br7 -0.00119 0.00292 0.00083
Br8 0.00135 -0.00171 -0.00076
Br9 0.00400 -0.00407 0.00259
Br10 0.00010 -0.00008 -0.00001
Br11 -0.00189 -0.00226 -0.00165
Br12 0.00165 0.00016 -0.00037
Br13 -0.00092 -0.00125 -0.00089
Br14 -0.00844 0.00976 -0.04091
Br15 0.01158 0.00130 0.00800
Br16 -0.00097 -0.00259 0.00273
Br17 -0.00674 0.00293 0.00784
Br18 0.00013 0.00013 0.00059
Ag1 -0.00283 0.00067 -0.00236
Ba1 0.00032 -0.00318 -0.00047
Ba2 -0.00099 -0.00199 0.00107
Ba3 0.00131 0.00399 -0.00392
Ba4 0.00063 0.00163 0.00826
Ba5 -0.00620 -0.00449 0.00518

Br14 moved by 0.00225 0.00304 -0.01452
Mg1 -0.00050 -0.00066 0.00030
Fe1 -0.00215 0.00056 -0.00231
Zn1 -0.01180 0.00080 -0.00659
Br1 0.00057 0.00053 0.00019
Br2 -0.00164 0.00161 0.00337
Br3 0.00261 -0.00054 0.00170
Br4 -0.00029 0.00538 0.00041
Br5 -0.00085 -0.00016 -0.00173
Br6 0.00019 -0.00056 -0.00005
Br7 0.00020 -0.00034 -0.00050
Br8 0.00078 -0.00108 -0.00245
Br9 -0.00368 0.00861 -0.00203
Br10 -0.00156 -0.00097 0.00074
Br11 -0.00090 0.00056 0.00222
Br12 0.00120 0.00068 0.00108
Br13 -0.00089 -0.00026 0.00023
Br14 0.00873 -0.00980 0.04301
Br15 -0.00227 -0.00479 -0.01460
Br16 -0.00048 0.00065 -0.00305
Br17 0.00753 -0.00468 -0.00570
Br18 0.00048 -0.00058 0.00038
Ag1 -0.00371 0.00157 0.00008
Ba1 -0.00003 -0.00136 -0.00182
Ba2 0.00003 -0.00023 0.00070
Ba3 0.00125 0.00084 0.00046
Ba4 0.00136 -0.00047 -0.01146
Ba5 0.00582 0.00469 -0.00258

Br15 moved by 0.01500 0.00004 0.00000
Mg1 0.00023 -0.00010 0.00008
Fe1 -0.00265 0.00036 -0.00133
Zn1 0.00323 -0.00474 -0.00982
Br1 0.00207 0.00224 0.00333
Br2 -0.00066 0.00264 -0.00594
Br3 0.00578 -0.00010 -0.00507
Br4 0.00096 -0.00010 -0.00173
Br5 0.00003 0.00130 0.00019
Br6 -0.00048 -0.00213 0.00024
Br7 0.00346 -0.00163 0.00208
Br8 0.00644 -0.00217 -0.00033
Br9 0.00038 0.00235 0.00014
Br10 -0.00016 -0.00064 0.00050
Br11 -0.00134 -0.00088 0.00047
Br12 0.00181 0.00042 0.00016
Br13 -0.00158 -0.00179 0.00003
Br14 0.00490 0.00147 0.00877
Br15 -0.04157 -0.00619 0.00787
Br16 0.00106 0.00352 -0.00022
Br17 -0.00022 -0.00081 0.00114
Br18 0.00052 -0.00013 0.00053
Ag1 0.00099 0.00000 -0.00047
Ba1 0.00055 -0.00127 -0.00045
Ba2 0.01328 0.01106 -0.00145
Ba3 0.00542 -0.00340 0.00189
Ba4 -0.00034 0.00025 -0.00230
Ba5 -0.00209 0.00046 0.00169

Br15 moved by -0.01500 -0.00004 0.00000
Mg1 -0.00217 -0.00056 0.00137
Fe1 -0.00077 0.00054 -0.00127
Zn1 -0.00404 0.00146 0.00686
Br1 -0.00029 -0.00041 -0.00203
Br2 -0.00332 -0.00140 0.01507
Br3 -0.00395 -0.00165 0.00733
Br4 0.00082 0.00738 0.00272
Br5 -0.00060 -0.00093 -0.00094
Br6 0.00104 0.00124 0.00094
Br7 -0.00453 0.00428 -0.00181
Br8 -0.00416 -0.00065 -0.00283
Br9 0.00001 0.00213 0.00042
Br10 -0.00128 -0.00040 0.00024
Br11 -0.00147 -0.00088 0.00007
Br12 0.00105 0.00043 0.00053
Br13 -0.00020 0.00029 -0.00067
Br14 -0.00487 -0.00161 -0.00773
Br15 0.05093 0.00193 -0.01479
Br16 -0.00254 -0.00549 -0.00016
Br17 0.00088 -0.00087 0.00107
Br18 0.00008 -0.00032 0.00046
Ag1 -0.00800 0.00238 -0.00165
Ba1 -0.00026 -0.00329 -0.00184
Ba2 -0.01377 -0.01266 0.00313
Ba3 -0.00294 0.00818 -0.00531
Ba4 0.00244 0.00101 -0.00013
Ba5 0.00194 -0.00013 0.00094

Br15 moved by -0.00146 0.01493 -0.00008
Mg1 -0.00080 -0.00295 0.00032
Fe1 -0.00245 0.00002 -0.00190
Zn1 -0.00343 0.00611 0.01215
Br1 0.00273 0.00185 0.00326
Br2 -0.00199 -0.00155 0.00641
Br3 0.00096 -0.00242 0.00126
Br4 -0.00306 0.01342 0.00647
Br5 -0.00073 0.00191 0.00013
Br6 0.00007 0.00530 0.00201
Br7 -0.00117 0.00293 -0.00097
Br8 -0.00049 -0.00204 -0.00174
Br9 0.00016 0.00186 0.00017
Br10 -0.00137 0.00019 -0.00044
Br11 -0.00138 -0.00040 0.00060
Br12 0.00114 0.00101 0.00041
Br13 -0.00142 0.00568 -0.00526
Br14 0.00202 -0.00094 0.00311
Br15 0.00478 -0.05921 -0.01362
Br16 0.00259 0.00472 -0.00025
Br17 0.00091 -0.00035 0.00083
Br18 0.00039 -0.00007 0.00056
Ag1 -0.00461 0.00181 -0.00117
Ba1 0.00004 -0.00386 -0.00184
Ba2 0.01021 0.00932 -0.00060
Ba3 -0.00461 0.01612 -0.01012
Ba4 0.00110 0.00111 -0.00102
Ba5 0.00042 0.00042 0.00122

Br15 moved by 0.00146 -0.01493 0.00008
Mg1 -0.00110 0.00231 0.00112
Fe1 -0.00099 0.00090 -0.00070
Zn1 0.00284 -0.00934 -0.01550
Br1 -0.00092 -0.00002 -0.00195
Br2 -0.00199 0.00280 0.00247
Br3 0.00076 0.00065 0.00114
Br4 0.00496 -0.00637 -0.00565
Br5 0.00016 -0.00156 -0.00089
Br6 0.00047 -0.00605 -0.00079
Br7 0.00018 -0.00036 0.00129
Br8 0.00262 -0.00075 -0.00147
Br9 0.00022 0.00260 0.00039
Br10 -0.00005 -0.00124 0.00120
Br11 -0.00143 -0.00136 -0.00005
Br12 0.00173 -0.00017 0.00029
Br13 -0.00038 -0.00702 0.00445
Br14 -0.00192 0.00085 -0.00187
Br15 0.00366 0.05600 0.00681
Br16 -0.00417 -0.00675 -0.00012
Br17 -0.00027 -0.00132 0.00139
Br18 0.00021 -0.00038 0.00042
Ag1 -0.00197 0.00043 -0.00107
Ba1 0.00024 -0.00067 -0.00042
Ba2 -0.01073 -0.01121 0.00234
Ba3 0.00747 -0.01197 0.00721
Ba4 0.00099 0.00012 -0.00142
Ba5 -0.00059 -0.00012 0.00139

Br15 moved by -0.00225 -0.00304 0.01452
Mg1 -0.00222 -0.00003 0.00247
Fe1 -0.00310 0.00043 -0.00299
Zn1 -0.00817 0.00902 0.03301
Br1 0.00485 0.00378 0.00555
Br2 -0.00801 -0.00135 0.01959
Br3 -0.00880 -0.00185 0.00911
Br4 -0.00081 0.00911 0.00209
Br5 0.00014 -0.00070 -0.00120
Br6 0.00019 0.00027 0.00018
Br7 -0.00171 0.00195 -0.00052
Br8 0.00157 -0.00121 -0.00235
Br9 -0.00024 0.00152 0.00033
Br10 0.00004 -0.00033 0.00193
Br11 -0.00093 -0.00065 0.00073
Br12 0.00093 0.00059 0.00113
Br13 -0.00010 -0.00587 0.00370
Br14 0.01072 0.00296 0.01239
Br15 0.02307 0.00201 -0.09085
Br16 -0.00228 -0.00350 -0.00109
Br17 -0.00019 -0.00123 0.00271
Br18 0.00022 -0.00012 0.00052
Ag1 -0.00543 0.00199 -0.00198
Ba1 0.00021 -0.00332 -0.00319
Ba2 -0.00725 -0.00693 0.00373
Ba3 0.00463 -0.00658 0.00482
Ba4 0.00212 0.00159 -0.00294
Ba5 0.00056 -0.00151 0.00312

Br15 moved by 0.00225 0.00304 -0.01452
Mg1 0.00032 -0.00060 -0.00105
Fe1 -0.00033 0.00048 0.00039
Zn1 0.00806 -0.01362 -0.03877
Br1 -0.00299 -0.00189 -0.00418
Br2 0.00376 0.00259 -0.01021
Br3 0.01086 0.00012 -0.00694
Br4 0.00262 -0.00187 -0.00112
Br5 -0.00071 0.00104 0.00044
Br6 0.00036 -0.00122 0.00098
Br7 0.00073 0.00060 0.00086
Br8 0.00053 -0.00158 -0.00087
Br9 0.00062 0.00295 0.00022
Br10 -0.00147 -0.00072 -0.00120
Br11 -0.00187 -0.00111 -0.00017
Br12 0.00193 0.00025 -0.00042
Br13 -0.00171 0.00455 -0.00445
Br14 -0.01092 -0.00315 -0.01143
Br15 -0.01439 -0.00404 0.08664
Br16 0.00081 0.00162 0.00069
Br17 0.00084 -0.00045 -0.00050
Br18 0.00039 -0.00032 0.00045
Ag1 -0.00121 0.00031 -0.00032
Ba1 0.00007 -0.00123 0.00092
Ba2 0.00637 0.00477 -0.00192
Ba3 -0.00191 0.01102 -0.00810
Ba4 -0.00003 -0.00034 0.00054
Ba5 -0.00073 0.00185 -0.00053

Br16 moved by 0.01500 0.00004 0.00000
Mg1 0.00556 -0.00697 -0.00157
Fe1 -0.00212 0.00052 -0.00144
Zn1 0.00044 -0.00306 -0.00060
Br1 0.00158 0.00082 0.00107
Br2 -0.00266 0.00015 0.00427
Br3 0.00181 -0.00104 0.00128
Br4 0.00833 0.00524 -0.00452
Br5 0.01181 0.00330 -0.00212
Br6 0.00667 -0.00857 0.00441
Br7 -0.00099 0.00171 0.00015
Br8 0.00339 -0.00249 -0.00226
Br9 0.00044 0.00173 0.00019
Br10 0.00026 -0.00048 0.00136
Br11 -0.00323 -0.00081 0.00007
Br12 0.00157 0.00064 0.00058
Br13 -0.00066 -0.00105 -0.00079
Br14 -0.00122 -0.00010 0.00012
Br15 0.00639 0.00184 -0.00392
Br16 -0.04972 0.00833 0.00350
Br17 -0.00045 -0.00090 0.00251
Br18 0.00047 -0.00001 0.00020
Ag1 -0.00252 0.00171 -0.00103
Ba1 0.00040 -0.00150 -0.00146
Ba2 -0.00219 -0.00180 0.00087
Ba3 0.00761 0.00378 0.00202
Ba4 0.00606 -0.00012 -0.00563
Ba5 0.00296 -0.00084 0.00273

Br16 moved by -0.01500 -0.00004 0.00000
Mg1 -0.00742 0.00605 0.00284
Fe1 -0.00135 0.00037 -0.00117
Zn1 -0.00105 -0.00025 -0.00237
Br1 0.00022 0.00102 0.00022
Br2 -0.00134 0.00112 0.00466
Br3 -0.00001 -0.00071 0.00105
Br4 -0.00634 0.00202 0.00534
Br5 -0.01274 -0.00309 0.00142
Br6 -0.00608 0.00752 -0.00317
Br7 0.00002 0.00090 0.00018
Br8 -0.00128 -0.00027 -0.00095
Br9 -0.00005 0.00276 0.00037
Br10 -0.00168 -0.00057 -0.00063
Br11 0.00044 -0.00093 0.00057
Br12 0.00130 0.00019 0.00012
Br13 -0.00114 -0.00043 0.00014
Br14 0.00123 -0.00003 0.00103
Br15 0.00278 -0.00533 -0.00277
Br16 0.04817 -0.01009 -0.00411
Br17 0.00109 -0.00077 -0.00033
Br18 0.00014 -0.00044 0.00079
Ag1 -0.00402 0.00053 -0.00125
Ba1 -0.00010 -0.00303 -0.00081
Ba2 0.00121 -0.00043 0.00089
Ba3 -0.00445 0.00118 -0.00516
Ba4 -0.00409 0.00141 0.00345
Ba5 -0.00344 0.00129 -0.00039

Br16 moved by -0.00146 0.01493 -0.00008
Mg1 -0.00755 0.01737 0.00774
Fe1 -0.00294 -0.00043 -0.00161
Zn1 -0.00128 -0.00089 -0.00064
Br1 0.00057 0.00123 0.00045
Br2 -0.00148 0.00317 0.00645
Br3 0.00088 -0.00072 0.00102
Br4 -0.00057 0.00215 0.00122
Br5 0.00122 -0.00106 -0.00090
Br6 -0.00869 0.00783 -0.00422
Br7 0.00100 0.00574 0.00057
Br8 -0.00093 0.00014 -0.00146
Br9 0.00000 0.00294 0.00042
Br10 -0.00118 -0.00121 0.00020
Br11 -0.00029 -0.00031 0.00563
Br12 0.00156 0.00010 0.00013
Br13 -0.00158 -0.00016 0.00030
Br14 0.00034 0.00081 -0.00088
Br15 0.00894 0.00412 -0.00394
Br16 0.01281 -0.04240 -0.00960
Br17 0.00049 -0.00149 0.00071
Br18 0.00056 -0.00005 0.00080
Ag1 -0.00301 -0.00092 -0.00090
Ba1 0.00028 -0.00304 -0.00061
Ba2 -0.00051 -0.00257 0.00064
Ba3 0.00118 0.00525 -0.00137
Ba4 0.00113 0.00238 -0.00165
Ba5 -0.00093 0.00199 0.00148

Br16 moved by 0.00146 -0.01493 0.00008
Mg1 0.00636 -0.01935 -0.00721
Fe1 -0.00050 0.00132 -0.00100
Zn1 0.00065 -0.00239 -0.00231
Br1 0.00122 0.00060 0.00085
Br2 -0.00251 -0.00186 0.00254
Br3 0.00093 -0.00105 0.00131
Br4 0.00235 0.00509 -0.00023
Br5 -0.00175 0.00143 0.00015
Br6 0.00945 -0.00890 0.00549
Br7 -0.00201 -0.00325 -0.00026
Br8 0.00300 -0.00292 -0.00173
Br9 0.00040 0.00152 0.00014
Br10 -0.00025 0.00018 0.00053
Br11 -0.00251 -0.00143 -0.00508
Br12 0.00130 0.00075 0.00057
Br13 -0.00021 -0.00132 -0.00095
Br14 -0.00034 -0.00092 0.00197
Br15 0.00036 -0.00752 -0.00277
Br16 -0.01524 0.04185 0.01009
Br17 0.00015 -0.00018 0.00146
Br18 0.00004 -0.00040 0.00019
Ag1 -0.00353 0.00316 -0.00140
Ba1 0.00001 -0.00152 -0.00167
Ba2 -0.00047 0.00031 0.00111
Ba3 0.00136 -0.00042 -0.00212
Ba4 0.00098 -0.00113 -0.00080
Ba5 0.00075 -0.00165 0.00112

Br16 moved by -0.00225 -0.00304 0.01452
Mg1 -0.00264 0.00367 0.00604
Fe1 -0.00375 -0.00139 -0.00386
Zn1 -0.00001 -0.00075 -0.00222
Br1 0.00140 0.00100 0.00123
Br2 -0.00166 0.00266 0.00556
Br3 0.00134 -0.00131 0.00133
Br4 -0.00456 0.00242 0.00363
Br5 -0.00308 -0.00085 -0.00166
Br6 0.00319 -0.00351 -0.00016
Br7 -0.00022 0.00219 -0.00020
Br8 0.00063 -0.00064 -0.00254
Br9 -0.00020 0.00350 0.00053
Br10 -0.00133 -0.00162 0.00169
Br11 0.00062 0.00343 0.01216
Br12 0.00157 0.00065 0.00058
Br13 -0.00126 -0.00043 -0.00030
Br14 -0.00047 -0.00139 0.00346
Br15 0.00337 -0.00365 -0.00403
Br16 0.00864 -0.00336 -0.04148
Br17 0.00151 -0.00191 0.00510
Br18 -0.00030 -0.00071 0.00238
Ag1 -0.00314 0.00073 -0.00057
Ba1 0.00049 -0.00200 -0.00261
Ba2 -0.00070 -0.00089 0.00156
Ba3 0.00233 0.00255 0.00108
Ba4 -0.00426 0.00172 0.00822
Ba5 0.00250 -0.00011 0.00509

Br16 moved by 0.00225 0.00304 -0.01452
Mg1 0.00080 -0.00454 -0.00465
Fe1 0.00035 0.00230 0.00126
Zn1 -0.00061 -0.00255 -0.00078
Br1 0.00038 0.00083 0.00004
Br2 -0.00233 -0.00135 0.00340
Br3 0.00048 -0.00044 0.00102
Br4 0.00647 0.00482 -0.00268
Br5 0.00252 0.00119 0.00088
Br6 -0.00265 0.00265 0.00128
Br7 -0.00075 0.00041 0.00054
Br8 0.00150 -0.00215 -0.00067
Br9 0.00058 0.00099 0.00004
Br10 -0.00012 0.00057 -0.00095
Br11 -0.00346 -0.00532 -0.01189
Br12 0.00129 0.00020 0.00013
Br13 -0.00054 -0.00105 -0.00034
Br14 0.00048 0.00131 -0.00237
Br15 0.00578 0.00008 -0.00265
Br16 -0.00971 0.00152 0.04088
Br17 -0.00082 0.00021 -0.00280
Br18 0.00090 0.00025 -0.00140
Ag1 -0.00340 0.00151 -0.00171
Ba1 -0.00021 -0.00253 0.00035
Ba2 -0.00027 -0.00135 0.00019
Ba3 0.00026 0.00231 -0.00450
Ba4 0.00593 -0.00035 -0.01001
Ba5 -0.00284 0.00049 -0.00260

Br17 moved by 0.01500 0.00004 0.00000
Mg1 0.00039 -0.00087 0.00141
Fe1 -0.00370 0.00107 -0.00086
Zn1 0.00196 -0.00176 -0.00091
Br1 0.00150 0.00086 0.00076
Br2 -0.00267 -0.00239 0.00476
Br3 0.00266 0.00168 0.00492
Br4 0.00037 0.00322 0.00119
Br5 0.00094 0.00048 0.00016
Br6 0.00026 -0.00232 -0.00219
Br7 -0.00057 0.00124 0.00004
Br8 0.00240 -0.00195 -0.00054
Br9 0.00042 0.00166 0.00005
Br10 0.01188 -0.00112 0.00084
Br11 -0.00052 0.00014 -0.00042
Br12 0.00196 0.00033 0.00029
Br13 -0.00100 -0.00088 -0.00028
Br14 0.00645 -0.00273 -0.00628
Br15 0.00403 -0.00123 -0.00386
Br16 -0.00150 -0.00084 0.00090
Br17 -0.05754 0.01165 0.00511
Br18 0.00249 0.00226 0.00073
Ag1 -0.00296 0.00108 -0.00136
Ba1 0.00147 -0.00740 -0.00053
Ba2 -0.00126 -0.00125 0.00038
Ba3 0.00975 0.00694 -0.01169
Ba4 0.02428 -0.00775 0.00686
Ba5 -0.00150 -0.00013 0.00049

Br17 moved by -0.01500 -0.00004 0.00000
Mg1 -0.00232 0.00022 0.00001
Fe1 0.00027 -0.00016 -0.00175
Zn1 -0.00261 -0.00151 -0.00195
Br1 0.00028 0.00097 0.00053
Br2 -0.00129 0.00365 0.00421
Br3 -0.00087 -0.00342 -0.00255
Br4 0.00143 0.00404 -0.00028
Br5 -0.00152 -0.00015 -0.00094
Br6 0.00028 0.00141 0.00337
Br7 -0.00042 0.00133 0.00029
Br8 -0.00028 -0.00082 -0.00270
Br9 -0.00004 0.00283 0.00051
Br10 -0.01295 0.00000 -0.00007
Br11 -0.00230 -0.00193 0.00099
Br12 0.00090 0.00051 0.00041
Br13 -0.00079 -0.00060 -0.00038
Br14 -0.00652 0.00269 0.00757
Br15 0.00513 -0.00231 -0.00285
Br16 0.00004 -0.00104 -0.00129
Br17 0.05922 -0.01411 -0.00217
Br18 -0.00190 -0.00276 0.00023
Ag1 -0.00358 0.00116 -0.00094
Ba1 -0.00126 0.00290 -0.00175
Ba2 0.00030 -0.00098 0.00138
Ba3 -0.00699 -0.00191 0.00781
Ba4 -0.02354 0.00950 -0.00983
Ba5 0.00134 0.00047 0.00212

Br17 moved by -0.00146 0.01493 -0.00008
Mg1 -0.00217 0.00036 0.00099
Fe1 -0.00203 -0.00055 -0.00092
Zn1 -0.00043 -0.00023 -0.00299
Br1 0.00033 0.00126 0.00114
Br2 -0.00435 0.01356 0.00217
Br3 0.00414 0.00148 0.00534
Br4 0.00076 0.00323 -0.00292
Br5 -0.00033 -0.00078 -0.00112
Br6 -0.00142 0.00145 0.00544
Br7 -0.00017 0.00175 0.00013
Br8 0.00122 -0.00076 -0.00189
Br9 -0.00006 0.00327 0.00040
Br10 -0.00431 -0.00218 0.00086
Br11 -0.00025 -0.00011 -0.00074
Br12 0.00088 0.00037 -0.00011
Br13 -0.00072 0.00002 -0.00159
Br14 -0.00514 0.00017 0.00441
Br15 0.00467 -0.00134 -0.00361
Br16 -0.00073 -0.00161 -0.00155
Br17 0.01886 -0.05894 0.01018
Br18 0.00249 0.00202 0.00124
Ag1 -0.00292 0.00063 -0.00041
Ba1 -0.00585 0.02615 -0.00516
Ba2 0.00030 -0.00206 0.00035
Ba3 0.00509 0.00651 -0.00665
Ba4 -0.00816 0.00485 -0.00493
Ba5 0.00028 0.00147 0.00192

Br17 moved by 0.00146 -0.01493 0.00008
Mg1 0.00028 -0.00103 0.00042
Fe1 -0.00141 0.00145 -0.00169
Zn1 -0.00020 -0.00306 0.00012
Br1 0.00147 0.00057 0.00014
Br2 0.00024 -0.01199 0.00662
Br3 -0.00229 -0.00324 -0.00296
Br4 0.00104 0.00404 0.00390
Br5 -0.00024 0.00113 0.00037
Br6 0.00201 -0.00237 -0.00434
Br7 -0.00082 0.00082 0.00020
Br8 0.00090 -0.00206 -0.00130
Br9 0.00044 0.00120 0.00016
Br10 0.00287 0.00117 -0.00013
Br11 -0.00258 -0.00166 0.00131
Br12 0.00200 0.00048 0.00082
Br13 -0.00108 -0.00151 0.00097
Br14 0.00515 -0.00033 -0.00328
Br15 0.00451 -0.00222 -0.00310
Br16 -0.00073 -0.00026 0.00119
Br17 -0.01840 0.05894 -0.00806
Br18 -0.00194 -0.00248 -0.00028
Ag1 -0.00360 0.00162 -0.00186
Ba1 0.00652 -0.03256 0.00316
Ba2 -0.00128 -0.00017 0.00141
Ba3 -0.00247 -0.00168 0.00308
Ba4 0.01007 -0.00362 0.00244
Ba5 -0.00045 -0.00115 0.00069

Br17 moved by -0.00225 -0.00304 0.01452
Mg1 -0.00072 -0.00045 -0.00167
Fe1 -0.00133 0.00079 0.00006
Zn1 0.00017 -0.00434 -0.00731
Br1 0.00102 0.00067 0.00013
Br2 -0.00100 -0.00531 0.00446
Br3 0.00494 0.00285 0.00483
Br4 0.00188 0.00062 0.00960
Br5 -0.00057 0.00080 0.00068
Br6 -0.00185 0.00370 0.00562
Br7 -0.00029 0.00145 0.00064
Br8 0.00011 -0.00225 -0.00090
Br9 0.00040 0.00185 0.00020
Br10 -0.00086 0.00053 -0.00142
Br11 -0.00269 -0.00210 0.00141
Br12 0.00158 0.00041 0.00028
Br13 -0.00103 -0.00101 0.00067
Br14 -0.01034 0.00321 0.00678
Br15 0.00469 -0.00221 -0.00166
Br16 0.00075 -0.00101 0.00397
Br17 0.00962 0.01770 -0.04130
Br18 0.00057 -0.00007 -0.00021
Ag1 -0.00343 0.00124 -0.00166
Ba1 0.00146 -0.00946 0.00135
Ba2 0.00014 -0.00166 -0.00031
Ba3 -0.00977 -0.00505 0.01276
Ba4 0.00701 -0.00205 0.00318
Ba5 -0.00047 0.00114 -0.00020

Br17 moved by 0.00225 0.00304 -0.01452
Mg1 -0.00118 -0.00018 0.00310
Fe1 -0.00211 0.00010 -0.00263
Zn1 -0.00079 0.00103 0.00441
Br1 0.00077 0.00116 0.00116
Br2 -0.00301 0.00662 0.00451
Br3 -0.00305 -0.00454 -0.00247
Br4 -0.00001 0.00650 -0.00837
Br5 0.00002 -0.00047 -0.00142
Br6 0.00245 -0.00470 -0.00450
Br7 -0.00069 0.00112 -0.00030
Br8 0.00205 -0.00054 -0.00230
Br9 0.00000 0.00262 0.00036
Br10 -0.00062 -0.00157 0.00215
Br11 -0.00015 0.00030 -0.00085
Br12 0.00128 0.00044 0.00041
Br13 -0.00076 -0.00047 -0.00134
Br14 0.01010 -0.00323 -0.00556
Br15 0.00447 -0.00132 -0.00504
Br16 -0.00226 -0.00084 -0.00445
Br17 -0.00964 -0.01982 0.04404
Br18 0.00006 -0.00034 0.00119
Ag1 -0.00310 0.00099 -0.00065
Ba1 -0.00115 0.00484 -0.00365
Ba2 -0.00112 -0.00058 0.00206
Ba3 0.01311 0.01037 -0.01710
Ba4 -0.00496 0.00331 -0.00556
Ba5 0.00030 -0.00080 0.00282

Br18 moved by 0.01500 0.00004 0.00000
Mg1 -0.00154 -0.00124 0.00201
Fe1 0.02112 0.01255 -0.02105
Zn1 0.00001 -0.00168 -0.00188
Br1 0.01579 0.00722 0.00050
Br2 0.00078 -0.00258 0.00591
Br3 0.00125 -0.00075 0.00126
Br4 0.00088 0.00354 0.00055
Br5 0.00108 -0.00222 0.00139
Br6 0.00275 0.00028 -0.00044
Br7 -0.00126 0.00190 -0.00456
Br8 0.00043 -0.00142 -0.00151
Br9 -0.00063 0.00443 0.00005
Br10 0.00211 -0.00373 -0.00057
Br11 -0.00549 -0.00111 -0.00120
Br12 0.00344 -0.00054 -0.00061
Br13 -0.00054 -0.00089 0.00002
Br14 -0.00080 0.00015 0.00030
Br15 0.00480 -0.00166 -0.00338
Br16 -0.00057 -0.00066 -0.00074
Br17 0.00253 0.00165 0.00223
Br18 -0.04644 -0.01351 0.02610
Ag1 -0.00304 0.00100 -0.00100
Ba1 -0.00060 -0.00139 -0.00117
Ba2 -0.00027 -0.00119 -0.00062
Ba3 -0.00021 0.00197 -0.00170
Ba4 0.00407 -0.00074 -0.00220
Ba5 0.00034 0.00066 0.00231

Br18 moved by -0.01500 -0.00004 0.00000
Mg1 -0.00035 0.00058 -0.00055
Fe1 -0.02527 -0.01233 0.01979
Zn1 -0.00064 -0.00162 -0.00108
Br1 -0.01436 -0.00559 0.00082
Br2 -0.00476 0.00379 0.00305
Br3 0.00056 -0.00101 0.00108
Br4 0.00093 0.00370 0.00042
Br5 -0.00163 0.00259 -0.00217
Br6 -0.00212 -0.00116 0.00158
Br7 0.00023 0.00068 0.00489
Br8 0.00170 -0.00137 -0.00168
Br9 0.00103 0.00006 0.00049
Br10 -0.00359 0.00274 0.00133
Br11 0.00267 -0.00065 0.00159
Br12 -0.00056 0.00137 0.00131
Br13 -0.00125 -0.00059 -0.00067
Br14 0.00080 -0.00027 0.00083
Br15 0.00436 -0.00189 -0.00332
Br16 -0.00090 -0.00121 0.00034
Br17 -0.00186 -0.00327 -0.00001
Br18 0.04775 0.01388 -0.02641
Ag1 -0.00346 0.00120 -0.00133
Ba1 0.00118 -0.00317 -0.00094
Ba2 -0.00077 -0.00107 0.00231
Ba3 0.00274 0.00287 -0.00176
Ba4 -0.00195 0.00204 -0.00020
Ba5 -0.00051 -0.00032 0.00029

Br18 moved by -0.00146 0.01493 -0.00008
Mg1 -0.00122 0.00019 0.00115
Fe1 0.00666 0.01384 -0.01256
Zn1 -0.00033 -0.00199 -0.00209
Br1 0.00582 0.00118 0.00083
Br2 -0.00398 0.00424 0.00317
Br3 0.00107 -0.00054 0.00143
Br4 0.00072 0.00363 0.00024
Br5 -0.00313 0.00322 -0.00374
Br6 0.00064 -0.00080 0.00042
Br7 -0.00040 -0.00024 0.00236
Br8 0.00185 0.00099 -0.00068
Br9 0.00177 0.00947 -0.00382
Br10 -0.00344 0.00109 0.00193
Br11 -0.00137 -0.00363 0.00250
Br12 0.00271 -0.00032 -0.00125
Br13 -0.00064 -0.00079 -0.00060
Br14 0.00001 -0.00015 0.00093
Br15 0.00465 -0.00162 -0.00319
Br16 -0.00053 -0.00077 -0.00058
Br17 0.00262 0.00144 0.00205
Br18 -0.00872 -0.03142 0.01342
Ag1 -0.00494 0.00387 0.00031
Ba1 -0.00192 0.00020 -0.00226
Ba2 0.00003 -0.00005 0.00150
Ba3 0.00150 0.00109 -0.00132
Ba4 0.00070 -0.00219 -0.00130
Ba5 -0.00014 0.00010 0.00115

Br18 moved by 0.00146 -0.01493 0.00008
Mg1 -0.00068 -0.00083 0.00031
Fe1 -0.01029 -0.01278 0.01018
Zn1 -0.00030 -0.00132 -0.00088
Br1 -0.00400 0.00069 0.00046
Br2 0.00004 -0.00300 0.00579
Br3 0.00074 -0.00121 0.00092
Br4 0.00109 0.00362 0.00072
Br5 0.00249 -0.00282 0.00290
Br6 -0.00008 -0.00011 0.00076
Br7 -0.00059 0.00280 -0.00200
Br8 0.00025 -0.00384 -0.00257
Br9 -0.00143 -0.00512 0.00450
Br10 0.00195 -0.00211 -0.00116
Br11 -0.00145 0.00184 -0.00209
Br12 0.00014 0.00115 0.00195
Br13 -0.00115 -0.00069 -0.00006
Br14 -0.00001 0.00003 0.00021
Br15 0.00451 -0.00192 -0.00350
Br16 -0.00093 -0.00110 0.00017
Br17 -0.00193 -0.00308 0.00017
Br18 0.00951 0.03082 -0.01246
Ag1 -0.00144 -0.00176 -0.00277
Ba1 0.00220 -0.00470 -0.00002
Ba2 -0.00101 -0.00217 0.00024
Ba3 0.00105 0.00373 -0.00214
Ba4 0.00136 0.00363 -0.00109
Ba5 -0.00004 0.00024 0.00146

Br18 moved by -0.00225 -0.00304 0.01452
Mg1 -0.00112 0.00219 -0.00265
Fe1 -0.03072 -0.02080 0.03871
Zn1 -0.00077 -0.00183 -0.00143
Br1 -0.00435 -0.00078 -0.00253
Br2 -0.00356 0.00185 0.00300
Br3 0.00071 -0.00082 0.00138
Br4 0.00131 0.00393 0.00101
Br5 0.00254 -0.00320 0.00264
Br6 -0.00182 -0.00101 0.00143
Br7 -0.00183 0.00042 0.01038
Br8 0.00168 -0.00049 -0.00121
Br9 -0.00061 -0.00450 0.00268
Br10 -0.00200 0.00152 0.00001
Br11 0.00147 0.00138 0.02529
Br12 0.00002 0.00138 0.00241
Br13 -0.00086 -0.00121 0.00038
Br14 0.00063 -0.00010 0.00071
Br15 0.00456 -0.00175 -0.00332
Br16 -0.00108 -0.00072 0.00188
Br17 -0.00029 -0.00098 0.00021
Br18 0.03659 0.02374 -0.07971
Ag1 -0.00316 0.00099 -0.00222
Ba1 0.00418 -0.00308 0.00338
Ba2 -0.00324 -0.00205 -0.00158
Ba3 0.00116 0.00307 -0.00124
Ba4 -0.00021 0.00377 0.00119
Ba5 0.00077 -0.00092 -0.00078

Br18 moved by 0.00225 0.00304 -0.01452
Mg1 -0.00081 -0.00282 0.00407
Fe1 0.02492 0.02031 -0.03897
Zn1 0.00014 -0.00148 -0.00152
Br1 0.00615 0.00263 0.00377
Br2 -0.00045 -0.00055 0.00595
Br3 0.00110 -0.00094 0.00095
Br4 0.00050 0.00332 -0.00005
Br5 -0.00317 0.00361 -0.00341
Br6 0.00242 0.00011 -0.00025
Br7 0.00089 0.00211 -0.01034
Br8 0.00046 -0.00231 -0.00199
Br9 0.00099 0.00885 -0.00209
Br10 0.00057 -0.00256 0.00072
Br11 -0.00422 -0.00302 -0.02402
Br12 0.00282 -0.00052 -0.00168
Br13 -0.00093 -0.00027 -0.00104
Br14 -0.00061 -0.00002 0.00042
Br15 0.00460 -0.00180 -0.00338
Br16 -0.00038 -0.00113 -0.00226
Br17 0.00091 -0.00074 0.00198
Br18 -0.03382 -0.02285 0.07797
Ag1 -0.00333 0.00120 -0.00007
Ba1 -0.00375 -0.00148 -0.00559
Ba2 0.00226 -0.00018 0.00332
Ba3 0.00139 0.00177 -0.00225
Ba4 0.00229 -0.00247 -0.00363
Ba5 -0.00093 0.00124 0.00339

Ag1 moved by 0.01500 0.00004 0.00000
Mg1 -0.00380 -0.00091 -0.00077
Fe1 0.00054 0.00111 -0.00287
Zn1 0.00016 -0.00301 -0.00568
Br1 -0.00024 0.00095 0.00048
Br2 0.00655 -0.00896 0.02340
Br3 -0.00058 -0.00102 0.00150
Br4 0.00036 0.00432 0.00089
Br5 -0.00074 -0.00076 -0.00049
Br6 0.00017 -0.00173 0.00097
Br7 0.00688 -0.00926 0.01681
Br8 0.00480 0.00099 -0.00200
Br9 0.00012 0.00218 0.00048
Br10 -0.00112 -0.00032 0.00027
Br11 -0.00110 -0.00072 0.00055
Br12 0.00110 0.00039 0.00041
Br13 -0.00062 -0.00115 -0.00016
Br14 0.00130 0.00025 0.00129
Br15 0.00932 -0.00275 -0.00513
Br16 0.00002 -0.00060 0.00013
Br17 0.00063 -0.00047 0.00105
Br18 0.00050 -0.00192 0.00027
Ag1 -0.03120 0.02209 -0.03270
Ba1 -0.00026 -0.00103 -0.00003
Ba2 0.00445 -0.00099 0.00186
Ba3 0.00484 0.00199 -0.00122
Ba4 -0.00145 0.00022 -0.00280
Ba5 -0.00063 0.00112 0.00347

Ag1 moved by -0.01500 -0.00004 0.00000
Mg1 0.00184 0.00023 0.00219
Fe1 -0.00396 -0.00020 0.00029
Zn1 -0.00080 -0.00030 0.00265
Br1 0.00203 0.00087 0.00079
Br2 -0.01056 0.00996 -0.01390
Br3 0.00239 -0.00075 0.00086
Br4 0.00145 0.00294 0.00009
Br5 0.00016 0.00112 -0.00026
Br6 0.00040 0.00082 0.00021
Br7 -0.00778 0.01216 -0.01683
Br8 -0.00313 -0.00410 -0.00120
Br9 0.00027 0.00230 0.00007
Br10 -0.00031 -0.00072 0.00047
Br11 -0.00171 -0.00103 -0.00002
Br12 0.00176 0.00046 0.00028
Br13 -0.00116 -0.00033 -0.00048
Br14 -0.00129 -0.00037 -0.00015
Br15 0.00032 -0.00095 -0.00178
Br16 -0.00148 -0.00126 -0.00051
Br17 0.00002 -0.00122 0.00115
Br18 0.00008 0.00153 0.00076
Ag1 0.02457 -0.01947 0.03040
Ba1 0.00053 -0.00355 -0.00224
Ba2 -0.00537 -0.00120 -0.00014
Ba3 -0.00232 0.00283 -0.00221
Ba4 0.00358 0.00105 0.00040
Ba5 0.00048 -0.00079 -0.00088

Ag1 moved by -0.00146 0.01493 -0.00008
Mg1 0.00078 0.00376 -0.00075
Fe1 -0.00403 -0.00134 0.00051
Zn1 -0.00050 -0.00083 0.00044
Br1 0.00161 0.00149 0.00099
Br2 -0.01249 0.01349 -0.01718
Br3 0.00147 -0.00060 0.00072
Br4 0.00091 0.00303 0.00021
Br5 -0.00039 -0.00092 -0.00042
Br6 -0.00009 -0.00151 0.00095
Br7 -0.01053 0.01681 -0.02347
Br8 0.00104 -0.00143 -0.00095
Br9 -0.00013 0.00324 0.00082
Br10 -0.00061 -0.00114 0.00029
Br11 -0.00154 -0.00116 -0.00022
Br12 0.00175 0.00002 0.00053
Br13 -0.00168 -0.00043 0.00051
Br14 -0.00041 -0.00010 0.00000
Br15 0.00298 -0.00110 -0.00240
Br16 -0.00021 -0.00296 -0.00095
Br17 0.00026 -0.00138 0.00112
Br18 0.00013 0.00280 0.00104
Ag1 0.02050 -0.03356 0.03881
Ba1 0.00110 -0.00359 0.00032
Ba2 -0.00278 -0.00369 0.00095
Ba3 0.00111 0.00586 -0.00240
Ba4 0.00182 0.00377 -0.00250
Ba5 -0.00003 0.00147 0.00303

Ag1 moved by 0.00146 -0.01493 0.00008
Mg1 -0.00272 -0.00442 0.00213
Fe1 0.00059 0.00222 -0.00307
Zn1 -0.00013 -0.00247 -0.00340
Br1 0.00019 0.00034 0.00029
Br2 0.00884 -0.01229 0.02687
Br3 0.00034 -0.00117 0.00163
Br4 0.00090 0.00421 0.00076
Br5 -0.00018 0.00126 -0.00033
Br6 0.00067 0.00061 0.00024
Br7 0.00905 -0.01374 0.02270
Br8 0.00107 -0.00136 -0.00228
Br9 0.00052 0.00124 -0.00026
Br10 -0.00082 0.00009 0.00045
Br11 -0.00127 -0.00060 0.00075
Br12 0.00111 0.00083 0.00017
Br13 -0.00011 -0.00105 -0.00116
Br14 0.00042 -0.00003 0.00114
Br15 0.00622 -0.00243 -0.00433
Br16 -0.00125 0.00109 0.00057
Br17 0.00040 -0.00030 0.00107
Br18 0.00039 -0.00313 0.00005
Ag1 -0.02683 0.03526 -0.04082
Ba1 -0.00080 -0.00097 -0.00256
Ba2 0.00184 0.00145 0.00078
Ba3 0.00144 -0.00101 -0.00105
Ba4 0.00027 -0.00251 0.00011
Ba5 -0.00014 -0.00113 -0.00044

Ag1 moved by -0.00225 -0.00304 0.01452
Mg1 -0.00388 -0.00432 0.00176
Fe1 -0.00319 0.00033 0.00168
Zn1 -0.00065 -0.00094 0.00088
Br1 0.00074 0.00070 0.00067
Br2 0.01579 -0.01802 0.03916
Br3 0.00104 -0.00102 0.00050
Br4 0.00111 0.00313 0.00009
Br5 -0.00028 0.00088 0.00024
Br6 0.00044 -0.00026 0.00147
Br7 0.01333 -0.01850 0.02942
Br8 0.00087 -0.00127 -0.00125
Br9 0.00091 0.00201 -0.00030
Br10 -0.00035 -0.00054 0.00001
Br11 -0.00152 -0.00058 -0.00095
Br12 0.00138 0.00071 -0.00084
Br13 -0.00007 -0.00035 -0.00178
Br14 0.00003 -0.00024 -0.00066
Br15 0.00473 -0.00177 -0.00398
Br16 -0.00086 -0.00032 0.00055
Br17 0.00008 -0.00011 0.00071
Br18 0.00043 0.00100 -0.00031
Ag1 -0.03408 0.03983 -0.06407
Ba1 0.00146 0.00033 0.00114
Ba2 0.00068 -0.00152 -0.00062
Ba3 0.00201 0.00158 -0.00375
Ba4 -0.00071 -0.00140 -0.00102
Ba5 0.00053 0.00067 0.00126

Ag1 moved by 0.00225 0.00304 -0.01452
Mg1 0.00197 0.00369 -0.00033
Fe1 -0.00026 0.00058 -0.00426
Zn1 0.00003 -0.00237 -0.00385
Br1 0.00105 0.00113 0.00062
Br2 -0.01855 0.01815 -0.02841
Br3 0.00078 -0.00074 0.00184
Br4 0.00070 0.00412 0.00088
Br5 -0.00028 -0.00054 -0.00100
Br6 0.00013 -0.00063 -0.00028
Br7 -0.01533 0.02239 -0.03051
Br8 0.00127 -0.00150 -0.00197
Br9 -0.00051 0.00247 0.00086
Br10 -0.00108 -0.00051 0.00072
Br11 -0.00129 -0.00118 0.00149
Br12 0.00148 0.00014 0.00154
Br13 -0.00173 -0.00113 0.00113
Br14 -0.00003 0.00011 0.00179
Br15 0.00445 -0.00181 -0.00268
Br16 -0.00061 -0.00155 -0.00093
Br17 0.00057 -0.00157 0.00149
Br18 0.00014 -0.00140 0.00128
Ag1 0.02729 -0.03782 0.06137
Ba1 -0.00116 -0.00487 -0.00340
Ba2 -0.00164 -0.00071 0.00237
Ba3 0.00053 0.00325 0.00028
Ba4 0.00280 0.00265 -0.00140
Ba5 -0.00070 -0.00035 0.00135

Ba1 moved by 0.01500 0.00004 0.00000
Mg1 -0.00200 0.00054 -0.00296
Fe1 0.01577 0.00408 -0.00183
Zn1 -0.00097 -0.00191 -0.00247
Br1 0.00838 -0.00517 -0.00648
Br2 -0.00099 0.00341 0.00582
Br3 0.00164 -0.00051 0.00114
Br4 0.00208 0.00390 0.00065
Br5 -0.00050 0.00011 -0.00081
Br6 0.00177 -0.00034 0.00033
Br7 -0.00087 0.00119 -0.00010
Br8 0.00029 -0.00140 -0.00150
Br9 -0.00137 0.00225 0.00007
Br10 -0.00390 -0.00313 0.00083
Br11 -0.00165 -0.00291 -0.00214
Br12 0.00700 -0.00192 0.00743
Br13 0.00079 0.00131 -0.00308
Br14 -0.00046 0.00013 0.00072
Br15 0.00499 -0.00184 -0.00323
Br16 -0.00049 -0.00078 0.00023
Br17 0.00173 -0.00686 0.00139
Br18 -0.00074 -0.00234 0.00392
Ag1 -0.00364 0.00204 0.00036
Ba1 -0.03237 0.00735 0.00099
Ba2 -0.00017 -0.00135 0.00064
Ba3 -0.00062 0.00286 -0.00200
Ba4 0.00406 -0.00009 -0.00105
Ba5 0.00223 0.00135 0.00316

Ba1 moved by -0.01500 -0.00004 0.00000
Mg1 0.00016 -0.00121 0.00443
Fe1 -0.01919 -0.00321 -0.00077
Zn1 0.00035 -0.00142 -0.00050
Br1 -0.00600 0.00671 0.00742
Br2 -0.00297 -0.00209 0.00312
Br3 0.00019 -0.00124 0.00120
Br4 -0.00027 0.00335 0.00031
Br5 -0.00006 0.00023 0.00006
Br6 -0.00123 -0.00057 0.00087
Br7 -0.00013 0.00138 0.00044
Br8 0.00183 -0.00140 -0.00170
Br9 0.00176 0.00226 0.00050
Br10 0.00249 0.00207 -0.00009
Br11 -0.00148 0.00123 0.00284
Br12 -0.00362 0.00266 -0.00637
Br13 -0.00252 -0.00274 0.00238
Br14 0.00044 -0.00026 0.00042
Br15 0.00418 -0.00170 -0.00346
Br16 -0.00099 -0.00110 -0.00064
Br17 -0.00101 0.00512 0.00081
Br18 0.00102 0.00192 -0.00310
Ag1 -0.00286 0.00019 -0.00264
Ba1 0.03193 -0.01164 -0.00326
Ba2 -0.00084 -0.00089 0.00109
Ba3 0.00312 0.00196 -0.00147
Ba4 -0.00190 0.00136 -0.00137
Ba5 -0.00241 -0.00099 -0.00052

Ba1 moved by -0.00146 0.01493 -0.00008
Mg1 0.00024 -0.00418 -0.00193
Fe1 -0.00584 -0.00426 -0.00267
Zn1 -0.00098 0.00359 0.00284
Br1 -0.00287 0.00475 0.00474
Br2 -0.00130 0.01239 0.00818
Br3 0.00048 -0.00282 0.00029
Br4 0.00136 0.00397 -0.00047
Br5 -0.00082 0.00088 0.00003
Br6 0.00064 0.00133 0.00243
Br7 -0.00084 0.00129 0.00075
Br8 0.00010 -0.00273 -0.00193
Br9 -0.00034 0.00223 0.00014
Br10 -0.00411 -0.00116 0.00028
Br11 -0.00158 0.00123 0.00104
Br12 0.00044 0.00243 -0.00118
Br13 0.00037 0.00984 -0.00849
Br14 0.00097 -0.00082 -0.00041
Br15 0.00554 -0.00327 -0.00457
Br16 0.00001 -0.00163 0.00003
Br17 -0.00522 0.02957 -0.00121
Br18 0.00127 0.00253 -0.00003
Ag1 -0.00198 -0.00014 0.00130
Ba1 0.01314 -0.06803 0.00507
Ba2 -0.00145 -0.00173 -0.00005
Ba3 0.00205 0.00803 -0.00397
Ba4 -0.00023 0.00640 -0.00321
Ba5 0.00093 0.00031 0.00299

Ba1 moved by 0.00146 -0.01493 0.00008
Mg1 -0.00213 0.00353 0.00336
Fe1 0.00239 0.00519 0.00008
Zn1 0.00035 -0.00690 -0.00574
Br1 0.00480 -0.00294 -0.00354
Br2 -0.00286 -0.01208 0.00032
Br3 0.00132 0.00105 0.00203
Br4 0.00045 0.00335 0.00151
Br5 0.00025 -0.00052 -0.00077
Br6 -0.00010 -0.00220 -0.00127
Br7 -0.00015 0.00128 -0.00042
Br8 0.00204 -0.00007 -0.00127
Br9 0.00074 0.00221 0.00042
Br10 0.00266 0.00016 0.00045
Br11 -0.00124 -0.00298 -0.00048
Br12 0.00244 -0.00156 0.00188
Br13 -0.00224 -0.01151 0.00827
Br14 -0.00094 0.00070 0.00152
Br15 0.00361 -0.00029 -0.00211
Br16 -0.00148 -0.00023 -0.00040
Br17 0.00548 -0.02932 0.00313
Br18 -0.00066 -0.00296 0.00101
Ag1 -0.00456 0.00241 -0.00362
Ba1 -0.01235 0.06251 -0.00700
Ba2 0.00047 -0.00048 0.00181
Ba3 0.00053 -0.00318 0.00044
Ba4 0.00227 -0.00515 0.00077
Ba5 -0.00110 -0.00001 -0.00038

Ba1 moved by -0.00225 -0.00304 0.01452
Mg1 -0.00317 0.00034 0.01127
Fe1 -0.00363 -0.00089 -0.01370
Zn1 -0.00148 0.00025 -0.00330
Br1 -0.00406 0.00460 0.00685
Br2 -0.00133 0.00331 0.00657
Br3 0.00045 -0.00067 0.00152
Br4 0.00148 0.00238 0.00195
Br5 0.00003 0.00049 -0.00175
Br6 -0.00124 -0.00102 0.00125
Br7 -0.00027 0.00189 -0.00142
Br8 0.00087 -0.00151 -0.00250
Br9 0.00058 0.00247 0.00104
Br10 0.00078 0.00000 0.00239
Br11 -0.00167 -0.00005 0.00418
Br12 0.00486 -0.00047 0.00705
Br13 -0.00448 -0.01575 0.01427
Br14 0.00009 -0.00002 0.00143
Br15 0.00500 -0.00209 -0.00520
Br16 -0.00124 -0.00036 -0.00174
Br17 0.00177 -0.00973 0.00328
Br18 0.00012 -0.00150 0.00422
Ag1 -0.00240 0.00273 0.00086
Ba1 0.00504 0.01547 -0.04766
Ba2 0.00020 -0.00102 0.00646
Ba3 0.00005 -0.00069 0.00144
Ba4 0.00255 -0.00018 -0.00116
Ba5 0.00111 0.00202 0.00242

Ba1 moved by 0.00225 0.00304 -0.01452
Mg1 0.00118 -0.00095 -0.00982
Fe1 0.00020 0.00180 0.01106
Zn1 0.00084 -0.00355 0.00031
Br1 0.00606 -0.00288 -0.00565
Br2 -0.00268 -0.00204 0.00238
Br3 0.00136 -0.00108 0.00082
Br4 0.00033 0.00494 -0.00076
Br5 -0.00061 -0.00015 0.00099
Br6 0.00190 0.00029 -0.00067
Br7 -0.00069 0.00069 0.00175
Br8 0.00126 -0.00128 -0.00072
Br9 -0.00019 0.00200 -0.00048
Br10 -0.00220 -0.00103 -0.00166
Br11 -0.00124 -0.00169 -0.00354
Br12 -0.00187 0.00129 -0.00625
Br13 0.00248 0.01342 -0.01383
Br14 -0.00008 -0.00010 -0.00029
Br15 0.00418 -0.00146 -0.00150
Br16 -0.00021 -0.00153 0.00135
Br17 -0.00114 0.00814 -0.00102
Br18 0.00042 0.00105 -0.00327
Ag1 -0.00414 -0.00051 -0.00313
Ba1 -0.00479 -0.01945 0.04453
Ba2 -0.00112 -0.00123 -0.00468
Ba3 0.00248 0.00558 -0.00487
Ba4 -0.00043 0.00143 -0.00124
Ba5 -0.00127 -0.00169 0.00018

Ba2 moved by 0.01500 0.00004 0.00000
Mg1 0.00924 0.00132 0.00140
Fe1 -0.00484 -0.00071 -0.00112
Zn1 -0.00125 0.00028 0.00383
Br1 0.00400 0.00263 -0.00193
Br2 -0.00293 0.00019 0.00479
Br3 0.00409 -0.00134 -0.00054
Br4 0.00177 0.00369 -0.00008
Br5 0.00109 0.00414 0.00009
Br6 0.00290 -0.00185 -0.00128
Br7 0.01640 0.00006 -0.00725
Br8 0.00363 -0.00282 -0.00115
Br9 0.00044 0.00192 0.00039
Br10 -0.00016 -0.00075 0.00054
Br11 -0.00248 -0.00076 -0.00011
Br12 0.00186 0.00044 0.00094
Br13 0.00480 0.00009 0.00462
Br14 -0.00207 -0.00034 -0.00034
Br15 0.01785 0.00977 -0.00578
Br16 -0.00243 -0.00114 -0.00072
Br17 -0.00046 -0.00013 0.00177
Br18 0.00058 0.00032 -0.00221
Ag1 0.00165 -0.00074 0.00045
Ba1 0.00049 -0.00320 -0.00059
Ba2 -0.05535 -0.01356 0.00760
Ba3 -0.00208 0.00201 -0.00289
Ba4 0.00295 0.00083 0.00037
Ba5 0.00030 -0.00037 -0.00079

Ba2 moved by -0.01500 -0.00004 0.00000
Mg1 -0.01113 -0.00189 0.00000
Fe1 0.00133 0.00160 -0.00148
Zn1 0.00066 -0.00359 -0.00683
Br1 -0.00219 -0.00080 0.00322
Br2 -0.00107 0.00109 0.00415
Br3 -0.00232 -0.00039 0.00294
Br4 0.00003 0.00355 0.00105
Br5 -0.00172 -0.00385 -0.00084
Br6 -0.00274 0.00111 0.00263
Br7 -0.01608 0.00256 0.00725
Br8 -0.00142 -0.00008 -0.00200
Br9 -0.00005 0.00255 0.00018
Br10 -0.00127 -0.00030 0.00020
Br11 -0.00032 -0.00101 0.00067
Br12 0.00103 0.00039 -0.00023
Br13 -0.00700 -0.00149 -0.00563
Br14 0.00208 0.00022 0.00148
Br15 -0.00920 -0.01394 -0.00083
Br16 0.00097 -0.00076 0.00033
Br17 0.00111 -0.00156 0.00042
Br18 0.00008 -0.00075 0.00318
Ag1 -0.00818 0.00294 -0.00271
Ba1 -0.00019 -0.00134 -0.00167
Ba2 0.05432 0.01179 -0.00549
Ba3 0.00466 0.00283 -0.00057
Ba4 -0.00089 0.00042 -0.00281
Ba5 -0.00050 0.00068 0.00340

Ba2 moved by -0.00146 0.01493 -0.00008
Mg1 -0.00355 -0.00019 -0.00090
Fe1 -0.00063 -0.00170 -0.00411
Zn1 0.00337 0.00445 0.00206
Br1 0.00291 0.00291 -0.00135
Br2 -0.00186 0.00066 0.00609
Br3 -0.00099 0.00384 0.00878
Br4 0.00129 0.00041 0.00091
Br5 0.00425 0.02379 0.00624
Br6 -0.00079 0.00195 0.00170
Br7 -0.00200 0.00391 0.00049
Br8 0.00061 0.00050 -0.00226
Br9 0.00001 0.00358 0.00065
Br10 -0.00055 -0.00134 -0.00084
Br11 -0.00162 -0.00081 0.00013
Br12 0.00015 0.00245 0.00058
Br13 -0.00290 0.00036 -0.00145
Br14 -0.00148 -0.00044 -0.00059
Br15 0.01482 0.00830 -0.00490
Br16 -0.00126 -0.00242 -0.00033
Br17 0.00027 -0.00186 0.00027
Br18 0.00023 0.00077 0.00002
Ag1 -0.00363 -0.00125 -0.00223
Ba1 -0.00012 -0.00283 -0.00128
Ba2 -0.00757 -0.06623 -0.00741
Ba3 -0.00058 0.00943 -0.00157
Ba4 0.00236 0.00433 0.00042
Ba5 -0.00073 0.00740 0.00088

Ba2 moved by 0.00146 -0.01493 0.00008
Mg1 0.00163 -0.00052 0.00231
Fe1 -0.00280 0.00260 0.00147
Zn1 -0.00402 -0.00774 -0.00505
Br1 -0.00112 -0.00106 0.00266
Br2 -0.00214 0.00060 0.00284
Br3 0.00282 -0.00585 -0.00680
Br4 0.00054 0.00682 0.00007
Br5 -0.00452 -0.02194 -0.00652
Br6 0.00125 -0.00279 -0.00046
Br7 0.00098 -0.00132 -0.00013
Br8 0.00174 -0.00373 -0.00077
Br9 0.00038 0.00088 -0.00010
Br10 -0.00088 0.00030 0.00156
Br11 -0.00120 -0.00094 0.00042
Br12 0.00274 -0.00155 0.00005
Br13 0.00109 -0.00184 0.00077
Br14 0.00148 0.00031 0.00173
Br15 -0.00614 -0.01224 -0.00174
Br16 -0.00023 0.00055 -0.00005
Br17 0.00038 0.00019 0.00193
Br18 0.00038 -0.00122 0.00097
Ag1 -0.00289 0.00353 -0.00007
Ba1 0.00040 -0.00173 -0.00098
Ba2 0.00671 0.06341 0.00890
Ba3 0.00307 -0.00459 -0.00186
Ba4 -0.00024 -0.00307 -0.00280
Ba5 0.00060 -0.00707 0.00166

Ba2 moved by -0.00225 -0.00304 0.01452
Mg1 -0.00075 -0.00329 -0.00324
Fe1 -0.00091 0.00238 0.01111
Zn1 0.00450 0.00065 -0.00525
Br1 -0.00622 -0.00542 0.01243
Br2 -0.00200 0.00109 0.00370
Br3 -0.00187 0.00425 0.01328
Br4 0.00015 0.00333 0.00161
Br5 -0.00062 0.00160 0.00043
Br6 -0.00101 0.00024 0.00433
Br7 -0.00724 0.00083 0.00367
Br8 0.00096 -0.00366 0.00125
Br9 -0.00026 0.00310 -0.00047
Br10 -0.00046 -0.00050 -0.00119
Br11 -0.00184 -0.00080 -0.00160
Br12 0.00334 -0.00206 -0.00109
Br13 0.00361 0.00021 0.00544
Br14 -0.00003 -0.00031 0.00096
Br15 -0.00208 -0.00752 -0.00050
Br16 -0.00035 -0.00083 0.00056
Br17 -0.00001 -0.00132 -0.00022
Br18 -0.00115 -0.00006 -0.00151
Ag1 -0.00306 0.00209 -0.00251
Ba1 -0.00010 -0.00289 0.00415
Ba2 0.01682 0.00695 -0.04254
Ba3 0.00087 0.00132 -0.00115
Ba4 0.00131 0.00054 0.00011
Ba5 -0.00158 0.00009 -0.00176

Ba2 moved by 0.00225 0.00304 -0.01452
Mg1 -0.00116 0.00262 0.00469
Fe1 -0.00241 -0.00144 -0.01369
Zn1 -0.00514 -0.00396 0.00231
Br1 0.00771 0.00695 -0.01009
Br2 -0.00199 0.00020 0.00526
Br3 0.00372 -0.00639 -0.01137
Br4 0.00167 0.00392 -0.00066
Br5 0.00004 -0.00133 -0.00122
Br6 0.00148 -0.00111 -0.00310
Br7 0.00637 0.00175 -0.00330
Br8 0.00123 0.00079 -0.00442
Br9 0.00062 0.00140 0.00103
Br10 -0.00098 -0.00057 0.00193
Br11 -0.00099 -0.00097 0.00213
Br12 -0.00037 0.00312 0.00144
Br13 -0.00563 -0.00164 -0.00630
Br14 0.00003 0.00019 0.00017
Br15 0.01119 0.00393 -0.00626
Br16 -0.00111 -0.00105 -0.00095
Br17 0.00066 -0.00036 0.00243
Br18 0.00174 -0.00040 0.00253
Ag1 -0.00348 0.00015 0.00020
Ba1 0.00034 -0.00164 -0.00642
Ba2 -0.01741 -0.00861 0.04412
Ba3 0.00170 0.00349 -0.00235
Ba4 0.00077 0.00070 -0.00257
Ba5 0.00141 0.00026 0.00443

Ba3 moved by 0.01500 0.00004 0.00000
Mg1 -0.00125 0.00359 0.00402
Fe1 0.00012 0.00039 -0.00112
Zn1 -0.00137 -0.00141 -0.00163
Br1 0.00156 0.00063 0.00049
Br2 -0.00373 0.00351 0.00402
Br3 0.00269 -0.00050 0.00170
Br4 0.00302 0.00345 0.00171
Br5 0.00887 -0.00484 -0.00319
Br6 0.00298 0.00150 0.00097
Br7 -0.00167 -0.00032 0.00061
Br8 0.00109 -0.00143 -0.00121
Br9 -0.00025 0.00100 -0.00013
Br10 0.00086 -0.00032 0.00009
Br11 -0.00238 -0.00127 -0.00106
Br12 0.00136 0.00108 0.00071
Br13 -0.00068 -0.00060 -0.00022
Br14 -0.00192 -0.00011 0.00029
Br15 0.00878 -0.00734 -0.00055
Br16 0.00499 -0.00047 0.00176
Br17 0.00856 0.00363 -0.00828
Br18 -0.00118 -0.00014 0.00016
Ag1 0.00032 0.00133 0.00021
Ba1 -0.00173 -0.00167 -0.00256
Ba2 -0.00387 -0.00328 -0.00053
Ba3 -0.04664 0.00229 0.00304
Ba4 0.01736 0.00105 0.00082
Ba5 0.00410 0.00027 -0.00011

Ba3 moved by -0.01500 -0.00004 0.00000
Mg1 -0.00061 -0.00428 -0.00260
Fe1 -0.00358 0.00053 -0.00149
Zn1 0.00075 -0.00190 -0.00130
Br1 0.00025 0.00121 0.00081
Br2 -0.00038 -0.00221 0.00496
Br3 -0.00086 -0.00126 0.00065
Br4 -0.00120 0.00379 -0.00075
Br5 -0.00887 0.00482 0.00217
Br6 -0.00242 -0.00241 0.00020
Br7 0.00067 0.00290 -0.00028
Br8 0.00132 -0.00121 -0.00207
Br9 0.00064 0.00345 0.00069
Br10 -0.00221 -0.00081 0.00074
Br11 -0.00043 -0.00049 0.00162
Br12 0.00150 -0.00024 0.00000
Br13 -0.00111 -0.00088 -0.00045
Br14 0.00190 -0.00002 0.00083
Br15 0.00042 0.00387 -0.00620
Br16 -0.00708 -0.00150 -0.00247
Br17 -0.00818 -0.00551 0.01090
Br18 0.00178 -0.00030 0.00082
Ag1 -0.00683 0.00093 -0.00251
Ba1 0.00202 -0.00285 0.00030
Ba2 0.00286 0.00102 0.00228
Ba3 0.04915 0.00311 -0.00638
Ba4 -0.01522 0.00018 -0.00312
Ba5 -0.00426 0.00007 0.00266

Ba3 moved by -0.00146 0.01493 -0.00008
Mg1 0.00261 0.00024 0.00606
Fe1 -0.00046 0.00405 0.00042
Zn1 0.00037 -0.00561 -0.00889
Br1 -0.00035 -0.00173 -0.00093
Br2 -0.00061 -0.00048 0.00375
Br3 0.00019 -0.00022 0.00210
Br4 0.00051 0.00639 0.00190
Br5 -0.00664 0.00577 0.00172
Br6 0.00104 0.00868 0.00113
Br7 -0.00138 -0.00037 -0.00002
Br8 0.00054 0.00132 -0.00135
Br9 0.00038 0.00108 -0.00006
Br10 -0.00019 0.00093 0.00071
Br11 -0.00150 -0.00143 0.00007
Br12 0.00178 -0.00032 -0.00029
Br13 -0.00041 -0.00197 -0.00145
Br14 0.00106 0.00060 0.00251
Br15 -0.00181 0.01261 -0.01106
Br16 -0.00005 0.00197 0.00052
Br17 0.00393 0.00323 -0.00431
Br18 -0.00001 -0.00160 0.00083
Ag1 -0.00406 0.00450 -0.00148
Ba1 0.00074 0.00333 -0.00296
Ba2 -0.00056 0.00608 0.00127
Ba3 0.00571 -0.03974 0.01135
Ba4 -0.00080 -0.00476 -0.00133
Ba5 -0.00003 -0.00257 -0.00024

Ba3 moved by 0.00146 -0.01493 0.00008
Mg1 -0.00457 -0.00084 -0.00469
Fe1 -0.00292 -0.00311 -0.00297
Zn1 -0.00098 0.00225 0.00586
Br1 0.00210 0.00354 0.00217
Br2 -0.00345 0.00183 0.00522
Br3 0.00162 -0.00153 0.00026
Br4 0.00130 0.00086 -0.00094
Br5 0.00637 -0.00561 -0.00261
Br6 -0.00067 -0.01050 -0.00008
Br7 0.00040 0.00294 0.00035
Br8 0.00168 -0.00405 -0.00190
Br9 0.00000 0.00341 0.00062
Br10 -0.00115 -0.00208 0.00015
Br11 -0.00131 -0.00034 0.00046
Br12 0.00108 0.00115 0.00098
Br13 -0.00138 0.00049 0.00081
Br14 -0.00105 -0.00072 -0.00136
Br15 0.01066 -0.01546 0.00382
Br16 -0.00140 -0.00385 -0.00091
Br17 -0.00334 -0.00492 0.00659
Br18 0.00060 0.00115 0.00015
Ag1 -0.00250 -0.00225 -0.00081
Ba1 -0.00049 -0.00785 0.00074
Ba2 -0.00037 -0.00829 0.00045
Ba3 -0.00297 0.04492 -0.01411
Ba4 0.00289 0.00599 -0.00110
Ba5 -0.00014 0.00290 0.00286

Ba3 moved by -0.00225 -0.00304 0.01452
Mg1 0.00000 0.00266 0.00134
Fe1 -0.00135 -0.00097 -0.00020
Zn1 0.00013 -0.00481 0.00806
Br1 0.00077 0.00113 0.00133
Br2 -0.00096 -0.00123 0.00736
Br3 0.00191 -0.00014 -0.00186
Br4 0.00034 0.00493 -0.00098
Br5 -0.00467 0.00225 0.00325
Br6 0.00012 -0.00099 0.00405
Br7 -0.00035 0.00210 -0.00037
Br8 0.00241 -0.00176 0.00020
Br9 0.00021 0.00118 0.00016
Br10 -0.00133 -0.00110 0.00144
Br11 -0.00207 -0.00073 -0.00126
Br12 0.00196 0.00077 -0.00111
Br13 -0.00103 -0.00083 -0.00121
Br14 -0.00049 -0.00009 -0.00204
Br15 0.00855 -0.01150 0.00287
Br16 0.00154 -0.00090 0.00276
Br17 -0.01163 -0.00827 0.01656
Br18 0.00064 0.00045 0.00107
Ag1 -0.00324 -0.00022 -0.00338
Ba1 0.00008 -0.00569 0.00213
Ba2 -0.00102 -0.00216 0.00147
Ba3 0.01341 0.02380 -0.04300
Ba4 -0.00128 0.00247 -0.00650
Ba5 -0.00267 -0.00036 0.00782

Ba3 moved by 0.00225 0.00304 -0.01452
Mg1 -0.00194 -0.00332 0.00014
Fe1 -0.00209 0.00186 -0.00242
Zn1 -0.00080 0.00155 -0.01102
Br1 0.00103 0.00072 -0.00003
Br2 -0.00306 0.00251 0.00160
Br3 -0.00010 -0.00164 0.00416
Br4 0.00151 0.00226 0.00157
Br5 0.00419 -0.00197 -0.00403
Br6 0.00043 0.00010 -0.00286
Br7 -0.00064 0.00046 0.00069
Br8 -0.00018 -0.00097 -0.00346
Br9 0.00017 0.00329 0.00040
Br10 0.00002 -0.00010 -0.00049
Br11 -0.00073 -0.00103 0.00181
Br12 0.00089 0.00008 0.00181
Br13 -0.00076 -0.00063 0.00054
Br14 0.00051 -0.00004 0.00317
Br15 0.00043 0.00839 -0.00981
Br16 -0.00306 -0.00098 -0.00318
Br17 0.01151 0.00609 -0.01349
Br18 -0.00004 -0.00089 -0.00009
Ag1 -0.00330 0.00246 0.00109
Ba1 0.00020 0.00109 -0.00442
Ba2 0.00005 -0.00004 0.00031
Ba3 -0.01013 -0.01873 0.03918
Ba4 0.00333 -0.00120 0.00401
Ba5 0.00257 0.00067 -0.00518

Ba4 moved by 0.01500 0.00004 0.00000
Mg1 -0.00040 -0.00271 -0.00113
Fe1 -0.00342 -0.00028 -0.00013
Zn1 0.00037 -0.00058 0.00166
Br1 -0.00005 0.00041 0.00029
Br2 0.00719 0.00765 0.00601
Br3 -0.00116 -0.00141 0.00029
Br4 -0.00027 0.00400 -0.00060
Br5 0.00460 0.00309 0.00435
Br6 -0.00132 -0.00021 0.00095
Br7 0.00043 0.00219 -0.00005
Br8 0.00415 -0.00140 -0.00167
Br9 0.00085 0.00273 -0.00179
Br10 0.01427 0.00621 -0.00509
Br11 -0.00002 -0.00027 0.00174
Br12 0.00125 -0.00047 0.00046
Br13 -0.00101 -0.00068 -0.00091
Br14 0.00366 0.00044 0.00086
Br15 0.00319 -0.00185 -0.00246
Br16 0.00440 -0.00041 -0.00467
Br17 0.02492 -0.00786 0.00985
Br18 0.00331 -0.00029 -0.00033
Ag1 -0.00580 0.00165 -0.00325
Ba1 0.00313 -0.00322 0.00067
Ba2 0.00144 0.00039 0.00177
Ba3 0.01755 0.00215 -0.00171
Ba4 -0.07833 -0.00899 -0.00469
Ba5 -0.00293 -0.00030 -0.00045

Ba4 moved by -0.01500 -0.00004 0.00000
Mg1 -0.00152 0.00208 0.00255
Fe1 0.00003 0.00115 -0.00247
Zn1 -0.00104 -0.00272 -0.00458
Br1 0.00183 0.00143 0.00099
Br2 -0.01089 -0.00596 0.00296
Br3 0.00297 -0.00036 0.00202
Br4 0.00209 0.00325 0.00155
Br5 -0.00531 -0.00289 -0.00534
Br6 0.00188 -0.00069 0.00025
Br7 -0.00142 0.00038 0.00038
Br8 -0.00210 -0.00130 -0.00164
Br9 -0.00048 0.00182 0.00238
Br10 -0.01653 -0.00779 0.00624
Br11 -0.00279 -0.00149 -0.00120
Br12 0.00161 0.00132 0.00025
Br13 -0.00078 -0.00080 0.00025
Br14 -0.00363 -0.00058 0.00026
Br15 0.00598 -0.00170 -0.00422
Br16 -0.00573 -0.00151 0.00405
Br17 -0.02288 0.00568 -0.00709
Br18 -0.00270 -0.00018 0.00132
Ag1 -0.00075 0.00059 0.00095
Ba1 -0.00283 -0.00135 -0.00293
Ba2 -0.00240 -0.00263 -0.00001
Ba3 -0.01503 0.00272 -0.00188
Ba4 0.07966 0.01088 0.00184
Ba5 0.00278 0.00064 0.00310

Ba4 moved by -0.00146 0.01493 -0.00008
Mg1 -0.00127 0.00096 0.00110
Fe1 0.00019 0.01131 -0.00527
Zn1 -0.00020 -0.00332 -0.00369
Br1 0.00010 -0.00024 0.00020
Br2 0.00778 0.01111 0.00541
Br3 0.00125 -0.00021 0.00218
Br4 0.00072 0.00414 0.00064
Br5 0.00288 0.00391 0.00390
Br6 0.00005 -0.00126 0.00010
Br7 -0.00073 0.00033 -0.00027
Br8 -0.00098 0.00321 -0.00334
Br9 -0.00114 0.00112 0.00468
Br10 0.00664 0.00352 -0.00212
Br11 -0.00160 -0.00220 0.00069
Br12 0.00168 -0.00041 0.00016
Br13 -0.00072 -0.00128 -0.00077
Br14 0.00038 0.00021 0.00172
Br15 0.00435 -0.00130 -0.00238
Br16 -0.00197 0.00071 0.00148
Br17 -0.01053 0.00322 -0.00309
Br18 -0.00134 -0.00336 0.00289
Ag1 -0.00342 0.00417 -0.00245
Ba1 -0.00087 0.00356 -0.00105
Ba2 -0.00050 0.00246 0.00150
Ba3 0.00013 -0.00291 -0.00087
Ba4 -0.00113 -0.03510 0.00023
Ba5 0.00024 -0.00236 -0.00157

Ba4 moved by 0.00146 -0.01493 0.00008
Mg1 -0.00063 -0.00157 0.00036
Fe1 -0.00370 -0.01035 0.00275
Zn1 -0.00046 0.00000 0.00070
Br1 0.00171 0.00206 0.00109
Br2 -0.01131 -0.00935 0.00356
Br3 0.00057 -0.00154 0.00017
Br4 0.00110 0.00310 0.00033
Br5 -0.00353 -0.00359 -0.00477
Br6 0.00050 0.00033 0.00109
Br7 -0.00027 0.00223 0.00060
Br8 0.00295 -0.00578 -0.00007
Br9 0.00137 0.00366 -0.00391
Br10 -0.00822 -0.00461 0.00293
Br11 -0.00121 0.00044 -0.00019
Br12 0.00119 0.00124 0.00053
Br13 -0.00108 -0.00020 0.00011
Br14 -0.00037 -0.00034 -0.00062
Br15 0.00482 -0.00224 -0.00429
Br16 0.00050 -0.00257 -0.00187
Br17 0.01138 -0.00489 0.00537
Br18 0.00199 0.00269 -0.00197
Ag1 -0.00309 -0.00193 0.00014
Ba1 0.00119 -0.00805 -0.00120
Ba2 -0.00049 -0.00468 0.00024
Ba3 0.00242 0.00770 -0.00259
Ba4 0.00306 0.03555 -0.00265
Ba5 -0.00039 0.00268 0.00416

Ba4 moved by -0.00225 -0.00304 0.01452
Mg1 -0.00291 0.00338 0.00528
Fe1 -0.00252 -0.00021 -0.00282
Zn1 0.00545 -0.00291 0.00272
Br1 0.00150 0.00181 0.00201
Br2 -0.00411 -0.00148 0.00579
Br3 0.00042 -0.00093 -0.00027
Br4 0.00075 0.00473 -0.00144
Br5 0.00347 0.00315 0.00669
Br6 0.00065 -0.00157 0.00205
Br7 -0.00020 0.00103 -0.00040
Br8 0.00222 -0.00348 0.00102
Br9 -0.00125 0.00354 0.00283
Br10 -0.01258 -0.00651 0.00712
Br11 -0.00211 -0.00052 -0.00210
Br12 0.00215 0.00076 -0.00097
Br13 -0.00116 -0.00088 -0.00110
Br14 -0.00114 0.00177 0.01087
Br15 0.00381 -0.00178 -0.00559
Br16 -0.00552 -0.00221 0.00812
Br17 0.00658 -0.00327 0.00554
Br18 -0.00085 0.00021 0.00236
Ag1 -0.00434 -0.00100 -0.00085
Ba1 0.00001 -0.00521 -0.00180
Ba2 0.00072 -0.00037 0.00254
Ba3 0.00066 0.00359 -0.00684
Ba4 0.01186 0.01035 -0.05304
Ba5 -0.00156 -0.00201 0.01229

Ba4 moved by 0.00225 0.00304 -0.01452
Mg1 0.00103 -0.00405 -0.00386
Fe1 -0.00091 0.00108 0.00019
Zn1 -0.00601 -0.00041 -0.00567
Br1 0.00029 0.00001 -0.00072
Br2 0.00012 0.00278 0.00315
Br3 0.00140 -0.00083 0.00262
Br4 0.00105 0.00252 0.00241
Br5 -0.00425 -0.00297 -0.00769
Br6 -0.00010 0.00068 -0.00088
Br7 -0.00079 0.00154 0.00073
Br8 -0.00023 0.00088 -0.00443
Br9 0.00160 0.00103 -0.00227
Br10 0.01072 0.00522 -0.00625
Br11 -0.00069 -0.00122 0.00266
Br12 0.00071 0.00009 0.00169
Br13 -0.00064 -0.00060 0.00045
Br14 0.00120 -0.00180 -0.00891
Br15 0.00535 -0.00177 -0.00112
Br16 0.00448 0.00023 -0.00919
Br17 -0.00590 0.00160 -0.00338
Br18 0.00143 -0.00067 -0.00137
Ag1 -0.00218 0.00326 -0.00141
Ba1 0.00028 0.00068 -0.00049
Ba2 -0.00169 -0.00186 -0.00078
Ba3 0.00192 0.00125 0.00343
Ba4 -0.00952 -0.00896 0.05082
Ba5 0.00132 0.00232 -0.00971

Ba5 moved by 0.01500 0.00004 0.00000
Mg1 0.00413 -0.00217 0.00034
Fe1 -0.00685 -0.00167 -0.00266
Zn1 0.01187 -0.00530 0.00051
Br1 0.00125 0.00095 0.00087
Br2 -0.00202 0.00013 0.00459
Br3 0.00269 -0.00441 0.00334
Br4 0.00405 0.00582 0.00034
Br5 0.00228 0.00236 -0.00259
Br6 -0.00093 -0.00003 0.00058
Br7 0.00019 0.00198 -0.00017
Br8 0.00448 -0.00335 -0.00436
Br9 0.00032 0.00289 0.00016
Br10 0.00183 -0.00026 0.00313
Br11 0.00157 -0.00128 0.00025
Br12 0.00454 0.00390 -0.00002
Br13 -0.00221 -0.00111 -0.00071
Br14 0.00688 0.00717 -0.00329
Br15 0.00256 -0.00147 -0.00294
Br16 0.00263 -0.00151 0.00308
Br17 -0.00110 -0.00061 0.00054
Br18 0.00073 -0.00023 0.00143
Ag1 -0.00383 0.00113 -0.00059
Ba1 0.00247 -0.00103 0.00071
Ba2 -0.00007 -0.00173 -0.00074
Ba3 0.00547 0.00285 -0.00368
Ba4 -0.00184 0.00064 -0.00316
Ba5 -0.04109 -0.00366 0.00504

Ba5 moved by -0.01500 -0.00004 0.00000
Mg1 -0.00604 0.00148 0.00111
Fe1 0.00335 0.00258 0.00005
Zn1 -0.01249 0.00209 -0.00350
Br1 0.00054 0.00088 0.00042
Br2 -0.00197 0.00114 0.00435
Br3 -0.00108 0.00287 -0.00109
Br4 -0.00287 0.00122 0.00066
Br5 -0.00285 -0.00205 0.00188
Br6 0.00148 -0.00088 0.00059
Br7 -0.00117 0.00060 0.00050
Br8 -0.00231 0.00056 0.00118
Br9 0.00007 0.00159 0.00040
Br10 -0.00321 -0.00078 -0.00236
Br11 -0.00416 -0.00061 0.00022
Br12 -0.00164 -0.00306 0.00070
Br13 0.00041 -0.00035 0.00006
Br14 -0.00628 -0.00691 0.00418
Br15 0.00659 -0.00210 -0.00377
Br16 -0.00377 -0.00048 -0.00321
Br17 0.00174 -0.00107 0.00168
Br18 -0.00012 -0.00022 -0.00044
Ag1 -0.00273 0.00111 -0.00169
Ba1 -0.00217 -0.00354 -0.00301
Ba2 -0.00088 -0.00049 0.00250
Ba3 -0.00289 0.00197 0.00026
Ba4 0.00387 0.00061 0.00070
Ba5 0.04057 0.00381 -0.00237

Ba5 moved by -0.00146 0.01493 -0.00008
Mg1 -0.00243 0.00287 -0.00053
Fe1 -0.00469 0.00411 0.00583
Zn1 -0.00225 -0.00702 0.00160
Br1 0.00053 0.00049 -0.00130
Br2 -0.00227 0.00047 0.00396
Br3 -0.00152 0.00677 -0.00248
Br4 0.00199 0.00739 -0.00006
Br5 0.00147 0.00720 -0.00591
Br6 -0.00020 -0.00098 0.00056
Br7 -0.00128 -0.00212 0.00042
Br8 -0.00148 0.00518 0.00472
Br9 0.00086 -0.00070 -0.00054
Br10 -0.00084 0.00187 0.00095
Br11 -0.00239 -0.00069 0.00027
Br12 0.00590 0.01328 0.00196
Br13 -0.00056 -0.00211 0.00005
Br14 0.00519 0.00397 -0.00197
Br15 0.00508 -0.00151 -0.00503
Br16 -0.00209 0.00082 -0.00061
Br17 0.00016 0.00042 0.00239
Br18 0.00075 -0.00026 -0.00063
Ag1 -0.00228 0.00250 -0.00023
Ba1 0.00107 -0.00210 0.00082
Ba2 -0.00108 0.00614 0.00241
Ba3 0.00099 -0.00035 -0.00267
Ba4 0.00087 -0.00195 -0.00392
Ba5 0.00050 -0.04370 -0.00008

Ba5 moved by 0.00146 -0.01493 0.00008
Mg1 0.00057 -0.00347 0.00197
Fe1 0.00129 -0.00319 -0.00849
Zn1 0.00158 0.00367 -0.00456
Br1 0.00126 0.00134 0.00260
Br2 -0.00173 0.00081 0.00499
Br3 0.00300 -0.00814 0.00465
Br4 -0.00017 -0.00014 0.00102
Br5 -0.00216 -0.00705 0.00542
Br6 0.00075 0.00006 0.00062
Br7 0.00025 0.00466 -0.00011
Br8 0.00353 -0.00787 -0.00764
Br9 -0.00047 0.00516 0.00112
Br10 -0.00060 -0.00291 -0.00018
Br11 -0.00031 -0.00116 0.00021
Br12 -0.00326 -0.01329 -0.00157
Br13 -0.00123 0.00063 -0.00071
Br14 -0.00502 -0.00409 0.00304
Br15 0.00409 -0.00202 -0.00168
Br16 0.00068 -0.00271 0.00027
Br17 0.00048 -0.00210 -0.00018
Br18 -0.00014 -0.00020 0.00161
Ag1 -0.00425 -0.00027 -0.00204
Ba1 -0.00079 -0.00241 -0.00310
Ba2 0.00007 -0.00837 -0.00061
Ba3 0.00156 0.00518 -0.00081
Ba4 0.00121 0.00318 0.00150
Ba5 -0.00021 0.04469 0.00267

Ba5 moved by -0.00225 -0.00304 0.01452
Mg1 0.00040 -0.00258 -0.00326
Fe1 -0.00212 0.00423 0.00185
Zn1 -0.00312 0.00223 -0.00571
Br1 0.00070 -0.00023 -0.00078
Br2 -0.00267 0.00043 0.00326
Br3 0.00215 -0.00421 0.00542
Br4 0.00022 0.00189 0.00341
Br5 -0.00297 -0.00672 0.00865
Br6 0.00033 0.00073 -0.00051
Br7 -0.00090 0.00095 0.00101
Br8 -0.00226 0.00352 0.00971
Br9 0.00028 0.00220 -0.00009
Br10 0.00142 0.00035 0.01234
Br11 -0.00190 -0.00091 0.00218
Br12 0.00104 0.00046 0.00227
Br13 -0.00074 -0.00034 0.00083
Br14 -0.00376 -0.00532 0.00460
Br15 0.00519 -0.00191 -0.00121
Br16 0.00059 -0.00089 0.00358
Br17 -0.00019 -0.00062 -0.00059
Br18 0.00111 -0.00028 -0.00139
Ag1 -0.00127 0.00273 -0.00075
Ba1 0.00133 -0.00071 -0.00006
Ba2 -0.00246 -0.00310 -0.00270
Ba3 -0.00074 0.00131 0.00473
Ba4 -0.00011 -0.00174 0.00979
Ba5 0.01045 0.00854 -0.05658

Ba5 moved by 0.00225 0.00304 -0.01452
Mg1 -0.00230 0.00195 0.00467
Fe1 -0.00132 -0.00335 -0.00439
Zn1 0.00253 -0.00554 0.00273
Br1 0.00109 0.00207 0.00206
Br2 -0.00134 0.00084 0.00568
Br3 -0.00041 0.00250 -0.00308
Br4 0.00156 0.00534 -0.00243
Br5 0.00214 0.00652 -0.00871
Br6 0.00023 -0.00164 0.00169
Br7 -0.00009 0.00162 -0.00067
Br8 0.00422 -0.00596 -0.01231
Br9 0.00012 0.00225 0.00065
Br10 -0.00300 -0.00141 -0.01273
Br11 -0.00086 -0.00090 -0.00168
Br12 0.00184 0.00042 -0.00159
Br13 -0.00106 -0.00114 -0.00147
Br14 0.00402 0.00533 -0.00352
Br15 0.00398 -0.00163 -0.00549
Br16 -0.00190 -0.00103 -0.00382
Br17 0.00085 -0.00106 0.00278
Br18 -0.00052 -0.00015 0.00236
Ag1 -0.00525 -0.00048 -0.00155
Ba1 -0.00105 -0.00385 -0.00218
Ba2 0.00148 0.00083 0.00442
Ba3 0.00323 0.00354 -0.00821
Ba4 0.00227 0.00301 -0.01219
Ba5 -0.01045 -0.00808 0.05896
```

### The stretched cell

Its vectors, as rows in Å, are:

```
 9.1914   0.0347  -0.0064
-0.9254   9.6003  -0.0206
-1.4843  -1.9676   9.5204
```

It returned this stress in GPa, positive in tension:

```
0.2492  0.0000  0.0005
0.0000  0.2508  0.0012
0.0005  0.0012  0.2484
```

So its pressure is -0.2488 GPa from the relaxed cell's -0.0006, at a volume +1.20% from it. The largest force left on an atom is 5.7 meV/Å. Its displaced cells returned these forces in eV/Å, with the shifts in Å:

```
at rest
Mg1 -0.00088 -0.00029 0.00068
Fe1 -0.00177 0.00056 -0.00142
Zn1 -0.00028 -0.00166 -0.00178
Br1 0.00091 0.00071 0.00062
Br2 -0.00163 0.00038 0.00424
Br3 0.00075 -0.00091 0.00110
Br4 0.00088 0.00355 0.00054
Br5 -0.00027 0.00023 -0.00039
Br6 0.00033 -0.00043 0.00059
Br7 -0.00045 0.00123 0.00014
Br8 0.00099 -0.00132 -0.00152
Br9 0.00024 0.00212 0.00032
Br10 -0.00084 -0.00069 0.00029
Br11 -0.00136 -0.00088 0.00031
Br12 0.00143 0.00036 0.00039
Br13 -0.00090 -0.00082 -0.00033
Br14 0.00012 0.00004 0.00071
Br15 0.00433 -0.00162 -0.00331
Br16 -0.00076 -0.00087 -0.00016
Br17 0.00025 -0.00067 0.00128
Br18 0.00023 -0.00025 0.00044
Ag1 -0.00303 0.00106 -0.00122
Ba1 0.00029 -0.00216 -0.00108
Ba2 -0.00051 -0.00113 0.00085
Ba3 0.00099 0.00263 -0.00140
Ba4 0.00097 0.00064 -0.00127
Ba5 -0.00001 0.00018 0.00140

Mg1 moved by 0.01500 0.00006 -0.00001
Mg1 -0.07161 0.00683 -0.00098
Fe1 0.00297 0.00246 0.00079
Zn1 -0.00299 0.00081 -0.00224
Br1 -0.00063 0.00075 -0.00026
Br2 -0.00094 0.00159 0.00511
Br3 -0.00148 -0.00187 0.00104
Br4 -0.00024 -0.00155 0.00180
Br5 -0.00231 0.00008 -0.00046
Br6 0.01280 -0.00316 0.01476
Br7 0.02237 0.02198 0.00206
Br8 -0.00102 -0.00272 -0.00103
Br9 0.00018 0.00179 0.00002
Br10 -0.00178 -0.00075 0.00011
Br11 0.00109 -0.00423 0.00321
Br12 -0.00037 0.00053 0.00052
Br13 0.01919 -0.01765 -0.01572
Br14 0.00219 0.00045 0.00069
Br15 0.00543 -0.00128 -0.00429
Br16 0.00558 -0.00647 -0.00189
Br17 0.00162 -0.00183 0.00144
Br18 -0.00031 -0.00058 0.00017
Ag1 -0.00572 0.00259 -0.00450
Ba1 -0.00087 -0.00097 -0.00320
Ba2 0.00975 -0.00276 0.00238
Ba3 0.00084 0.00637 0.00037
Ba4 0.00143 0.00038 -0.00325
Ba5 0.00482 -0.00078 0.00332

Mg1 moved by -0.01500 -0.00006 0.00001
Mg1 0.06975 -0.00513 0.00251
Fe1 -0.00649 -0.00132 -0.00363
Zn1 0.00240 -0.00408 -0.00133
Br1 0.00244 0.00067 0.00151
Br2 -0.00232 -0.00081 0.00337
Br3 0.00297 0.00002 0.00115
Br4 0.00202 0.00858 -0.00070
Br5 0.00178 0.00038 -0.00034
Br6 -0.01196 0.00216 -0.01297
Br7 -0.02422 -0.02089 -0.00171
Br8 0.00300 0.00007 -0.00202
Br9 0.00031 0.00245 0.00062
Br10 0.00009 -0.00063 0.00046
Br11 -0.00384 0.00247 -0.00267
Br12 0.00321 0.00019 0.00028
Br13 -0.02017 0.01513 0.01416
Br14 -0.00194 -0.00037 0.00074
Br15 0.00323 -0.00197 -0.00233
Br16 -0.00711 0.00489 0.00165
Br17 -0.00113 0.00049 0.00112
Br18 0.00078 0.00008 0.00069
Ag1 -0.00035 -0.00046 0.00207
Ba1 0.00145 -0.00336 0.00103
Ba2 -0.01076 0.00047 -0.00068
Ba3 0.00113 -0.00109 -0.00314
Ba4 0.00052 0.00091 0.00070
Ba5 -0.00483 0.00116 -0.00053

Mg1 moved by -0.00144 0.01493 -0.00003
Mg1 0.01279 -0.07104 -0.00622
Fe1 -0.00559 -0.00379 -0.00430
Zn1 -0.00054 0.00379 -0.00208
Br1 0.00149 0.00068 0.00140
Br2 -0.00206 -0.00111 0.00314
Br3 0.00041 -0.00348 0.00105
Br4 -0.00222 0.00017 0.00231
Br5 0.00105 0.00205 -0.00050
Br6 -0.00383 0.00512 -0.00624
Br7 0.01873 0.02439 0.00127
Br8 0.00079 -0.00383 -0.00114
Br9 0.00003 0.00305 0.00006
Br10 -0.00026 -0.00037 0.00061
Br11 -0.00215 0.00793 -0.00580
Br12 0.00298 0.00158 -0.00067
Br13 -0.01632 0.01586 0.01177
Br14 -0.00029 -0.00095 0.00085
Br15 0.00439 -0.00425 -0.00342
Br16 -0.00756 0.01748 0.00679
Br17 -0.00049 0.00022 0.00105
Br18 -0.00068 0.00023 0.00306
Ag1 -0.00326 0.00479 -0.00436
Ba1 0.00132 -0.00596 -0.00078
Ba2 0.00019 -0.00066 -0.00198
Ba3 0.00503 0.00306 0.00228
Ba4 -0.00147 0.00180 0.00258
Ba5 -0.00248 0.00326 -0.00076

Mg1 moved by 0.00144 -0.01493 0.00003
Mg1 -0.01322 0.07019 0.00755
Fe1 0.00205 0.00492 0.00146
Zn1 -0.00002 -0.00708 -0.00150
Br1 0.00033 0.00073 -0.00015
Br2 -0.00120 0.00188 0.00533
Br3 0.00109 0.00164 0.00115
Br4 0.00393 0.00691 -0.00121
Br5 -0.00157 -0.00157 -0.00029
Br6 0.00444 -0.00586 0.00737
Br7 -0.02084 -0.02287 -0.00091
Br8 0.00119 0.00118 -0.00190
Br9 0.00046 0.00119 0.00058
Br10 -0.00143 -0.00100 -0.00003
Br11 -0.00069 -0.00966 0.00614
Br12 -0.00013 -0.00086 0.00145
Br13 0.01529 -0.01784 -0.01307
Br14 0.00054 0.00103 0.00058
Br15 0.00427 0.00101 -0.00320
Br16 0.00536 -0.01783 -0.00626
Br17 0.00098 -0.00154 0.00150
Br18 0.00115 -0.00073 -0.00218
Ag1 -0.00282 -0.00267 0.00194
Ba1 -0.00074 0.00164 -0.00138
Ba2 -0.00122 -0.00159 0.00367
Ba3 -0.00303 0.00220 -0.00504
Ba4 0.00340 -0.00051 -0.00512
Ba5 0.00246 -0.00290 0.00354

Mg1 moved by -0.00226 -0.00300 0.01452
Mg1 0.00625 0.00593 -0.06701
Fe1 0.00466 0.00653 0.00832
Zn1 0.00042 -0.00299 -0.00250
Br1 -0.00112 0.00083 -0.00182
Br2 -0.00177 0.00011 0.00310
Br3 0.00204 -0.00066 0.00136
Br4 0.00213 0.00647 0.00149
Br5 -0.00052 -0.00045 0.00025
Br6 0.01410 -0.00631 0.02605
Br7 -0.00814 -0.00799 0.00104
Br8 0.00165 -0.00134 -0.00149
Br9 0.00023 0.00067 -0.00016
Br10 -0.00193 0.00004 -0.00143
Br11 -0.00145 -0.01209 0.01072
Br12 0.00059 -0.00002 0.00054
Br13 -0.01460 0.01121 0.01545
Br14 0.00015 0.00035 0.00121
Br15 0.00356 -0.00161 -0.00160
Br16 -0.00236 0.00313 0.00514
Br17 0.00085 -0.00032 -0.00085
Br18 0.00181 0.00021 -0.00315
Ag1 -0.00398 -0.00143 0.00054
Ba1 -0.00316 -0.00447 0.00838
Ba2 -0.00179 -0.00241 -0.00308
Ba3 0.00347 0.00748 -0.00026
Ba4 -0.00042 0.00070 0.00248
Ba5 -0.00069 -0.00158 -0.00272

Mg1 moved by 0.00226 0.00300 -0.01452
Mg1 -0.00913 -0.00635 0.06860
Fe1 -0.00825 -0.00544 -0.01120
Zn1 -0.00097 -0.00032 -0.00107
Br1 0.00293 0.00059 0.00307
Br2 -0.00149 0.00067 0.00537
Br3 -0.00054 -0.00117 0.00083
Br4 -0.00038 0.00061 -0.00043
Br5 -0.00002 0.00091 -0.00104
Br6 -0.01233 0.00511 -0.02337
Br7 0.00721 0.01042 -0.00090
Br8 0.00033 -0.00131 -0.00155
Br9 0.00026 0.00357 0.00080
Br10 0.00025 -0.00142 0.00202
Br11 -0.00181 0.01096 -0.01128
Br12 0.00228 0.00075 0.00023
Br13 0.01335 -0.01334 -0.01637
Br14 0.00009 -0.00027 0.00021
Br15 0.00511 -0.00163 -0.00502
Br16 0.00082 -0.00478 -0.00548
Br17 -0.00036 -0.00103 0.00340
Br18 -0.00134 -0.00071 0.00402
Ag1 -0.00210 0.00355 -0.00299
Ba1 0.00378 0.00014 -0.01057
Ba2 0.00078 0.00015 0.00475
Ba3 -0.00150 -0.00219 -0.00254
Ba4 0.00237 0.00059 -0.00504
Ba5 0.00067 0.00194 0.00554

Fe1 moved by 0.01500 0.00006 -0.00001
Mg1 0.00387 -0.00365 0.00740
Fe1 -0.12959 -0.00175 -0.00702
Zn1 0.00128 -0.00131 -0.00001
Br1 0.04045 0.01210 0.03082
Br2 -0.00424 0.00052 0.00377
Br3 0.00049 -0.00151 0.00098
Br4 -0.00095 0.00351 0.00066
Br5 0.00088 0.00084 0.00201
Br6 -0.00195 0.00054 -0.00096
Br7 0.00039 0.00177 0.00132
Br8 0.00282 -0.00145 -0.00107
Br9 0.01453 -0.02732 0.00413
Br10 0.00117 0.00425 -0.00072
Br11 0.01579 0.01236 0.01148
Br12 0.02515 0.00082 -0.01844
Br13 -0.00448 0.00014 -0.00095
Br14 -0.00031 -0.00197 0.00053
Br15 0.00342 -0.00247 -0.00489
Br16 -0.00114 -0.00212 -0.00260
Br17 -0.00168 -0.00111 0.00129
Br18 0.02348 0.01074 -0.02262
Ag1 -0.00079 -0.00110 -0.00293
Ba1 0.01771 -0.00446 -0.00070
Ba2 -0.00337 -0.00018 0.00163
Ba3 0.00270 0.00372 -0.00070
Ba4 -0.00058 0.00249 -0.00204
Ba5 -0.00505 -0.00341 -0.00034

Fe1 moved by -0.01500 -0.00006 0.00001
Mg1 -0.00564 0.00311 -0.00606
Fe1 0.12805 0.00237 0.00516
Zn1 -0.00183 -0.00203 -0.00355
Br1 -0.04039 -0.01138 -0.03164
Br2 0.00099 0.00025 0.00471
Br3 0.00101 -0.00030 0.00122
Br4 0.00274 0.00360 0.00043
Br5 -0.00140 -0.00038 -0.00279
Br6 0.00263 -0.00141 0.00215
Br7 -0.00131 0.00069 -0.00105
Br8 -0.00084 -0.00118 -0.00197
Br9 -0.01440 0.03136 -0.00349
Br10 -0.00288 -0.00566 0.00130
Br11 -0.01796 -0.01354 -0.01002
Br12 -0.02341 0.00002 0.02072
Br13 0.00267 -0.00178 0.00027
Br14 0.00053 0.00208 0.00088
Br15 0.00524 -0.00077 -0.00173
Br16 -0.00038 0.00039 0.00228
Br17 0.00217 -0.00023 0.00127
Br18 -0.02231 -0.01065 0.02227
Ag1 -0.00528 0.00324 0.00050
Ba1 -0.01715 0.00018 -0.00144
Ba2 0.00233 -0.00207 0.00002
Ba3 -0.00072 0.00154 -0.00210
Ba4 0.00251 -0.00121 -0.00050
Ba5 0.00503 0.00376 0.00314

Fe1 moved by -0.00144 0.01493 -0.00003
Mg1 0.00055 -0.00410 0.00559
Fe1 0.00710 -0.13445 -0.00170
Zn1 0.00023 -0.00003 -0.00181
Br1 0.00539 0.00604 0.00553
Br2 0.00013 0.00089 0.00262
Br3 -0.00018 -0.00192 0.00101
Br4 -0.00011 0.00229 0.00030
Br5 -0.00028 -0.00010 -0.00007
Br6 -0.00061 0.00059 -0.00009
Br7 0.00012 0.00223 0.00169
Br8 0.00127 -0.00181 -0.00386
Br9 -0.03061 0.09893 -0.01357
Br10 0.00138 -0.01012 0.00248
Br11 0.00972 0.01570 0.01084
Br12 -0.00481 0.00644 0.00619
Br13 -0.00113 0.00084 -0.00029
Br14 -0.00055 -0.00029 0.00056
Br15 0.00433 -0.00190 -0.00317
Br16 -0.00063 -0.00168 -0.00202
Br17 0.00087 -0.00152 0.00157
Br18 0.01010 0.01342 -0.01338
Ag1 -0.00255 -0.00051 -0.00151
Ba1 0.00232 -0.00581 -0.00278
Ba2 -0.00125 -0.00338 0.00204
Ba3 0.00081 0.00551 -0.00202
Ba4 0.00002 0.01059 0.00053
Ba5 -0.00164 0.00414 0.00530

Fe1 moved by 0.00144 -0.01493 0.00003
Mg1 -0.00233 0.00357 -0.00426
Fe1 -0.01469 0.14393 -0.00278
Zn1 -0.00073 -0.00333 -0.00168
Br1 -0.00327 -0.00461 -0.00404
Br2 -0.00345 -0.00017 0.00588
Br3 0.00171 0.00009 0.00115
Br4 0.00188 0.00486 0.00079
Br5 -0.00025 0.00061 -0.00068
Br6 0.00128 -0.00144 0.00126
Br7 -0.00102 0.00021 -0.00148
Br8 0.00072 -0.00085 0.00086
Br9 0.03396 -0.10251 0.01543
Br10 -0.00297 0.00861 -0.00186
Br11 -0.01197 -0.01748 -0.00972
Br12 0.00776 -0.00591 -0.00545
Br13 -0.00070 -0.00251 -0.00038
Br14 0.00066 0.00047 0.00077
Br15 0.00433 -0.00137 -0.00350
Br16 -0.00090 -0.00002 0.00173
Br17 -0.00037 0.00022 0.00100
Br18 -0.00938 -0.01414 0.01408
Ag1 -0.00352 0.00267 -0.00092
Ba1 -0.00173 0.00146 0.00063
Ba2 0.00022 0.00118 -0.00030
Ba3 0.00112 -0.00023 -0.00086
Ba4 0.00205 -0.00942 -0.00321
Ba5 0.00160 -0.00391 -0.00243

Fe1 moved by -0.00226 -0.00300 0.01452
Mg1 0.00018 -0.00149 0.00810
Fe1 0.01203 0.02761 -0.11798
Zn1 -0.00089 -0.00034 -0.00103
Br1 0.02148 0.00783 0.02657
Br2 -0.00251 -0.00189 0.00528
Br3 0.00133 -0.00053 0.00087
Br4 0.00122 0.00175 -0.00090
Br5 -0.00064 0.00099 -0.00343
Br6 0.00050 0.00054 -0.00188
Br7 -0.00065 0.00305 -0.00337
Br8 0.00132 -0.00242 -0.00269
Br9 0.00698 -0.02349 0.00926
Br10 -0.00184 0.00102 0.00314
Br11 0.00654 0.00731 0.01328
Br12 -0.02089 -0.00084 0.02890
Br13 -0.00039 0.00008 -0.00179
Br14 0.00035 -0.00157 0.00123
Br15 0.00446 -0.00207 -0.00490
Br16 -0.00086 -0.00082 -0.00200
Br17 0.00098 0.00010 0.00252
Br18 -0.02351 -0.01700 0.03827
Ag1 -0.00508 0.00344 0.00227
Ba1 -0.00368 -0.00248 -0.01354
Ba2 0.00019 -0.00329 0.01207
Ba3 0.00085 0.00314 0.00006
Ba4 0.00263 -0.00526 -0.00351
Ba5 -0.00012 0.00665 0.00520

Fe1 moved by 0.00226 0.00300 -0.01452
Mg1 -0.00193 0.00096 -0.00677
Fe1 -0.01559 -0.02821 0.11640
Zn1 0.00032 -0.00299 -0.00252
Br1 -0.02046 -0.00672 -0.02563
Br2 -0.00076 0.00267 0.00319
Br3 0.00017 -0.00128 0.00132
Br4 0.00056 0.00536 0.00198
Br5 0.00013 -0.00054 0.00266
Br6 0.00016 -0.00139 0.00305
Br7 -0.00027 -0.00060 0.00364
Br8 0.00067 -0.00021 -0.00036
Br9 -0.00646 0.02785 -0.00903
Br10 0.00016 -0.00241 -0.00258
Br11 -0.00894 -0.00882 -0.01248
Br12 0.02192 0.00181 -0.02654
Br13 -0.00141 -0.00173 0.00112
Br14 -0.00012 0.00166 0.00018
Br15 0.00420 -0.00117 -0.00172
Br16 -0.00066 -0.00090 0.00169
Br17 -0.00050 -0.00145 0.00003
Br18 0.02625 0.01780 -0.03970
Ag1 -0.00097 -0.00132 -0.00470
Ba1 0.00427 -0.00184 0.01142
Ba2 -0.00127 0.00104 -0.01040
Ba3 0.00112 0.00213 -0.00285
Ba4 -0.00071 0.00659 0.00099
Ba5 0.00011 -0.00629 -0.00242

Zn1 moved by 0.01500 0.00006 -0.00001
Mg1 -0.00357 -0.00079 0.00087
Fe1 -0.00023 0.00120 -0.00167
Zn1 -0.13129 -0.00440 -0.00548
Br1 0.00080 0.00066 0.00046
Br2 -0.00137 0.00100 0.00384
Br3 0.05176 0.02755 -0.01909
Br4 0.00956 -0.01384 0.00294
Br5 -0.00102 -0.00035 -0.00083
Br6 0.00069 -0.00019 0.00004
Br7 -0.00139 0.00105 0.00014
Br8 -0.00020 -0.00086 -0.00301
Br9 0.00011 0.00180 0.00116
Br10 -0.00329 -0.00082 0.00020
Br11 -0.00110 -0.00131 0.00062
Br12 0.00037 -0.00035 0.00139
Br13 0.00019 0.00050 -0.00004
Br14 0.05937 -0.00755 0.02173
Br15 0.00836 -0.00462 -0.01222
Br16 -0.00005 -0.00184 0.00007
Br17 0.00243 -0.00064 0.00195
Br18 0.00054 -0.00027 0.00004
Ag1 -0.00251 0.00095 -0.00146
Ba1 -0.00041 -0.00279 -0.00260
Ba2 -0.00153 0.00257 0.00655
Ba3 -0.00019 0.00317 -0.00058
Ba4 0.00174 0.00081 0.00482
Ba5 0.01221 -0.00065 0.00017

Zn1 moved by -0.01500 -0.00006 0.00001
Mg1 0.00180 0.00021 0.00049
Fe1 -0.00333 -0.00007 -0.00118
Zn1 0.13250 -0.00119 0.00543
Br1 0.00100 0.00075 0.00078
Br2 -0.00190 -0.00023 0.00463
Br3 -0.04702 -0.02728 0.02013
Br4 -0.00801 0.02081 -0.00182
Br5 0.00050 0.00082 0.00005
Br6 -0.00003 -0.00067 0.00114
Br7 0.00050 0.00141 0.00013
Br8 0.00218 -0.00179 -0.00005
Br9 0.00040 0.00240 -0.00052
Br10 0.00160 -0.00056 0.00038
Br11 -0.00162 -0.00044 0.00002
Br12 0.00248 0.00106 -0.00061
Br13 -0.00199 -0.00214 -0.00062
Br14 -0.06411 0.00805 -0.02238
Br15 0.00050 0.00127 0.00531
Br16 -0.00147 0.00011 -0.00041
Br17 -0.00194 -0.00069 0.00060
Br18 -0.00007 -0.00023 0.00083
Ag1 -0.00355 0.00118 -0.00097
Ba1 0.00099 -0.00152 0.00045
Ba2 0.00049 -0.00481 -0.00486
Ba3 0.00216 0.00210 -0.00221
Ba4 0.00019 0.00047 -0.00737
Ba5 -0.01222 0.00099 0.00261

Zn1 moved by -0.00144 0.01493 -0.00003
Mg1 0.00177 0.00544 0.00087
Fe1 -0.00158 0.00217 0.00035
Zn1 0.00987 -0.07198 0.00228
Br1 0.00050 0.00045 -0.00021
Br2 -0.00085 0.00021 0.00333
Br3 0.01739 0.01295 -0.00737
Br4 -0.01420 0.04869 -0.00623
Br5 0.00124 -0.00072 0.00119
Br6 0.00017 -0.00186 0.00079
Br7 -0.00064 0.00037 0.00000
Br8 0.00101 -0.00013 -0.00188
Br9 0.00030 0.00112 0.00034
Br10 -0.00017 0.00018 0.00101
Br11 -0.00198 -0.00147 -0.00058
Br12 0.00237 -0.00043 -0.00040
Br13 0.00000 -0.00600 -0.00112
Br14 -0.00936 0.00211 -0.00415
Br15 0.00051 0.00691 0.01152
Br16 -0.00222 -0.00022 0.00071
Br17 -0.00012 0.00055 -0.00088
Br18 0.00022 -0.00056 0.00020
Ag1 -0.00437 0.00174 -0.00059
Ba1 0.00023 0.00284 0.00211
Ba2 0.00152 0.00496 0.00429
Ba3 0.00147 -0.00109 -0.00600
Ba4 0.00180 -0.00082 -0.00327
Ba5 -0.00487 -0.00541 0.00370

Zn1 moved by 0.00144 -0.01493 0.00003
Mg1 -0.00358 -0.00601 0.00054
Fe1 -0.00198 -0.00108 -0.00321
Zn1 -0.01289 0.07303 -0.00697
Br1 0.00131 0.00096 0.00146
Br2 -0.00242 0.00056 0.00516
Br3 -0.01549 -0.01484 0.00946
Br4 0.01754 -0.04555 0.00816
Br5 -0.00177 0.00119 -0.00197
Br6 0.00049 0.00100 0.00037
Br7 -0.00025 0.00209 0.00027
Br8 0.00097 -0.00252 -0.00117
Br9 0.00019 0.00313 0.00029
Br10 -0.00152 -0.00157 -0.00043
Br11 -0.00072 -0.00030 0.00123
Br12 0.00048 0.00116 0.00118
Br13 -0.00177 0.00427 0.00044
Br14 0.01002 -0.00221 0.00572
Br15 0.00813 -0.01025 -0.01793
Br16 0.00071 -0.00152 -0.00105
Br17 0.00061 -0.00190 0.00344
Br18 0.00024 0.00006 0.00068
Ag1 -0.00169 0.00038 -0.00185
Ba1 0.00036 -0.00715 -0.00431
Ba2 -0.00251 -0.00723 -0.00257
Ba3 0.00051 0.00637 0.00323
Ba4 0.00015 0.00211 0.00074
Ba5 0.00486 0.00580 -0.00091

Zn1 moved by -0.00226 -0.00300 0.01452
Mg1 -0.00139 -0.00167 -0.00024
Fe1 -0.00037 0.00022 -0.00069
Zn1 0.01427 0.01617 -0.06328
Br1 -0.00013 0.00021 -0.00053
Br2 -0.00109 0.00160 0.00068
Br3 -0.02206 -0.01512 0.01506
Br4 0.00458 -0.01124 0.00599
Br5 -0.00055 0.00003 -0.00062
Br6 0.00070 -0.00156 -0.00032
Br7 0.00063 0.00112 0.00111
Br8 -0.00027 -0.00130 -0.00108
Br9 0.00028 0.00314 0.00028
Br10 -0.00062 -0.00119 -0.00086
Br11 -0.00123 -0.00122 0.00053
Br12 0.00097 0.00057 0.00059
Br13 -0.00123 0.00021 0.00108
Br14 0.00886 -0.00298 0.00671
Br15 -0.00489 0.01168 0.03760
Br16 0.00033 0.00009 -0.00051
Br17 0.00052 -0.00219 -0.00366
Br18 -0.00004 -0.00069 0.00036
Ag1 -0.00660 0.00241 0.00054
Ba1 -0.00037 0.00034 -0.00218
Ba2 0.00445 0.00094 -0.00332
Ba3 0.00153 -0.00370 0.00671
Ba4 0.00292 -0.00075 0.00237
Ba5 0.00078 0.00489 -0.00229

Zn1 moved by 0.00226 0.00300 -0.01452
Mg1 -0.00036 0.00110 0.00158
Fe1 -0.00318 0.00088 -0.00212
Zn1 -0.01541 -0.02106 0.05646
Br1 0.00193 0.00120 0.00177
Br2 -0.00217 -0.00085 0.00781
Br3 0.02438 0.01368 -0.01273
Br4 -0.00276 0.01825 -0.00507
Br5 0.00002 0.00044 -0.00015
Br6 -0.00005 0.00071 0.00152
Br7 -0.00153 0.00133 -0.00083
Br8 0.00224 -0.00134 -0.00196
Br9 0.00021 0.00111 0.00035
Br10 -0.00108 -0.00019 0.00142
Br11 -0.00149 -0.00055 0.00009
Br12 0.00188 0.00015 0.00018
Br13 -0.00057 -0.00186 -0.00175
Br14 -0.00841 0.00300 -0.00503
Br15 0.01305 -0.01363 -0.04126
Br16 -0.00183 -0.00181 0.00020
Br17 -0.00002 0.00091 0.00632
Br18 0.00052 0.00021 0.00051
Ag1 0.00053 -0.00028 -0.00298
Ba1 0.00096 -0.00471 0.00007
Ba2 -0.00547 -0.00320 0.00498
Ba3 0.00050 0.00897 -0.00953
Ba4 -0.00105 0.00205 -0.00490
Ba5 -0.00082 -0.00451 0.00506

Br1 moved by 0.01500 0.00006 -0.00001
Mg1 -0.00241 0.00015 -0.00156
Fe1 0.03953 0.00922 0.02938
Zn1 -0.00039 -0.00208 -0.00295
Br1 -0.08434 -0.00487 -0.03394
Br2 0.00486 0.00405 0.00491
Br3 0.00048 -0.00096 0.00112
Br4 0.00101 0.00375 0.00065
Br5 -0.00055 0.00023 -0.00023
Br6 0.00584 -0.00583 0.00678
Br7 -0.00015 0.00128 0.00007
Br8 0.00271 -0.00342 -0.00335
Br9 0.00755 -0.00494 0.00610
Br10 -0.00162 -0.00002 0.00004
Br11 0.00078 -0.00008 0.00200
Br12 -0.00218 0.00016 0.00203
Br13 -0.00093 -0.00066 -0.00054
Br14 0.00099 0.00032 0.00123
Br15 0.00531 0.00015 0.00065
Br16 -0.00010 -0.00112 0.00042
Br17 0.00089 -0.00116 0.00143
Br18 0.01656 0.00631 -0.00127
Ag1 -0.00420 0.00170 -0.00136
Ba1 0.00582 -0.00447 -0.00496
Ba2 0.00250 0.00093 -0.00522
Ba3 0.00163 0.00178 -0.00164
Ba4 0.00005 -0.00022 -0.00096
Ba5 0.00035 -0.00017 0.00116

Br1 moved by -0.01500 -0.00006 0.00001
Mg1 0.00065 -0.00071 0.00292
Fe1 -0.04133 -0.00744 -0.03004
Zn1 -0.00019 -0.00125 -0.00062
Br1 0.08473 0.00535 0.03291
Br2 -0.00830 -0.00340 0.00355
Br3 0.00102 -0.00085 0.00108
Br4 0.00076 0.00335 0.00044
Br5 0.00001 0.00023 -0.00056
Br6 -0.00525 0.00511 -0.00572
Br7 -0.00076 0.00117 0.00021
Br8 -0.00073 0.00075 0.00027
Br9 -0.00695 0.00903 -0.00534
Br10 -0.00007 -0.00137 0.00053
Br11 -0.00349 -0.00167 -0.00135
Br12 0.00501 0.00055 -0.00133
Br13 -0.00086 -0.00099 -0.00011
Br14 -0.00075 -0.00024 0.00019
Br15 0.00337 -0.00340 -0.00731
Br16 -0.00143 -0.00060 -0.00075
Br17 -0.00040 -0.00016 0.00112
Br18 -0.01570 -0.00659 0.00211
Ag1 -0.00186 0.00043 -0.00106
Ba1 -0.00578 0.00040 0.00315
Ba2 -0.00358 -0.00316 0.00683
Ba3 0.00032 0.00346 -0.00116
Ba4 0.00191 0.00150 -0.00157
Ba5 -0.00037 0.00052 0.00161

Br1 moved by -0.00144 0.01493 -0.00003
Mg1 -0.00070 -0.00035 0.00102
Fe1 0.00585 0.00611 0.00621
Zn1 -0.00031 -0.00188 -0.00224
Br1 0.00425 -0.01966 -0.00523
Br2 0.00131 0.00139 0.00441
Br3 0.00068 -0.00104 0.00118
Br4 0.00085 0.00367 0.00071
Br5 -0.00030 0.00043 -0.00035
Br6 -0.00453 0.00281 -0.00409
Br7 -0.00052 0.00098 0.00017
Br8 -0.00181 0.00095 0.00103
Br9 -0.00664 0.00541 -0.00480
Br10 -0.00010 0.00362 0.00152
Br11 -0.00227 -0.00127 -0.00032
Br12 0.00120 -0.00099 0.00441
Br13 -0.00089 -0.00095 -0.00021
Br14 0.00059 -0.00006 0.00106
Br15 0.00535 -0.00080 -0.00089
Br16 -0.00089 -0.00060 -0.00011
Br17 0.00012 -0.00032 0.00109
Br18 0.00506 -0.00022 0.00005
Ag1 -0.00288 0.00153 -0.00128
Ba1 -0.00543 0.00082 0.00240
Ba2 0.00065 0.00050 -0.00360
Ba3 0.00077 0.00047 -0.00167
Ba4 0.00061 -0.00036 -0.00079
Ba5 -0.00003 -0.00018 0.00030

Br1 moved by 0.00144 -0.01493 0.00003
Mg1 -0.00108 -0.00022 0.00033
Fe1 -0.00959 -0.00521 -0.00922
Zn1 -0.00024 -0.00144 -0.00132
Br1 -0.00210 0.02133 0.00668
Br2 -0.00462 -0.00063 0.00406
Br3 0.00082 -0.00078 0.00102
Br4 0.00091 0.00342 0.00037
Br5 -0.00024 0.00003 -0.00044
Br6 0.00509 -0.00364 0.00519
Br7 -0.00038 0.00148 0.00010
Br8 0.00387 -0.00364 -0.00414
Br9 0.00721 -0.00120 0.00550
Br10 -0.00157 -0.00488 -0.00090
Br11 -0.00045 -0.00048 0.00095
Br12 0.00165 0.00167 -0.00370
Br13 -0.00090 -0.00069 -0.00046
Br14 -0.00036 0.00015 0.00035
Br15 0.00330 -0.00244 -0.00576
Br16 -0.00062 -0.00114 -0.00022
Br17 0.00037 -0.00102 0.00146
Br18 -0.00463 -0.00031 0.00082
Ag1 -0.00319 0.00059 -0.00115
Ba1 0.00588 -0.00517 -0.00448
Ba2 -0.00169 -0.00282 0.00532
Ba3 0.00122 0.00484 -0.00110
Ba4 0.00132 0.00165 -0.00175
Ba5 0.00000 0.00054 0.00249

Br1 moved by -0.00226 -0.00300 0.01452
Mg1 -0.00152 0.00032 -0.00145
Fe1 0.02050 0.00582 0.02455
Zn1 -0.00041 -0.00237 -0.00283
Br1 -0.01819 -0.00380 -0.07254
Br2 -0.00241 0.00000 0.00327
Br3 0.00071 -0.00008 0.00175
Br4 0.00097 0.00403 0.00102
Br5 -0.00055 -0.00012 0.00015
Br6 0.00556 -0.00466 0.00479
Br7 -0.00090 0.00083 0.00040
Br8 -0.00163 0.00104 0.00021
Br9 0.00668 -0.00253 0.00280
Br10 -0.00095 0.00012 -0.00012
Br11 -0.00084 -0.00040 0.00185
Br12 0.00050 0.00539 0.02103
Br13 -0.00048 -0.00128 0.00071
Br14 0.00070 0.00028 0.00118
Br15 0.00612 0.00047 0.00050
Br16 -0.00043 -0.00104 0.00036
Br17 0.00028 -0.00019 0.00090
Br18 -0.00349 -0.00115 -0.00255
Ag1 -0.00302 0.00118 -0.00108
Ba1 -0.00574 0.00062 0.00458
Ba2 -0.00333 -0.00342 0.01180
Ba3 0.00080 0.00198 -0.00096
Ba4 0.00091 0.00057 -0.00025
Ba5 0.00017 -0.00158 -0.00008

Br1 moved by 0.00226 0.00300 -0.01452
Mg1 -0.00025 -0.00090 0.00282
Fe1 -0.02304 -0.00434 -0.02700
Zn1 -0.00015 -0.00095 -0.00072
Br1 0.01902 0.00441 0.07396
Br2 -0.00081 0.00080 0.00520
Br3 0.00079 -0.00176 0.00043
Br4 0.00079 0.00306 0.00006
Br5 0.00002 0.00061 -0.00092
Br6 -0.00499 0.00387 -0.00365
Br7 0.00001 0.00163 -0.00012
Br8 0.00365 -0.00373 -0.00327
Br9 -0.00613 0.00674 -0.00219
Br10 -0.00074 -0.00153 0.00069
Br11 -0.00190 -0.00137 -0.00122
Br12 0.00239 -0.00448 -0.01975
Br13 -0.00133 -0.00035 -0.00140
Br14 -0.00046 -0.00020 0.00023
Br15 0.00250 -0.00376 -0.00720
Br16 -0.00109 -0.00069 -0.00069
Br17 0.00022 -0.00115 0.00165
Br18 0.00391 0.00064 0.00347
Ag1 -0.00305 0.00095 -0.00137
Ba1 0.00609 -0.00482 -0.00666
Ba2 0.00254 0.00139 -0.01108
Ba3 0.00118 0.00328 -0.00186
Ba4 0.00103 0.00072 -0.00231
Ba5 -0.00020 0.00193 0.00289

Br2 moved by 0.01500 0.00006 -0.00001
Mg1 -0.00019 -0.00065 0.00057
Fe1 -0.00440 0.00209 -0.00243
Zn1 -0.00001 -0.00085 -0.00101
Br1 0.00758 0.00439 0.00158
Br2 -0.03729 -0.00366 -0.00921
Br3 0.00152 -0.00106 0.00119
Br4 0.00101 0.00351 0.00070
Br5 0.00057 0.00046 0.00006
Br6 0.00010 -0.00056 0.00045
Br7 -0.00145 0.00200 -0.00072
Br8 0.00599 0.00030 0.00052
Br9 0.00619 -0.00027 -0.00224
Br10 0.00041 -0.00040 -0.00016
Br11 -0.00148 -0.00072 0.00032
Br12 0.00169 0.00026 0.00036
Br13 -0.00125 -0.00054 0.00011
Br14 -0.00057 -0.00012 0.00019
Br15 0.00577 -0.00160 -0.00925
Br16 -0.00137 -0.00047 0.00014
Br17 -0.00044 -0.00269 0.00155
Br18 0.00304 -0.00220 -0.00120
Ag1 0.00668 -0.00922 0.01699
Ba1 0.00131 -0.00163 -0.00013
Ba2 -0.00146 -0.00112 0.00065
Ba3 -0.00133 0.00444 0.00003
Ba4 0.00942 0.01038 0.00029
Ba5 -0.00002 -0.00008 0.00064

Br2 moved by -0.01500 -0.00006 0.00001
Mg1 -0.00158 0.00008 0.00079
Fe1 0.00083 -0.00100 -0.00042
Zn1 -0.00055 -0.00248 -0.00256
Br1 -0.00558 -0.00285 -0.00032
Br2 0.03428 0.00455 0.01824
Br3 -0.00002 -0.00076 0.00101
Br4 0.00075 0.00358 0.00038
Br5 -0.00110 0.00000 -0.00085
Br6 0.00055 -0.00031 0.00073
Br7 0.00056 0.00046 0.00098
Br8 -0.00404 -0.00295 -0.00360
Br9 -0.00589 0.00455 0.00297
Br10 -0.00210 -0.00098 0.00075
Br11 -0.00124 -0.00104 0.00031
Br12 0.00115 0.00046 0.00042
Br13 -0.00055 -0.00111 -0.00079
Br14 0.00082 0.00021 0.00123
Br15 0.00286 -0.00163 0.00257
Br16 -0.00015 -0.00125 -0.00046
Br17 0.00092 0.00135 0.00100
Br18 -0.00256 0.00172 0.00207
Ag1 -0.01271 0.01159 -0.01991
Ba1 -0.00074 -0.00272 -0.00203
Ba2 0.00043 -0.00113 0.00104
Ba3 0.00335 0.00081 -0.00283
Ba4 -0.00770 -0.00955 -0.00286
Ba5 0.00000 0.00043 0.00215

Br2 moved by -0.00144 0.01493 -0.00003
Mg1 0.00025 -0.00162 0.00031
Fe1 -0.00139 0.00097 -0.00354
Zn1 0.00031 -0.00187 -0.00054
Br1 0.00399 0.00172 0.00098
Br2 -0.00179 -0.04932 0.01984
Br3 0.00073 -0.00096 0.00078
Br4 0.00083 0.00395 0.00108
Br5 -0.00003 0.00126 0.00060
Br6 0.00097 0.00191 -0.00033
Br7 -0.00042 0.00017 0.00057
Br8 0.00053 -0.00259 -0.00147
Br9 -0.00067 0.00070 0.00055
Br10 0.00046 0.00066 -0.00083
Br11 -0.00140 -0.00053 0.00121
Br12 0.00172 0.00056 0.00086
Br13 -0.00083 -0.00111 0.00081
Br14 0.00034 0.00034 -0.00018
Br15 0.00581 -0.00357 -0.00432
Br16 -0.00124 0.00124 0.00193
Br17 -0.00247 0.01074 -0.00220
Br18 -0.00348 0.00337 0.00215
Ag1 -0.01402 0.01439 -0.02159
Ba1 0.00275 0.01005 0.00455
Ba2 -0.00085 -0.00100 0.00126
Ba3 0.00437 0.00088 -0.00350
Ba4 0.00602 0.00977 -0.00018
Ba5 -0.00049 -0.00012 0.00118

Br2 moved by 0.00144 -0.01493 0.00003
Mg1 -0.00201 0.00106 0.00106
Fe1 -0.00216 0.00018 0.00070
Zn1 -0.00087 -0.00149 -0.00307
Br1 -0.00215 -0.00032 0.00027
Br2 -0.00094 0.04991 -0.01117
Br3 0.00076 -0.00085 0.00143
Br4 0.00093 0.00317 0.00002
Br5 -0.00050 -0.00079 -0.00140
Br6 -0.00031 -0.00276 0.00148
Br7 -0.00050 0.00228 -0.00033
Br8 0.00150 -0.00003 -0.00157
Br9 0.00120 0.00350 0.00007
Br10 -0.00217 -0.00205 0.00143
Br11 -0.00133 -0.00124 -0.00059
Br12 0.00114 0.00015 -0.00008
Br13 -0.00096 -0.00055 -0.00149
Br14 -0.00010 -0.00026 0.00162
Br15 0.00279 0.00034 -0.00219
Br16 -0.00028 -0.00300 -0.00229
Br17 0.00302 -0.01234 0.00483
Br18 0.00389 -0.00383 -0.00127
Ag1 0.00763 -0.01217 0.01847
Ba1 -0.00198 -0.01345 -0.00627
Ba2 -0.00018 -0.00123 0.00043
Ba3 -0.00237 0.00430 0.00070
Ba4 -0.00452 -0.00900 -0.00239
Ba5 0.00046 0.00045 0.00159

Br2 moved by -0.00226 -0.00300 0.01452
Mg1 -0.00037 -0.00094 -0.00044
Fe1 -0.00185 -0.00142 -0.00018
Zn1 -0.00082 -0.00269 -0.00598
Br1 -0.00018 0.00011 -0.00042
Br2 -0.00832 0.02416 -0.04859
Br3 -0.00020 -0.00131 0.00257
Br4 0.00072 0.00430 0.00125
Br5 -0.00070 0.00021 -0.00071
Br6 -0.00034 -0.00173 0.00103
Br7 -0.00091 0.00260 -0.00141
Br8 0.00454 0.00028 -0.00065
Br9 -0.00358 0.00364 0.00148
Br10 -0.00090 -0.00072 0.00035
Br11 -0.00154 -0.00081 0.00043
Br12 0.00155 0.00044 0.00051
Br13 -0.00109 0.00002 0.00266
Br14 0.00021 -0.00027 0.00207
Br15 -0.00567 -0.00021 0.01059
Br16 -0.00075 0.00015 0.00049
Br17 0.00107 -0.00407 0.00129
Br18 0.00191 -0.00180 -0.00121
Ag1 0.01551 -0.01876 0.03227
Ba1 0.00087 -0.00108 0.00078
Ba2 -0.00005 0.00042 0.00039
Ba3 0.00067 0.00153 0.00101
Ba4 0.00000 -0.00182 0.00011
Ba5 0.00022 -0.00024 0.00029

Br2 moved by 0.00226 0.00300 -0.01452
Mg1 -0.00137 0.00037 0.00179
Fe1 -0.00169 0.00251 -0.00264
Zn1 0.00027 -0.00061 0.00243
Br1 0.00198 0.00129 0.00168
Br2 0.00609 -0.02447 0.05921
Br3 0.00173 -0.00051 -0.00038
Br4 0.00104 0.00278 -0.00017
Br5 0.00016 0.00026 -0.00008
Br6 0.00100 0.00088 0.00015
Br7 0.00000 -0.00015 0.00169
Br8 -0.00257 -0.00292 -0.00240
Br9 0.00401 0.00062 -0.00084
Br10 -0.00078 -0.00066 0.00022
Br11 -0.00120 -0.00096 0.00019
Br12 0.00130 0.00028 0.00027
Br13 -0.00072 -0.00162 -0.00324
Br14 0.00001 0.00033 -0.00062
Br15 0.01461 -0.00305 -0.01760
Br16 -0.00076 -0.00190 -0.00083
Br17 -0.00056 0.00270 0.00124
Br18 -0.00145 0.00130 0.00208
Ag1 -0.02288 0.02205 -0.03651
Ba1 -0.00030 -0.00331 -0.00296
Ba2 -0.00100 -0.00268 0.00129
Ba3 0.00133 0.00372 -0.00382
Ba4 0.00199 0.00316 -0.00266
Ba5 -0.00025 0.00060 0.00249

Br3 moved by 0.01500 0.00006 -0.00001
Mg1 -0.00312 -0.00086 0.00155
Fe1 -0.00202 -0.00043 -0.00107
Zn1 0.04749 0.01859 -0.01316
Br1 0.00063 0.00061 0.00052
Br2 -0.00086 0.00044 0.00337
Br3 -0.07152 -0.02548 0.02376
Br4 0.00139 0.01005 -0.00178
Br5 -0.00073 -0.00003 -0.00020
Br6 0.00027 -0.00019 0.00052
Br7 0.00164 0.00256 0.00088
Br8 0.00125 -0.00202 0.00083
Br9 0.00213 0.00433 -0.00108
Br10 0.00055 -0.00251 -0.00200
Br11 -0.00044 -0.00113 0.00058
Br12 0.00142 0.00073 -0.00010
Br13 0.00288 -0.00480 -0.00163
Br14 0.00547 0.00241 0.00018
Br15 0.00904 -0.00097 -0.01245
Br16 0.00013 -0.00079 0.00037
Br17 0.00145 0.00172 0.00492
Br18 0.00052 -0.00009 0.00036
Ag1 -0.00446 0.00147 -0.00126
Ba1 0.00092 -0.00238 -0.00158
Ba2 0.00280 -0.00263 -0.00172
Ba3 0.00267 0.00200 -0.00010
Ba4 -0.00097 0.00071 -0.00212
Ba5 0.00144 -0.00133 0.00243

Br3 moved by -0.01500 -0.00006 0.00001
Mg1 0.00133 0.00027 -0.00018
Fe1 -0.00150 0.00153 -0.00177
Zn1 -0.05135 -0.02407 0.01075
Br1 0.00117 0.00080 0.00072
Br2 -0.00240 0.00033 0.00510
Br3 0.07625 0.02595 -0.02281
Br4 0.00039 -0.00295 0.00287
Br5 0.00019 0.00048 -0.00058
Br6 0.00039 -0.00067 0.00065
Br7 -0.00249 -0.00007 -0.00058
Br8 0.00072 -0.00063 -0.00387
Br9 -0.00158 -0.00001 0.00166
Br10 -0.00224 0.00110 0.00255
Br11 -0.00229 -0.00064 0.00004
Br12 0.00142 -0.00004 0.00088
Br13 -0.00475 0.00326 0.00099
Br14 -0.00533 -0.00235 0.00125
Br15 -0.00043 -0.00228 0.00596
Br16 -0.00164 -0.00094 -0.00069
Br17 -0.00096 -0.00308 -0.00239
Br18 -0.00006 -0.00041 0.00052
Ag1 -0.00161 0.00066 -0.00118
Ba1 -0.00035 -0.00193 -0.00058
Ba2 -0.00379 0.00034 0.00336
Ba3 -0.00068 0.00326 -0.00268
Ba4 0.00290 0.00057 -0.00041
Ba5 -0.00131 0.00152 0.00042

Br3 moved by -0.00144 0.01493 -0.00003
Mg1 -0.00159 -0.00288 0.00017
Fe1 -0.00235 -0.00042 -0.00137
Zn1 0.02193 0.01284 -0.00772
Br1 0.00087 0.00058 0.00146
Br2 -0.00185 0.00031 0.00386
Br3 -0.01741 -0.05062 0.00216
Br4 0.00557 0.01677 -0.00422
Br5 -0.00017 0.00184 -0.00062
Br6 0.00011 0.00030 0.00079
Br7 0.00048 0.00167 0.00057
Br8 0.00071 -0.00189 -0.00257
Br9 0.00096 0.00287 -0.00025
Br10 -0.00267 0.00119 0.00251
Br11 -0.00168 -0.00018 0.00056
Br12 0.00212 0.00357 0.00018
Br13 -0.00566 0.00493 0.00119
Br14 -0.00064 -0.00009 0.00030
Br15 0.00473 -0.00322 -0.00370
Br16 -0.00098 -0.00069 -0.00064
Br17 0.00197 0.00114 0.00454
Br18 0.00032 0.00005 0.00058
Ag1 -0.00302 0.00132 -0.00133
Ba1 0.00058 -0.00399 -0.00121
Ba2 -0.00122 0.00377 0.00720
Ba3 0.00114 0.00327 -0.00046
Ba4 0.00073 0.00120 -0.00124
Ba5 -0.00299 0.00637 -0.00072

Br3 moved by 0.00144 -0.01493 0.00003
Mg1 -0.00016 0.00231 0.00119
Fe1 -0.00120 0.00152 -0.00146
Zn1 -0.02310 -0.01612 0.00435
Br1 0.00094 0.00083 -0.00021
Br2 -0.00141 0.00046 0.00460
Br3 0.01928 0.04896 -0.00058
Br4 -0.00392 -0.00992 0.00541
Br5 -0.00036 -0.00136 -0.00016
Br6 0.00054 -0.00116 0.00039
Br7 -0.00137 0.00078 -0.00028
Br8 0.00127 -0.00075 -0.00048
Br9 -0.00045 0.00138 0.00086
Br10 0.00102 -0.00259 -0.00197
Br11 -0.00105 -0.00158 0.00005
Br12 0.00076 -0.00274 0.00058
Br13 0.00374 -0.00647 -0.00182
Br14 0.00093 0.00020 0.00112
Br15 0.00398 -0.00002 -0.00300
Br16 -0.00053 -0.00104 0.00033
Br17 -0.00151 -0.00247 -0.00201
Br18 0.00014 -0.00055 0.00030
Ag1 -0.00306 0.00082 -0.00110
Ba1 0.00000 -0.00034 -0.00093
Ba2 0.00019 -0.00583 -0.00519
Ba3 0.00085 0.00198 -0.00234
Ba4 0.00120 0.00008 -0.00132
Ba5 0.00328 -0.00637 0.00367

Br3 moved by -0.00226 -0.00300 0.01452
Mg1 -0.00042 0.00027 0.00088
Fe1 -0.00173 0.00083 -0.00175
Zn1 -0.03260 -0.01840 0.01023
Br1 0.00098 0.00083 0.00115
Br2 -0.00164 0.00009 0.00588
Br3 0.03996 0.01695 -0.04247
Br4 -0.00127 -0.00338 0.00125
Br5 0.00003 0.00112 -0.00010
Br6 -0.00002 -0.00032 0.00091
Br7 -0.00055 0.00140 -0.00023
Br8 0.00267 -0.00236 0.00143
Br9 -0.00111 0.00077 0.00125
Br10 -0.00273 0.00157 0.00226
Br11 -0.00148 -0.00095 0.00001
Br12 0.00119 -0.00071 0.00029
Br13 -0.00088 -0.00121 -0.00123
Br14 0.00121 -0.00011 0.00072
Br15 -0.00258 -0.00199 0.00541
Br16 -0.00078 -0.00104 -0.00007
Br17 0.00240 0.00201 0.00417
Br18 0.00023 -0.00012 0.00067
Ag1 -0.00253 0.00053 -0.00184
Ba1 0.00007 -0.00250 -0.00086
Ba2 -0.00255 0.00562 0.01335
Ba3 0.00113 0.00358 -0.00420
Ba4 0.00063 0.00138 -0.00251
Ba5 0.00240 -0.00387 0.00540

Br3 moved by 0.00226 0.00300 -0.01452
Mg1 -0.00136 -0.00085 0.00049
Fe1 -0.00182 0.00026 -0.00110
Zn1 0.03107 0.01463 -0.01400
Br1 0.00084 0.00058 0.00009
Br2 -0.00163 0.00068 0.00259
Br3 -0.03750 -0.01857 0.04439
Br4 0.00302 0.01045 -0.00020
Br5 -0.00056 -0.00063 -0.00069
Br6 0.00068 -0.00053 0.00026
Br7 -0.00036 0.00104 0.00050
Br8 -0.00065 -0.00030 -0.00441
Br9 0.00164 0.00351 -0.00064
Br10 0.00108 -0.00300 -0.00169
Br11 -0.00124 -0.00082 0.00062
Br12 0.00167 0.00145 0.00050
Br13 -0.00090 -0.00045 0.00056
Br14 -0.00093 0.00021 0.00071
Br15 0.01110 -0.00124 -0.01188
Br16 -0.00073 -0.00069 -0.00027
Br17 -0.00195 -0.00339 -0.00163
Br18 0.00023 -0.00038 0.00020
Ag1 -0.00353 0.00159 -0.00059
Ba1 0.00052 -0.00183 -0.00130
Ba2 0.00150 -0.00748 -0.01129
Ba3 0.00085 0.00170 0.00145
Ba4 0.00132 -0.00009 -0.00004
Ba5 -0.00236 0.00417 -0.00265

Br4 moved by 0.01500 0.00006 -0.00001
Mg1 -0.00207 -0.00352 0.00116
Fe1 -0.00362 -0.00062 -0.00160
Zn1 0.00856 -0.01634 0.00020
Br1 0.00102 0.00069 0.00073
Br2 -0.00150 0.00035 0.00408
Br3 0.00122 0.00394 -0.00006
Br4 -0.04025 0.02371 -0.00373
Br5 0.00475 -0.00243 0.00510
Br6 0.00019 -0.00020 0.00007
Br7 -0.00012 0.00141 0.00013
Br8 0.00147 -0.00085 -0.00066
Br9 0.00035 0.00199 0.00024
Br10 -0.00043 -0.00047 -0.00033
Br11 0.00538 0.00215 0.00502
Br12 0.00585 -0.00240 -0.00246
Br13 -0.00189 0.00017 -0.00003
Br14 0.00630 -0.00234 0.00264
Br15 0.00438 -0.00548 -0.00579
Br16 0.00617 -0.00153 -0.00456
Br17 -0.00023 -0.00080 0.00190
Br18 0.00021 -0.00041 0.00079
Ag1 -0.00359 0.00101 -0.00110
Ba1 0.00147 -0.00165 -0.00023
Ba2 0.00037 -0.00060 0.00032
Ba3 0.00322 0.00241 -0.00170
Ba4 -0.00022 0.00034 -0.00173
Ba5 0.00299 0.00147 0.00160

Br4 moved by -0.01500 -0.00006 0.00001
Mg1 0.00022 0.00290 0.00023
Fe1 0.00007 0.00175 -0.00121
Zn1 -0.00899 0.01343 -0.00384
Br1 0.00077 0.00072 0.00051
Br2 -0.00176 0.00042 0.00439
Br3 0.00020 -0.00580 0.00226
Br4 0.04162 -0.01695 0.00479
Br5 -0.00519 0.00284 -0.00576
Br6 0.00048 -0.00065 0.00109
Br7 -0.00077 0.00105 0.00014
Br8 0.00051 -0.00178 -0.00238
Br9 0.00014 0.00223 0.00039
Br10 -0.00126 -0.00091 0.00089
Br11 -0.00830 -0.00403 -0.00453
Br12 -0.00291 0.00304 0.00318
Br13 0.00009 -0.00176 -0.00063
Br14 -0.00609 0.00248 -0.00126
Br15 0.00431 0.00221 -0.00084
Br16 -0.00785 -0.00020 0.00438
Br17 0.00074 -0.00054 0.00068
Br18 0.00026 -0.00009 0.00009
Ag1 -0.00249 0.00112 -0.00133
Ba1 -0.00087 -0.00267 -0.00192
Ba2 -0.00139 -0.00163 0.00139
Ba3 -0.00122 0.00285 -0.00108
Ba4 0.00214 0.00094 -0.00083
Ba5 -0.00246 -0.00098 0.00119

Br4 moved by -0.00144 0.01493 -0.00003
Mg1 -0.00578 -0.00384 0.00206
Fe1 -0.00164 -0.00063 -0.00352
Zn1 -0.01942 0.04720 -0.01095
Br1 0.00109 0.00085 0.00117
Br2 -0.00168 0.00077 0.00511
Br3 0.00721 0.01275 -0.00208
Br4 0.02618 -0.08725 0.01043
Br5 -0.00433 0.00082 -0.00466
Br6 0.00077 0.00130 -0.00116
Br7 -0.00009 0.00205 0.00000
Br8 0.00156 -0.00141 -0.00098
Br9 0.00003 0.00352 0.00034
Br10 -0.00080 -0.00116 -0.00001
Br11 0.00170 0.00014 0.00246
Br12 -0.00240 0.00289 0.00278
Br13 -0.00029 0.01004 0.00134
Br14 -0.00480 0.00305 -0.00143
Br15 0.00088 0.00771 0.00359
Br16 0.00020 -0.00209 -0.00096
Br17 -0.00002 -0.00121 -0.00110
Br18 0.00016 -0.00022 0.00070
Ag1 -0.00237 0.00054 -0.00171
Ba1 0.00037 -0.00230 -0.00284
Ba2 -0.00049 -0.00451 -0.00016
Ba3 0.00062 0.00553 0.00068
Ba4 0.00134 0.00129 0.00012
Ba5 0.00200 0.00417 0.00078

Br4 moved by 0.00144 -0.01493 0.00003
Mg1 0.00405 0.00326 -0.00071
Fe1 -0.00191 0.00173 0.00070
Zn1 0.01717 -0.04656 0.00650
Br1 0.00072 0.00056 0.00007
Br2 -0.00158 -0.00001 0.00337
Br3 -0.00554 -0.01426 0.00416
Br4 -0.02288 0.09028 -0.00838
Br5 0.00382 -0.00030 0.00390
Br6 -0.00012 -0.00217 0.00237
Br7 -0.00082 0.00040 0.00027
Br8 0.00042 -0.00124 -0.00207
Br9 0.00046 0.00071 0.00029
Br10 -0.00089 -0.00022 0.00059
Br11 -0.00443 -0.00190 -0.00183
Br12 0.00535 -0.00220 -0.00205
Br13 -0.00156 -0.01204 -0.00208
Br14 0.00500 -0.00293 0.00284
Br15 0.00769 -0.01076 -0.01005
Br16 -0.00169 0.00037 0.00062
Br17 0.00051 -0.00012 0.00366
Br18 0.00031 -0.00027 0.00017
Ag1 -0.00369 0.00159 -0.00073
Ba1 0.00020 -0.00206 0.00065
Ba2 -0.00055 0.00226 0.00184
Ba3 0.00135 -0.00028 -0.00345
Ba4 0.00060 0.00000 -0.00266
Ba5 -0.00199 -0.00382 0.00200

Br4 moved by -0.00226 -0.00300 0.01452
Mg1 0.00151 0.00280 0.00186
Fe1 -0.00138 0.00077 -0.00245
Zn1 0.00414 -0.01514 0.00420
Br1 0.00095 0.00085 0.00103
Br2 -0.00149 0.00084 0.00492
Br3 -0.00284 -0.00932 0.00130
Br4 -0.00116 0.02642 -0.02779
Br5 0.00469 -0.00224 0.00364
Br6 -0.00025 -0.00227 0.00268
Br7 -0.00079 0.00109 -0.00017
Br8 0.00157 -0.00081 -0.00163
Br9 0.00012 0.00195 0.00047
Br10 -0.00103 -0.00115 0.00135
Br11 -0.00022 -0.00026 0.00038
Br12 -0.00018 0.00165 0.00082
Br13 -0.00071 -0.00259 -0.00193
Br14 0.00238 -0.00132 0.00101
Br15 0.00298 0.00272 -0.00182
Br16 -0.00667 -0.00033 0.00298
Br17 0.00084 -0.00343 0.00891
Br18 0.00029 -0.00045 0.00082
Ag1 -0.00274 0.00093 -0.00150
Ba1 0.00016 -0.00360 -0.00070
Ba2 -0.00120 -0.00022 0.00232
Ba3 0.00176 0.00383 -0.00157
Ba4 0.00015 0.00059 -0.00348
Ba5 -0.00090 -0.00131 0.00432

Br4 moved by 0.00226 0.00300 -0.01452
Mg1 -0.00326 -0.00338 -0.00047
Fe1 -0.00217 0.00035 -0.00042
Zn1 -0.00486 0.01206 -0.00760
Br1 0.00087 0.00056 0.00022
Br2 -0.00177 -0.00007 0.00354
Br3 0.00435 0.00754 0.00093
Br4 0.00308 -0.01955 0.02850
Br5 -0.00512 0.00267 -0.00436
Br6 0.00090 0.00136 -0.00146
Br7 -0.00011 0.00136 0.00044
Br8 0.00041 -0.00183 -0.00143
Br9 0.00036 0.00229 0.00016
Br10 -0.00065 -0.00023 -0.00076
Br11 -0.00249 -0.00150 0.00026
Br12 0.00302 -0.00093 -0.00003
Br13 -0.00109 0.00097 0.00124
Br14 -0.00212 0.00139 0.00043
Br15 0.00569 -0.00598 -0.00486
Br16 0.00503 -0.00139 -0.00328
Br17 -0.00040 0.00215 -0.00653
Br18 0.00016 -0.00005 0.00006
Ag1 -0.00333 0.00120 -0.00092
Ba1 0.00041 -0.00080 -0.00165
Ba2 0.00017 -0.00201 -0.00061
Ba3 0.00020 0.00150 -0.00082
Ba4 0.00180 0.00069 0.00092
Ba5 0.00091 0.00165 -0.00151

Br5 moved by 0.01500 0.00006 -0.00001
Mg1 -0.00293 0.00084 0.00034
Fe1 -0.00062 0.00065 -0.00162
Zn1 -0.00105 -0.00024 -0.00190
Br1 0.00063 0.00065 0.00027
Br2 -0.00080 0.00070 0.00399
Br3 0.00029 -0.00085 0.00135
Br4 0.00582 -0.00001 0.00556
Br5 -0.04042 -0.00494 -0.00269
Br6 0.00657 0.00269 -0.00020
Br7 0.00039 0.00030 0.00027
Br8 -0.00095 -0.00018 -0.00156
Br9 0.00010 0.00217 0.00041
Br10 -0.00161 -0.00074 -0.00275
Br11 -0.00122 -0.00093 0.00032
Br12 0.00090 0.00011 -0.00036
Br13 -0.00079 -0.00079 -0.00004
Br14 0.00115 -0.00011 0.00136
Br15 0.00468 -0.00203 -0.00289
Br16 0.01159 0.00184 -0.00068
Br17 0.00153 -0.00053 0.00108
Br18 0.00139 -0.00270 0.00287
Ag1 -0.00347 0.00096 -0.00131
Ba1 0.00005 -0.00272 -0.00093
Ba2 0.00128 0.00348 0.00172
Ba3 0.01010 -0.00301 -0.00564
Ba4 0.00497 0.00364 0.00280
Ba5 0.00244 0.00174 0.00026

Br5 moved by -0.01500 -0.00006 0.00001
Mg1 0.00117 -0.00140 0.00104
Fe1 -0.00290 0.00046 -0.00123
Zn1 0.00048 -0.00310 -0.00166
Br1 0.00119 0.00077 0.00098
Br2 -0.00247 0.00007 0.00449
Br3 0.00122 -0.00097 0.00086
Br4 -0.00413 0.00718 -0.00461
Br5 0.04023 0.00477 0.00150
Br6 -0.00609 -0.00366 0.00142
Br7 -0.00129 0.00213 -0.00001
Br8 0.00292 -0.00252 -0.00149
Br9 0.00039 0.00208 0.00023
Br10 -0.00006 -0.00065 0.00332
Br11 -0.00151 -0.00084 0.00030
Br12 0.00194 0.00061 0.00118
Br13 -0.00100 -0.00086 -0.00062
Br14 -0.00092 0.00020 0.00007
Br15 0.00400 -0.00119 -0.00374
Br16 -0.01275 -0.00345 0.00031
Br17 -0.00105 -0.00081 0.00148
Br18 -0.00093 0.00216 -0.00196
Ag1 -0.00258 0.00117 -0.00112
Ba1 0.00052 -0.00159 -0.00123
Ba2 -0.00227 -0.00567 -0.00001
Ba3 -0.00872 0.00869 0.00313
Ba4 -0.00292 -0.00223 -0.00513
Ba5 -0.00246 -0.00135 0.00250

Br5 moved by -0.00144 0.01493 -0.00003
Mg1 -0.00085 0.00138 0.00035
Fe1 -0.00128 0.00024 -0.00059
Zn1 -0.00078 -0.00280 -0.00227
Br1 0.00093 0.00091 0.00033
Br2 -0.00149 0.00139 0.00449
Br3 0.00054 0.00065 0.00224
Br4 -0.00224 0.00418 -0.00283
Br5 -0.00083 -0.05783 -0.00529
Br6 0.00360 -0.00032 0.00000
Br7 -0.00149 0.00258 0.00003
Br8 0.00186 0.01573 -0.00135
Br9 0.00005 0.00306 0.00047
Br10 -0.00106 -0.00202 0.00015
Br11 -0.00143 -0.00138 -0.00030
Br12 0.00064 -0.00010 0.00270
Br13 -0.00038 -0.00118 0.00031
Br14 0.00069 0.00035 0.00112
Br15 0.00533 0.00028 -0.00367
Br16 0.00127 -0.00211 -0.00089
Br17 0.00036 -0.00167 0.00183
Br18 -0.00202 0.00247 -0.00284
Ag1 -0.00393 -0.00014 -0.00088
Ba1 0.00024 -0.00137 -0.00065
Ba2 0.00299 0.01815 0.00669
Ba3 -0.00504 0.00879 0.00158
Ba4 0.00278 0.00404 0.00178
Ba5 0.00156 0.00672 -0.00251

Br5 moved by 0.00144 -0.01493 0.00003
Mg1 -0.00092 -0.00199 0.00100
Fe1 -0.00227 0.00086 -0.00227
Zn1 0.00023 -0.00049 -0.00128
Br1 0.00088 0.00050 0.00094
Br2 -0.00178 -0.00064 0.00398
Br3 0.00096 -0.00250 -0.00008
Br4 0.00400 0.00287 0.00391
Br5 0.00066 0.05891 0.00493
Br6 -0.00295 -0.00051 0.00118
Br7 0.00063 -0.00013 0.00023
Br8 0.00017 -0.01789 -0.00165
Br9 0.00044 0.00117 0.00016
Br10 -0.00062 0.00064 0.00035
Br11 -0.00130 -0.00038 0.00093
Br12 0.00221 0.00084 -0.00191
Br13 -0.00143 -0.00045 -0.00099
Br14 -0.00045 -0.00027 0.00030
Br15 0.00331 -0.00356 -0.00294
Br16 -0.00285 0.00035 0.00057
Br17 0.00013 0.00034 0.00072
Br18 0.00254 -0.00300 0.00379
Ag1 -0.00215 0.00226 -0.00156
Ba1 0.00034 -0.00296 -0.00150
Ba2 -0.00427 -0.02172 -0.00540
Ba3 0.00668 -0.00336 -0.00423
Ba4 -0.00073 -0.00271 -0.00419
Ba5 -0.00147 -0.00617 0.00501

Br5 moved by -0.00226 -0.00300 0.01452
Mg1 -0.00061 -0.00092 0.00141
Fe1 0.00024 0.00112 -0.00412
Zn1 -0.00048 -0.00018 -0.00167
Br1 0.00111 0.00073 0.00131
Br2 -0.00136 0.00115 0.00419
Br3 0.00105 -0.00143 0.00111
Br4 0.00588 0.00041 0.00439
Br5 0.00460 0.00712 -0.03574
Br6 -0.00245 -0.00157 -0.00022
Br7 -0.00099 0.00164 -0.00010
Br8 0.00106 -0.00251 -0.00364
Br9 -0.00001 0.00259 0.00048
Br10 -0.00227 -0.00106 0.01109
Br11 -0.00145 -0.00063 0.00086
Br12 -0.00003 0.00146 0.00599
Br13 -0.00078 -0.00080 -0.00037
Br14 -0.00041 -0.00038 0.00162
Br15 0.00459 -0.00135 -0.00392
Br16 -0.00495 -0.00176 -0.00160
Br17 0.00047 -0.00117 0.00206
Br18 0.00205 -0.00329 0.00329
Ag1 -0.00289 0.00126 -0.00069
Ba1 -0.00011 -0.00189 -0.00253
Ba2 -0.00111 -0.00027 0.00181
Ba3 -0.00210 0.00431 0.00254
Ba4 0.00322 0.00316 0.00460
Ba5 -0.00226 -0.00573 0.00785

Br5 moved by 0.00226 0.00300 -0.01452
Mg1 -0.00117 0.00035 -0.00006
Fe1 -0.00381 0.00000 0.00131
Zn1 -0.00009 -0.00315 -0.00192
Br1 0.00070 0.00068 -0.00007
Br2 -0.00190 -0.00037 0.00428
Br3 0.00044 -0.00037 0.00110
Br4 -0.00422 0.00673 -0.00336
Br5 -0.00535 -0.00744 0.03523
Br6 0.00312 0.00073 0.00137
Br7 0.00008 0.00081 0.00038
Br8 0.00091 -0.00019 0.00061
Br9 0.00050 0.00165 0.00015
Br10 0.00053 -0.00031 -0.01025
Br11 -0.00128 -0.00114 -0.00024
Br12 0.00291 -0.00080 -0.00536
Br13 -0.00101 -0.00084 -0.00029
Br14 0.00068 0.00047 -0.00020
Br15 0.00409 -0.00187 -0.00269
Br16 0.00344 0.00002 0.00130
Br17 0.00003 -0.00017 0.00048
Br18 -0.00154 0.00275 -0.00240
Ag1 -0.00317 0.00087 -0.00174
Ba1 0.00070 -0.00243 0.00039
Ba2 0.00010 -0.00188 -0.00010
Ba3 0.00398 0.00103 -0.00532
Ba4 -0.00111 -0.00172 -0.00695
Ba5 0.00246 0.00660 -0.00566

Br6 moved by 0.01500 0.00006 -0.00001
Mg1 0.01140 -0.00313 0.01526
Fe1 -0.00406 -0.00062 -0.00185
Zn1 0.00009 -0.00179 -0.00137
Br1 0.00648 -0.00362 0.00609
Br2 -0.00186 0.00101 0.00364
Br3 0.00069 -0.00114 0.00068
Br4 0.00073 0.00398 0.00001
Br5 0.00615 0.00419 -0.00150
Br6 -0.04104 0.01045 -0.01708
Br7 0.00638 0.00411 0.00357
Br8 0.00190 -0.00110 -0.00158
Br9 0.00055 0.00181 0.00058
Br10 -0.00015 -0.00049 0.00105
Br11 -0.00103 -0.00077 0.00096
Br12 0.00159 0.00031 0.00036
Br13 -0.00239 -0.00094 -0.00137
Br14 0.00009 0.00003 0.00080
Br15 0.00359 -0.00188 -0.00360
Br16 0.00539 -0.00914 0.00192
Br17 0.00015 -0.00240 -0.00115
Br18 0.00242 0.00031 -0.00115
Ag1 -0.00325 0.00052 -0.00112
Ba1 0.00185 -0.00171 -0.00207
Ba2 0.00236 -0.00183 -0.00017
Ba3 0.00379 0.00396 -0.00087
Ba4 -0.00061 0.00026 -0.00116
Ba5 -0.00121 -0.00040 0.00112

Br6 moved by -0.01500 -0.00006 0.00001
Mg1 -0.01336 0.00268 -0.01461
Fe1 0.00050 0.00172 -0.00101
Zn1 -0.00065 -0.00153 -0.00219
Br1 -0.00459 0.00492 -0.00473
Br2 -0.00140 -0.00025 0.00484
Br3 0.00080 -0.00070 0.00151
Br4 0.00102 0.00311 0.00108
Br5 -0.00651 -0.00360 0.00067
Br6 0.04144 -0.01130 0.01912
Br7 -0.00737 -0.00170 -0.00338
Br8 0.00008 -0.00155 -0.00146
Br9 -0.00006 0.00243 0.00006
Br10 -0.00153 -0.00088 -0.00046
Br11 -0.00168 -0.00100 -0.00033
Br12 0.00126 0.00041 0.00041
Br13 0.00058 -0.00068 0.00077
Br14 0.00016 0.00005 0.00062
Br15 0.00507 -0.00135 -0.00300
Br16 -0.00694 0.00753 -0.00230
Br17 0.00037 0.00105 0.00369
Br18 -0.00201 -0.00082 0.00207
Ag1 -0.00283 0.00158 -0.00132
Ba1 -0.00125 -0.00262 -0.00008
Ba2 -0.00303 -0.00061 0.00168
Ba3 -0.00180 0.00133 -0.00193
Ba4 0.00253 0.00102 -0.00139
Ba5 0.00119 0.00075 0.00168

Br6 moved by -0.00144 0.01493 -0.00003
Mg1 -0.00479 0.00518 -0.00605
Fe1 -0.00059 0.00177 0.00000
Zn1 -0.00007 -0.00306 -0.00323
Br1 -0.00503 0.00379 -0.00453
Br2 -0.00174 0.00263 0.00343
Br3 0.00099 -0.00014 0.00143
Br4 0.00111 0.00527 -0.00089
Br5 0.00229 0.00025 -0.00089
Br6 0.01515 -0.04020 0.00572
Br7 0.00200 0.00074 0.00221
Br8 0.00157 -0.00020 -0.00172
Br9 -0.00006 0.00275 0.00029
Br10 -0.00050 -0.00122 0.00079
Br11 -0.00170 -0.00144 -0.00053
Br12 0.00150 -0.00008 0.00017
Br13 -0.00110 -0.00166 0.00187
Br14 -0.00003 0.00029 0.00081
Br15 0.00283 0.00367 -0.00184
Br16 -0.00935 0.00746 -0.00315
Br17 -0.00166 0.00119 0.00585
Br18 0.00064 -0.00058 0.00012
Ag1 -0.00434 -0.00014 -0.00143
Ba1 0.00017 -0.00046 -0.00078
Ba2 -0.00209 0.00110 0.00179
Ba3 0.00287 0.01346 0.00050
Ba4 0.00138 -0.00015 -0.00252
Ba5 0.00054 -0.00022 0.00258

Br6 moved by 0.00144 -0.01493 0.00003
Mg1 0.00299 -0.00584 0.00734
Fe1 -0.00297 -0.00068 -0.00284
Zn1 -0.00049 -0.00027 -0.00031
Br1 0.00698 -0.00242 0.00589
Br2 -0.00152 -0.00189 0.00508
Br3 0.00051 -0.00168 0.00076
Br4 0.00065 0.00184 0.00195
Br5 -0.00282 0.00020 0.00011
Br6 -0.01479 0.03863 -0.00470
Br7 -0.00288 0.00176 -0.00195
Br8 0.00042 -0.00244 -0.00133
Br9 0.00055 0.00149 0.00034
Br10 -0.00119 -0.00017 -0.00020
Br11 -0.00102 -0.00033 0.00116
Br12 0.00135 0.00080 0.00061
Br13 -0.00072 0.00005 -0.00247
Br14 0.00027 -0.00020 0.00060
Br15 0.00587 -0.00706 -0.00486
Br16 0.00765 -0.00905 0.00274
Br17 0.00213 -0.00252 -0.00323
Br18 -0.00017 0.00009 0.00075
Ag1 -0.00174 0.00223 -0.00100
Ba1 0.00041 -0.00386 -0.00135
Ba2 0.00118 -0.00340 -0.00015
Ba3 -0.00068 -0.00728 -0.00313
Ba4 0.00056 0.00144 -0.00003
Ba5 -0.00056 0.00058 0.00022

Br6 moved by -0.00226 -0.00300 0.01452
Mg1 0.01065 -0.00599 0.02441
Fe1 -0.00313 -0.00030 -0.00450
Zn1 -0.00092 -0.00121 -0.00254
Br1 0.00728 -0.00314 0.00512
Br2 -0.00170 -0.00108 0.00473
Br3 0.00065 -0.00083 0.00146
Br4 0.00037 0.00140 0.00254
Br5 -0.00264 -0.00109 -0.00115
Br6 -0.01270 0.00886 -0.05835
Br7 0.00154 0.00300 0.00011
Br8 0.00101 -0.00134 -0.00200
Br9 0.00067 0.00140 0.00056
Br10 -0.00011 -0.00008 0.00106
Br11 -0.00062 -0.00069 0.00184
Br12 0.00116 0.00035 0.00145
Br13 -0.00361 0.00176 0.01545
Br14 0.00003 0.00008 0.00129
Br15 0.00444 -0.00138 -0.00379
Br16 0.00351 -0.00544 -0.00101
Br17 -0.00214 0.00388 0.00605
Br18 -0.00109 -0.00051 0.00137
Ag1 -0.00238 0.00175 -0.00015
Ba1 -0.00004 -0.00042 -0.00073
Ba2 -0.00238 -0.00067 0.00441
Ba3 0.00050 0.00095 0.00186
Ba4 0.00160 0.00045 0.00036
Ba5 0.00005 0.00030 0.00016

Br6 moved by 0.00226 0.00300 -0.01452
Mg1 -0.01361 0.00576 -0.02459
Fe1 -0.00042 0.00141 0.00165
Zn1 0.00036 -0.00212 -0.00105
Br1 -0.00537 0.00449 -0.00384
Br2 -0.00156 0.00182 0.00373
Br3 0.00086 -0.00098 0.00074
Br4 0.00139 0.00575 -0.00147
Br5 0.00210 0.00155 0.00039
Br6 0.01441 -0.00972 0.06070
Br7 -0.00242 -0.00053 0.00019
Br8 0.00097 -0.00131 -0.00105
Br9 -0.00018 0.00283 0.00008
Br10 -0.00156 -0.00129 -0.00048
Br11 -0.00211 -0.00108 -0.00120
Br12 0.00170 0.00037 -0.00066
Br13 0.00184 -0.00354 -0.01641
Br14 0.00021 0.00000 0.00015
Br15 0.00422 -0.00185 -0.00280
Br16 -0.00499 0.00366 0.00072
Br17 0.00259 -0.00511 -0.00342
Br18 0.00153 0.00001 -0.00048
Ag1 -0.00369 0.00038 -0.00227
Ba1 0.00054 -0.00402 -0.00095
Ba2 0.00147 -0.00166 -0.00277
Ba3 0.00146 0.00430 -0.00462
Ba4 0.00036 0.00083 -0.00287
Ba5 -0.00008 0.00006 0.00261

Br7 moved by 0.01500 0.00006 -0.00001
Mg1 0.02289 0.02264 0.00089
Fe1 -0.00095 0.00121 -0.00133
Zn1 -0.00121 -0.00195 -0.00088
Br1 0.00122 0.00066 0.00020
Br2 -0.00263 0.00031 0.00362
Br3 0.00279 0.00020 0.00155
Br4 0.00120 0.00395 0.00033
Br5 0.00057 -0.00073 -0.00101
Br6 0.00723 0.00272 0.00439
Br7 -0.06856 -0.01889 -0.00609
Br8 0.00193 0.00166 -0.00337
Br9 0.00006 0.00183 0.00045
Br10 -0.00082 -0.00066 0.00046
Br11 -0.00204 -0.00012 -0.00134
Br12 0.00338 -0.00132 0.00275
Br13 0.00862 0.00032 -0.00434
Br14 0.00030 -0.00056 0.00006
Br15 0.00783 -0.00179 -0.00394
Br16 -0.00126 0.00059 0.00032
Br17 0.00014 -0.00037 0.00150
Br18 -0.00049 -0.00028 -0.00093
Ag1 0.00418 -0.00740 0.01219
Ba1 -0.00005 -0.00255 -0.00100
Ba2 0.01328 -0.00104 -0.00297
Ba3 -0.00024 0.00157 -0.00158
Ba4 0.00194 0.00052 -0.00085
Ba5 0.00068 -0.00054 0.00092

Br7 moved by -0.01500 -0.00006 0.00001
Mg1 -0.02369 -0.02178 0.00039
Fe1 -0.00265 -0.00011 -0.00150
Zn1 0.00068 -0.00137 -0.00269
Br1 0.00060 0.00075 0.00106
Br2 -0.00063 0.00044 0.00488
Br3 -0.00134 -0.00206 0.00063
Br4 0.00055 0.00314 0.00076
Br5 -0.00111 0.00123 0.00023
Br6 -0.00652 -0.00352 -0.00314
Br7 0.06774 0.02010 0.00597
Br8 0.00011 -0.00432 0.00035
Br9 0.00043 0.00241 0.00021
Br10 -0.00086 -0.00072 0.00012
Br11 -0.00070 -0.00168 0.00200
Br12 -0.00056 0.00209 -0.00205
Br13 -0.01022 -0.00190 0.00354
Br14 -0.00007 0.00064 0.00136
Br15 0.00082 -0.00148 -0.00266
Br16 -0.00026 -0.00235 -0.00066
Br17 0.00034 -0.00097 0.00106
Br18 0.00100 -0.00023 0.00177
Ag1 -0.01037 0.00936 -0.01438
Ba1 0.00065 -0.00177 -0.00114
Ba2 -0.01544 -0.00123 0.00491
Ba3 0.00223 0.00368 -0.00122
Ba4 -0.00001 0.00076 -0.00169
Ba5 -0.00072 0.00088 0.00187

Br7 moved by -0.00144 0.01493 -0.00003
Mg1 0.01874 0.02371 -0.00025
Fe1 -0.00132 0.00156 0.00077
Zn1 -0.00037 -0.00251 -0.00219
Br1 0.00093 0.00047 0.00021
Br2 -0.00076 -0.00058 0.00564
Br3 0.00185 -0.00045 0.00156
Br4 0.00102 0.00435 0.00062
Br5 -0.00128 0.00160 0.00022
Br6 0.00255 -0.00097 0.00244
Br7 -0.01391 -0.05122 0.02315
Br8 0.00747 0.00580 -0.00476
Br9 0.00036 0.00121 0.00050
Br10 -0.00080 -0.00042 0.00022
Br11 -0.00114 0.00213 -0.00418
Br12 -0.00054 0.00178 -0.00190
Br13 0.00074 -0.00155 -0.00075
Br14 -0.00084 0.00146 0.00220
Br15 0.00146 -0.00036 -0.00275
Br16 -0.00033 0.00343 0.00163
Br17 0.00021 -0.00028 0.00145
Br18 0.00098 -0.00167 -0.00071
Ag1 -0.01400 0.01557 -0.02147
Ba1 0.00024 -0.00206 -0.00047
Ba2 -0.00321 0.00142 0.00108
Ba3 -0.00045 0.00088 -0.00121
Ba4 0.00178 -0.00025 -0.00157
Ba5 0.00061 -0.00303 0.00051

Br7 moved by 0.00144 -0.01493 0.00003
Mg1 -0.01927 -0.02339 0.00151
Fe1 -0.00223 -0.00044 -0.00359
Zn1 -0.00020 -0.00081 -0.00138
Br1 0.00088 0.00095 0.00104
Br2 -0.00250 0.00137 0.00284
Br3 -0.00037 -0.00137 0.00063
Br4 0.00074 0.00274 0.00046
Br5 0.00072 -0.00112 -0.00099
Br6 -0.00190 0.00009 -0.00127
Br7 0.01137 0.05322 -0.02367
Br8 -0.00560 -0.00856 0.00180
Br9 0.00013 0.00304 0.00017
Br10 -0.00088 -0.00096 0.00035
Br11 -0.00156 -0.00384 0.00472
Br12 0.00335 -0.00104 0.00263
Br13 -0.00257 -0.00010 0.00010
Br14 0.00113 -0.00141 -0.00082
Br15 0.00724 -0.00287 -0.00387
Br16 -0.00117 -0.00509 -0.00193
Br17 0.00029 -0.00105 0.00110
Br18 -0.00050 0.00115 0.00154
Ag1 0.00835 -0.01385 0.01999
Ba1 0.00034 -0.00224 -0.00167
Ba2 0.00228 -0.00372 0.00058
Ba3 0.00243 0.00440 -0.00159
Ba4 0.00016 0.00154 -0.00098
Ba5 -0.00062 0.00341 0.00230

Br7 moved by -0.00226 -0.00300 0.01452
Mg1 -0.00681 -0.00753 0.00238
Fe1 -0.00086 0.00190 -0.00485
Zn1 -0.00010 -0.00158 -0.00092
Br1 0.00077 0.00079 0.00103
Br2 -0.00246 0.00094 0.00245
Br3 0.00088 -0.00072 0.00077
Br4 0.00079 0.00319 0.00023
Br5 -0.00007 0.00004 -0.00065
Br6 0.00206 0.00149 0.00053
Br7 0.00729 0.03771 -0.05508
Br8 -0.00430 -0.00720 0.00034
Br9 0.00035 0.00228 0.00536
Br10 -0.00090 -0.00082 0.00067
Br11 -0.00149 -0.00420 0.00525
Br12 0.00304 -0.00130 0.00311
Br13 -0.00681 -0.00143 0.00129
Br14 -0.00025 0.00038 0.00105
Br15 0.00600 -0.00264 -0.00391
Br16 -0.00078 -0.00164 -0.00092
Br17 0.00017 -0.00084 0.00160
Br18 -0.00415 0.00176 0.01040
Ag1 0.01455 -0.02158 0.03018
Ba1 0.00008 -0.00159 -0.00270
Ba2 -0.00877 -0.00201 0.00369
Ba3 0.00190 0.00304 -0.00185
Ba4 0.00045 0.00042 -0.00195
Ba5 -0.00059 0.00115 0.00249

Br7 moved by 0.00226 0.00300 -0.01452
Mg1 0.00507 0.00697 -0.00090
Fe1 -0.00267 -0.00077 0.00202
Zn1 -0.00046 -0.00175 -0.00266
Br1 0.00103 0.00063 0.00021
Br2 -0.00080 -0.00018 0.00600
Br3 0.00062 -0.00110 0.00142
Br4 0.00097 0.00391 0.00086
Br5 -0.00045 0.00042 -0.00014
Br6 -0.00141 -0.00235 0.00062
Br7 -0.00903 -0.03400 0.05390
Br8 0.00620 0.00446 -0.00336
Br9 0.00014 0.00192 -0.00495
Br10 -0.00079 -0.00056 -0.00009
Br11 -0.00122 0.00252 -0.00470
Br12 -0.00024 0.00205 -0.00237
Br13 0.00509 -0.00020 -0.00196
Br14 0.00050 -0.00030 0.00037
Br15 0.00267 -0.00060 -0.00270
Br16 -0.00074 -0.00011 0.00059
Br17 0.00032 -0.00049 0.00095
Br18 0.00453 -0.00219 -0.00928
Ag1 -0.01960 0.02238 -0.03111
Ba1 0.00050 -0.00272 0.00057
Ba2 0.00765 -0.00025 -0.00207
Ba3 0.00008 0.00223 -0.00094
Ba4 0.00148 0.00085 -0.00058
Ba5 0.00056 -0.00080 0.00029

Br8 moved by 0.01500 0.00006 -0.00001
Mg1 -0.00290 -0.00069 0.00097
Fe1 0.00005 0.00102 -0.00071
Zn1 -0.00147 -0.00176 -0.00327
Br1 0.00261 -0.00195 -0.00236
Br2 0.00343 0.00038 0.00875
Br3 0.00102 -0.00117 0.00279
Br4 0.00136 0.00416 0.00134
Br5 -0.00220 0.00101 -0.00046
Br6 0.00124 0.00024 0.00089
Br7 0.00043 0.00794 -0.00382
Br8 -0.02429 -0.00054 -0.00119
Br9 -0.00012 0.00213 0.00034
Br10 -0.00162 -0.00045 -0.00052
Br11 -0.00135 -0.00075 -0.00018
Br12 0.00111 0.00009 0.00012
Br13 -0.00035 -0.00085 0.00005
Br14 0.00085 0.00014 0.00118
Br15 0.00963 -0.00265 -0.00209
Br16 0.00145 -0.00249 -0.00060
Br17 0.00163 -0.00041 0.00059
Br18 -0.00039 0.00037 0.00109
Ag1 0.00068 0.00142 -0.00057
Ba1 -0.00044 -0.00328 -0.00167
Ba2 0.00159 -0.00068 0.00073
Ba3 0.00036 0.00152 -0.00010
Ba4 0.00427 -0.00099 0.00018
Ba5 0.00342 -0.00176 -0.00149

Br8 moved by -0.01500 -0.00006 0.00001
Mg1 0.00113 0.00012 0.00040
Fe1 -0.00361 0.00010 -0.00213
Zn1 0.00090 -0.00157 -0.00027
Br1 -0.00083 0.00342 0.00365
Br2 -0.00661 0.00038 -0.00017
Br3 0.00049 -0.00065 -0.00060
Br4 0.00040 0.00293 -0.00027
Br5 0.00168 -0.00044 -0.00031
Br6 -0.00057 -0.00111 0.00029
Br7 -0.00136 -0.00541 0.00404
Br8 0.02617 -0.00242 -0.00203
Br9 0.00061 0.00210 0.00028
Br10 -0.00007 -0.00093 0.00111
Br11 -0.00138 -0.00101 0.00080
Br12 0.00174 0.00063 0.00066
Br13 -0.00144 -0.00079 -0.00072
Br14 -0.00061 -0.00006 0.00024
Br15 -0.00111 -0.00055 -0.00456
Br16 -0.00294 0.00073 0.00025
Br17 -0.00115 -0.00093 0.00198
Br18 0.00084 -0.00087 -0.00022
Ag1 -0.00625 0.00101 -0.00184
Ba1 0.00102 -0.00104 -0.00049
Ba2 -0.00269 -0.00149 0.00091
Ba3 0.00135 0.00359 -0.00264
Ba4 -0.00225 0.00217 -0.00261
Ba5 -0.00346 0.00209 0.00425

Br8 moved by -0.00144 0.01493 -0.00003
Mg1 -0.00208 -0.00290 -0.00012
Fe1 -0.00209 0.00003 -0.00275
Zn1 0.00029 -0.00041 -0.00130
Br1 -0.00137 0.00308 0.00350
Br2 -0.00051 -0.00074 0.00546
Br3 0.00003 -0.00153 -0.00037
Br4 0.00130 0.00346 0.00106
Br5 0.00101 0.01685 0.00207
Br6 0.00046 0.00065 0.00082
Br7 0.00245 0.00811 -0.00352
Br8 0.00449 -0.04227 -0.00546
Br9 0.00030 0.00162 0.00058
Br10 -0.00053 -0.00013 0.00041
Br11 -0.00144 -0.00022 0.00046
Br12 0.00141 0.00108 0.00062
Br13 -0.00110 -0.00053 -0.00083
Br14 -0.00039 -0.00028 0.00019
Br15 0.00306 -0.00230 -0.00355
Br16 -0.00200 0.00068 0.00076
Br17 -0.00046 -0.00003 0.00053
Br18 0.00021 0.00177 0.00167
Ag1 -0.00120 0.00125 -0.00057
Ba1 0.00034 -0.00343 -0.00142
Ba2 -0.00141 -0.00025 -0.00075
Ba3 0.00050 0.00516 -0.00131
Ba4 0.00069 0.00519 -0.00259
Ba5 -0.00198 0.00610 0.00641

Br8 moved by 0.00144 -0.01493 0.00003
Mg1 0.00030 0.00230 0.00148
Fe1 -0.00146 0.00110 -0.00010
Zn1 -0.00086 -0.00291 -0.00228
Br1 0.00312 -0.00163 -0.00219
Br2 -0.00277 0.00150 0.00299
Br3 0.00147 -0.00031 0.00257
Br4 0.00046 0.00364 0.00003
Br5 -0.00157 -0.01686 -0.00291
Br6 0.00020 -0.00150 0.00036
Br7 -0.00328 -0.00555 0.00372
Br8 -0.00254 0.03993 0.00260
Br9 0.00019 0.00260 0.00003
Br10 -0.00115 -0.00124 0.00017
Br11 -0.00129 -0.00154 0.00016
Br12 0.00145 -0.00035 0.00016
Br13 -0.00070 -0.00111 0.00014
Br14 0.00063 0.00036 0.00124
Br15 0.00562 -0.00096 -0.00306
Br16 0.00050 -0.00241 -0.00110
Br17 0.00096 -0.00130 0.00202
Br18 0.00025 -0.00222 -0.00075
Ag1 -0.00475 0.00091 -0.00184
Ba1 0.00023 -0.00088 -0.00073
Ba2 0.00020 -0.00164 0.00231
Ba3 0.00136 0.00003 -0.00145
Ba4 0.00141 -0.00412 0.00029
Ba5 0.00202 -0.00584 -0.00388

Br8 moved by -0.00226 -0.00300 0.01452
Mg1 0.00018 0.00072 0.00098
Fe1 -0.00158 -0.00168 -0.00282
Zn1 -0.00162 -0.00238 -0.00152
Br1 -0.00071 0.00306 0.00252
Br2 -0.00073 0.00086 0.00445
Br3 0.00310 -0.00152 0.00418
Br4 0.00154 0.00407 0.00046
Br5 -0.00023 -0.00310 -0.00299
Br6 0.00009 -0.00096 -0.00003
Br7 -0.00294 -0.00460 0.00241
Br8 0.00489 0.00297 -0.02943
Br9 -0.00002 0.00472 0.00400
Br10 -0.00094 -0.00162 0.00253
Br11 -0.00152 -0.00058 0.00128
Br12 0.00132 0.00115 0.00143
Br13 -0.00088 -0.00096 -0.00001
Br14 -0.00031 0.00000 0.00150
Br15 0.00486 -0.00132 -0.00404
Br16 -0.00150 -0.00081 -0.00125
Br17 0.00126 -0.00109 0.00226
Br18 0.00040 0.00000 0.00061
Ag1 -0.00432 0.00162 -0.00087
Ba1 0.00047 -0.00200 -0.00185
Ba2 -0.00063 -0.00146 0.00373
Ba3 0.00166 0.00273 0.00046
Ba4 0.00057 -0.00166 0.00131
Ba5 -0.00239 0.00383 0.01069

Br8 moved by 0.00226 0.00300 -0.01452
Mg1 -0.00194 -0.00129 0.00038
Fe1 -0.00197 0.00277 0.00001
Zn1 0.00106 -0.00095 -0.00207
Br1 0.00249 -0.00161 -0.00127
Br2 -0.00256 -0.00008 0.00399
Br3 -0.00165 -0.00027 -0.00206
Br4 0.00022 0.00302 0.00063
Br5 -0.00030 0.00362 0.00219
Br6 0.00057 0.00010 0.00121
Br7 0.00209 0.00712 -0.00213
Br8 -0.00309 -0.00528 0.02673
Br9 0.00052 -0.00043 -0.00325
Br10 -0.00075 0.00024 -0.00195
Br11 -0.00121 -0.00119 -0.00066
Br12 0.00153 -0.00045 -0.00066
Br13 -0.00091 -0.00069 -0.00065
Br14 0.00056 0.00009 -0.00007
Br15 0.00384 -0.00192 -0.00256
Br16 -0.00002 -0.00091 0.00093
Br17 -0.00075 -0.00025 0.00029
Br18 0.00007 -0.00051 0.00025
Ag1 -0.00172 0.00052 -0.00154
Ba1 0.00011 -0.00230 -0.00029
Ba2 -0.00046 -0.00070 -0.00209
Ba3 0.00025 0.00247 -0.00322
Ba4 0.00150 0.00274 -0.00368
Ba5 0.00252 -0.00385 -0.00845

Br9 moved by 0.01500 0.00006 -0.00001
Mg1 -0.00095 -0.00051 0.00061
Fe1 0.01286 -0.02988 0.00133
Zn1 -0.00042 -0.00162 -0.00175
Br1 0.00810 -0.00547 0.00699
Br2 0.00450 0.00000 0.00112
Br3 0.00258 -0.00004 0.00016
Br4 0.00099 0.00335 0.00039
Br5 -0.00041 0.00003 -0.00072
Br6 0.00063 -0.00071 0.00101
Br7 -0.00064 0.00132 0.00022
Br8 0.00062 -0.00130 -0.00184
Br9 -0.03330 0.04635 -0.00464
Br10 -0.00116 -0.00131 0.00044
Br11 -0.00225 0.00061 0.00046
Br12 0.00459 -0.00386 -0.00153
Br13 0.00000 -0.00056 0.00043
Br14 0.00297 -0.00448 0.00374
Br15 0.00451 -0.00162 -0.00367
Br16 -0.00053 -0.00106 -0.00056
Br17 0.00046 -0.00091 0.00144
Br18 -0.00067 0.00138 -0.00018
Ag1 -0.00308 0.00072 -0.00058
Ba1 -0.00125 -0.00286 -0.00107
Ba2 -0.00031 -0.00132 0.00039
Ba3 0.00066 0.00279 -0.00134
Ba4 0.00138 0.00008 -0.00245
Ba5 0.00012 0.00091 0.00159

Br9 moved by -0.01500 -0.00006 0.00001
Mg1 -0.00082 -0.00007 0.00076
Fe1 -0.01608 0.03133 -0.00420
Zn1 -0.00013 -0.00171 -0.00180
Br1 -0.00640 0.00700 -0.00589
Br2 -0.00756 0.00074 0.00723
Br3 -0.00114 -0.00182 0.00207
Br4 0.00077 0.00375 0.00069
Br5 -0.00012 0.00044 -0.00007
Br6 0.00003 -0.00015 0.00016
Br7 -0.00026 0.00114 0.00003
Br8 0.00136 -0.00134 -0.00119
Br9 0.03344 -0.04242 0.00541
Br10 -0.00053 -0.00005 0.00014
Br11 -0.00048 -0.00241 0.00017
Br12 -0.00179 0.00466 0.00236
Br13 -0.00176 -0.00107 -0.00106
Br14 -0.00272 0.00451 -0.00228
Br15 0.00416 -0.00162 -0.00295
Br16 -0.00099 -0.00067 0.00023
Br17 0.00003 -0.00042 0.00112
Br18 0.00113 -0.00191 0.00106
Ag1 -0.00298 0.00140 -0.00185
Ba1 0.00182 -0.00147 -0.00108
Ba2 -0.00072 -0.00092 0.00131
Ba3 0.00131 0.00248 -0.00145
Ba4 0.00056 0.00117 -0.00013
Ba5 -0.00015 -0.00057 0.00121

Br9 moved by -0.00144 0.01493 -0.00003
Mg1 -0.00121 0.00066 -0.00068
Fe1 -0.03420 0.10524 -0.01310
Zn1 -0.00054 -0.00272 -0.00099
Br1 -0.00682 0.00388 -0.00536
Br2 -0.00463 -0.00120 0.00539
Br3 0.00273 -0.00004 0.00031
Br4 0.00075 0.00497 0.00065
Br5 -0.00021 0.00121 0.00033
Br6 -0.00001 0.00019 -0.00012
Br7 -0.00072 0.00027 0.00002
Br8 0.00105 -0.00179 0.00108
Br9 0.04949 -0.13414 0.01898
Br10 -0.00025 0.00353 -0.00042
Br11 0.00075 0.00668 0.00486
Br12 -0.00381 0.00529 0.00380
Br13 -0.00095 -0.00137 -0.00029
Br14 -0.00626 0.00754 -0.00487
Br15 0.00439 -0.00196 -0.00407
Br16 -0.00129 -0.00010 0.00120
Br17 -0.00029 0.00038 0.00102
Br18 0.00281 0.00685 -0.00453
Ag1 -0.00314 0.00215 -0.00128
Ba1 0.00048 -0.00199 -0.00088
Ba2 -0.00086 0.00031 0.00210
Ba3 -0.00009 0.00129 -0.00291
Ba4 0.00229 -0.00209 -0.00126
Ba5 0.00055 -0.00304 0.00101

Br9 moved by 0.00144 -0.01493 0.00003
Mg1 -0.00056 -0.00117 0.00202
Fe1 0.02784 -0.09646 0.00910
Zn1 0.00003 -0.00064 -0.00254
Br1 0.00853 -0.00257 0.00651
Br2 0.00130 0.00199 0.00312
Br3 -0.00123 -0.00177 0.00188
Br4 0.00102 0.00216 0.00043
Br5 -0.00033 -0.00073 -0.00111
Br6 0.00067 -0.00105 0.00128
Br7 -0.00019 0.00217 0.00017
Br8 0.00094 -0.00083 -0.00408
Br9 -0.04639 0.13091 -0.01712
Br10 -0.00147 -0.00494 0.00099
Br11 -0.00335 -0.00826 -0.00405
Br12 0.00654 -0.00455 -0.00289
Br13 -0.00088 -0.00030 -0.00039
Br14 0.00660 -0.00756 0.00640
Br15 0.00427 -0.00128 -0.00257
Br16 -0.00023 -0.00162 -0.00152
Br17 0.00079 -0.00171 0.00155
Br18 -0.00222 -0.00726 0.00526
Ag1 -0.00293 -0.00001 -0.00115
Ba1 0.00013 -0.00228 -0.00128
Ba2 -0.00017 -0.00252 -0.00038
Ba3 0.00208 0.00395 0.00012
Ba4 -0.00021 0.00302 -0.00150
Ba5 -0.00058 0.00331 0.00175

Br9 moved by -0.00226 -0.00300 0.01452
Mg1 -0.00110 -0.00072 0.00038
Fe1 0.00566 -0.02815 0.00744
Zn1 0.00063 -0.00136 -0.00183
Br1 0.00672 -0.00334 0.00315
Br2 -0.00456 0.00075 0.00529
Br3 -0.00132 -0.00192 0.00203
Br4 0.00082 0.00331 0.00069
Br5 -0.00017 0.00024 -0.00027
Br6 0.00060 -0.00050 0.00094
Br7 -0.00024 0.00160 0.00545
Br8 0.00107 -0.00096 0.00165
Br9 -0.00859 0.03815 -0.02908
Br10 -0.00089 -0.00115 0.00021
Br11 -0.00111 0.00042 0.00022
Br12 -0.00037 0.00271 0.00089
Br13 -0.00050 -0.00074 -0.00001
Br14 0.00336 -0.00423 0.00291
Br15 0.00419 -0.00165 -0.00303
Br16 -0.00078 -0.00086 -0.00012
Br17 0.00010 -0.00075 0.00120
Br18 -0.00039 -0.00591 0.00297
Ag1 -0.00280 0.00145 -0.00180
Ba1 0.00032 -0.00220 -0.00042
Ba2 -0.00037 -0.00106 0.00000
Ba3 0.00092 0.00252 -0.00136
Ba4 -0.00098 0.00434 0.00161
Ba5 -0.00023 0.00000 0.00088

Br9 moved by 0.00226 0.00300 -0.01452
Mg1 -0.00067 0.00014 0.00099
Fe1 -0.00931 0.02922 -0.00985
Zn1 -0.00116 -0.00196 -0.00173
Br1 -0.00499 0.00477 -0.00190
Br2 0.00134 0.00001 0.00318
Br3 0.00275 0.00007 0.00018
Br4 0.00094 0.00378 0.00039
Br5 -0.00036 0.00023 -0.00052
Br6 0.00006 -0.00035 0.00024
Br7 -0.00065 0.00088 -0.00496
Br8 0.00090 -0.00170 -0.00480
Br9 0.00915 -0.03381 0.02919
Br10 -0.00080 -0.00023 0.00037
Br11 -0.00161 -0.00223 0.00039
Br12 0.00322 -0.00199 -0.00012
Br13 -0.00129 -0.00090 -0.00066
Br14 -0.00307 0.00425 -0.00148
Br15 0.00447 -0.00159 -0.00358
Br16 -0.00074 -0.00087 -0.00021
Br17 0.00039 -0.00058 0.00135
Br18 0.00089 0.00553 -0.00214
Ag1 -0.00327 0.00069 -0.00064
Ba1 0.00026 -0.00211 -0.00173
Ba2 -0.00066 -0.00119 0.00169
Ba3 0.00106 0.00274 -0.00144
Ba4 0.00294 -0.00314 -0.00414
Ba5 0.00020 0.00035 0.00191

Br10 moved by 0.01500 0.00006 -0.00001
Mg1 -0.00182 0.00021 -0.00048
Fe1 0.00028 0.00288 -0.00165
Zn1 -0.00273 -0.00122 -0.00184
Br1 0.00014 0.00139 0.00054
Br2 -0.00037 0.00184 0.00467
Br3 0.00215 -0.00261 -0.00100
Br4 0.00129 0.00363 0.00043
Br5 -0.00104 -0.00007 -0.00202
Br6 0.00102 -0.00001 0.00153
Br7 -0.00043 0.00127 0.00009
Br8 0.00022 -0.00109 -0.00171
Br9 -0.00008 0.00271 0.00034
Br10 -0.03855 -0.00711 0.00636
Br11 0.00019 -0.00221 0.00185
Br12 0.00017 0.00155 -0.00006
Br13 -0.00053 -0.00089 -0.00018
Br14 0.00376 0.00053 0.00240
Br15 0.00491 -0.00221 -0.00259
Br16 0.00025 -0.00127 -0.00074
Br17 0.01226 -0.00268 0.00268
Br18 0.00248 -0.00235 -0.00062
Ag1 -0.00339 0.00111 -0.00088
Ba1 -0.00284 -0.00577 -0.00083
Ba2 -0.00001 -0.00092 0.00124
Ba3 0.00266 0.00313 -0.00163
Ba4 0.01753 0.00986 -0.00976
Ba5 0.00249 0.00029 0.00387

Br10 moved by -0.01500 -0.00006 0.00001
Mg1 0.00006 -0.00078 0.00185
Fe1 -0.00379 -0.00180 -0.00120
Zn1 0.00216 -0.00211 -0.00173
Br1 0.00168 0.00004 0.00072
Br2 -0.00288 -0.00105 0.00381
Br3 -0.00064 0.00082 0.00321
Br4 0.00047 0.00346 0.00066
Br5 0.00050 0.00054 0.00126
Br6 -0.00037 -0.00085 -0.00036
Br7 -0.00048 0.00118 0.00018
Br8 0.00176 -0.00156 -0.00135
Br9 0.00057 0.00152 0.00029
Br10 0.03631 0.00506 -0.00516
Br11 -0.00289 0.00041 -0.00120
Br12 0.00270 -0.00079 0.00081
Br13 -0.00126 -0.00075 -0.00048
Br14 -0.00347 -0.00042 -0.00093
Br15 0.00376 -0.00102 -0.00403
Br16 -0.00177 -0.00047 0.00040
Br17 -0.01212 0.00139 -0.00016
Br18 -0.00199 0.00181 0.00148
Ag1 -0.00268 0.00101 -0.00155
Ba1 0.00341 0.00147 -0.00132
Ba2 -0.00103 -0.00135 0.00045
Ba3 -0.00078 0.00221 -0.00129
Ba4 -0.01470 -0.00804 0.00673
Ba5 -0.00254 0.00006 -0.00109

Br10 moved by -0.00144 0.01493 -0.00003
Mg1 -0.00085 -0.00002 0.00160
Fe1 0.00297 -0.00850 -0.00072
Zn1 -0.00017 -0.00084 -0.00212
Br1 0.00162 0.00489 0.00245
Br2 -0.00147 0.00162 0.00449
Br3 -0.00120 0.00098 0.00374
Br4 0.00107 0.00309 0.00002
Br5 -0.00023 -0.00107 -0.00091
Br6 0.00045 -0.00097 0.00104
Br7 -0.00042 0.00150 0.00007
Br8 0.00131 -0.00077 -0.00232
Br9 -0.00036 0.00625 0.00061
Br10 -0.00326 -0.01669 0.00438
Br11 -0.00328 0.00029 -0.00161
Br12 0.00228 0.00676 -0.00500
Br13 -0.00111 -0.00038 -0.00055
Br14 0.00098 0.00016 0.00129
Br15 0.00417 -0.00097 -0.00306
Br16 -0.00088 -0.00149 -0.00133
Br17 -0.00085 -0.00233 0.00184
Br18 -0.00265 0.00124 0.00206
Ag1 -0.00283 0.00048 -0.00135
Ba1 -0.00202 -0.00301 -0.00117
Ba2 -0.00075 -0.00201 0.00064
Ba3 0.00082 0.00467 -0.00197
Ba4 0.00668 0.00463 -0.00470
Ba5 -0.00004 0.00250 0.00258

Br10 moved by 0.00144 -0.01493 0.00003
Mg1 -0.00092 -0.00056 -0.00024
Fe1 -0.00659 0.00974 -0.00214
Zn1 -0.00039 -0.00248 -0.00142
Br1 0.00016 -0.00362 -0.00126
Br2 -0.00180 -0.00087 0.00398
Br3 0.00266 -0.00278 -0.00150
Br4 0.00070 0.00401 0.00106
Br5 -0.00031 0.00155 0.00016
Br6 0.00021 0.00012 0.00013
Br7 -0.00048 0.00096 0.00021
Br8 0.00068 -0.00188 -0.00074
Br9 0.00087 -0.00199 0.00003
Br10 0.00156 0.01548 -0.00373
Br11 0.00059 -0.00206 0.00228
Br12 0.00053 -0.00621 0.00596
Br13 -0.00069 -0.00126 -0.00011
Br14 -0.00075 -0.00008 0.00013
Br15 0.00449 -0.00227 -0.00356
Br16 -0.00065 -0.00024 0.00100
Br17 0.00139 0.00098 0.00072
Br18 0.00318 -0.00176 -0.00123
Ag1 -0.00324 0.00165 -0.00108
Ba1 0.00259 -0.00133 -0.00098
Ba2 -0.00028 -0.00025 0.00105
Ba3 0.00108 0.00066 -0.00095
Ba4 -0.00460 -0.00333 0.00209
Ba5 0.00001 -0.00217 0.00019

Br10 moved by -0.00226 -0.00300 0.01452
Mg1 -0.00090 -0.00013 -0.00099
Fe1 -0.00405 0.00397 0.00163
Zn1 0.00003 -0.00122 -0.00271
Br1 0.00066 0.00092 0.00007
Br2 -0.00231 -0.00125 0.00387
Br3 -0.00132 0.00099 0.00297
Br4 0.00018 0.00328 0.00156
Br5 -0.00304 0.00018 0.01000
Br6 0.00092 0.00016 0.00134
Br7 -0.00029 0.00112 0.00055
Br8 0.00027 -0.00142 0.00081
Br9 0.00057 0.00052 0.00006
Br10 0.01127 0.00786 -0.04194
Br11 0.00028 -0.00223 0.00128
Br12 0.00108 -0.00625 0.00427
Br13 -0.00093 -0.00090 0.00011
Br14 0.00228 0.00042 0.00059
Br15 0.00441 -0.00245 -0.00201
Br16 0.00013 -0.00071 0.00170
Br17 -0.00111 0.00066 -0.00066
Br18 -0.00017 0.00102 -0.00001
Ag1 -0.00310 0.00112 -0.00162
Ba1 0.00176 -0.00141 0.00087
Ba2 -0.00044 -0.00218 -0.00095
Ba3 0.00043 0.00222 -0.00003
Ba4 -0.00861 -0.00469 0.00640
Ba5 0.00200 0.00039 0.01283

Br10 moved by 0.00226 0.00300 -0.01452
Mg1 -0.00087 -0.00044 0.00236
Fe1 0.00052 -0.00293 -0.00441
Zn1 -0.00058 -0.00212 -0.00084
Br1 0.00116 0.00054 0.00120
Br2 -0.00095 0.00203 0.00460
Br3 0.00280 -0.00278 -0.00077
Br4 0.00157 0.00382 -0.00048
Br5 0.00258 0.00027 -0.01105
Br6 -0.00026 -0.00103 -0.00016
Br7 -0.00060 0.00134 -0.00028
Br8 0.00170 -0.00121 -0.00382
Br9 -0.00008 0.00372 0.00057
Br10 -0.01347 -0.00944 0.04194
Br11 -0.00300 0.00045 -0.00067
Br12 0.00178 0.00682 -0.00344
Br13 -0.00087 -0.00074 -0.00078
Br14 -0.00204 -0.00033 0.00081
Br15 0.00425 -0.00078 -0.00461
Br16 -0.00164 -0.00104 -0.00202
Br17 0.00167 -0.00201 0.00322
Br18 0.00060 -0.00150 0.00090
Ag1 -0.00297 0.00100 -0.00082
Ba1 -0.00120 -0.00293 -0.00300
Ba2 -0.00058 -0.00007 0.00262
Ba3 0.00136 0.00320 -0.00304
Ba4 0.01102 0.00622 -0.00910
Ba5 -0.00189 -0.00004 -0.00896

Br11 moved by 0.01500 0.00006 -0.00001
Mg1 0.00161 -0.00078 0.00117
Fe1 0.01483 0.01283 0.01137
Zn1 -0.00001 -0.00228 -0.00173
Br1 0.00305 -0.00001 0.00136
Br2 -0.00175 0.00033 0.00403
Br3 0.00167 -0.00113 0.00107
Br4 0.00783 0.00735 0.00362
Br5 -0.00012 0.00018 -0.00047
Br6 0.00065 -0.00074 0.00134
Br7 -0.00111 0.00141 -0.00011
Br8 0.00101 -0.00139 -0.00169
Br9 -0.00063 0.00414 0.00087
Br10 0.00068 -0.00245 0.00184
Br11 -0.05626 -0.01571 -0.02093
Br12 0.02278 0.00657 -0.00173
Br13 0.00820 -0.00789 0.00256
Br14 -0.00130 0.00127 0.00026
Br15 0.00440 -0.00159 -0.00286
Br16 -0.00263 0.00012 0.00190
Br17 0.00090 0.00038 0.00050
Br18 -0.00394 -0.00062 0.00259
Ag1 -0.00271 0.00094 -0.00131
Ba1 -0.00021 -0.00230 -0.00111
Ba2 -0.00166 -0.00146 0.00010
Ba3 0.00003 0.00245 -0.00225
Ba4 0.00235 0.00055 -0.00178
Ba5 0.00232 -0.00017 0.00140

Br11 moved by -0.01500 -0.00006 0.00001
Mg1 -0.00330 0.00014 0.00035
Fe1 -0.01893 -0.01239 -0.01515
Zn1 -0.00054 -0.00105 -0.00183
Br1 -0.00123 0.00141 -0.00011
Br2 -0.00151 0.00042 0.00444
Br3 -0.00017 -0.00069 0.00112
Br4 -0.00585 -0.00015 -0.00242
Br5 -0.00041 0.00029 -0.00032
Br6 0.00000 -0.00011 -0.00017
Br7 0.00022 0.00109 0.00035
Br8 0.00098 -0.00124 -0.00135
Br9 0.00114 0.00014 -0.00022
Br10 -0.00240 0.00111 -0.00129
Br11 0.05423 0.01482 0.02221
Br12 -0.02055 -0.00608 0.00256
Br13 -0.00989 0.00609 -0.00316
Br14 0.00152 -0.00124 0.00115
Br15 0.00426 -0.00165 -0.00375
Br16 0.00110 -0.00190 -0.00234
Br17 -0.00040 -0.00169 0.00203
Br18 0.00444 0.00014 -0.00159
Ag1 -0.00335 0.00118 -0.00111
Ba1 0.00106 -0.00208 -0.00118
Ba2 0.00060 -0.00080 0.00158
Ba3 0.00196 0.00282 -0.00054
Ba4 -0.00041 0.00073 -0.00075
Ba5 -0.00257 0.00068 0.00149

Br11 moved by -0.00144 0.01493 -0.00003
Mg1 -0.00444 0.00821 -0.00981
Fe1 0.00920 0.01719 0.01105
Zn1 -0.00074 -0.00223 -0.00233
Br1 0.00148 0.00045 0.00110
Br2 -0.00146 0.00076 0.00443
Br3 0.00041 -0.00021 0.00113
Br4 0.00329 0.00450 0.00164
Br5 -0.00033 -0.00027 -0.00024
Br6 0.00041 -0.00094 0.00061
Br7 0.00038 0.00426 -0.00253
Br8 0.00112 -0.00064 -0.00103
Br9 0.00178 0.00943 0.00339
Br10 -0.00232 0.00054 -0.00124
Br11 -0.01090 -0.05137 -0.00729
Br12 0.00587 -0.00073 -0.00045
Br13 -0.00754 0.00393 -0.00287
Br14 0.00147 0.01037 0.00176
Br15 0.00433 -0.00114 -0.00303
Br16 -0.00050 -0.00036 0.00432
Br17 0.00100 -0.00015 0.00063
Br18 0.00036 -0.00301 0.00197
Ag1 -0.00292 0.00080 -0.00091
Ba1 -0.00155 -0.00021 -0.00023
Ba2 -0.00028 -0.00106 0.00102
Ba3 0.00071 0.00218 -0.00133
Ba4 0.00143 -0.00056 -0.00104
Ba5 -0.00026 0.00028 0.00126

Br11 moved by 0.00144 -0.01493 0.00003
Mg1 0.00280 -0.00879 0.01158
Fe1 -0.01318 -0.01606 -0.01431
Zn1 0.00018 -0.00109 -0.00123
Br1 0.00031 0.00095 0.00014
Br2 -0.00180 0.00002 0.00404
Br3 0.00108 -0.00160 0.00106
Br4 -0.00152 0.00259 -0.00055
Br5 -0.00020 0.00073 -0.00055
Br6 0.00024 0.00008 0.00055
Br7 -0.00129 -0.00184 0.00286
Br8 0.00087 -0.00200 -0.00201
Br9 -0.00134 -0.00541 -0.00284
Br10 0.00059 -0.00190 0.00179
Br11 0.00842 0.04943 0.00774
Br12 -0.00294 0.00149 0.00122
Br13 0.00586 -0.00563 0.00226
Br14 -0.00119 -0.00990 -0.00030
Br15 0.00433 -0.00209 -0.00359
Br16 -0.00102 -0.00141 -0.00465
Br17 -0.00049 -0.00117 0.00191
Br18 0.00010 0.00252 -0.00097
Ag1 -0.00315 0.00132 -0.00152
Ba1 0.00215 -0.00408 -0.00194
Ba2 -0.00074 -0.00120 0.00067
Ba3 0.00128 0.00309 -0.00145
Ba4 0.00050 0.00184 -0.00149
Ba5 0.00013 0.00013 0.00158

Br11 moved by -0.00226 -0.00300 0.01452
Mg1 0.00259 -0.00773 0.01363
Fe1 0.00329 0.00593 0.01041
Zn1 0.00006 -0.00230 -0.00158
Br1 0.00205 0.00042 0.00209
Br2 -0.00164 0.00120 0.00453
Br3 0.00091 -0.00074 0.00088
Br4 0.00386 0.00526 0.00110
Br5 -0.00026 -0.00025 0.00002
Br6 0.00088 -0.00103 0.00192
Br7 -0.00211 -0.00393 0.00455
Br8 0.00048 -0.00135 -0.00067
Br9 0.00021 0.00466 0.00044
Br10 0.00066 -0.00237 0.00117
Br11 -0.01110 0.00286 -0.06372
Br12 -0.00267 -0.00122 -0.00422
Br13 0.00355 -0.00402 -0.00065
Br14 -0.00046 -0.00040 -0.00090
Br15 0.00451 -0.00138 -0.00294
Br16 -0.00070 0.00431 0.01174
Br17 -0.00052 -0.00185 0.00228
Br18 -0.00082 0.00264 0.02434
Ag1 -0.00278 0.00064 -0.00261
Ba1 -0.00114 -0.00206 0.00217
Ba2 -0.00075 -0.00130 -0.00103
Ba3 -0.00009 0.00249 -0.00301
Ba4 0.00206 0.00139 -0.00324
Ba5 -0.00009 0.00015 0.00331

Br11 moved by 0.00226 0.00300 -0.01452
Mg1 -0.00379 0.00654 -0.01113
Fe1 -0.00722 -0.00517 -0.01353
Zn1 -0.00061 -0.00104 -0.00197
Br1 -0.00024 0.00099 -0.00085
Br2 -0.00162 -0.00042 0.00395
Br3 0.00058 -0.00108 0.00131
Br4 -0.00207 0.00185 -0.00004
Br5 -0.00027 0.00072 -0.00081
Br6 -0.00022 0.00017 -0.00074
Br7 0.00119 0.00628 -0.00421
Br8 0.00149 -0.00130 -0.00237
Br9 0.00028 -0.00038 0.00021
Br10 -0.00236 0.00100 -0.00059
Br11 0.00801 -0.00362 0.06399
Br12 0.00560 0.00198 0.00494
Br13 -0.00536 0.00239 -0.00006
Br14 0.00069 0.00044 0.00232
Br15 0.00416 -0.00185 -0.00367
Br16 -0.00081 -0.00591 -0.01177
Br17 0.00104 0.00054 0.00027
Br18 0.00125 -0.00328 -0.02418
Ag1 -0.00330 0.00149 0.00017
Ba1 0.00186 -0.00230 -0.00439
Ba2 -0.00027 -0.00095 0.00273
Ba3 0.00205 0.00277 0.00021
Ba4 -0.00011 -0.00011 0.00068
Ba5 0.00003 0.00023 -0.00047

Br12 moved by 0.01500 0.00006 -0.00001
Mg1 -0.00267 0.00111 -0.00019
Fe1 0.02307 -0.00353 -0.02136
Zn1 -0.00135 -0.00083 -0.00224
Br1 -0.00270 0.00013 -0.00098
Br2 -0.00136 0.00070 0.00447
Br3 0.00076 -0.00021 0.00099
Br4 0.00522 0.00014 -0.00111
Br5 -0.00077 -0.00062 -0.00218
Br6 0.00050 -0.00034 0.00034
Br7 0.00153 -0.00054 0.00178
Br8 0.00068 -0.00137 -0.00170
Br9 0.00346 -0.00280 -0.00206
Br10 -0.00211 0.00008 -0.00012
Br11 0.02062 0.00575 0.00074
Br12 -0.06679 -0.00171 0.02283
Br13 0.00785 0.00144 -0.00285
Br14 0.00094 0.00004 0.00108
Br15 0.00469 -0.00187 -0.00380
Br16 -0.00064 -0.00069 0.00007
Br17 0.00078 -0.00120 0.00143
Br18 0.00235 0.00123 -0.00042
Ag1 -0.00337 0.00136 -0.00122
Ba1 0.00460 -0.00241 0.00239
Ba2 -0.00011 -0.00258 0.00292
Ba3 0.00089 0.00297 -0.00078
Ba4 0.00078 0.00087 -0.00053
Ba5 0.00315 0.00488 0.00250

Br12 moved by -0.01500 -0.00006 0.00001
Mg1 0.00093 -0.00168 0.00154
Fe1 -0.02553 0.00446 0.01698
Zn1 0.00077 -0.00252 -0.00132
Br1 0.00449 0.00130 0.00232
Br2 -0.00190 0.00006 0.00400
Br3 0.00076 -0.00160 0.00120
Br4 -0.00355 0.00707 0.00225
Br5 0.00026 0.00107 0.00135
Br6 0.00016 -0.00051 0.00082
Br7 -0.00242 0.00296 -0.00148
Br8 0.00131 -0.00128 -0.00136
Br9 -0.00292 0.00696 0.00265
Br10 0.00041 -0.00149 0.00073
Br11 -0.02272 -0.00727 -0.00015
Br12 0.06873 0.00239 -0.02034
Br13 -0.00992 -0.00320 0.00227
Br14 -0.00070 0.00005 0.00034
Br15 0.00398 -0.00136 -0.00281
Br16 -0.00089 -0.00104 -0.00040
Br17 -0.00029 -0.00012 0.00112
Br18 -0.00189 -0.00172 0.00129
Ag1 -0.00270 0.00077 -0.00120
Ba1 -0.00449 -0.00184 -0.00490
Ba2 -0.00096 0.00030 -0.00120
Ba3 0.00107 0.00231 -0.00201
Ba4 0.00118 0.00042 -0.00200
Ba5 -0.00320 -0.00448 0.00030

Br12 moved by -0.00144 0.01493 -0.00003
Mg1 -0.00055 0.00082 0.00066
Fe1 -0.00372 0.00719 0.00039
Zn1 -0.00087 -0.00260 -0.00181
Br1 0.00107 -0.00055 0.00555
Br2 -0.00175 0.00055 0.00432
Br3 0.00111 0.00216 0.00072
Br4 -0.00229 0.00618 0.00210
Br5 -0.00046 -0.00018 0.00079
Br6 0.00027 -0.00088 0.00050
Br7 -0.00232 0.00264 -0.00174
Br8 0.00075 -0.00062 -0.00058
Br9 -0.00427 0.00707 0.00320
Br10 0.00043 0.00591 -0.00492
Br11 0.00282 -0.00204 -0.00050
Br12 0.00591 -0.03539 -0.00568
Br13 0.00137 -0.00101 -0.00102
Br14 0.00088 0.00019 0.00056
Br15 0.00430 -0.00101 -0.00297
Br16 -0.00053 -0.00121 0.00000
Br17 0.00008 -0.00071 0.00121
Br18 -0.00097 -0.00125 0.00120
Ag1 -0.00305 0.00063 -0.00103
Ba1 -0.00211 -0.00039 -0.00204
Ba2 -0.00074 0.00060 -0.00085
Ba3 0.00166 0.00204 -0.00114
Ba4 0.00011 -0.00026 -0.00134
Ba5 0.00286 0.01217 0.00440

Br12 moved by 0.00144 -0.01493 0.00003
Mg1 -0.00122 -0.00139 0.00072
Fe1 0.00009 -0.00599 -0.00312
Zn1 0.00032 -0.00072 -0.00176
Br1 0.00076 0.00202 -0.00421
Br2 -0.00151 0.00023 0.00415
Br3 0.00036 -0.00409 0.00149
Br4 0.00397 0.00095 -0.00097
Br5 -0.00007 0.00065 -0.00157
Br6 0.00039 0.00002 0.00068
Br7 0.00147 -0.00020 0.00205
Br8 0.00123 -0.00201 -0.00245
Br9 0.00485 -0.00289 -0.00262
Br10 -0.00209 -0.00714 0.00537
Br11 -0.00563 0.00022 0.00111
Br12 -0.00317 0.03532 0.00593
Br13 -0.00316 -0.00061 0.00035
Br14 -0.00063 -0.00010 0.00085
Br15 0.00436 -0.00222 -0.00363
Br16 -0.00098 -0.00053 -0.00033
Br17 0.00041 -0.00064 0.00134
Br18 0.00142 0.00074 -0.00031
Ag1 -0.00302 0.00150 -0.00141
Ba1 0.00269 -0.00395 -0.00010
Ba2 -0.00031 -0.00287 0.00260
Ba3 0.00033 0.00322 -0.00166
Ba4 0.00182 0.00155 -0.00121
Ba5 -0.00269 -0.01106 -0.00130

Br12 moved by -0.00226 -0.00300 0.01452
Mg1 -0.00053 -0.00177 0.00080
Fe1 -0.02352 0.00363 0.02624
Zn1 0.00098 -0.00229 -0.00148
Br1 0.00309 0.00513 0.02117
Br2 -0.00168 0.00076 0.00439
Br3 0.00021 -0.00190 0.00095
Br4 -0.00197 0.00570 0.00093
Br5 -0.00089 0.00268 0.00576
Br6 0.00029 -0.00057 0.00166
Br7 0.00195 -0.00075 0.00296
Br8 0.00084 -0.00126 -0.00064
Br9 -0.00128 0.00503 0.00099
Br10 -0.00129 -0.00743 0.00406
Br11 -0.00801 -0.00280 -0.00469
Br12 0.03217 0.00433 -0.06298
Br13 -0.00704 -0.00210 0.00026
Br14 -0.00055 0.00029 0.00000
Br15 0.00407 -0.00163 -0.00258
Br16 -0.00059 -0.00104 -0.00006
Br17 0.00010 -0.00103 0.00117
Br18 -0.00083 -0.00186 0.00193
Ag1 -0.00288 0.00123 -0.00239
Ba1 0.00612 -0.00306 0.00562
Ba2 0.00024 -0.00039 -0.00112
Ba3 0.00130 0.00216 -0.00304
Ba4 0.00120 0.00057 -0.00267
Ba5 -0.00151 -0.00164 0.00274

Br12 moved by 0.00226 0.00300 -0.01452
Mg1 -0.00124 0.00118 0.00057
Fe1 0.02188 -0.00288 -0.03069
Zn1 -0.00155 -0.00103 -0.00208
Br1 -0.00133 -0.00388 -0.02042
Br2 -0.00158 0.00002 0.00409
Br3 0.00130 0.00007 0.00122
Br4 0.00374 0.00140 0.00012
Br5 0.00035 -0.00213 -0.00638
Br6 0.00036 -0.00029 -0.00048
Br7 -0.00280 0.00317 -0.00265
Br8 0.00115 -0.00140 -0.00242
Br9 0.00176 -0.00078 -0.00034
Br10 -0.00041 0.00617 -0.00352
Br11 0.00520 0.00101 0.00536
Br12 -0.03079 -0.00300 0.06554
Br13 0.00518 0.00044 -0.00097
Br14 0.00079 -0.00021 0.00142
Br15 0.00459 -0.00163 -0.00405
Br16 -0.00093 -0.00070 -0.00027
Br17 0.00039 -0.00031 0.00140
Br18 0.00130 0.00136 -0.00105
Ag1 -0.00319 0.00090 -0.00005
Ba1 -0.00576 -0.00125 -0.00787
Ba2 -0.00133 -0.00203 0.00305
Ba3 0.00069 0.00311 0.00023
Ba4 0.00073 0.00071 0.00011
Ba5 0.00148 0.00197 0.00010

Br13 moved by 0.01500 0.00006 -0.00001
Mg1 0.01838 -0.01380 -0.01307
Fe1 -0.00534 0.00001 -0.00154
Zn1 0.00082 -0.00068 -0.00175
Br1 0.00086 0.00071 0.00106
Br2 -0.00198 0.00042 0.00401
Br3 0.00461 -0.00531 0.00080
Br4 -0.00012 0.00410 0.00070
Br5 -0.00016 0.00078 -0.00015
Br6 -0.00115 -0.00078 -0.00257
Br7 0.00886 0.00376 -0.00396
Br8 0.00154 -0.00148 -0.00145
Br9 0.00111 0.00216 0.00086
Br10 -0.00048 -0.00086 0.00028
Br11 0.00763 -0.00664 0.00508
Br12 0.01044 0.00354 -0.00396
Br13 -0.05461 0.01612 0.01595
Br14 0.00023 0.00098 0.00093
Br15 0.00367 -0.00214 -0.00280
Br16 -0.00050 -0.00156 -0.00065
Br17 0.00014 -0.00049 0.00115
Br18 0.00053 0.00003 0.00060
Ag1 -0.00280 0.00032 -0.00049
Ba1 0.00201 -0.00095 -0.00382
Ba2 0.00561 -0.00260 0.00630
Ba3 0.00125 0.00314 -0.00142
Ba4 0.00083 0.00079 -0.00152
Ba5 -0.00137 0.00042 0.00141

Br13 moved by -0.01500 -0.00006 0.00001
Mg1 -0.02096 0.01412 0.01538
Fe1 0.00179 0.00112 -0.00127
Zn1 -0.00137 -0.00263 -0.00182
Br1 0.00093 0.00070 0.00020
Br2 -0.00128 0.00036 0.00448
Br3 -0.00303 0.00336 0.00138
Br4 0.00186 0.00294 0.00038
Br5 -0.00037 -0.00030 -0.00063
Br6 0.00182 -0.00009 0.00367
Br7 -0.00997 -0.00135 0.00435
Br8 0.00045 -0.00118 -0.00159
Br9 -0.00065 0.00206 -0.00025
Br10 -0.00121 -0.00052 0.00029
Br11 -0.01046 0.00502 -0.00451
Br12 -0.00732 -0.00271 0.00463
Br13 0.05328 -0.01857 -0.01784
Br14 0.00004 -0.00090 0.00049
Br15 0.00498 -0.00108 -0.00384
Br16 -0.00101 -0.00017 0.00033
Br17 0.00035 -0.00086 0.00140
Br18 -0.00005 -0.00052 0.00028
Ag1 -0.00328 0.00181 -0.00195
Ba1 -0.00147 -0.00340 0.00171
Ba2 -0.00626 0.00024 -0.00424
Ba3 0.00074 0.00213 -0.00136
Ba4 0.00109 0.00049 -0.00103
Ba5 0.00135 -0.00007 0.00138

Br13 moved by -0.00144 0.01493 -0.00003
Mg1 -0.01954 0.01648 0.01560
Fe1 -0.00048 0.00238 0.00003
Zn1 0.00096 -0.00675 -0.00155
Br1 0.00107 0.00059 0.00010
Br2 -0.00132 0.00014 0.00509
Br3 -0.00356 0.00476 0.00120
Br4 0.00192 0.01477 0.00116
Br5 -0.00024 -0.00018 -0.00046
Br6 0.00035 -0.00127 0.00334
Br7 -0.00021 0.00038 -0.00007
Br8 0.00090 -0.00101 -0.00161
Br9 0.00041 0.00161 0.00028
Br10 -0.00095 -0.00024 0.00029
Br11 -0.00929 0.00382 -0.00372
Br12 0.00287 0.00007 -0.00014
Br13 0.02208 -0.05244 -0.00160
Br14 0.00237 0.00378 0.00149
Br15 0.00346 0.00389 -0.00682
Br16 -0.00108 -0.00027 0.00027
Br17 0.00011 0.00006 0.00112
Br18 0.00007 -0.00035 -0.00010
Ag1 -0.00344 0.00138 -0.00088
Ba1 0.00195 0.00788 -0.01277
Ba2 -0.00039 0.00021 0.00157
Ba3 0.00106 0.00145 -0.00175
Ba4 0.00106 0.00010 -0.00147
Ba5 -0.00017 -0.00122 0.00140

Br13 moved by 0.00144 -0.01493 0.00003
Mg1 0.01691 -0.01676 -0.01353
Fe1 -0.00306 -0.00127 -0.00289
Zn1 -0.00150 0.00344 -0.00201
Br1 0.00074 0.00082 0.00115
Br2 -0.00195 0.00064 0.00339
Br3 0.00524 -0.00669 0.00098
Br4 -0.00011 -0.00738 -0.00004
Br5 -0.00029 0.00064 -0.00032
Br6 0.00031 0.00039 -0.00224
Br7 -0.00064 0.00210 0.00032
Br8 0.00108 -0.00162 -0.00143
Br9 0.00008 0.00264 0.00035
Br10 -0.00074 -0.00115 0.00029
Br11 0.00641 -0.00551 0.00428
Br12 -0.00005 0.00062 0.00093
Br13 -0.02312 0.05037 0.00068
Br14 -0.00223 -0.00383 -0.00010
Br15 0.00522 -0.00725 0.00035
Br16 -0.00043 -0.00148 -0.00060
Br17 0.00038 -0.00141 0.00143
Br18 0.00039 -0.00015 0.00098
Ag1 -0.00262 0.00074 -0.00155
Ba1 -0.00129 -0.01205 0.01021
Ba2 -0.00066 -0.00249 0.00010
Ba3 0.00092 0.00384 -0.00105
Ba4 0.00088 0.00118 -0.00106
Ba5 0.00015 0.00160 0.00138

Br13 moved by -0.00226 -0.00300 0.01452
Mg1 -0.01539 0.00977 0.01619
Fe1 -0.00202 0.00026 -0.00326
Zn1 -0.00043 -0.00155 -0.00054
Br1 0.00068 0.00083 0.00170
Br2 -0.00121 0.00158 0.00732
Br3 -0.00031 0.00003 0.00032
Br4 0.00112 0.00289 -0.00079
Br5 -0.00001 0.00088 -0.00029
Br6 -0.00047 0.00189 0.01689
Br7 -0.00592 0.00019 0.00174
Br8 0.00129 -0.00179 -0.00123
Br9 0.00078 0.00233 0.00069
Br10 -0.00073 -0.00095 0.00072
Br11 0.00146 -0.00306 0.00000
Br12 -0.00283 -0.00101 0.00128
Br13 0.02017 0.00626 -0.05844
Br14 -0.00010 -0.00020 0.00020
Br15 0.00493 -0.00675 -0.00006
Br16 -0.00119 -0.00030 -0.00013
Br17 0.00031 -0.00208 0.00218
Br18 0.00055 -0.00050 0.00122
Ag1 -0.00288 0.00192 -0.00264
Ba1 -0.00264 -0.01153 0.01234
Ba2 0.00353 -0.00179 0.00650
Ba3 0.00099 0.00165 -0.00235
Ba4 0.00042 0.00025 -0.00213
Ba5 -0.00009 0.00077 0.00255

Br13 moved by 0.00226 0.00300 -0.01452
Mg1 0.01296 -0.00974 -0.01453
Fe1 -0.00154 0.00084 0.00038
Zn1 -0.00013 -0.00180 -0.00304
Br1 0.00115 0.00058 -0.00045
Br2 -0.00206 -0.00084 0.00107
Br3 0.00178 -0.00183 0.00189
Br4 0.00063 0.00415 0.00189
Br5 -0.00052 -0.00042 -0.00050
Br6 0.00110 -0.00264 -0.01541
Br7 0.00499 0.00227 -0.00148
Br8 0.00069 -0.00085 -0.00182
Br9 -0.00030 0.00191 -0.00006
Br10 -0.00095 -0.00043 -0.00014
Br11 -0.00416 0.00128 0.00068
Br12 0.00572 0.00175 -0.00047
Br13 -0.02175 -0.00914 0.05789
Br14 0.00036 0.00031 0.00123
Br15 0.00376 0.00339 -0.00648
Br16 -0.00032 -0.00144 -0.00021
Br17 0.00017 0.00079 0.00038
Br18 -0.00010 0.00000 -0.00033
Ag1 -0.00318 0.00020 0.00022
Ba1 0.00342 0.00795 -0.01548
Ba2 -0.00431 -0.00051 -0.00462
Ba3 0.00097 0.00361 -0.00043
Ba4 0.00154 0.00104 -0.00041
Ba5 0.00007 -0.00043 0.00025

Br14 moved by 0.01500 0.00006 -0.00001
Mg1 0.00118 -0.00050 0.00099
Fe1 -0.00222 -0.00006 -0.00139
Zn1 0.06396 -0.00561 0.01702
Br1 0.00177 0.00126 0.00147
Br2 -0.00233 0.00054 0.00426
Br3 0.00622 -0.00116 0.00300
Br4 0.00711 -0.00079 0.00296
Br5 0.00076 0.00091 -0.00065
Br6 0.00029 -0.00058 0.00046
Br7 -0.00026 0.00027 -0.00042
Br8 0.00172 -0.00176 -0.00194
Br9 0.00310 -0.00401 0.00278
Br10 0.00273 0.00052 0.00330
Br11 -0.00276 0.00039 -0.00024
Br12 0.00224 0.00119 0.00000
Br13 -0.00081 0.00152 -0.00008
Br14 -0.09861 0.00662 -0.02620
Br15 0.00874 0.00057 0.00786
Br16 -0.00194 -0.00060 -0.00076
Br17 0.00572 -0.00446 -0.00741
Br18 -0.00051 -0.00028 0.00092
Ag1 -0.00186 0.00079 -0.00105
Ba1 -0.00002 -0.00141 -0.00078
Ba2 -0.00241 -0.00283 0.00000
Ba3 -0.00076 0.00361 -0.00230
Ba4 0.00443 0.00134 -0.00212
Ba5 0.00449 0.00454 0.00030

Br14 moved by -0.01500 -0.00006 0.00001
Mg1 -0.00295 -0.00007 0.00038
Fe1 -0.00137 0.00123 -0.00147
Zn1 -0.05948 0.00188 -0.01853
Br1 0.00003 0.00014 -0.00023
Br2 -0.00093 0.00023 0.00421
Br3 -0.00461 -0.00064 -0.00078
Br4 -0.00530 0.00782 -0.00183
Br5 -0.00129 -0.00044 -0.00011
Br6 0.00036 -0.00027 0.00072
Br7 -0.00063 0.00221 0.00070
Br8 0.00026 -0.00088 -0.00109
Br9 -0.00260 0.00829 -0.00218
Br10 -0.00449 -0.00193 -0.00280
Br11 0.00006 -0.00209 0.00088
Br12 0.00061 -0.00048 0.00078
Br13 -0.00099 -0.00315 -0.00059
Br14 0.09412 -0.00581 0.02543
Br15 -0.00007 -0.00380 -0.01440
Br16 0.00043 -0.00112 0.00043
Br17 -0.00515 0.00306 0.00983
Br18 0.00098 -0.00022 -0.00005
Ag1 -0.00422 0.00134 -0.00138
Ba1 0.00061 -0.00290 -0.00138
Ba2 0.00140 0.00059 0.00168
Ba3 0.00276 0.00164 -0.00048
Ba4 -0.00253 -0.00007 -0.00044
Ba5 -0.00501 -0.00452 0.00268

Br14 moved by -0.00144 0.01493 -0.00003
Mg1 -0.00067 -0.00122 0.00083
Fe1 -0.00375 0.00005 -0.00352
Zn1 -0.01415 0.00022 -0.00753
Br1 0.00109 0.00056 0.00080
Br2 -0.00173 0.00065 0.00395
Br3 0.00259 -0.00080 0.00113
Br4 -0.00211 0.00671 -0.00088
Br5 -0.00052 0.00046 -0.00077
Br6 0.00032 -0.00017 0.00069
Br7 -0.00108 0.00271 0.00074
Br8 0.00102 -0.00159 -0.00158
Br9 -0.00461 0.00989 -0.00359
Br10 -0.00072 -0.00064 0.00049
Br11 -0.00002 0.00906 0.00223
Br12 0.00134 0.00042 0.00072
Br13 0.00005 0.00291 0.00034
Br14 0.01598 -0.03082 0.00758
Br15 0.00531 -0.00252 -0.00132
Br16 -0.00067 -0.00005 -0.00132
Br17 -0.00262 -0.00029 0.00461
Br18 0.00045 -0.00032 0.00041
Ag1 -0.00282 0.00107 -0.00137
Ba1 0.00049 -0.00298 -0.00121
Ba2 -0.00061 -0.00142 0.00052
Ba3 0.00112 0.00318 -0.00116
Ba4 0.00110 0.00109 0.00054
Ba5 0.00522 0.00384 -0.00135

Br14 moved by 0.00144 -0.01493 0.00003
Mg1 -0.00110 0.00064 0.00053
Fe1 0.00020 0.00109 0.00069
Zn1 0.01332 -0.00331 0.00390
Br1 0.00070 0.00084 0.00043
Br2 -0.00153 0.00012 0.00451
Br3 -0.00111 -0.00102 0.00105
Br4 0.00390 0.00036 0.00197
Br5 -0.00001 0.00001 -0.00001
Br6 0.00034 -0.00068 0.00049
Br7 0.00016 -0.00022 -0.00044
Br8 0.00096 -0.00106 -0.00147
Br9 0.00496 -0.00553 0.00409
Br10 -0.00097 -0.00073 0.00009
Br11 -0.00273 -0.01121 -0.00164
Br12 0.00151 0.00030 0.00007
Br13 -0.00179 -0.00444 -0.00098
Br14 -0.01522 0.03074 -0.00603
Br15 0.00332 -0.00074 -0.00536
Br16 -0.00085 -0.00169 0.00102
Br17 0.00313 -0.00101 -0.00206
Br18 0.00003 -0.00017 0.00046
Ag1 -0.00325 0.00107 -0.00106
Ba1 0.00009 -0.00135 -0.00093
Ba2 -0.00041 -0.00082 0.00117
Ba3 0.00087 0.00209 -0.00163
Ba4 0.00083 0.00021 -0.00303
Ba5 -0.00536 -0.00348 0.00419

Br14 moved by -0.00226 -0.00300 0.01452
Mg1 -0.00131 0.00007 0.00113
Fe1 -0.00148 0.00066 -0.00055
Zn1 0.01332 -0.00408 0.00487
Br1 0.00122 0.00103 0.00108
Br2 -0.00199 -0.00060 0.00535
Br3 -0.00108 -0.00134 0.00059
Br4 0.00231 0.00176 0.00060
Br5 0.00022 0.00053 0.00082
Br6 0.00042 -0.00034 0.00119
Br7 -0.00100 0.00252 0.00064
Br8 0.00131 -0.00165 -0.00068
Br9 0.00362 -0.00354 0.00224
Br10 0.00011 -0.00019 0.00002
Br11 -0.00182 -0.00215 -0.00145
Br12 0.00166 0.00010 -0.00028
Br13 -0.00089 -0.00117 -0.00083
Br14 -0.01152 0.00930 -0.03903
Br15 0.01073 0.00135 0.00751
Br16 -0.00099 -0.00253 0.00266
Br17 -0.00611 0.00266 0.00736
Br18 0.00009 0.00007 0.00052
Ag1 -0.00262 0.00064 -0.00242
Ba1 0.00047 -0.00300 -0.00041
Ba2 -0.00107 -0.00198 0.00106
Ba3 0.00097 0.00419 -0.00359
Ba4 0.00048 0.00144 0.00644
Ba5 -0.00507 -0.00374 0.00514

Br14 moved by 0.00226 0.00300 -0.01452
Mg1 -0.00048 -0.00064 0.00025
Fe1 -0.00208 0.00047 -0.00232
Zn1 -0.01386 0.00080 -0.00864
Br1 0.00059 0.00037 0.00017
Br2 -0.00126 0.00140 0.00310
Br3 0.00253 -0.00048 0.00159
Br4 -0.00058 0.00536 0.00046
Br5 -0.00077 -0.00007 -0.00163
Br6 0.00024 -0.00052 -0.00002
Br7 0.00009 -0.00005 -0.00037
Br8 0.00066 -0.00098 -0.00237
Br9 -0.00319 0.00784 -0.00161
Br10 -0.00182 -0.00120 0.00056
Br11 -0.00089 0.00043 0.00209
Br12 0.00119 0.00062 0.00107
Br13 -0.00091 -0.00050 0.00016
Br14 0.01194 -0.00914 0.04136
Br15 -0.00194 -0.00454 -0.01403
Br16 -0.00051 0.00073 -0.00293
Br17 0.00673 -0.00407 -0.00488
Br18 0.00038 -0.00057 0.00036
Ag1 -0.00345 0.00149 0.00000
Ba1 0.00012 -0.00131 -0.00176
Ba2 0.00005 -0.00026 0.00065
Ba3 0.00101 0.00107 0.00081
Ba4 0.00137 -0.00023 -0.00969
Ba5 0.00486 0.00397 -0.00235

Br15 moved by 0.01500 0.00006 -0.00001
Mg1 0.00020 -0.00014 0.00010
Fe1 -0.00268 0.00047 -0.00144
Zn1 0.00355 -0.00510 -0.01111
Br1 0.00187 0.00184 0.00289
Br2 -0.00018 0.00200 -0.00559
Br3 0.00549 -0.00009 -0.00511
Br4 0.00090 0.00017 -0.00153
Br5 0.00007 0.00130 0.00014
Br6 -0.00040 -0.00200 0.00026
Br7 0.00303 -0.00129 0.00185
Br8 0.00643 -0.00210 -0.00029
Br9 0.00042 0.00220 0.00021
Br10 -0.00027 -0.00079 0.00043
Br11 -0.00130 -0.00088 0.00050
Br12 0.00178 0.00037 0.00018
Br13 -0.00155 -0.00175 -0.00004
Br14 0.00454 0.00147 0.00821
Br15 -0.03748 -0.00525 0.00957
Br16 0.00086 0.00323 -0.00009
Br17 -0.00026 -0.00064 0.00134
Br18 0.00046 -0.00019 0.00044
Ag1 -0.00087 0.00056 0.00001
Ba1 0.00069 -0.00120 -0.00043
Ba2 0.01202 0.00982 -0.00162
Ba3 0.00504 -0.00282 0.00173
Ba4 -0.00038 0.00032 -0.00239
Ba5 -0.00199 0.00049 0.00177

Br15 moved by -0.01500 -0.00006 0.00001
Mg1 -0.00200 -0.00045 0.00129
Fe1 -0.00086 0.00064 -0.00140
Zn1 -0.00431 0.00180 0.00757
Br1 -0.00007 -0.00042 -0.00163
Br2 -0.00307 -0.00126 0.01424
Br3 -0.00398 -0.00172 0.00723
Br4 0.00082 0.00696 0.00264
Br5 -0.00060 -0.00081 -0.00092
Br6 0.00107 0.00116 0.00091
Br7 -0.00400 0.00382 -0.00163
Br8 -0.00431 -0.00057 -0.00271
Br9 0.00007 0.00204 0.00042
Br10 -0.00142 -0.00059 0.00015
Br11 -0.00143 -0.00089 0.00012
Br12 0.00107 0.00035 0.00059
Br13 -0.00024 0.00010 -0.00062
Br14 -0.00427 -0.00139 -0.00685
Br15 0.04623 0.00138 -0.01637
Br16 -0.00239 -0.00505 -0.00024
Br17 0.00076 -0.00069 0.00122
Br18 -0.00001 -0.00031 0.00044
Ag1 -0.00553 0.00166 -0.00234
Ba1 -0.00012 -0.00313 -0.00173
Ba2 -0.01262 -0.01148 0.00323
Ba3 -0.00312 0.00802 -0.00447
Ba4 0.00233 0.00098 -0.00016
Ba5 0.00199 -0.00014 0.00104

Br15 moved by -0.00144 0.01493 -0.00003
Mg1 -0.00063 -0.00290 0.00027
Fe1 -0.00254 0.00022 -0.00208
Zn1 -0.00357 0.00701 0.01307
Br1 0.00258 0.00159 0.00306
Br2 -0.00173 -0.00173 0.00619
Br3 0.00093 -0.00253 0.00111
Br4 -0.00293 0.01265 0.00638
Br5 -0.00072 0.00202 0.00015
Br6 0.00011 0.00514 0.00194
Br7 -0.00095 0.00271 -0.00085
Br8 -0.00057 -0.00202 -0.00166
Br9 0.00023 0.00176 0.00022
Br10 -0.00149 -0.00009 -0.00054
Br11 -0.00135 -0.00041 0.00064
Br12 0.00114 0.00094 0.00049
Br13 -0.00139 0.00485 -0.00459
Br14 0.00190 -0.00076 0.00323
Br15 0.00487 -0.05586 -0.01616
Br16 0.00225 0.00442 -0.00006
Br17 0.00083 -0.00015 0.00099
Br18 0.00031 -0.00008 0.00052
Ag1 -0.00345 0.00165 -0.00162
Ba1 0.00020 -0.00378 -0.00176
Ba2 0.00888 0.00825 -0.00077
Ba3 -0.00441 0.01550 -0.00837
Ba4 0.00102 0.00116 -0.00112
Ba5 0.00047 0.00044 0.00132

Br15 moved by 0.00144 -0.01493 0.00003
Mg1 -0.00113 0.00233 0.00110
Fe1 -0.00102 0.00090 -0.00076
Zn1 0.00305 -0.01025 -0.01706
Br1 -0.00075 -0.00017 -0.00179
Br2 -0.00152 0.00248 0.00223
Br3 0.00048 0.00069 0.00115
Br4 0.00478 -0.00572 -0.00543
Br5 0.00019 -0.00155 -0.00094
Br6 0.00053 -0.00584 -0.00072
Br7 0.00005 -0.00025 0.00111
Br8 0.00255 -0.00062 -0.00139
Br9 0.00026 0.00246 0.00041
Br10 -0.00018 -0.00129 0.00115
Br11 -0.00138 -0.00136 -0.00002
Br12 0.00172 -0.00022 0.00029
Br13 -0.00041 -0.00637 0.00379
Br14 -0.00157 0.00088 -0.00171
Br15 0.00310 0.05295 0.00949
Br16 -0.00388 -0.00629 -0.00026
Br17 -0.00035 -0.00119 0.00158
Br18 0.00015 -0.00042 0.00036
Ag1 -0.00266 0.00048 -0.00078
Ba1 0.00038 -0.00053 -0.00038
Ba2 -0.00949 -0.01016 0.00243
Ba3 0.00670 -0.01093 0.00609
Ba4 0.00092 0.00011 -0.00144
Ba5 -0.00050 -0.00012 0.00149

Br15 moved by -0.00226 -0.00300 0.01452
Mg1 -0.00207 0.00002 0.00239
Fe1 -0.00300 0.00065 -0.00311
Zn1 -0.00852 0.01010 0.03619
Br1 0.00428 0.00311 0.00480
Br2 -0.00769 -0.00104 0.01862
Br3 -0.00888 -0.00190 0.00907
Br4 -0.00077 0.00868 0.00218
Br5 0.00018 -0.00062 -0.00121
Br6 0.00020 0.00016 0.00012
Br7 -0.00157 0.00184 -0.00055
Br8 0.00157 -0.00117 -0.00229
Br9 -0.00013 0.00142 0.00042
Br10 -0.00012 -0.00048 0.00191
Br11 -0.00095 -0.00066 0.00071
Br12 0.00094 0.00052 0.00112
Br13 -0.00018 -0.00515 0.00300
Br14 0.00970 0.00296 0.01192
Br15 0.02354 -0.00085 -0.09036
Br16 -0.00214 -0.00318 -0.00110
Br17 -0.00028 -0.00109 0.00275
Br18 0.00012 -0.00014 0.00051
Ag1 -0.00409 0.00141 -0.00202
Ba1 0.00032 -0.00320 -0.00309
Ba2 -0.00691 -0.00664 0.00402
Ba3 0.00379 -0.00489 0.00386
Ba4 0.00198 0.00160 -0.00304
Ba5 0.00065 -0.00147 0.00317

Br15 moved by 0.00226 0.00300 -0.01452
Mg1 0.00030 -0.00059 -0.00103
Fe1 -0.00055 0.00046 0.00027
Zn1 0.00851 -0.01481 -0.04273
Br1 -0.00241 -0.00165 -0.00348
Br2 0.00418 0.00179 -0.00972
Br3 0.01062 0.00011 -0.00705
Br4 0.00253 -0.00159 -0.00109
Br5 -0.00071 0.00108 0.00041
Br6 0.00046 -0.00106 0.00103
Br7 0.00067 0.00060 0.00084
Br8 0.00038 -0.00146 -0.00077
Br9 0.00061 0.00282 0.00021
Br10 -0.00157 -0.00091 -0.00133
Br11 -0.00178 -0.00110 -0.00008
Br12 0.00191 0.00020 -0.00034
Br13 -0.00163 0.00364 -0.00375
Br14 -0.00964 -0.00294 -0.01066
Br15 -0.01541 -0.00084 0.08646
Br16 0.00063 0.00144 0.00076
Br17 0.00077 -0.00025 -0.00019
Br18 0.00034 -0.00035 0.00036
Ag1 -0.00206 0.00076 -0.00042
Ba1 0.00025 -0.00113 0.00094
Ba2 0.00597 0.00446 -0.00227
Ba3 -0.00166 0.00982 -0.00650
Ba4 -0.00004 -0.00032 0.00052
Ba5 -0.00067 0.00183 -0.00040

Br16 moved by 0.01500 0.00006 -0.00001
Mg1 0.00549 -0.00622 -0.00123
Fe1 -0.00217 0.00064 -0.00157
Zn1 0.00044 -0.00306 -0.00084
Br1 0.00157 0.00064 0.00106
Br2 -0.00224 -0.00015 0.00404
Br3 0.00163 -0.00104 0.00118
Br4 0.00796 0.00517 -0.00414
Br5 0.01172 0.00341 -0.00214
Br6 0.00651 -0.00840 0.00431
Br7 -0.00094 0.00164 0.00012
Br8 0.00317 -0.00235 -0.00216
Br9 0.00047 0.00162 0.00023
Br10 0.00017 -0.00072 0.00135
Br11 -0.00322 -0.00079 0.00015
Br12 0.00156 0.00059 0.00063
Br13 -0.00065 -0.00112 -0.00080
Br14 -0.00106 0.00001 0.00027
Br15 0.00596 0.00166 -0.00382
Br16 -0.04670 0.00777 0.00279
Br17 -0.00053 -0.00077 0.00273
Br18 0.00039 -0.00006 0.00017
Ag1 -0.00233 0.00164 -0.00110
Ba1 0.00056 -0.00139 -0.00140
Ba2 -0.00223 -0.00181 0.00083
Ba3 0.00667 0.00384 0.00187
Ba4 0.00540 -0.00011 -0.00480
Ba5 0.00237 -0.00063 0.00225

Br16 moved by -0.01500 -0.00006 0.00001
Mg1 -0.00721 0.00540 0.00245
Fe1 -0.00141 0.00045 -0.00128
Zn1 -0.00098 -0.00026 -0.00273
Br1 0.00024 0.00078 0.00020
Br2 -0.00103 0.00091 0.00443
Br3 -0.00014 -0.00077 0.00101
Br4 -0.00604 0.00195 0.00510
Br5 -0.01260 -0.00306 0.00141
Br6 -0.00582 0.00740 -0.00309
Br7 0.00005 0.00086 0.00015
Br8 -0.00121 -0.00027 -0.00088
Br9 0.00001 0.00263 0.00040
Br10 -0.00185 -0.00068 -0.00077
Br11 0.00051 -0.00095 0.00056
Br12 0.00130 0.00012 0.00014
Br13 -0.00115 -0.00052 0.00013
Br14 0.00131 0.00006 0.00117
Br15 0.00271 -0.00485 -0.00279
Br16 0.04510 -0.00940 -0.00334
Br17 0.00100 -0.00056 -0.00019
Br18 0.00007 -0.00044 0.00072
Ag1 -0.00374 0.00048 -0.00133
Ba1 0.00004 -0.00292 -0.00075
Ba2 0.00119 -0.00044 0.00087
Ba3 -0.00410 0.00154 -0.00434
Ba4 -0.00357 0.00144 0.00247
Ba5 -0.00269 0.00109 0.00030

Br16 moved by -0.00144 0.01493 -0.00003
Mg1 -0.00687 0.01671 0.00712
Fe1 -0.00298 -0.00040 -0.00175
Zn1 -0.00132 -0.00096 -0.00093
Br1 0.00058 0.00096 0.00042
Br2 -0.00119 0.00260 0.00583
Br3 0.00074 -0.00072 0.00096
Br4 -0.00046 0.00210 0.00116
Br5 0.00122 -0.00104 -0.00092
Br6 -0.00850 0.00770 -0.00416
Br7 0.00103 0.00555 0.00048
Br8 -0.00085 0.00017 -0.00137
Br9 0.00003 0.00290 0.00045
Br10 -0.00134 -0.00135 0.00015
Br11 -0.00018 -0.00026 0.00585
Br12 0.00159 0.00001 0.00015
Br13 -0.00162 -0.00025 0.00030
Br14 0.00050 0.00090 -0.00073
Br15 0.00834 0.00389 -0.00381
Br16 0.01188 -0.04063 -0.00895
Br17 0.00044 -0.00141 0.00091
Br18 0.00041 -0.00011 0.00085
Ag1 -0.00277 -0.00100 -0.00098
Ba1 0.00044 -0.00282 -0.00057
Ba2 -0.00051 -0.00260 0.00061
Ba3 0.00076 0.00555 -0.00105
Ba4 0.00117 0.00248 -0.00186
Ba5 -0.00054 0.00202 0.00184

Br16 moved by 0.00144 -0.01493 0.00003
Mg1 0.00578 -0.01863 -0.00664
Fe1 -0.00058 0.00151 -0.00109
Zn1 0.00076 -0.00234 -0.00263
Br1 0.00123 0.00046 0.00084
Br2 -0.00207 -0.00181 0.00268
Br3 0.00076 -0.00111 0.00123
Br4 0.00218 0.00499 -0.00006
Br5 -0.00171 0.00153 0.00014
Br6 0.00936 -0.00871 0.00543
Br7 -0.00195 -0.00317 -0.00022
Br8 0.00278 -0.00281 -0.00167
Br9 0.00047 0.00133 0.00018
Br10 -0.00035 -0.00003 0.00042
Br11 -0.00254 -0.00149 -0.00522
Br12 0.00127 0.00071 0.00063
Br13 -0.00018 -0.00139 -0.00097
Br14 -0.00025 -0.00080 0.00212
Br15 0.00045 -0.00699 -0.00282
Br16 -0.01431 0.04023 0.00948
Br17 0.00005 0.00009 0.00162
Br18 0.00005 -0.00039 0.00004
Ag1 -0.00330 0.00312 -0.00147
Ba1 0.00014 -0.00151 -0.00159
Ba2 -0.00052 0.00033 0.00109
Ba3 0.00121 -0.00028 -0.00176
Ba4 0.00078 -0.00118 -0.00071
Ba5 0.00050 -0.00166 0.00095

Br16 moved by -0.00226 -0.00300 0.01452
Mg1 -0.00240 0.00323 0.00591
Fe1 -0.00381 -0.00132 -0.00397
Zn1 0.00003 -0.00068 -0.00227
Br1 0.00142 0.00078 0.00122
Br2 -0.00133 0.00212 0.00509
Br3 0.00111 -0.00135 0.00120
Br4 -0.00432 0.00239 0.00341
Br5 -0.00310 -0.00082 -0.00168
Br6 0.00311 -0.00338 -0.00021
Br7 -0.00019 0.00208 -0.00024
Br8 0.00056 -0.00058 -0.00243
Br9 -0.00014 0.00334 0.00055
Br10 -0.00147 -0.00174 0.00167
Br11 0.00074 0.00350 0.01212
Br12 0.00160 0.00057 0.00058
Br13 -0.00128 -0.00051 -0.00033
Br14 -0.00032 -0.00129 0.00351
Br15 0.00333 -0.00317 -0.00401
Br16 0.00758 -0.00297 -0.03894
Br17 0.00154 -0.00188 0.00533
Br18 -0.00039 -0.00069 0.00229
Ag1 -0.00289 0.00067 -0.00070
Ba1 0.00063 -0.00177 -0.00253
Ba2 -0.00071 -0.00089 0.00152
Ba3 0.00177 0.00272 0.00133
Ba4 -0.00319 0.00164 0.00674
Ba5 0.00209 0.00001 0.00482

Br16 moved by 0.00226 0.00300 -0.01452
Mg1 0.00069 -0.00403 -0.00459
Fe1 0.00029 0.00244 0.00113
Zn1 -0.00059 -0.00263 -0.00133
Br1 0.00038 0.00064 0.00002
Br2 -0.00192 -0.00133 0.00339
Br3 0.00039 -0.00047 0.00099
Br4 0.00617 0.00471 -0.00234
Br5 0.00258 0.00129 0.00087
Br6 -0.00248 0.00256 0.00132
Br7 -0.00070 0.00041 0.00052
Br8 0.00141 -0.00206 -0.00063
Br9 0.00062 0.00091 0.00008
Br10 -0.00023 0.00035 -0.00108
Br11 -0.00350 -0.00539 -0.01176
Br12 0.00125 0.00015 0.00020
Br13 -0.00053 -0.00113 -0.00033
Br14 0.00057 0.00142 -0.00213
Br15 0.00532 -0.00009 -0.00259
Br16 -0.00875 0.00126 0.03844
Br17 -0.00101 0.00053 -0.00268
Br18 0.00084 0.00018 -0.00142
Ag1 -0.00318 0.00146 -0.00172
Ba1 -0.00006 -0.00254 0.00038
Ba2 -0.00031 -0.00136 0.00017
Ba3 0.00024 0.00257 -0.00408
Ba4 0.00476 -0.00023 -0.00871
Ba5 -0.00227 0.00038 -0.00213

Br17 moved by 0.01500 0.00006 -0.00001
Mg1 0.00048 -0.00088 0.00140
Fe1 -0.00370 0.00099 -0.00086
Zn1 0.00189 -0.00180 -0.00115
Br1 0.00154 0.00065 0.00075
Br2 -0.00229 -0.00239 0.00440
Br3 0.00195 0.00097 0.00394
Br4 0.00039 0.00324 0.00100
Br5 0.00102 0.00047 0.00007
Br6 0.00021 -0.00234 -0.00225
Br7 -0.00055 0.00118 0.00003
Br8 0.00238 -0.00188 -0.00040
Br9 0.00046 0.00161 0.00009
Br10 0.01151 -0.00067 0.00079
Br11 -0.00071 -0.00009 -0.00022
Br12 0.00196 0.00024 0.00030
Br13 -0.00100 -0.00096 -0.00032
Br14 0.00552 -0.00230 -0.00549
Br15 0.00382 -0.00107 -0.00382
Br16 -0.00152 -0.00075 0.00105
Br17 -0.05438 0.01102 0.00572
Br18 0.00237 0.00232 0.00059
Ag1 -0.00273 0.00101 -0.00146
Ba1 0.00163 -0.00647 -0.00049
Ba2 -0.00133 -0.00119 0.00041
Ba3 0.00940 0.00678 -0.01093
Ba4 0.02308 -0.00758 0.00634
Ba5 -0.00138 -0.00010 0.00052

Br17 moved by -0.01500 -0.00006 0.00001
Mg1 -0.00227 0.00031 -0.00004
Fe1 0.00016 0.00012 -0.00198
Zn1 -0.00247 -0.00150 -0.00233
Br1 0.00026 0.00077 0.00050
Br2 -0.00094 0.00316 0.00410
Br3 -0.00047 -0.00278 -0.00173
Br4 0.00136 0.00387 0.00003
Br5 -0.00156 -0.00001 -0.00088
Br6 0.00043 0.00149 0.00343
Br7 -0.00035 0.00128 0.00024
Br8 -0.00041 -0.00073 -0.00267
Br9 0.00002 0.00265 0.00054
Br10 -0.01285 -0.00076 -0.00017
Br11 -0.00202 -0.00171 0.00086
Br12 0.00089 0.00048 0.00048
Br13 -0.00079 -0.00067 -0.00036
Br14 -0.00534 0.00246 0.00705
Br15 0.00484 -0.00216 -0.00280
Br16 0.00002 -0.00099 -0.00138
Br17 0.05585 -0.01314 -0.00241
Br18 -0.00193 -0.00287 0.00028
Ag1 -0.00335 0.00111 -0.00098
Ba1 -0.00112 0.00219 -0.00167
Ba2 0.00031 -0.00106 0.00129
Ba3 -0.00719 -0.00132 0.00773
Ba4 -0.02246 0.00938 -0.00941
Ba5 0.00137 0.00046 0.00227

Br17 moved by -0.00144 0.01493 -0.00003
Mg1 -0.00217 0.00053 0.00095
Fe1 -0.00203 -0.00040 -0.00094
Zn1 -0.00047 -0.00041 -0.00313
Br1 0.00035 0.00101 0.00109
Br2 -0.00367 0.01213 0.00270
Br3 0.00303 0.00094 0.00440
Br4 0.00079 0.00303 -0.00252
Br5 -0.00024 -0.00078 -0.00113
Br6 -0.00136 0.00144 0.00552
Br7 -0.00015 0.00164 0.00009
Br8 0.00111 -0.00061 -0.00189
Br9 -0.00003 0.00319 0.00042
Br10 -0.00405 -0.00253 0.00092
Br11 -0.00041 -0.00036 -0.00058
Br12 0.00085 0.00029 -0.00007
Br13 -0.00071 -0.00006 -0.00161
Br14 -0.00412 0.00026 0.00418
Br15 0.00441 -0.00115 -0.00359
Br16 -0.00079 -0.00164 -0.00169
Br17 0.01770 -0.05415 0.00962
Br18 0.00241 0.00197 0.00109
Ag1 -0.00268 0.00054 -0.00054
Ba1 -0.00496 0.02440 -0.00514
Ba2 0.00029 -0.00202 0.00040
Ba3 0.00427 0.00653 -0.00565
Ba4 -0.00777 0.00489 -0.00493
Ba5 0.00038 0.00134 0.00203

Br17 moved by 0.00144 -0.01493 0.00003
Mg1 0.00042 -0.00113 0.00040
Fe1 -0.00153 0.00150 -0.00191
Zn1 -0.00009 -0.00290 -0.00037
Br1 0.00148 0.00040 0.00016
Br2 0.00031 -0.01110 0.00564
Br3 -0.00150 -0.00276 -0.00218
Br4 0.00096 0.00409 0.00362
Br5 -0.00029 0.00125 0.00035
Br6 0.00204 -0.00231 -0.00442
Br7 -0.00076 0.00081 0.00018
Br8 0.00087 -0.00205 -0.00115
Br9 0.00052 0.00105 0.00020
Br10 0.00234 0.00118 -0.00035
Br11 -0.00234 -0.00142 0.00121
Br12 0.00202 0.00044 0.00085
Br13 -0.00110 -0.00159 0.00098
Br14 0.00436 -0.00020 -0.00276
Br15 0.00427 -0.00209 -0.00303
Br16 -0.00072 -0.00010 0.00139
Br17 -0.01733 0.05445 -0.00717
Br18 -0.00200 -0.00249 -0.00022
Ag1 -0.00337 0.00160 -0.00187
Ba1 0.00589 -0.03052 0.00328
Ba2 -0.00133 -0.00022 0.00129
Ba3 -0.00222 -0.00128 0.00278
Ba4 0.00952 -0.00361 0.00231
Ba5 -0.00041 -0.00100 0.00076

Br17 moved by -0.00226 -0.00300 0.01452
Mg1 -0.00070 -0.00055 -0.00164
Fe1 -0.00139 0.00095 -0.00029
Zn1 0.00005 -0.00394 -0.00691
Br1 0.00106 0.00049 0.00013
Br2 -0.00084 -0.00485 0.00389
Br3 0.00364 0.00196 0.00414
Br4 0.00161 0.00142 0.00853
Br5 -0.00068 0.00092 0.00055
Br6 -0.00165 0.00367 0.00528
Br7 -0.00028 0.00135 0.00056
Br8 0.00007 -0.00216 -0.00092
Br9 0.00042 0.00175 0.00023
Br10 -0.00092 0.00035 -0.00151
Br11 -0.00242 -0.00184 0.00133
Br12 0.00160 0.00034 0.00039
Br13 -0.00104 -0.00111 0.00076
Br14 -0.00840 0.00290 0.00645
Br15 0.00446 -0.00208 -0.00175
Br16 0.00078 -0.00093 0.00407
Br17 0.00966 0.01641 -0.03882
Br18 0.00029 -0.00028 -0.00026
Ag1 -0.00319 0.00121 -0.00158
Ba1 0.00136 -0.00865 0.00135
Ba2 0.00006 -0.00162 -0.00019
Ba3 -0.00999 -0.00458 0.01313
Ba4 0.00684 -0.00213 0.00309
Ba5 -0.00040 0.00100 -0.00004

Br17 moved by 0.00226 0.00300 -0.01452
Mg1 -0.00107 -0.00001 0.00300
Fe1 -0.00216 0.00016 -0.00252
Zn1 -0.00060 0.00060 0.00335
Br1 0.00075 0.00092 0.00112
Br2 -0.00243 0.00564 0.00461
Br3 -0.00209 -0.00372 -0.00193
Br4 0.00019 0.00558 -0.00723
Br5 0.00017 -0.00046 -0.00132
Br6 0.00234 -0.00462 -0.00417
Br7 -0.00062 0.00111 -0.00029
Br8 0.00194 -0.00048 -0.00212
Br9 0.00007 0.00249 0.00040
Br10 -0.00080 -0.00173 0.00208
Br11 -0.00034 0.00003 -0.00070
Br12 0.00125 0.00037 0.00038
Br13 -0.00076 -0.00053 -0.00145
Br14 0.00844 -0.00272 -0.00494
Br15 0.00420 -0.00115 -0.00487
Br16 -0.00234 -0.00079 -0.00449
Br17 -0.00985 -0.01814 0.04199
Br18 0.00020 -0.00019 0.00114
Ag1 -0.00288 0.00091 -0.00087
Ba1 -0.00075 0.00426 -0.00352
Ba2 -0.00109 -0.00064 0.00187
Ba3 0.01276 0.01031 -0.01679
Ba4 -0.00493 0.00342 -0.00560
Ba5 0.00038 -0.00064 0.00285

Br18 moved by 0.01500 0.00006 -0.00001
Mg1 -0.00142 -0.00126 0.00204
Fe1 0.02075 0.01223 -0.02049
Zn1 0.00003 -0.00165 -0.00202
Br1 0.01684 0.00702 0.00066
Br2 0.00119 -0.00306 0.00570
Br3 0.00104 -0.00079 0.00117
Br4 0.00086 0.00347 0.00059
Br5 0.00090 -0.00192 0.00117
Br6 0.00258 0.00020 -0.00031
Br7 -0.00122 0.00189 -0.00433
Br8 0.00039 -0.00139 -0.00146
Br9 -0.00065 0.00460 -0.00001
Br10 0.00138 -0.00337 -0.00031
Br11 -0.00556 -0.00117 -0.00155
Br12 0.00357 -0.00065 -0.00059
Br13 -0.00061 -0.00095 0.00002
Br14 -0.00062 0.00018 0.00048
Br15 0.00457 -0.00151 -0.00336
Br16 -0.00060 -0.00067 -0.00075
Br17 0.00241 0.00180 0.00217
Br18 -0.04641 -0.01381 0.02499
Ag1 -0.00285 0.00098 -0.00108
Ba1 0.00007 -0.00131 -0.00084
Ba2 -0.00048 -0.00124 -0.00078
Ba3 -0.00045 0.00224 -0.00128
Ba4 0.00395 -0.00055 -0.00222
Ba5 0.00034 0.00070 0.00237

Br18 moved by -0.01500 -0.00006 0.00001
Mg1 -0.00033 0.00067 -0.00066
Fe1 -0.02503 -0.01181 0.01897
Zn1 -0.00058 -0.00168 -0.00154
Br1 -0.01542 -0.00582 0.00062
Br2 -0.00443 0.00376 0.00278
Br3 0.00046 -0.00103 0.00103
Br4 0.00090 0.00363 0.00050
Br5 -0.00142 0.00241 -0.00198
Br6 -0.00185 -0.00103 0.00145
Br7 0.00028 0.00057 0.00460
Br8 0.00160 -0.00125 -0.00158
Br9 0.00115 -0.00034 0.00062
Br10 -0.00310 0.00204 0.00090
Br11 0.00283 -0.00059 0.00203
Br12 -0.00069 0.00136 0.00137
Br13 -0.00119 -0.00069 -0.00068
Br14 0.00086 -0.00010 0.00094
Br15 0.00410 -0.00173 -0.00325
Br16 -0.00092 -0.00106 0.00040
Br17 -0.00189 -0.00308 0.00040
Br18 0.04756 0.01416 -0.02542
Ag1 -0.00319 0.00110 -0.00140
Ba1 0.00083 -0.00303 -0.00114
Ba2 -0.00061 -0.00104 0.00242
Ba3 0.00241 0.00303 -0.00150
Ba4 -0.00197 0.00189 -0.00031
Ba5 -0.00037 -0.00034 0.00042

Br18 moved by -0.00144 0.01493 -0.00003
Mg1 -0.00116 0.00025 0.00109
Fe1 0.00656 0.01429 -0.01268
Zn1 -0.00033 -0.00198 -0.00229
Br1 0.00580 0.00078 0.00085
Br2 -0.00383 0.00410 0.00292
Br3 0.00088 -0.00061 0.00131
Br4 0.00072 0.00356 0.00031
Br5 -0.00285 0.00297 -0.00356
Br6 0.00068 -0.00077 0.00044
Br7 -0.00039 -0.00024 0.00229
Br8 0.00165 0.00072 -0.00076
Br9 0.00192 0.00904 -0.00374
Br10 -0.00316 0.00088 0.00161
Br11 -0.00134 -0.00367 0.00277
Br12 0.00269 -0.00041 -0.00112
Br13 -0.00065 -0.00088 -0.00060
Br14 0.00017 -0.00005 0.00105
Br15 0.00436 -0.00145 -0.00315
Br16 -0.00058 -0.00073 -0.00051
Br17 0.00264 0.00160 0.00207
Br18 -0.00903 -0.02999 0.01326
Ag1 -0.00457 0.00393 0.00034
Ba1 -0.00198 0.00032 -0.00229
Ba2 -0.00007 -0.00014 0.00142
Ba3 0.00121 0.00140 -0.00092
Ba4 0.00071 -0.00303 -0.00135
Ba5 -0.00004 0.00011 0.00125

Br18 moved by 0.00144 -0.01493 0.00003
Mg1 -0.00060 -0.00083 0.00030
Fe1 -0.01031 -0.01303 0.01005
Zn1 -0.00023 -0.00135 -0.00128
Br1 -0.00396 0.00068 0.00040
Br2 0.00063 -0.00337 0.00558
Br3 0.00062 -0.00121 0.00088
Br4 0.00104 0.00353 0.00077
Br5 0.00225 -0.00245 0.00270
Br6 -0.00002 -0.00010 0.00074
Br7 -0.00051 0.00270 -0.00199
Br8 0.00031 -0.00340 -0.00232
Br9 -0.00147 -0.00492 0.00449
Br10 0.00142 -0.00224 -0.00100
Br11 -0.00140 0.00187 -0.00228
Br12 0.00015 0.00112 0.00190
Br13 -0.00114 -0.00076 -0.00007
Br14 0.00008 0.00013 0.00038
Br15 0.00429 -0.00178 -0.00346
Br16 -0.00093 -0.00100 0.00016
Br17 -0.00209 -0.00290 0.00050
Br18 0.00965 0.02940 -0.01240
Ag1 -0.00135 -0.00194 -0.00295
Ba1 0.00256 -0.00460 0.00013
Ba2 -0.00097 -0.00210 0.00026
Ba3 0.00077 0.00386 -0.00187
Ba4 0.00121 0.00444 -0.00118
Ba5 0.00001 0.00024 0.00154

Br18 moved by -0.00226 -0.00300 0.01452
Mg1 -0.00100 0.00229 -0.00273
Fe1 -0.03018 -0.02029 0.03777
Zn1 -0.00070 -0.00187 -0.00183
Br1 -0.00445 -0.00092 -0.00282
Br2 -0.00326 0.00173 0.00267
Br3 0.00060 -0.00086 0.00129
Br4 0.00125 0.00385 0.00107
Br5 0.00237 -0.00290 0.00255
Br6 -0.00166 -0.00091 0.00135
Br7 -0.00161 0.00019 0.00972
Br8 0.00159 -0.00049 -0.00115
Br9 -0.00053 -0.00457 0.00267
Br10 -0.00178 0.00096 -0.00018
Br11 0.00141 0.00146 0.02538
Br12 -0.00003 0.00135 0.00237
Br13 -0.00084 -0.00130 0.00035
Br14 0.00071 0.00005 0.00084
Br15 0.00428 -0.00160 -0.00323
Br16 -0.00109 -0.00054 0.00189
Br17 -0.00046 -0.00091 0.00043
Br18 0.03546 0.02341 -0.07745
Ag1 -0.00284 0.00087 -0.00236
Ba1 0.00464 -0.00299 0.00365
Ba2 -0.00330 -0.00199 -0.00158
Ba3 0.00088 0.00323 -0.00102
Ba4 -0.00030 0.00371 0.00096
Ba5 0.00083 -0.00095 -0.00060

Br18 moved by 0.00226 0.00300 -0.01452
Mg1 -0.00078 -0.00285 0.00409
Fe1 0.02429 0.02002 -0.03832
Zn1 0.00014 -0.00145 -0.00173
Br1 0.00627 0.00236 0.00403
Br2 -0.00002 -0.00094 0.00580
Br3 0.00090 -0.00096 0.00090
Br4 0.00051 0.00325 0.00001
Br5 -0.00296 0.00343 -0.00335
Br6 0.00235 0.00007 -0.00018
Br7 0.00075 0.00223 -0.00971
Br8 0.00039 -0.00216 -0.00189
Br9 0.00101 0.00869 -0.00201
Br10 0.00010 -0.00234 0.00075
Br11 -0.00408 -0.00311 -0.02404
Br12 0.00286 -0.00061 -0.00157
Br13 -0.00096 -0.00034 -0.00103
Br14 -0.00046 0.00003 0.00058
Br15 0.00438 -0.00164 -0.00338
Br16 -0.00043 -0.00117 -0.00221
Br17 0.00092 -0.00047 0.00212
Br18 -0.03287 -0.02259 0.07563
Ag1 -0.00318 0.00121 -0.00008
Ba1 -0.00391 -0.00134 -0.00575
Ba2 0.00227 -0.00026 0.00327
Ba3 0.00111 0.00204 -0.00179
Ba4 0.00223 -0.00238 -0.00353
Ba5 -0.00084 0.00129 0.00340

Ag1 moved by 0.01500 0.00006 -0.00001
Mg1 -0.00359 -0.00077 -0.00082
Fe1 0.00047 0.00125 -0.00303
Zn1 0.00024 -0.00297 -0.00569
Br1 -0.00026 0.00075 0.00046
Br2 0.00807 -0.00960 0.02373
Br3 -0.00068 -0.00103 0.00137
Br4 0.00033 0.00417 0.00089
Br5 -0.00071 -0.00070 -0.00051
Br6 0.00013 -0.00176 0.00096
Br7 0.00689 -0.00903 0.01648
Br8 0.00423 0.00065 -0.00189
Br9 0.00019 0.00202 0.00053
Br10 -0.00120 -0.00052 0.00020
Br11 -0.00105 -0.00074 0.00065
Br12 0.00109 0.00032 0.00049
Br13 -0.00065 -0.00120 -0.00021
Br14 0.00130 0.00037 0.00140
Br15 0.00682 -0.00184 -0.00410
Br16 -0.00005 -0.00054 0.00017
Br17 0.00056 -0.00030 0.00124
Br18 0.00039 -0.00181 0.00034
Ag1 -0.02871 0.02153 -0.03420
Ba1 -0.00011 -0.00075 0.00008
Ba2 0.00411 -0.00110 0.00187
Ba3 0.00447 0.00241 -0.00104
Ba4 -0.00169 0.00013 -0.00289
Ba5 -0.00060 0.00107 0.00352

Ag1 moved by -0.01500 -0.00006 0.00001
Mg1 0.00176 0.00016 0.00217
Fe1 -0.00401 -0.00014 0.00022
Zn1 -0.00080 -0.00037 0.00205
Br1 0.00208 0.00066 0.00078
Br2 -0.01132 0.01007 -0.01465
Br3 0.00217 -0.00080 0.00084
Br4 0.00143 0.00294 0.00021
Br5 0.00017 0.00118 -0.00027
Br6 0.00054 0.00089 0.00022
Br7 -0.00768 0.01179 -0.01654
Br8 -0.00268 -0.00359 -0.00116
Br9 0.00029 0.00223 0.00010
Br10 -0.00049 -0.00086 0.00037
Br11 -0.00168 -0.00102 -0.00004
Br12 0.00176 0.00041 0.00028
Br13 -0.00114 -0.00044 -0.00044
Br14 -0.00105 -0.00029 0.00003
Br15 0.00217 -0.00149 -0.00266
Br16 -0.00146 -0.00119 -0.00049
Br17 -0.00006 -0.00105 0.00131
Br18 0.00004 0.00137 0.00060
Ag1 0.02260 -0.01903 0.03163
Ba1 0.00068 -0.00360 -0.00223
Ba2 -0.00509 -0.00112 -0.00021
Ba3 -0.00252 0.00283 -0.00171
Ba4 0.00368 0.00118 0.00036
Ba5 0.00060 -0.00073 -0.00075

Ag1 moved by -0.00144 0.01493 -0.00003
Mg1 0.00087 0.00363 -0.00073
Fe1 -0.00414 -0.00132 0.00050
Zn1 -0.00044 -0.00086 0.00009
Br1 0.00165 0.00124 0.00096
Br2 -0.01284 0.01358 -0.01739
Br3 0.00129 -0.00061 0.00065
Br4 0.00088 0.00296 0.00025
Br5 -0.00033 -0.00089 -0.00045
Br6 -0.00016 -0.00153 0.00093
Br7 -0.00982 0.01636 -0.02310
Br8 0.00084 -0.00134 -0.00086
Br9 -0.00010 0.00318 0.00085
Br10 -0.00076 -0.00129 0.00025
Br11 -0.00152 -0.00117 -0.00024
Br12 0.00175 -0.00004 0.00051
Br13 -0.00166 -0.00053 0.00048
Br14 -0.00027 -0.00002 0.00016
Br15 0.00357 -0.00107 -0.00289
Br16 -0.00025 -0.00291 -0.00093
Br17 0.00017 -0.00125 0.00131
Br18 0.00010 0.00289 0.00093
Ag1 0.01993 -0.03321 0.03900
Ba1 0.00129 -0.00352 0.00033
Ba2 -0.00273 -0.00365 0.00090
Ba3 0.00101 0.00599 -0.00200
Ba4 0.00169 0.00388 -0.00262
Ba5 -0.00004 0.00148 0.00311

Ag1 moved by 0.00144 -0.01493 0.00003
Mg1 -0.00267 -0.00423 0.00204
Fe1 0.00058 0.00241 -0.00329
Zn1 -0.00012 -0.00246 -0.00366
Br1 0.00016 0.00018 0.00028
Br2 0.00994 -0.01287 0.02660
Br3 0.00021 -0.00121 0.00154
Br4 0.00088 0.00413 0.00083
Br5 -0.00021 0.00135 -0.00033
Br6 0.00084 0.00068 0.00026
Br7 0.00847 -0.01343 0.02229
Br8 0.00111 -0.00131 -0.00221
Br9 0.00058 0.00107 -0.00022
Br10 -0.00093 -0.00010 0.00033
Br11 -0.00121 -0.00059 0.00085
Br12 0.00110 0.00076 0.00026
Br13 -0.00013 -0.00110 -0.00114
Br14 0.00051 0.00010 0.00127
Br15 0.00511 -0.00217 -0.00375
Br16 -0.00127 0.00117 0.00060
Br17 0.00032 -0.00010 0.00124
Br18 0.00027 -0.00326 0.00007
Ag1 -0.02583 0.03482 -0.04118
Ba1 -0.00070 -0.00082 -0.00244
Ba2 0.00172 0.00139 0.00077
Ba3 0.00097 -0.00071 -0.00077
Ba4 0.00026 -0.00259 0.00010
Ba5 0.00001 -0.00113 -0.00033

Ag1 moved by -0.00226 -0.00300 0.01452
Mg1 -0.00395 -0.00436 0.00179
Fe1 -0.00335 0.00037 0.00162
Zn1 -0.00058 -0.00101 0.00033
Br1 0.00081 0.00052 0.00069
Br2 0.01761 -0.01884 0.03979
Br3 0.00084 -0.00107 0.00048
Br4 0.00108 0.00310 0.00017
Br5 -0.00027 0.00094 0.00021
Br6 0.00057 -0.00017 0.00149
Br7 0.01260 -0.01816 0.02988
Br8 0.00106 -0.00099 -0.00103
Br9 0.00094 0.00193 -0.00031
Br10 -0.00048 -0.00070 -0.00006
Br11 -0.00149 -0.00057 -0.00099
Br12 0.00141 0.00062 -0.00079
Br13 -0.00008 -0.00042 -0.00176
Br14 0.00016 -0.00014 -0.00050
Br15 0.00523 -0.00201 -0.00394
Br16 -0.00087 -0.00026 0.00051
Br17 -0.00003 0.00000 0.00101
Br18 0.00035 0.00104 -0.00042
Ag1 -0.03546 0.04005 -0.06575
Ba1 0.00162 0.00040 0.00115
Ba2 0.00084 -0.00146 -0.00060
Ba3 0.00157 0.00188 -0.00326
Ba4 -0.00074 -0.00137 -0.00118
Ba5 0.00059 0.00068 0.00144

Ag1 moved by 0.00226 0.00300 -0.01452
Mg1 0.00218 0.00379 -0.00043
Fe1 -0.00022 0.00074 -0.00444
Zn1 0.00002 -0.00232 -0.00391
Br1 0.00100 0.00089 0.00056
Br2 -0.01957 0.01846 -0.02953
Br3 0.00065 -0.00075 0.00171
Br4 0.00067 0.00400 0.00091
Br5 -0.00026 -0.00047 -0.00100
Br6 0.00010 -0.00067 -0.00031
Br7 -0.01449 0.02196 -0.03111
Br8 0.00094 -0.00163 -0.00202
Br9 -0.00045 0.00232 0.00094
Br10 -0.00121 -0.00068 0.00064
Br11 -0.00124 -0.00120 0.00160
Br12 0.00145 0.00009 0.00156
Br13 -0.00172 -0.00122 0.00109
Br14 0.00008 0.00022 0.00193
Br15 0.00343 -0.00125 -0.00264
Br16 -0.00065 -0.00147 -0.00084
Br17 0.00052 -0.00134 0.00154
Br18 0.00007 -0.00149 0.00128
Ag1 0.02908 -0.03820 0.06300
Ba1 -0.00103 -0.00471 -0.00329
Ba2 -0.00186 -0.00079 0.00229
Ba3 0.00041 0.00339 0.00048
Ba4 0.00269 0.00266 -0.00137
Ba5 -0.00061 -0.00033 0.00136

Ba1 moved by 0.01500 0.00006 -0.00001
Mg1 -0.00201 0.00060 -0.00289
Fe1 0.01563 0.00424 -0.00203
Zn1 -0.00097 -0.00179 -0.00259
Br1 0.00700 -0.00455 -0.00579
Br2 -0.00059 0.00292 0.00552
Br3 0.00139 -0.00056 0.00103
Br4 0.00205 0.00375 0.00063
Br5 -0.00050 0.00016 -0.00086
Br6 0.00188 -0.00039 0.00055
Br7 -0.00080 0.00114 -0.00014
Br8 0.00025 -0.00134 -0.00145
Br9 -0.00129 0.00216 0.00012
Br10 -0.00397 -0.00333 0.00080
Br11 -0.00214 -0.00277 -0.00167
Br12 0.00623 -0.00164 0.00699
Br13 0.00086 0.00105 -0.00288
Br14 -0.00020 0.00021 0.00088
Br15 0.00475 -0.00167 -0.00322
Br16 -0.00050 -0.00070 0.00026
Br17 0.00166 -0.00591 0.00147
Br18 -0.00031 -0.00252 0.00423
Ag1 -0.00341 0.00202 0.00030
Ba1 -0.03009 0.00591 -0.00019
Ba2 -0.00024 -0.00138 0.00054
Ba3 -0.00077 0.00321 -0.00162
Ba4 0.00383 -0.00012 -0.00110
Ba5 0.00226 0.00132 0.00313

Ba1 moved by -0.01500 -0.00006 0.00001
Mg1 0.00031 -0.00120 0.00430
Fe1 -0.01918 -0.00316 -0.00080
Zn1 0.00042 -0.00156 -0.00098
Br1 -0.00463 0.00571 0.00672
Br2 -0.00264 -0.00211 0.00294
Br3 0.00012 -0.00125 0.00116
Br4 -0.00029 0.00335 0.00045
Br5 -0.00002 0.00030 0.00008
Br6 -0.00122 -0.00046 0.00064
Br7 -0.00011 0.00132 0.00042
Br8 0.00173 -0.00130 -0.00159
Br9 0.00178 0.00211 0.00052
Br10 0.00229 0.00192 -0.00021
Br11 -0.00088 0.00107 0.00243
Br12 -0.00288 0.00227 -0.00588
Br13 -0.00261 -0.00263 0.00217
Br14 0.00042 -0.00013 0.00055
Br15 0.00392 -0.00157 -0.00339
Br16 -0.00102 -0.00104 -0.00061
Br17 -0.00110 0.00451 0.00108
Br18 0.00041 0.00207 -0.00353
Ag1 -0.00263 0.00010 -0.00273
Ba1 0.03004 -0.00998 -0.00194
Ba2 -0.00083 -0.00087 0.00112
Ba3 0.00270 0.00204 -0.00118
Ba4 -0.00182 0.00144 -0.00145
Ba5 -0.00229 -0.00094 -0.00031

Ba1 moved by -0.00144 0.01493 -0.00003
Mg1 0.00044 -0.00407 -0.00194
Fe1 -0.00575 -0.00364 -0.00281
Zn1 -0.00086 0.00328 0.00184
Br1 -0.00201 0.00396 0.00417
Br2 -0.00130 0.01147 0.00756
Br3 0.00047 -0.00279 0.00033
Br4 0.00127 0.00349 -0.00081
Br5 -0.00081 0.00099 0.00000
Br6 0.00063 0.00133 0.00287
Br7 -0.00081 0.00129 0.00070
Br8 -0.00004 -0.00270 -0.00183
Br9 -0.00029 0.00218 0.00020
Br10 -0.00416 -0.00161 0.00021
Br11 -0.00142 0.00123 0.00101
Br12 0.00070 0.00231 -0.00086
Br13 0.00009 0.00900 -0.00766
Br14 0.00090 -0.00072 -0.00022
Br15 0.00525 -0.00315 -0.00453
Br16 -0.00001 -0.00146 0.00020
Br17 -0.00449 0.02781 -0.00064
Br18 0.00112 0.00252 -0.00013
Ag1 -0.00158 -0.00023 0.00122
Ba1 0.01155 -0.06353 0.00535
Ba2 -0.00147 -0.00168 -0.00009
Ba3 0.00210 0.00786 -0.00388
Ba4 -0.00048 0.00652 -0.00323
Ba5 0.00097 0.00035 0.00297

Ba1 moved by 0.00144 -0.01493 0.00003
Mg1 -0.00220 0.00349 0.00330
Fe1 0.00218 0.00478 -0.00001
Zn1 0.00030 -0.00661 -0.00535
Br1 0.00395 -0.00255 -0.00299
Br2 -0.00211 -0.01164 0.00049
Br3 0.00102 0.00097 0.00184
Br4 0.00049 0.00368 0.00196
Br5 0.00027 -0.00051 -0.00078
Br6 0.00002 -0.00216 -0.00171
Br7 -0.00010 0.00116 -0.00042
Br8 0.00203 0.00005 -0.00122
Br9 0.00080 0.00203 0.00043
Br10 0.00245 0.00026 0.00036
Br11 -0.00132 -0.00298 -0.00038
Br12 0.00217 -0.00157 0.00163
Br13 -0.00195 -0.01082 0.00740
Br14 -0.00064 0.00080 0.00163
Br15 0.00340 -0.00009 -0.00207
Br16 -0.00150 -0.00026 -0.00051
Br17 0.00462 -0.02729 0.00290
Br18 -0.00064 -0.00301 0.00102
Ag1 -0.00450 0.00238 -0.00368
Ba1 -0.01049 0.05829 -0.00713
Ba2 0.00044 -0.00055 0.00179
Ba3 -0.00009 -0.00257 0.00102
Ba4 0.00238 -0.00523 0.00066
Ba5 -0.00098 -0.00003 -0.00018

Ba1 moved by -0.00226 -0.00300 0.01452
Mg1 -0.00303 0.00045 0.01100
Fe1 -0.00358 -0.00088 -0.01381
Zn1 -0.00154 0.00035 -0.00312
Br1 -0.00331 0.00386 0.00655
Br2 -0.00100 0.00298 0.00642
Br3 0.00021 -0.00077 0.00137
Br4 0.00143 0.00194 0.00117
Br5 0.00002 0.00051 -0.00175
Br6 -0.00092 -0.00052 -0.00012
Br7 -0.00024 0.00182 -0.00143
Br8 0.00075 -0.00143 -0.00243
Br9 0.00062 0.00230 0.00107
Br10 0.00059 -0.00012 0.00217
Br11 -0.00126 -0.00013 0.00403
Br12 0.00439 -0.00030 0.00676
Br13 -0.00412 -0.01492 0.01327
Br14 0.00032 0.00006 0.00157
Br15 0.00471 -0.00192 -0.00512
Br16 -0.00126 -0.00032 -0.00172
Br17 0.00150 -0.00928 0.00331
Br18 0.00023 -0.00156 0.00436
Ag1 -0.00215 0.00260 0.00074
Ba1 0.00399 0.01503 -0.04393
Ba2 0.00025 -0.00104 0.00640
Ba3 -0.00036 -0.00058 0.00191
Ba4 0.00264 -0.00011 -0.00118
Ba5 0.00113 0.00197 0.00250

Ba1 moved by 0.00226 0.00300 -0.01452
Mg1 0.00117 -0.00099 -0.00963
Fe1 0.00004 0.00199 0.01093
Zn1 0.00096 -0.00366 -0.00047
Br1 0.00533 -0.00254 -0.00539
Br2 -0.00229 -0.00222 0.00206
Br3 0.00128 -0.00104 0.00083
Br4 0.00033 0.00521 0.00010
Br5 -0.00056 -0.00005 0.00095
Br6 0.00167 -0.00018 0.00078
Br7 -0.00063 0.00064 0.00171
Br8 0.00123 -0.00121 -0.00063
Br9 -0.00014 0.00194 -0.00044
Br10 -0.00227 -0.00126 -0.00160
Br11 -0.00156 -0.00162 -0.00331
Br12 -0.00142 0.00100 -0.00590
Br13 0.00213 0.01248 -0.01288
Br14 -0.00006 0.00003 -0.00014
Br15 0.00396 -0.00132 -0.00150
Br16 -0.00024 -0.00143 0.00138
Br17 -0.00103 0.00804 -0.00072
Br18 0.00016 0.00106 -0.00351
Ag1 -0.00393 -0.00051 -0.00315
Ba1 -0.00342 -0.01880 0.04093
Ba2 -0.00123 -0.00123 -0.00468
Ba3 0.00232 0.00589 -0.00466
Ba4 -0.00067 0.00140 -0.00134
Ba5 -0.00114 -0.00162 0.00028

Ba2 moved by 0.01500 0.00006 -0.00001
Mg1 0.00937 0.00145 0.00129
Fe1 -0.00466 -0.00047 -0.00134
Zn1 -0.00126 0.00030 0.00358
Br1 0.00396 0.00219 -0.00164
Br2 -0.00258 -0.00004 0.00450
Br3 0.00402 -0.00128 -0.00051
Br4 0.00175 0.00365 0.00000
Br5 0.00148 0.00411 0.00007
Br6 0.00283 -0.00173 -0.00119
Br7 0.01452 -0.00013 -0.00655
Br8 0.00317 -0.00196 -0.00139
Br9 0.00045 0.00180 0.00043
Br10 -0.00033 -0.00088 0.00040
Br11 -0.00249 -0.00076 -0.00008
Br12 0.00186 0.00019 0.00124
Br13 0.00483 -0.00005 0.00460
Br14 -0.00179 -0.00024 -0.00022
Br15 0.01642 0.00854 -0.00586
Br16 -0.00247 -0.00104 -0.00068
Br17 -0.00057 0.00006 0.00189
Br18 0.00031 0.00021 -0.00234
Ag1 0.00157 -0.00075 0.00054
Ba1 0.00060 -0.00309 -0.00046
Ba2 -0.05189 -0.01264 0.00657
Ba3 -0.00248 0.00211 -0.00251
Ba4 0.00296 0.00078 0.00033
Ba5 0.00039 -0.00031 -0.00068

Ba2 moved by -0.01500 -0.00006 0.00001
Mg1 -0.01112 -0.00196 0.00004
Fe1 0.00103 0.00158 -0.00150
Zn1 0.00074 -0.00363 -0.00719
Br1 -0.00213 -0.00076 0.00290
Br2 -0.00069 0.00081 0.00398
Br3 -0.00256 -0.00052 0.00277
Br4 -0.00001 0.00344 0.00109
Br5 -0.00206 -0.00367 -0.00085
Br6 -0.00257 0.00103 0.00253
Br7 -0.01420 0.00262 0.00652
Br8 -0.00112 -0.00077 -0.00162
Br9 0.00004 0.00244 0.00020
Br10 -0.00136 -0.00050 0.00018
Br11 -0.00023 -0.00101 0.00071
Br12 0.00102 0.00052 -0.00046
Br13 -0.00704 -0.00149 -0.00563
Br14 0.00204 0.00033 0.00165
Br15 -0.00822 -0.01235 -0.00067
Br16 0.00096 -0.00071 0.00034
Br17 0.00107 -0.00140 0.00065
Br18 0.00019 -0.00071 0.00321
Ag1 -0.00764 0.00284 -0.00294
Ba1 0.00000 -0.00123 -0.00169
Ba2 0.05084 0.01077 -0.00453
Ba3 0.00449 0.00317 -0.00028
Ba4 -0.00105 0.00050 -0.00290
Ba5 -0.00044 0.00064 0.00348

Ba2 moved by -0.00144 0.01493 -0.00003
Mg1 -0.00349 -0.00017 -0.00089
Fe1 -0.00056 -0.00154 -0.00400
Zn1 0.00345 0.00460 0.00173
Br1 0.00266 0.00244 -0.00095
Br2 -0.00154 0.00054 0.00582
Br3 -0.00104 0.00367 0.00852
Br4 0.00133 0.00020 0.00091
Br5 0.00420 0.02092 0.00552
Br6 -0.00058 0.00193 0.00165
Br7 -0.00174 0.00394 0.00042
Br8 0.00127 -0.00072 -0.00165
Br9 0.00002 0.00354 0.00062
Br10 -0.00068 -0.00153 -0.00096
Br11 -0.00159 -0.00085 0.00013
Br12 -0.00005 0.00201 0.00123
Br13 -0.00291 0.00032 -0.00148
Br14 -0.00139 -0.00040 -0.00045
Br15 0.01350 0.00742 -0.00498
Br16 -0.00128 -0.00238 -0.00030
Br17 0.00027 -0.00164 0.00052
Br18 0.00013 0.00068 0.00001
Ag1 -0.00346 -0.00127 -0.00225
Ba1 0.00001 -0.00267 -0.00121
Ba2 -0.00697 -0.06031 -0.00801
Ba3 -0.00101 0.00971 -0.00117
Ba4 0.00216 0.00431 0.00027
Ba5 -0.00070 0.00727 0.00094

Ba2 moved by 0.00144 -0.01493 0.00003
Mg1 0.00171 -0.00047 0.00223
Fe1 -0.00300 0.00265 0.00113
Zn1 -0.00403 -0.00792 -0.00532
Br1 -0.00084 -0.00100 0.00221
Br2 -0.00174 0.00022 0.00263
Br3 0.00256 -0.00574 -0.00668
Br4 0.00045 0.00689 0.00019
Br5 -0.00443 -0.01908 -0.00586
Br6 0.00115 -0.00272 -0.00042
Br7 0.00082 -0.00147 -0.00011
Br8 0.00088 -0.00230 -0.00126
Br9 0.00047 0.00069 0.00000
Br10 -0.00101 0.00016 0.00152
Br11 -0.00115 -0.00091 0.00049
Br12 0.00292 -0.00123 -0.00051
Br13 0.00109 -0.00195 0.00079
Br14 0.00164 0.00048 0.00187
Br15 -0.00528 -0.01104 -0.00157
Br16 -0.00025 0.00065 -0.00003
Br17 0.00023 0.00031 0.00203
Br18 0.00034 -0.00117 0.00088
Ag1 -0.00260 0.00343 -0.00019
Ba1 0.00057 -0.00167 -0.00094
Ba2 0.00606 0.05754 0.00948
Ba3 0.00293 -0.00443 -0.00159
Ba4 -0.00019 -0.00302 -0.00278
Ba5 0.00071 -0.00692 0.00180

Ba2 moved by -0.00226 -0.00300 0.01452
Mg1 -0.00062 -0.00323 -0.00332
Fe1 -0.00070 0.00240 0.01070
Zn1 0.00464 0.00061 -0.00588
Br1 -0.00591 -0.00490 0.01135
Br2 -0.00168 0.00081 0.00348
Br3 -0.00191 0.00384 0.01278
Br4 0.00013 0.00319 0.00173
Br5 -0.00062 0.00149 0.00069
Br6 -0.00089 0.00022 0.00435
Br7 -0.00639 0.00081 0.00347
Br8 0.00053 -0.00290 0.00110
Br9 -0.00021 0.00306 -0.00045
Br10 -0.00059 -0.00067 -0.00124
Br11 -0.00186 -0.00081 -0.00157
Br12 0.00369 -0.00134 -0.00215
Br13 0.00347 0.00007 0.00553
Br14 -0.00006 -0.00021 0.00110
Br15 -0.00201 -0.00705 -0.00014
Br16 -0.00038 -0.00077 0.00057
Br17 -0.00005 -0.00108 0.00013
Br18 -0.00132 -0.00011 -0.00157
Ag1 -0.00273 0.00199 -0.00258
Ba1 0.00000 -0.00282 0.00416
Ba2 0.01511 0.00488 -0.03976
Ba3 0.00067 0.00177 -0.00091
Ba4 0.00123 0.00051 0.00001
Ba5 -0.00155 0.00023 -0.00160

Ba2 moved by 0.00226 0.00300 -0.01452
Mg1 -0.00115 0.00263 0.00471
Fe1 -0.00274 -0.00127 -0.01351
Zn1 -0.00521 -0.00394 0.00234
Br1 0.00744 0.00605 -0.00910
Br2 -0.00158 -0.00003 0.00501
Br3 0.00344 -0.00604 -0.01099
Br4 0.00163 0.00391 -0.00066
Br5 0.00008 -0.00108 -0.00151
Br6 0.00147 -0.00105 -0.00312
Br7 0.00560 0.00167 -0.00316
Br8 0.00150 0.00019 -0.00411
Br9 0.00068 0.00120 0.00108
Br10 -0.00110 -0.00074 0.00183
Br11 -0.00090 -0.00096 0.00217
Br12 -0.00076 0.00223 0.00265
Br13 -0.00550 -0.00166 -0.00640
Br14 0.00030 0.00030 0.00032
Br15 0.01062 0.00375 -0.00653
Br16 -0.00113 -0.00097 -0.00090
Br17 0.00054 -0.00026 0.00243
Br18 0.00176 -0.00040 0.00247
Ag1 -0.00334 0.00013 0.00012
Ba1 0.00054 -0.00148 -0.00630
Ba2 -0.01572 -0.00658 0.04123
Ba3 0.00133 0.00349 -0.00191
Ba4 0.00070 0.00076 -0.00260
Ba5 0.00152 0.00014 0.00444

Ba3 moved by 0.01500 0.00006 -0.00001
Mg1 -0.00100 0.00373 0.00407
Fe1 -0.00007 0.00058 -0.00129
Zn1 -0.00145 -0.00131 -0.00137
Br1 0.00156 0.00054 0.00049
Br2 -0.00401 0.00353 0.00418
Br3 0.00243 -0.00060 0.00157
Br4 0.00310 0.00340 0.00167
Br5 0.00945 -0.00493 -0.00323
Br6 0.00313 0.00165 0.00095
Br7 -0.00169 -0.00034 0.00056
Br8 0.00062 -0.00172 -0.00101
Br9 -0.00008 0.00099 -0.00004
Br10 0.00093 -0.00068 0.00015
Br11 -0.00233 -0.00127 -0.00102
Br12 0.00133 0.00102 0.00083
Br13 -0.00064 -0.00073 -0.00027
Br14 -0.00164 0.00000 0.00041
Br15 0.00842 -0.00671 -0.00098
Br16 0.00432 -0.00060 0.00138
Br17 0.00840 0.00329 -0.00816
Br18 -0.00120 -0.00017 0.00011
Ag1 0.00047 0.00144 0.00000
Ba1 -0.00144 -0.00120 -0.00255
Ba2 -0.00401 -0.00343 -0.00052
Ba3 -0.04581 0.00220 0.00332
Ba4 0.01706 0.00105 0.00065
Ba5 0.00417 0.00025 0.00010

Ba3 moved by -0.01500 -0.00006 0.00001
Mg1 -0.00071 -0.00435 -0.00272
Fe1 -0.00350 0.00054 -0.00155
Zn1 0.00090 -0.00202 -0.00216
Br1 0.00026 0.00089 0.00076
Br2 0.00068 -0.00278 0.00430
Br3 -0.00091 -0.00122 0.00062
Br4 -0.00134 0.00369 -0.00059
Br5 -0.00937 0.00501 0.00217
Br6 -0.00247 -0.00252 0.00022
Br7 0.00078 0.00280 -0.00029
Br8 0.00162 -0.00079 -0.00211
Br9 0.00057 0.00324 0.00067
Br10 -0.00252 -0.00078 0.00055
Br11 -0.00040 -0.00050 0.00165
Br12 0.00152 -0.00030 -0.00004
Br13 -0.00115 -0.00091 -0.00041
Br14 0.00186 0.00008 0.00100
Br15 0.00027 0.00354 -0.00570
Br16 -0.00645 -0.00122 -0.00201
Br17 -0.00818 -0.00483 0.01114
Br18 0.00166 -0.00032 0.00076
Ag1 -0.00652 0.00069 -0.00244
Ba1 0.00203 -0.00310 0.00040
Ba2 0.00294 0.00115 0.00220
Ba3 0.04768 0.00367 -0.00599
Ba4 -0.01507 0.00022 -0.00309
Ba5 -0.00419 0.00011 0.00264

Ba3 moved by -0.00144 0.01493 -0.00003
Mg1 0.00281 0.00014 0.00604
Fe1 -0.00084 0.00354 -0.00011
Zn1 0.00038 -0.00541 -0.00907
Br1 0.00000 -0.00156 -0.00065
Br2 0.00040 -0.00143 0.00308
Br3 -0.00005 -0.00035 0.00206
Br4 0.00044 0.00645 0.00219
Br5 -0.00685 0.00613 0.00170
Br6 0.00123 0.00940 0.00112
Br7 -0.00137 -0.00048 -0.00003
Br8 0.00004 0.00123 -0.00112
Br9 0.00043 0.00092 -0.00001
Br10 -0.00052 0.00131 0.00036
Br11 -0.00145 -0.00133 0.00017
Br12 0.00177 -0.00027 -0.00020
Br13 -0.00042 -0.00198 -0.00150
Br14 0.00128 0.00069 0.00264
Br15 -0.00167 0.01192 -0.00958
Br16 -0.00014 0.00213 0.00054
Br17 0.00345 0.00323 -0.00394
Br18 -0.00003 -0.00153 0.00076
Ag1 -0.00361 0.00436 -0.00145
Ba1 0.00100 0.00304 -0.00307
Ba2 -0.00071 0.00612 0.00144
Ba3 0.00497 -0.03916 0.01003
Ba4 -0.00067 -0.00460 -0.00121
Ba5 0.00011 -0.00251 -0.00018

Ba3 moved by 0.00144 -0.01493 0.00003
Mg1 -0.00463 -0.00067 -0.00473
Fe1 -0.00266 -0.00240 -0.00268
Zn1 -0.00093 0.00203 0.00543
Br1 0.00178 0.00294 0.00186
Br2 -0.00368 0.00224 0.00540
Br3 0.00154 -0.00146 0.00015
Br4 0.00132 0.00066 -0.00111
Br5 0.00662 -0.00584 -0.00263
Br6 -0.00077 -0.01119 -0.00008
Br7 0.00048 0.00294 0.00031
Br8 0.00203 -0.00379 -0.00197
Br9 0.00005 0.00333 0.00064
Br10 -0.00109 -0.00278 0.00035
Br11 -0.00128 -0.00045 0.00044
Br12 0.00109 0.00098 0.00097
Br13 -0.00138 0.00034 0.00084
Br14 -0.00103 -0.00060 -0.00120
Br15 0.01003 -0.01446 0.00248
Br16 -0.00136 -0.00386 -0.00088
Br17 -0.00302 -0.00457 0.00656
Br18 0.00048 0.00102 0.00012
Ag1 -0.00249 -0.00223 -0.00098
Ba1 -0.00045 -0.00732 0.00096
Ba2 -0.00028 -0.00836 0.00022
Ba3 -0.00285 0.04479 -0.01212
Ba4 0.00261 0.00586 -0.00134
Ba5 -0.00013 0.00285 0.00298

Ba3 moved by -0.00226 -0.00300 0.01452
Mg1 0.00006 0.00266 0.00122
Fe1 -0.00158 -0.00054 -0.00025
Zn1 0.00057 -0.00534 0.00694
Br1 0.00075 0.00090 0.00126
Br2 -0.00025 -0.00168 0.00673
Br3 0.00186 -0.00006 -0.00161
Br4 0.00030 0.00494 -0.00021
Br5 -0.00472 0.00227 0.00339
Br6 0.00016 -0.00101 0.00411
Br7 -0.00023 0.00200 -0.00035
Br8 0.00255 -0.00152 0.00035
Br9 0.00032 0.00108 0.00019
Br10 -0.00128 -0.00170 0.00182
Br11 -0.00201 -0.00075 -0.00118
Br12 0.00196 0.00068 -0.00105
Br13 -0.00106 -0.00094 -0.00115
Br14 -0.00069 0.00006 -0.00193
Br15 0.00776 -0.00993 0.00165
Br16 0.00118 -0.00088 0.00270
Br17 -0.01120 -0.00732 0.01693
Br18 0.00063 0.00047 0.00093
Ag1 -0.00319 -0.00023 -0.00331
Ba1 0.00023 -0.00578 0.00233
Ba2 -0.00096 -0.00207 0.00132
Ba3 0.01293 0.02243 -0.04228
Ba4 -0.00135 0.00270 -0.00657
Ba5 -0.00276 -0.00042 0.00803

Ba3 moved by 0.00226 0.00300 -0.01452
Mg1 -0.00186 -0.00325 0.00019
Fe1 -0.00198 0.00164 -0.00261
Zn1 -0.00118 0.00207 -0.01050
Br1 0.00107 0.00053 0.00001
Br2 -0.00303 0.00245 0.00176
Br3 -0.00037 -0.00178 0.00377
Br4 0.00150 0.00209 0.00086
Br5 0.00428 -0.00187 -0.00420
Br6 0.00049 0.00018 -0.00291
Br7 -0.00067 0.00045 0.00062
Br8 -0.00048 -0.00106 -0.00344
Br9 0.00017 0.00315 0.00044
Br10 -0.00026 0.00015 -0.00099
Br11 -0.00072 -0.00101 0.00180
Br12 0.00088 0.00004 0.00182
Br13 -0.00073 -0.00069 0.00047
Br14 0.00095 0.00003 0.00335
Br15 0.00075 0.00707 -0.00847
Br16 -0.00274 -0.00086 -0.00305
Br17 0.01092 0.00550 -0.01351
Br18 -0.00017 -0.00096 -0.00005
Ag1 -0.00288 0.00236 0.00088
Ba1 0.00034 0.00141 -0.00450
Ba2 -0.00007 -0.00015 0.00039
Ba3 -0.01029 -0.01687 0.03910
Ba4 0.00325 -0.00139 0.00396
Ba5 0.00280 0.00075 -0.00521

Ba4 moved by 0.01500 0.00006 -0.00001
Mg1 -0.00043 -0.00269 -0.00119
Fe1 -0.00329 -0.00059 -0.00019
Zn1 0.00047 -0.00076 0.00058
Br1 -0.00003 0.00026 0.00032
Br2 0.00707 0.00674 0.00583
Br3 -0.00118 -0.00133 0.00035
Br4 -0.00030 0.00381 -0.00044
Br5 0.00362 0.00233 0.00281
Br6 -0.00124 -0.00016 0.00104
Br7 0.00052 0.00214 -0.00006
Br8 0.00420 -0.00130 -0.00157
Br9 0.00064 0.00344 -0.00136
Br10 0.01484 0.00627 -0.00565
Br11 0.00001 -0.00028 0.00178
Br12 0.00123 -0.00052 0.00042
Br13 -0.00103 -0.00074 -0.00092
Br14 0.00362 0.00051 0.00088
Br15 0.00298 -0.00170 -0.00248
Br16 0.00379 -0.00026 -0.00354
Br17 0.02369 -0.00738 0.00982
Br18 0.00319 -0.00024 -0.00038
Ag1 -0.00573 0.00153 -0.00332
Ba1 0.00312 -0.00331 0.00084
Ba2 0.00149 0.00026 0.00172
Ba3 0.01704 0.00253 -0.00134
Ba4 -0.07548 -0.00842 -0.00346
Ba5 -0.00282 -0.00012 -0.00050

Ba4 moved by -0.01500 -0.00006 0.00001
Mg1 -0.00135 0.00212 0.00254
Fe1 -0.00022 0.00167 -0.00265
Zn1 -0.00107 -0.00256 -0.00412
Br1 0.00183 0.00116 0.00093
Br2 -0.01007 -0.00557 0.00268
Br3 0.00268 -0.00049 0.00183
Br4 0.00206 0.00329 0.00152
Br5 -0.00428 -0.00199 -0.00379
Br6 0.00191 -0.00068 0.00015
Br7 -0.00142 0.00032 0.00033
Br8 -0.00231 -0.00124 -0.00158
Br9 -0.00017 0.00087 0.00202
Br10 -0.01741 -0.00818 0.00668
Br11 -0.00274 -0.00148 -0.00116
Br12 0.00162 0.00124 0.00036
Br13 -0.00077 -0.00089 0.00025
Br14 -0.00335 -0.00043 0.00053
Br15 0.00569 -0.00154 -0.00412
Br16 -0.00518 -0.00152 0.00301
Br17 -0.02183 0.00554 -0.00673
Br18 -0.00273 -0.00027 0.00127
Ag1 -0.00035 0.00059 0.00089
Ba1 -0.00253 -0.00104 -0.00298
Ba2 -0.00251 -0.00252 -0.00002
Ba3 -0.01509 0.00276 -0.00157
Ba4 0.07677 0.01038 0.00042
Ba5 0.00281 0.00047 0.00334

Ba4 moved by -0.00144 0.01493 -0.00003
Mg1 -0.00119 0.00108 0.00111
Fe1 0.00014 0.01086 -0.00521
Zn1 -0.00021 -0.00321 -0.00374
Br1 0.00015 -0.00035 0.00022
Br2 0.00766 0.01038 0.00522
Br3 0.00101 -0.00030 0.00206
Br4 0.00070 0.00414 0.00067
Br5 0.00222 0.00367 0.00294
Br6 0.00010 -0.00129 0.00012
Br7 -0.00066 0.00023 -0.00027
Br8 -0.00099 0.00329 -0.00321
Br9 -0.00039 -0.00049 0.00379
Br10 0.00645 0.00345 -0.00232
Br11 -0.00158 -0.00215 0.00067
Br12 0.00168 -0.00045 0.00016
Br13 -0.00073 -0.00135 -0.00077
Br14 0.00050 0.00050 0.00174
Br15 0.00413 -0.00111 -0.00233
Br16 -0.00196 0.00083 0.00133
Br17 -0.01031 0.00339 -0.00295
Br18 -0.00123 -0.00418 0.00264
Ag1 -0.00330 0.00421 -0.00252
Ba1 -0.00076 0.00379 -0.00095
Ba2 -0.00059 0.00243 0.00140
Ba3 -0.00012 -0.00257 -0.00029
Ba4 -0.00106 -0.03248 0.00194
Ba5 0.00035 -0.00232 -0.00142

Ba4 moved by 0.00144 -0.01493 0.00003
Mg1 -0.00057 -0.00162 0.00027
Fe1 -0.00376 -0.00970 0.00244
Zn1 -0.00038 -0.00013 0.00015
Br1 0.00168 0.00175 0.00104
Br2 -0.01046 -0.00912 0.00329
Br3 0.00050 -0.00151 0.00014
Br4 0.00107 0.00296 0.00042
Br5 -0.00283 -0.00324 -0.00384
Br6 0.00055 0.00042 0.00106
Br7 -0.00024 0.00222 0.00055
Br8 0.00282 -0.00572 -0.00004
Br9 0.00075 0.00497 -0.00299
Br10 -0.00827 -0.00485 0.00297
Br11 -0.00115 0.00038 -0.00008
Br12 0.00119 0.00115 0.00060
Br13 -0.00107 -0.00029 0.00010
Br14 -0.00025 -0.00042 -0.00034
Br15 0.00453 -0.00212 -0.00426
Br16 0.00044 -0.00257 -0.00167
Br17 0.01101 -0.00473 0.00559
Br18 0.00173 0.00352 -0.00181
Ag1 -0.00275 -0.00207 0.00007
Ba1 0.00138 -0.00805 -0.00118
Ba2 -0.00045 -0.00466 0.00027
Ba3 0.00210 0.00779 -0.00248
Ba4 0.00279 0.03297 -0.00446
Ba5 -0.00036 0.00267 0.00420

Ba4 moved by -0.00226 -0.00300 0.01452
Mg1 -0.00281 0.00340 0.00510
Fe1 -0.00266 0.00042 -0.00289
Zn1 0.00551 -0.00288 0.00249
Br1 0.00151 0.00149 0.00194
Br2 -0.00338 -0.00138 0.00565
Br3 0.00020 -0.00100 -0.00034
Br4 0.00067 0.00469 -0.00131
Br5 0.00230 0.00239 0.00530
Br6 0.00075 -0.00149 0.00198
Br7 -0.00016 0.00103 -0.00042
Br8 0.00210 -0.00338 0.00114
Br9 -0.00085 0.00250 0.00263
Br10 -0.01324 -0.00693 0.00761
Br11 -0.00206 -0.00055 -0.00201
Br12 0.00212 0.00068 -0.00085
Br13 -0.00115 -0.00095 -0.00109
Br14 -0.00133 0.00158 0.00913
Br15 0.00352 -0.00166 -0.00558
Br16 -0.00460 -0.00225 0.00677
Br17 0.00615 -0.00316 0.00567
Br18 -0.00091 0.00034 0.00221
Ag1 -0.00408 -0.00111 -0.00104
Ba1 0.00020 -0.00502 -0.00171
Ba2 0.00072 -0.00043 0.00247
Ba3 0.00030 0.00392 -0.00654
Ba4 0.01255 0.01169 -0.04844
Ba5 -0.00138 -0.00193 0.01213

Ba4 moved by 0.00226 0.00300 -0.01452
Mg1 0.00107 -0.00401 -0.00375
Fe1 -0.00089 0.00067 0.00002
Zn1 -0.00600 -0.00045 -0.00603
Br1 0.00030 -0.00008 -0.00069
Br2 0.00012 0.00217 0.00282
Br3 0.00130 -0.00082 0.00254
Br4 0.00108 0.00241 0.00240
Br5 -0.00300 -0.00206 -0.00631
Br6 -0.00010 0.00065 -0.00082
Br7 -0.00073 0.00143 0.00069
Br8 -0.00027 0.00094 -0.00438
Br9 0.00130 0.00183 -0.00199
Br10 0.01111 0.00530 -0.00689
Br11 -0.00067 -0.00119 0.00264
Br12 0.00073 0.00004 0.00163
Br13 -0.00066 -0.00069 0.00043
Br14 0.00163 -0.00143 -0.00696
Br15 0.00514 -0.00158 -0.00104
Br16 0.00346 0.00041 -0.00772
Br17 -0.00564 0.00182 -0.00316
Br18 0.00135 -0.00086 -0.00132
Ag1 -0.00198 0.00325 -0.00137
Ba1 0.00038 0.00071 -0.00046
Ba2 -0.00175 -0.00181 -0.00078
Ba3 0.00171 0.00135 0.00381
Ba4 -0.01029 -0.01026 0.04606
Ba5 0.00128 0.00226 -0.00937

Ba5 moved by 0.01500 0.00006 -0.00001
Mg1 0.00394 -0.00231 0.00032
Fe1 -0.00685 -0.00155 -0.00274
Zn1 0.01195 -0.00534 0.00019
Br1 0.00127 0.00072 0.00087
Br2 -0.00164 -0.00009 0.00438
Br3 0.00204 -0.00379 0.00309
Br4 0.00330 0.00574 0.00050
Br5 0.00217 0.00200 -0.00209
Br6 -0.00088 0.00001 0.00056
Br7 0.00025 0.00190 -0.00021
Br8 0.00445 -0.00298 -0.00384
Br9 0.00039 0.00269 0.00024
Br10 0.00169 -0.00045 0.00275
Br11 0.00118 -0.00090 0.00060
Br12 0.00462 0.00349 -0.00003
Br13 -0.00226 -0.00111 -0.00069
Br14 0.00514 0.00599 -0.00261
Br15 0.00234 -0.00133 -0.00289
Br16 0.00192 -0.00118 0.00254
Br17 -0.00114 -0.00040 0.00073
Br18 0.00059 -0.00024 0.00136
Ag1 -0.00364 0.00098 -0.00071
Ba1 0.00258 -0.00097 0.00069
Ba2 -0.00008 -0.00176 -0.00080
Ba3 0.00519 0.00314 -0.00349
Ba4 -0.00188 0.00071 -0.00310
Ba5 -0.03662 -0.00296 0.00438

Ba5 moved by -0.01500 -0.00006 0.00001
Mg1 -0.00571 0.00169 0.00105
Fe1 0.00324 0.00266 -0.00011
Zn1 -0.01251 0.00211 -0.00378
Br1 0.00054 0.00069 0.00038
Br2 -0.00162 0.00086 0.00409
Br3 -0.00074 0.00217 -0.00098
Br4 -0.00214 0.00117 0.00061
Br5 -0.00272 -0.00156 0.00135
Br6 0.00153 -0.00086 0.00061
Br7 -0.00114 0.00056 0.00048
Br8 -0.00244 0.00035 0.00082
Br9 0.00010 0.00155 0.00040
Br10 -0.00334 -0.00092 -0.00214
Br11 -0.00371 -0.00098 -0.00005
Br12 -0.00174 -0.00278 0.00079
Br13 0.00046 -0.00051 0.00002
Br14 -0.00434 -0.00558 0.00382
Br15 0.00632 -0.00192 -0.00374
Br16 -0.00313 -0.00066 -0.00264
Br17 0.00162 -0.00094 0.00184
Br18 -0.00013 -0.00026 -0.00047
Ag1 -0.00245 0.00114 -0.00173
Ba1 -0.00198 -0.00337 -0.00287
Ba2 -0.00092 -0.00048 0.00250
Ba3 -0.00317 0.00212 0.00076
Ba4 0.00376 0.00057 0.00052
Ba5 0.03632 0.00317 -0.00156

Ba5 moved by -0.00144 0.01493 -0.00003
Mg1 -0.00231 0.00291 -0.00061
Fe1 -0.00485 0.00445 0.00553
Zn1 -0.00227 -0.00700 0.00157
Br1 0.00053 0.00031 -0.00133
Br2 -0.00188 0.00012 0.00369
Br3 -0.00099 0.00579 -0.00225
Br4 0.00182 0.00745 0.00006
Br5 0.00096 0.00656 -0.00486
Br6 -0.00013 -0.00093 0.00053
Br7 -0.00123 -0.00214 0.00037
Br8 -0.00130 0.00467 0.00365
Br9 0.00098 -0.00105 -0.00037
Br10 -0.00099 0.00163 0.00077
Br11 -0.00197 -0.00090 0.00014
Br12 0.00564 0.01173 0.00164
Br13 -0.00052 -0.00218 0.00007
Br14 0.00424 0.00358 -0.00143
Br15 0.00483 -0.00133 -0.00494
Br16 -0.00184 0.00090 -0.00036
Br17 0.00010 0.00045 0.00237
Br18 0.00072 -0.00027 -0.00072
Ag1 -0.00209 0.00245 -0.00031
Ba1 0.00119 -0.00196 0.00083
Ba2 -0.00107 0.00599 0.00246
Ba3 0.00068 -0.00009 -0.00235
Ba4 0.00096 -0.00189 -0.00385
Ba5 0.00079 -0.03926 -0.00028

Ba5 moved by 0.00144 -0.01493 0.00003
Mg1 0.00059 -0.00345 0.00199
Fe1 0.00133 -0.00333 -0.00843
Zn1 0.00166 0.00364 -0.00514
Br1 0.00129 0.00111 0.00260
Br2 -0.00138 0.00065 0.00478
Br3 0.00217 -0.00725 0.00430
Br4 -0.00006 -0.00034 0.00102
Br5 -0.00160 -0.00628 0.00432
Br6 0.00078 0.00006 0.00064
Br7 0.00030 0.00457 -0.00012
Br8 0.00321 -0.00721 -0.00644
Br9 -0.00049 0.00527 0.00102
Br10 -0.00070 -0.00301 -0.00015
Br11 -0.00066 -0.00096 0.00042
Br12 -0.00299 -0.01179 -0.00115
Br13 -0.00127 0.00054 -0.00073
Br14 -0.00385 -0.00349 0.00280
Br15 0.00384 -0.00189 -0.00168
Br16 0.00038 -0.00266 0.00007
Br17 0.00039 -0.00179 0.00019
Br18 -0.00025 -0.00024 0.00160
Ag1 -0.00398 -0.00034 -0.00210
Ba1 -0.00062 -0.00233 -0.00299
Ba2 0.00000 -0.00824 -0.00073
Ba3 0.00131 0.00535 -0.00044
Ba4 0.00098 0.00316 0.00130
Ba5 -0.00039 0.04025 0.00306

Ba5 moved by -0.00226 -0.00300 0.01452
Mg1 0.00045 -0.00249 -0.00324
Fe1 -0.00200 0.00373 0.00172
Zn1 -0.00314 0.00215 -0.00622
Br1 0.00070 -0.00030 -0.00077
Br2 -0.00231 0.00024 0.00305
Br3 0.00178 -0.00372 0.00517
Br4 0.00042 0.00181 0.00348
Br5 -0.00212 -0.00535 0.00695
Br6 0.00036 0.00072 -0.00043
Br7 -0.00087 0.00088 0.00099
Br8 -0.00201 0.00269 0.00826
Br9 0.00026 0.00230 -0.00009
Br10 0.00110 0.00023 0.01079
Br11 -0.00167 -0.00107 0.00211
Br12 0.00108 0.00036 0.00224
Br13 -0.00072 -0.00049 0.00080
Br14 -0.00252 -0.00439 0.00464
Br15 0.00493 -0.00177 -0.00122
Br16 0.00005 -0.00067 0.00324
Br17 -0.00033 -0.00041 -0.00032
Br18 0.00101 -0.00030 -0.00135
Ag1 -0.00106 0.00267 -0.00074
Ba1 0.00137 -0.00071 -0.00003
Ba2 -0.00249 -0.00308 -0.00267
Ba3 -0.00091 0.00145 0.00524
Ba4 -0.00035 -0.00174 0.00942
Ba5 0.00899 0.00725 -0.05103

Ba5 moved by 0.00226 0.00300 -0.01452
Mg1 -0.00221 0.00193 0.00459
Fe1 -0.00156 -0.00264 -0.00450
Zn1 0.00262 -0.00548 0.00264
Br1 0.00110 0.00172 0.00201
Br2 -0.00096 0.00052 0.00542
Br3 -0.00035 0.00194 -0.00296
Br4 0.00131 0.00528 -0.00238
Br5 0.00136 0.00533 -0.00711
Br6 0.00032 -0.00157 0.00161
Br7 -0.00003 0.00158 -0.00071
Br8 0.00383 -0.00501 -0.01074
Br9 0.00024 0.00191 0.00072
Br10 -0.00291 -0.00160 -0.01131
Br11 -0.00102 -0.00073 -0.00153
Br12 0.00179 0.00038 -0.00149
Br13 -0.00107 -0.00115 -0.00146
Br14 0.00299 0.00459 -0.00328
Br15 0.00374 -0.00147 -0.00539
Br16 -0.00143 -0.00111 -0.00343
Br17 0.00084 -0.00093 0.00287
Br18 -0.00056 -0.00019 0.00222
Ag1 -0.00500 -0.00054 -0.00170
Ba1 -0.00080 -0.00362 -0.00209
Ba2 0.00145 0.00080 0.00432
Ba3 0.00282 0.00382 -0.00804
Ba4 0.00236 0.00305 -0.01194
Ba5 -0.00887 -0.00680 0.05368
```

### The modes' shifts

Each relaxed mode's eigenvector was applied to the two cells' dynamical matrices, which gives its frequency in each to first order and keeps the modes paired. The bulk modulus from the two cells is 0.5152/0.02400 = 21.5 GPa. For the highest mode the slope is (264.67 − 265.21)/0.5152 = -1.05 cm⁻¹ per GPa, and its Grüneisen parameter, the modulus times the slope over the frequency, is 21.5 × -1.05/265.0 = -0.08. An error bar is half the difference between the slopes from squeezing and from stretching, so it holds both the noise and the curvature.

| cm⁻¹ | Symmetry | Squeezed | Stretched | Slope (cm⁻¹ per GPa) | Grüneisen parameter | Kinetic energy and motion |
| --- | --- | --- | --- | --- | --- | --- |
| 23.83 | A | 24.79 | 23.32 | 2.84 ± 0.79 | 2.56 | Ag 62%, Br 21% |
| 30.01 | A | 30.95 | 29.25 | 3.30 ± 0.25 | 2.36 | Br 39%, Ag 36%, Ba 23% |
| 32.41 | A | 33.68 | 31.48 | 4.27 ± 0.52 | 2.83 | Br 58%, Ba 27% |
| 32.73 | A | 32.63 | 33.02 | -0.75 ± 0.39 | -0.49 | Br 52%, Ag 23%, Ba 18% |
| 34.30 | A | 34.55 | 34.24 | 0.60 ± 0.34 | 0.37 | Br 54%, Ba 27% |
| 37.65 | A | 38.51 | 36.97 | 2.98 ± 0.25 | 1.70 | Br 40%, Ba 40%, Ag 16% |
| 38.96 | A | 39.60 | 38.57 | 2.00 ± 0.42 | 1.10 | Br 54%, Ba 32% |
| 42.50 | A | 43.28 | 41.87 | 2.74 ± 0.21 | 1.38 | Br 54%, Ba 30% |
| 44.59 | A | 45.27 | 44.00 | 2.47 ± 0.10 | 1.19 | Br 72%, Ba 25% |
| 46.01 | A | 46.63 | 45.47 | 2.25 ± 0.09 | 1.05 | Br 48%, Ba 36% |
| 48.50 | A | 49.67 | 47.53 | 4.16 ± 0.24 | 1.84 | Br 47%, Ba 44% |
| 48.99 | A | 50.37 | 47.73 | 5.12 ± 0.08 | 2.24 | Br 57%, Ba 34% |
| 50.87 | A | 51.47 | 50.34 | 2.19 ± 0.04 | 0.92 | Br 57%, Ba 36% |
| 53.46 | A | 54.61 | 52.43 | 4.23 ± 0.10 | 1.70 | Br 58%, Ba 26% |
| 54.29 | A | 55.28 | 53.42 | 3.61 ± 0.11 | 1.43 | Br 63%, Ba 30% |
| 57.00 | A | 58.29 | 55.81 | 4.82 ± 0.07 | 1.81 | Br 64%, Ba 27% |
| 58.08 | A | 59.13 | 57.09 | 3.97 ± 0.01 | 1.47 | Br 64%, Ba 33% |
| 59.72 | A | 60.69 | 58.86 | 3.55 ± 0.10 | 1.28 | Br 66%, Ba 30% |
| 61.60 | A | 62.56 | 60.80 | 3.42 ± 0.18 | 1.19 | Br 59%, Ba 26% |
| 62.60 | A | 63.88 | 61.44 | 4.73 ± 0.07 | 1.62 | Br 75%, Ba 20% |
| 64.22 | A | 65.25 | 63.26 | 3.85 ± 0.02 | 1.29 | Br 71%, Ba 22% |
| 66.38 | A | 66.92 | 65.90 | 1.97 ± 0.07 | 0.64 | Br 62%, Ba 29% |
| 68.03 | A | 69.41 | 66.73 | 5.20 ± 0.03 | 1.64 | Br 68%, Ba 30% |
| 69.09 | A | 70.22 | 68.03 | 4.25 ± 0.01 | 1.32 | Br 66%, Ba 28% |
| 70.71 | A | 71.92 | 69.56 | 4.57 ± 0.05 | 1.39 | Br 74%, Ba 23% |
| 72.13 | A | 73.35 | 70.98 | 4.59 ± 0.02 | 1.37 | Br 78%, Ba 18% |
| 73.50 | A | 74.81 | 72.26 | 4.94 ± 0.04 | 1.44 | Br 70%, Ba 18% |
| 75.79 | A | 76.84 | 74.79 | 3.96 ± 0.05 | 1.12 | Br 75%, Ba 18% |
| 76.83 | A | 78.32 | 75.44 | 5.60 ± 0.01 | 1.56 | Br 85% |
| 78.39 | A | 79.63 | 77.23 | 4.65 ± 0.02 | 1.27 | Br 74%, Ba 21% |
| 80.08 | A | 81.77 | 78.48 | 6.38 ± 0.05 | 1.71 | Br 75%, Ba 20% |
| 82.41 | A | 83.85 | 81.03 | 5.47 ± 0.06 | 1.43 | Br 79%, Ba 17% |
| 83.03 | A | 85.05 | 81.13 | 7.62 ± 0.04 | 1.97 | Br 67%, Ba 30% |
| 84.68 | A | 86.05 | 83.41 | 5.13 ± 0.02 | 1.30 | Br 74%, Ba 21% |
| 86.55 | A | 87.86 | 85.28 | 4.99 ± 0.09 | 1.24 | Br 81%, Ba 16% |
| 87.13 | A | 89.03 | 85.33 | 7.17 ± 0.07 | 1.77 | Br 69%, Ba 26% |
| 88.92 | A | 90.56 | 87.40 | 6.12 ± 0.05 | 1.48 | Br 69%, Ba 24% |
| 89.98 | A | 91.40 | 88.62 | 5.39 ± 0.07 | 1.29 | Br 72%, Ba 22% |
| 92.06 | A | 93.51 | 90.66 | 5.52 ± 0.10 | 1.29 | Br 70%, Ba 27% |
| 92.73 | A | 94.52 | 90.99 | 6.85 ± 0.14 | 1.59 | Br 74%, Ba 24% |
| 93.54 | A | 95.10 | 92.03 | 5.97 ± 0.11 | 1.37 | Br 77%, Ba 17% |
| 96.70 | A | 98.46 | 94.97 | 6.79 ± 0.19 | 1.51 | Br 80%, Ba 17% |
| 98.72 | A | 100.81 | 96.68 | 8.01 ± 0.17 | 1.74 | Br 83% |
| 102.97 | A | 104.62 | 101.36 | 6.32 ± 0.14 | 1.32 | Br 79%, Ba 18% |
| 103.17 | A | 104.51 | 101.87 | 5.13 ± 0.11 | 1.07 | Br 77%, Ba 17% |
| 104.45 | A | 106.32 | 102.64 | 7.13 ± 0.14 | 1.47 | Br 87% |
| 106.36 | A | 107.70 | 105.08 | 5.08 ± 0.09 | 1.03 | Br 82% |
| 106.85 | A | 109.18 | 104.57 | 8.95 ± 0.20 | 1.80 | Br 74%, Ba 23% |
| 108.72 | A | 109.88 | 107.59 | 4.44 ± 0.12 | 0.88 | Br 68%, Ba 29% |
| 109.63 | A | 111.40 | 107.95 | 6.69 ± 0.08 | 1.31 | Br 82%, Ba 15% |
| 112.06 | A | 113.43 | 110.73 | 5.24 ± 0.11 | 1.00 | Br 79%, Ba 15% |
| 113.59 | A | 115.47 | 111.75 | 7.22 ± 0.17 | 1.36 | Br 79% |
| 116.04 | A | 117.50 | 114.66 | 5.50 ± 0.05 | 1.02 | Br 85% |
| 118.99 | A | 120.95 | 117.08 | 7.51 ± 0.14 | 1.35 | Br 82% |
| 121.76 | A | 123.75 | 119.79 | 7.69 ± 0.24 | 1.36 | Br 65%, Ba 34% |
| 122.69 | A | 123.69 | 121.71 | 3.85 ± 0.10 | 0.67 | Br 86% |
| 123.67 | A | 125.07 | 122.32 | 5.34 ± 0.09 | 0.93 | Br 80%, Ba 16% |
| 125.59 | A | 126.59 | 124.60 | 3.86 ± 0.10 | 0.66 | Br 91% |
| 127.22 | A | 128.83 | 125.66 | 6.15 ± 0.10 | 1.04 | Br 79%, Ba 18% |
| 128.09 | A | 129.72 | 126.47 | 6.31 ± 0.19 | 1.06 | Br 86% |
| 129.94 | A | 131.20 | 128.74 | 4.77 ± 0.05 | 0.79 | Br 90% |
| 134.63 | A | 136.15 | 133.12 | 5.89 ± 0.19 | 0.94 | Br 89% |
| 136.74 | A | 138.87 | 134.63 | 8.23 ± 0.26 | 1.29 | Br 83%, Ba 15% |
| 139.74 | A | 142.55 | 136.97 | 10.83 ± 0.32 | 1.66 | Br 86% |
| 142.86 | A | 145.28 | 140.47 | 9.35 ± 0.28 | 1.40 | Br 82%, Ba 18% |
| 146.81 | A | 148.02 | 145.62 | 4.66 ± 0.13 | 0.68 | Br 94% |
| 168.59 | A | 167.75 | 169.35 | -3.11 ± 0.08 | -0.40 | Br 87%; stretches Zn–Br |
| 175.41 | A | 174.18 | 176.63 | -4.76 ± 0.17 | -0.58 | Br 64%, Ag 20% |
| 178.32 | A | 179.04 | 177.55 | 2.89 ± 0.19 | 0.35 | Br 84% |
| 182.27 | A | 181.54 | 183.07 | -2.98 ± 0.23 | -0.35 | Br 65%, Ag 21% |
| 188.34 | A | 188.63 | 187.81 | 1.60 ± 0.53 | 0.18 | Br 52%, Zn 46%; stretches Zn–Br |
| 222.64 | A | 223.94 | 221.26 | 5.20 ± 0.36 | 0.50 | Fe 42%, Mg 31%, Br 26%; stretches Fe–Br |
| 230.62 | A | 231.82 | 229.27 | 4.95 ± 0.45 | 0.46 | Fe 42%, Br 29%, Mg 18%; stretches Fe–Br |
| 233.48 | A | 233.99 | 232.59 | 2.72 ± 0.83 | 0.25 | Zn 52%, Br 34%; stretches Zn–Br |
| 242.03 | A | 242.43 | 241.58 | 1.65 ± 0.16 | 0.15 | Mg 57%, Br 23%, Fe 17% |
| 258.23 | A | 258.25 | 258.10 | 0.28 ± 0.23 | 0.02 | Mg 43%, Fe 32%, Br 24%; stretches Fe–Br |
| 264.18 | A | 265.93 | 262.35 | 6.93 ± 0.39 | 0.56 | Mg 66%, Br 19% |
| 264.96 | A | 264.67 | 265.21 | -1.05 ± 0.02 | -0.08 | Fe 40%, Br 31%, Mg 29%; stretches Fe–Br |

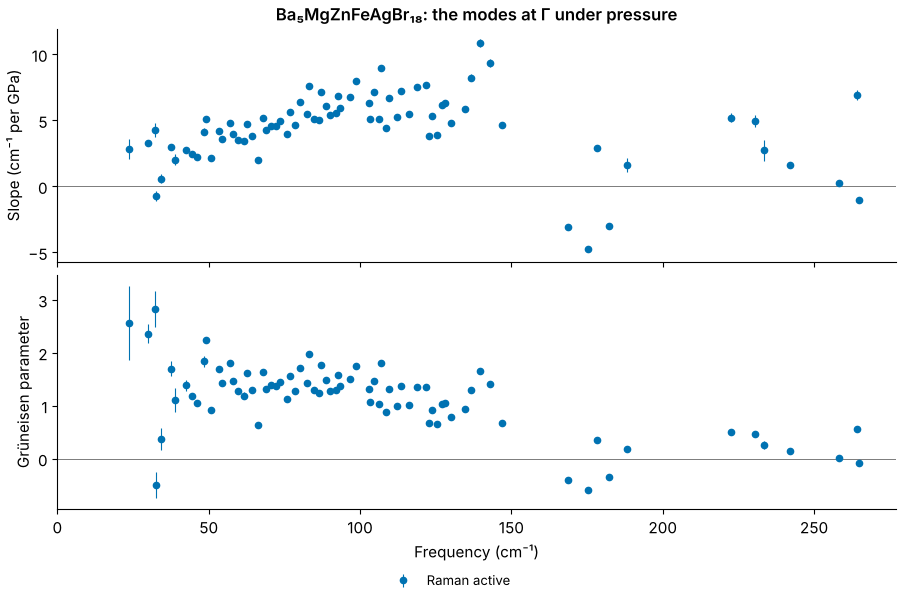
The slope with pressure (top) and the Grüneisen parameter (bottom) of each mode at Γ of polymorph F1 of Ba5MgZnFeAgBr18. An error bar is half the difference between the slopes from squeezing and from stretching.

The error bars are numerical, and rounded up. They leave out the functional's own error, which is usually the larger, and all effects of temperature.


```
Our DFT code, r²SCAN+rVV10+U with spin, the forces in the squeezed cell: 27 atoms (P1 at rest), 4×3×3 k-points, 500 eV, 11 s (median of 163 runs) on one NVIDIA GB200 GPU
Our DFT code, r²SCAN+rVV10+U with spin, the forces in the stretched cell: 27 atoms (P1 at rest), 4×3×3 k-points, 500 eV, 11 s (median of 163 runs) on one NVIDIA GB200 GPU
```

## The linear electro-optic effect: polymorph F1 of Ba5MgZnFeAgBr18

The state of this polymorph that was run is F3-1.

The modes are from r²SCAN+rVV10 with a Hubbard U of 1.39 eV on Ag and 4.16 eV on Fe, and the response to a field from HSE06, in our DFT code. The log of the vibrations tells of the spins and the U.

A field changes the inverse of ε∞ by r times the field, which is the linear electro-optic effect. In a field too fast for the crystal to change its shape, r has two parts. The electrons' is −4d/n⁴ along a principal axis, from the second-harmonic tensor d that was calculated for the second harmonics, in HSE06. In pm/V, with the light's pairs xx, yy, zz, yz, xz and xy as rows and the field along x, y and z as columns, it is:

```
 0.603  -0.116   0.193
-0.887   0.552  -0.680
 0.174  -0.356   0.365
 0.445  -0.664  -0.350
 0.190   0.424   0.165
-0.103  -0.854   0.438
```

The ions' part comes from modes that both carry a dipole p and have a Raman tensor R. A field E moves the mode by p·E/ω², which changes ε∞ by 4πR/V times that. The dipoles and tensors are those calculated for the infrared and Raman spectra. The tensors are from frozen modes in HSE06, in version 0.2.0. Each mode gives the following to r₃₂, the largest entry of the whole, and to its own largest entry, in pm/V:

| cm⁻¹ | Symmetry | Size of p (e/√amu) | Size of R (Å²/√amu) | To r₃₂ | Its largest |
| --- | --- | --- | --- | --- | --- |
| 23.8 | A | 0.0931 | 0.178 | -0.1053 | 0.3113 |
| 30.0 | A | 0.1307 | 0.137 | -0.1385 | 0.2282 |
| 32.4 | A | 0.0731 | 0.391 | -0.0046 | 0.6533 |
| 32.7 | A | 0.0985 | 0.502 | -0.5115 | 0.8020 |
| 34.3 | A | 0.1477 | 0.493 | -0.7446 | 0.7446 |
| 37.6 | A | 0.0604 | 0.186 | -0.0240 | 0.1546 |
| 39.0 | A | 0.0985 | 0.209 | 0.0294 | 0.2829 |
| 42.5 | A | 0.0734 | 0.279 | -0.0461 | 0.2466 |
| 44.6 | A | 0.0236 | 0.380 | 0.0249 | 0.0925 |
| 46.0 | A | 0.0728 | 0.241 | -0.0007 | 0.1215 |
| 48.5 | A | 0.1315 | 0.382 | -0.0735 | 0.2406 |
| 49.0 | A | 0.1855 | 0.350 | -0.3350 | 0.3654 |
| 50.9 | A | 0.1449 | 0.372 | -0.2650 | 0.3690 |
| 53.5 | A | 0.1106 | 0.432 | -0.0267 | 0.2235 |
| 54.3 | A | 0.1566 | 0.307 | -0.0875 | 0.2175 |
| 57.0 | A | 0.0604 | 0.436 | -0.1216 | 0.1216 |
| 58.1 | A | 0.1354 | 0.322 | 0.0756 | 0.1641 |
| 59.7 | A | 0.0696 | 0.455 | -0.0021 | 0.1500 |
| 61.6 | A | 0.0347 | 0.525 | 0.0566 | 0.0885 |
| 62.6 | A | 0.1796 | 0.286 | -0.1056 | 0.1981 |
| 64.2 | A | 0.0600 | 0.401 | 0.0162 | 0.0793 |
| 66.4 | A | 0.0932 | 0.429 | -0.0368 | 0.1282 |
| 68.0 | A | 0.2573 | 0.374 | 0.0103 | 0.3349 |
| 69.1 | A | 0.1011 | 0.496 | 0.0036 | 0.1561 |
| 70.7 | A | 0.0663 | 0.617 | -0.0246 | 0.1251 |
| 72.1 | A | 0.1595 | 0.295 | 0.0040 | 0.1291 |
| 73.5 | A | 0.0846 | 0.190 | -0.0042 | 0.0398 |
| 75.8 | A | 0.1662 | 0.473 | 0.0175 | 0.2086 |
| 76.8 | A | 0.1462 | 0.729 | 0.0688 | 0.1593 |
| 78.4 | A | 0.2119 | 0.557 | -0.0070 | 0.3066 |
| 80.1 | A | 0.1875 | 0.744 | 0.0406 | 0.3082 |
| 82.4 | A | 0.0574 | 0.384 | 0.0543 | 0.0543 |
| 83.0 | A | 0.3090 | 0.454 | 0.0014 | 0.3466 |
| 84.7 | A | 0.2500 | 0.694 | 0.1292 | 0.2936 |
| 86.5 | A | 0.1808 | 0.736 | -0.0034 | 0.2636 |
| 87.1 | A | 0.0929 | 0.570 | 0.0634 | 0.1405 |
| 88.9 | A | 0.1024 | 0.511 | -0.0057 | 0.0785 |
| 90.0 | A | 0.1777 | 0.839 | -0.1096 | 0.2157 |
| 92.1 | A | 0.2767 | 0.689 | -0.1343 | 0.2736 |
| 92.7 | A | 0.1477 | 0.816 | 0.0342 | 0.1936 |
| 93.5 | A | 0.1899 | 0.932 | 0.0079 | 0.2826 |
| 96.7 | A | 0.1805 | 0.722 | -0.0504 | 0.2302 |
| 98.7 | A | 0.1976 | 0.380 | -0.0240 | 0.0998 |
| 103.0 | A | 0.1779 | 0.353 | -0.0320 | 0.0803 |
| 103.2 | A | 0.1917 | 0.582 | -0.0238 | 0.0984 |
| 104.5 | A | 0.1890 | 1.038 | -0.0494 | 0.2781 |
| 106.4 | A | 0.1079 | 0.515 | -0.0006 | 0.1067 |
| 106.9 | A | 0.3433 | 0.409 | 0.0099 | 0.3115 |
| 108.7 | A | 0.1169 | 0.498 | 0.0448 | 0.0658 |
| 109.6 | A | 0.1784 | 0.606 | -0.0172 | 0.2228 |
| 112.1 | A | 0.1780 | 0.644 | 0.0249 | 0.1178 |
| 113.6 | A | 0.1926 | 0.789 | 0.0288 | 0.1823 |
| 116.0 | A | 0.0700 | 0.589 | -0.0063 | 0.0581 |
| 119.0 | A | 0.2276 | 0.725 | -0.0689 | 0.1664 |
| 121.8 | A | 0.4055 | 0.790 | 0.1685 | 0.4566 |
| 122.7 | A | 0.0886 | 0.564 | -0.0232 | 0.0661 |
| 123.7 | A | 0.1146 | 0.642 | 0.0011 | 0.0709 |
| 125.6 | A | 0.0442 | 0.970 | 0.0231 | 0.0440 |
| 127.2 | A | 0.1421 | 0.375 | -0.0010 | 0.0463 |
| 128.1 | A | 0.1127 | 1.006 | -0.1118 | 0.1118 |
| 129.9 | A | 0.1584 | 0.676 | 0.0878 | 0.0933 |
| 134.6 | A | 0.0915 | 1.002 | -0.0339 | 0.0669 |
| 136.7 | A | 0.1815 | 0.672 | 0.0436 | 0.0642 |
| 139.7 | A | 0.1720 | 0.769 | -0.0114 | 0.0953 |
| 142.9 | A | 0.2141 | 0.372 | 0.0210 | 0.0422 |
| 146.8 | A | 0.1127 | 0.854 | 0.0294 | 0.0874 |
| 168.6 | A | 0.1793 | 1.119 | -0.0007 | 0.1606 |
| 175.4 | A | 0.2741 | 0.787 | 0.0115 | 0.1488 |
| 178.3 | A | 0.1208 | 3.229 | 0.1391 | 0.1562 |
| 182.3 | A | 0.1689 | 1.202 | 0.1224 | 0.1224 |
| 188.3 | A | 0.3046 | 1.139 | -0.1812 | 0.1842 |
| 222.6 | A | 0.6514 | 1.395 | 0.0137 | 0.3759 |
| 230.6 | A | 0.5159 | 1.043 | -0.0069 | 0.1560 |
| 233.5 | A | 0.0667 | 1.231 | 0.0000 | 0.0244 |
| 242.0 | A | 0.5625 | 0.921 | -0.0392 | 0.1409 |
| 258.2 | A | 0.1042 | 1.527 | 0.0051 | 0.0448 |
| 264.2 | A | 0.2870 | 1.867 | 0.0189 | 0.1634 |
| 265.0 | A | 0.5438 | 3.936 | -0.2591 | 0.7106 |

Together with the electrons' part, the tensor at zero strain is:

```
 0.876  -1.223   0.308
-1.219  -2.643  -0.349
 0.262  -2.784  -0.322
 1.234  -0.724  -1.310
 0.983   1.736   0.804
-1.422  -0.577   0.636
```

So r₃₂ is -0.356 from the electrons plus -2.428 from the ions, or -2.784 pm/V. The estimate for d gives an error of 0.001, an error of 1.27 Å² in each atom's Raman slopes 0.757, the tests of the frequencies 0.006 and the error of ε∞ 0.034, which is 0.758 in quadrature. A slow field also strains the crystal, which adds a part that isn't included. The light's frequency is taken as zero.

The entries depend on the axes, which are the Cartesian ones of the relaxed cell. Over all directions the largest coefficient is 4.46, with the light polarised along (-0.39, 0.51, 0.77) and the field along (0.20, -0.87, -0.45).

The error bars are numerical, and rounded up. They leave out the functional's own error, which is usually the larger, and all effects of temperature.

## Photoelasticity: polymorph F1 of Ba5MgZnFeAgBr18

The state of this polymorph that was run is F3-1.

The modes are from r²SCAN+rVV10 with a Hubbard U of 1.39 eV on Ag and 4.16 eV on Fe, and the response to a field from HSE06, in our DFT code. The log of the vibrations tells of the spins and the U.

A strain changes the refractive indices. The photoelastic tensor p is the slope of the inverse of ε∞ against the strain.

The relaxed cell was strained in each of the six ways, in both senses, with the atoms held at their fractional places. The stress in GPa, positive in tension, and the forces in eV/Å are from r²SCAN+rVV10 with a Hubbard U of 1.39 eV on Ag and 4.16 eV on Fe on a mesh of 4×4×4 k-points. ε∞ is from HSE06 on a mesh of 2×2×2. Shears are engineering strains, and tensors are listed as xx, yy, zz, yz, xz and xy. Our DFT code returned:

```
strain xx +1%
stress 0.6365 0.2306 0.2509 -0.0283 0.0070 0.0187
ε∞ 3.706008 3.612062 3.664134 -0.024435 0.019325 -0.032865
Mg1 -0.01180 -0.03906 -0.00431
Fe1 -0.01483 0.00595 -0.01817
Zn1 -0.02274 0.02175 -0.03289
Br1 0.05640 0.01984 0.04037
Br2 -0.03096 0.01516 -0.02984
Br3 -0.07776 -0.03769 0.03087
Br4 -0.01000 0.01709 0.00055
Br5 -0.00990 0.01345 0.00449
Br6 0.00199 0.00686 -0.01644
Br7 0.02009 0.01465 0.02918
Br8 0.00397 0.00483 0.00003
Br9 -0.01082 0.02207 -0.00767
Br10 0.02137 0.02149 -0.01196
Br11 -0.04243 -0.03513 -0.00846
Br12 0.04262 0.00699 -0.02714
Br13 -0.01283 0.02254 0.01904
Br14 0.09372 -0.01805 0.02545
Br15 0.02740 0.00629 -0.02109
Br16 0.00025 -0.01142 0.00710
Br17 -0.02067 0.01785 -0.01066
Br18 -0.04901 -0.02305 0.03133
Ag1 -0.00555 0.00264 0.00126
Ba1 0.01549 -0.00871 0.00276
Ba2 0.00686 -0.01638 -0.01261
Ba3 0.00114 -0.01886 -0.00078
Ba4 0.01967 -0.01824 0.01158
Ba5 0.00835 0.00714 -0.00198

strain xx -1%
stress -0.6881 -0.2411 -0.2699 0.0330 -0.0071 -0.0227
ε∞ 3.749821 3.650508 3.701144 -0.025877 0.016681 -0.030859
Mg1 0.00921 0.04093 0.00664
Fe1 0.01882 -0.00972 0.01724
Zn1 0.02994 -0.02707 0.04217
Br1 -0.05801 -0.02059 -0.04535
Br2 0.03235 -0.01621 0.03775
Br3 0.08337 0.03899 -0.03258
Br4 0.00941 -0.01186 -0.00152
Br5 0.01166 -0.01432 -0.00614
Br6 -0.00222 -0.00662 0.01906
Br7 -0.01717 -0.01454 -0.03151
Br8 -0.00467 -0.00698 -0.00305
Br9 0.01112 -0.02023 0.00852
Br10 -0.02407 -0.02460 0.01463
Br11 0.04237 0.03668 0.01000
Br12 -0.04227 -0.00643 0.03163
Br13 0.01085 -0.02611 -0.02118
Br14 -0.10490 0.02150 -0.03167
Br15 -0.02177 -0.00864 0.01401
Br16 -0.00231 0.01077 -0.00752
Br17 0.02341 -0.01942 0.01559
Br18 0.04905 0.02510 -0.03270
Ag1 0.00230 -0.00050 -0.00299
Ba1 -0.01604 0.00681 -0.00582
Ba2 -0.00998 0.01456 0.01549
Ba3 -0.00215 0.02372 -0.00012
Ba4 -0.02047 0.02157 -0.01625
Ba5 -0.00785 -0.00678 0.00569

strain yy +1%
stress 0.2287 0.6035 0.2095 -0.0213 0.0046 -0.0184
ε∞ 3.705562 3.606725 3.662067 -0.025225 0.016831 -0.031519
Mg1 -0.02377 -0.02663 0.00673
Fe1 0.05950 -0.14992 0.01497
Zn1 0.05231 -0.04189 0.01980
Br1 0.00808 0.01877 0.00357
Br2 -0.01318 0.00982 0.00028
Br3 -0.03290 -0.03813 0.02642
Br4 -0.01635 0.09175 -0.01856
Br5 -0.00472 -0.00268 -0.00862
Br6 -0.00274 0.02439 -0.00001
Br7 0.03386 0.02639 0.02529
Br8 0.00901 -0.02809 -0.01307
Br9 -0.04433 0.16905 -0.02095
Br10 0.00720 0.00167 0.00546
Br11 -0.00382 -0.02111 0.00916
Br12 0.01716 0.02704 -0.00890
Br13 -0.01273 0.03940 0.00043
Br14 -0.01383 -0.01467 -0.00280
Br15 0.02941 -0.02039 -0.01407
Br16 0.02409 -0.03028 -0.00992
Br17 0.00295 -0.04294 -0.00538
Br18 -0.01776 -0.02844 0.01893
Ag1 -0.00911 0.00273 -0.00371
Ba1 -0.01896 0.01581 -0.01338
Ba2 -0.00842 0.01348 0.00225
Ba3 -0.01135 -0.01317 -0.02120
Ba4 0.00724 0.03456 -0.00003
Ba5 -0.01683 -0.01651 0.00735

strain yy -1%
stress -0.2430 -0.6509 -0.2245 0.0232 -0.0062 0.0207
ε∞ 3.749888 3.656256 3.702949 -0.025040 0.019284 -0.032259
Mg1 0.02473 0.02510 -0.00655
Fe1 -0.06506 0.16280 -0.01950
Zn1 -0.05485 0.05029 -0.01870
Br1 -0.00801 -0.01881 -0.00435
Br2 0.01413 -0.01152 0.00469
Br3 0.03242 0.03609 -0.02775
Br4 0.02112 -0.09497 0.02003
Br5 0.00637 0.00716 0.01001
Br6 0.00356 -0.02810 0.00085
Br7 -0.03781 -0.02687 -0.02727
Br8 -0.00970 0.02740 0.01156
Br9 0.04993 -0.18234 0.02378
Br10 -0.00894 -0.00152 -0.00462
Br11 0.00252 0.01943 -0.00806
Br12 -0.01623 -0.02901 0.00954
Br13 0.01142 -0.04288 -0.00071
Br14 0.01411 0.01697 0.00198
Br15 -0.02527 0.02086 0.00671
Br16 -0.02836 0.03238 0.01178
Br17 -0.00420 0.04995 0.00724
Br18 0.01731 0.02827 -0.01845
Ag1 0.00673 -0.00260 0.00209
Ba1 0.02201 -0.02225 0.01326
Ba2 0.00730 -0.01970 -0.00296
Ba3 0.01189 0.01936 0.02145
Ba4 -0.00593 -0.03592 -0.00303
Ba5 0.01881 0.02044 -0.00303

strain zz +1%
stress 0.2526 0.2129 0.6254 0.0060 -0.0014 -0.0167
ε∞ 3.708234 3.612326 3.659029 -0.025363 0.019029 -0.030912
Mg1 0.03402 -0.00177 0.00855
Fe1 -0.02516 0.03753 -0.01721
Zn1 -0.01803 0.01611 0.05953
Br1 0.04195 0.02641 0.05069
Br2 -0.01703 0.02440 -0.05270
Br3 -0.02218 -0.01003 0.04500
Br4 -0.00441 0.01876 -0.00150
Br5 0.00077 0.01317 0.00249
Br6 -0.02327 0.00114 -0.04867
Br7 0.00906 -0.01533 0.03280
Br8 0.01435 -0.00178 -0.01456
Br9 0.00010 0.00554 -0.00178
Br10 0.01710 0.00478 0.01246
Br11 -0.01445 -0.03047 -0.03199
Br12 0.02182 -0.00249 -0.06718
Br13 -0.00834 0.03308 0.02860
Br14 0.03430 -0.00122 -0.00197
Br15 0.00367 -0.02518 -0.06171
Br16 -0.00094 -0.01491 -0.01522
Br17 0.00644 0.00682 -0.02231
Br18 -0.01280 -0.02293 0.07787
Ag1 0.00638 0.00355 0.01128
Ba1 0.00355 -0.02062 0.01702
Ba2 -0.02110 -0.00937 0.00128
Ba3 -0.02098 -0.01330 -0.00412
Ba4 0.00076 -0.01485 -0.00669
Ba5 -0.00559 -0.00703 0.00004

strain zz -1%
stress -0.2682 -0.2211 -0.6838 -0.0042 0.0013 0.0185
ε∞ 3.747293 3.650093 3.706625 -0.024846 0.016850 -0.032854
Mg1 -0.03862 0.00041 -0.00748
Fe1 0.02774 -0.04250 0.01547
Zn1 0.02177 -0.02009 -0.06519
Br1 -0.04499 -0.02742 -0.05078
Br2 0.01875 -0.02802 0.06387
Br3 0.02214 0.00632 -0.04737
Br4 0.00586 -0.01359 -0.00004
Br5 -0.00103 -0.01379 -0.00339
Br6 0.02778 -0.00131 0.05274
Br7 -0.01079 0.01889 -0.03590
Br8 -0.01605 0.00183 0.01399
Br9 0.00069 -0.00331 0.00140
Br10 -0.01976 -0.00655 -0.01573
Br11 0.01287 0.03242 0.03332
Br12 -0.02186 0.00518 0.07197
Br13 0.00614 -0.03791 -0.02836
Br14 -0.03589 0.00232 0.00515
Br15 0.00197 0.02821 0.06297
Br16 0.00054 0.01459 0.01493
Br17 -0.00802 -0.00744 0.02568
Br18 0.01331 0.02481 -0.08184
Ag1 -0.01029 -0.00261 -0.01453
Ba1 -0.00333 0.01892 -0.02104
Ba2 0.02177 0.00903 -0.00113
Ba3 0.02116 0.01826 0.00291
Ba4 0.00063 0.01602 0.00336
Ba5 0.00749 0.00734 0.00501

strain yz +2%
stress -0.0684 -0.0552 -0.0057 0.3229 -0.0242 0.0196
ε∞ 3.726794 3.631456 3.677029 -0.027146 0.020774 -0.033373
Mg1 0.02170 0.03700 -0.00362
Fe1 -0.03810 0.01686 0.02021
Zn1 -0.01861 0.02271 0.05259
Br1 0.01195 0.01035 0.05558
Br2 0.00775 0.00415 0.05600
Br3 0.00762 0.04164 -0.01143
Br4 -0.01270 -0.03323 0.02082
Br5 -0.00213 -0.02924 0.02669
Br6 -0.00058 -0.00375 -0.00477
Br7 -0.01144 0.02690 -0.03354
Br8 -0.01846 -0.02489 -0.00602
Br9 0.01606 -0.02120 0.02556
Br10 -0.01254 0.01086 -0.00408
Br11 -0.02484 0.00826 -0.04353
Br12 0.00780 0.00288 -0.00660
Br13 -0.03264 -0.00962 0.05951
Br14 0.02790 0.00347 -0.00731
Br15 0.01158 -0.01411 -0.06880
Br16 -0.00764 -0.01676 -0.01264
Br17 -0.00101 -0.00949 0.01767
Br18 0.02839 0.03844 -0.01610
Ag1 0.00723 -0.00872 0.01615
Ba1 0.00632 -0.03007 -0.04589
Ba2 0.00491 0.01218 -0.02526
Ba3 0.02441 -0.03081 -0.03873
Ba4 0.00528 0.00427 -0.03495
Ba5 -0.00823 -0.00807 0.01251

strain yz -2%
stress 0.0539 0.0340 -0.0257 -0.3178 0.0229 -0.0166
ε∞ 3.729018 3.631459 3.688366 -0.023582 0.015384 -0.030610
Mg1 -0.02467 -0.04193 0.00771
Fe1 0.03479 -0.02236 -0.02309
Zn1 0.01938 -0.02312 -0.05516
Br1 -0.01145 -0.00940 -0.05463
Br2 -0.00562 -0.00853 -0.04531
Br3 -0.00864 -0.04508 0.00916
Br4 0.01434 0.03705 -0.02215
Br5 0.00101 0.02939 -0.02603
Br6 0.00217 0.00355 0.00411
Br7 0.00776 -0.02133 0.02765
Br8 0.01604 0.02425 0.00543
Br9 -0.01638 0.02187 -0.02448
Br10 0.01098 -0.01157 0.00514
Br11 0.02484 -0.00373 0.04310
Br12 -0.00636 -0.00410 0.00691
Br13 0.03202 0.00407 -0.05795
Br14 -0.02713 -0.00318 0.00632
Br15 -0.00853 0.01644 0.06545
Br16 0.00425 0.01908 0.01508
Br17 0.00008 0.00951 -0.01352
Br18 -0.02585 -0.03649 0.01497
Ag1 -0.00945 0.00855 -0.01676
Ba1 -0.00511 0.03218 0.03826
Ba2 -0.00637 -0.01292 0.03229
Ba3 -0.02340 0.03221 0.03706
Ba4 0.00072 -0.00615 0.03541
Ba5 0.01058 0.01173 -0.01495

strain xz +2%
stress -0.0049 0.0050 -0.0205 -0.0217 0.3640 -0.0356
ε∞ 3.730425 3.629138 3.684049 -0.022741 0.014140 -0.029764
Mg1 -0.00954 0.03164 0.04703
Fe1 -0.02572 -0.04432 -0.01683
Zn1 -0.09353 -0.02154 -0.02539
Br1 0.07280 0.00010 0.06018
Br2 -0.02968 0.01160 -0.01536
Br3 0.06200 0.01557 -0.03967
Br4 0.00569 -0.00866 -0.01205
Br5 0.01575 -0.00888 -0.00258
Br6 -0.03950 -0.00557 -0.03442
Br7 0.01700 -0.00459 0.02635
Br8 0.00936 0.00321 0.00797
Br9 -0.01794 0.01940 -0.00789
Br10 -0.02533 -0.01445 0.02996
Br11 -0.00680 -0.03438 -0.00523
Br12 -0.05015 0.01019 0.02665
Br13 0.04387 -0.03494 -0.01637
Br14 0.06081 0.01936 0.05490
Br15 -0.02712 -0.00332 0.00801
Br16 0.01498 -0.00037 0.00421
Br17 -0.03368 -0.00366 0.02093
Br18 0.05419 0.03737 -0.04551
Ag1 0.00193 -0.00704 0.00916
Ba1 0.00309 0.00762 -0.00088
Ba2 -0.02681 0.00778 -0.02086
Ba3 -0.00335 0.02686 -0.03090
Ba4 0.02059 0.00802 -0.00423
Ba5 0.00707 -0.00697 -0.01717

strain xz -2%
stress -0.0332 -0.0165 -0.0153 0.0253 -0.3669 0.0380
ε∞ 3.725551 3.633334 3.681063 -0.027592 0.021960 -0.034070
Mg1 0.00049 -0.03055 -0.04722
Fe1 0.03507 0.03578 0.01729
Zn1 0.09891 0.01824 0.02794
Br1 -0.08006 -0.00172 -0.06823
Br2 0.03260 -0.01488 0.02863
Br3 -0.06119 -0.01577 0.03925
Br4 -0.00385 0.01544 0.00903
Br5 -0.01425 0.00648 -0.00009
Br6 0.04400 0.00562 0.04071
Br7 -0.01875 0.00738 -0.02879
Br8 -0.01002 -0.00495 -0.01044
Br9 0.01901 -0.01837 0.00867
Br10 0.02182 0.01179 -0.02726
Br11 0.00572 0.03774 0.00952
Br12 0.04708 -0.00743 -0.01538
Br13 -0.04415 0.02988 0.01053
Br14 -0.06677 -0.01711 -0.05654
Br15 0.03253 0.00370 -0.01371
Br16 -0.01696 -0.00126 -0.00580
Br17 0.03539 0.00010 -0.01530
Br18 -0.05113 -0.03406 0.03985
Ag1 -0.00594 0.00895 -0.01357
Ba1 -0.00572 -0.00897 -0.00369
Ba2 0.03028 -0.01123 0.02392
Ba3 0.00528 -0.01922 0.02638
Ba4 -0.01898 -0.00407 0.00648
Ba5 -0.01041 0.00848 0.01784

strain xy +2%
stress 0.0240 -0.0518 -0.0448 0.0199 -0.0362 0.3684
ε∞ 3.727305 3.637229 3.684908 -0.027000 0.018500 -0.039247
Mg1 -0.08672 -0.05568 0.02860
Fe1 -0.03430 0.14246 -0.04844
Zn1 0.04833 0.06229 -0.01461
Br1 0.04768 0.01079 0.00961
Br2 0.00925 -0.03674 0.02903
Br3 -0.06777 -0.04669 0.01070
Br4 0.03279 -0.03446 -0.01466
Br5 0.03478 -0.01100 -0.00361
Br6 0.01842 0.00667 -0.00279
Br7 0.04674 0.06789 -0.01546
Br8 0.01118 0.00396 -0.00156
Br9 0.05116 -0.08883 0.02162
Br10 0.05174 0.01338 -0.01305
Br11 -0.06318 -0.01375 -0.02236
Br12 0.01779 0.02138 0.00417
Br13 0.04651 -0.03005 -0.03270
Br14 -0.04105 -0.00725 0.01203
Br15 0.03027 0.05187 -0.01168
Br16 -0.03109 0.05154 0.00494
Br17 0.03782 0.00550 -0.00118
Br18 -0.03908 -0.02738 0.04697
Ag1 -0.01352 -0.00310 -0.01086
Ba1 -0.01547 -0.03366 0.00105
Ba2 -0.01969 -0.01902 0.01470
Ba3 -0.03833 -0.01601 0.02032
Ba4 -0.03794 0.00432 -0.00185
Ba5 0.00370 -0.01843 -0.00893

strain xy -2%
stress -0.0586 0.0262 0.0258 -0.0163 0.0375 -0.3677
ε∞ 3.728799 3.625751 3.680417 -0.023595 0.017510 -0.024944
Mg1 0.08954 0.06315 -0.02640
Fe1 0.03222 -0.13882 0.04547
Zn1 -0.05568 -0.06097 0.01876
Br1 -0.04759 -0.00946 -0.01061
Br2 -0.00495 0.03960 -0.01950
Br3 0.07307 0.04923 -0.01266
Br4 -0.03245 0.03372 0.01545
Br5 -0.03233 0.01186 0.00155
Br6 -0.01816 -0.00912 0.00491
Br7 -0.05610 -0.07267 0.01244
Br8 -0.01128 -0.00601 -0.00129
Br9 -0.04793 0.08384 -0.02063
Br10 -0.05858 -0.01654 0.01588
Br11 0.06333 0.01561 0.02455
Br12 -0.01657 -0.01959 -0.00395
Br13 -0.04504 0.02502 0.03126
Br14 0.04332 0.00792 -0.01354
Br15 -0.02762 -0.05438 0.00423
Br16 0.02780 -0.05029 -0.00442
Br17 -0.03507 -0.00512 0.00475
Br18 0.04098 0.02883 -0.04793
Ag1 0.01164 0.00461 0.00894
Ba1 0.01365 0.02990 -0.00268
Ba2 0.02618 0.02327 -0.01526
Ba3 0.03375 0.01935 -0.02051
Ba4 0.03871 -0.00906 -0.00303
Ba5 -0.00485 0.01611 0.01422
```

For the strain xx, ε∞ xx has the slope (3.706008 − 3.749821)/0.02 = -2.1906. The slope of the inverse is −ε∞⁻¹ (slope) ε∞⁻¹. Here and for the indices, ε∞ is the unstrained one of the permittivity's run, from a mesh of 3×2×2, whose xx, yy, zz, yz, xz and xy are 3.7496, 3.6336, 3.6853, -0.0256, 0.0162, -0.0329. With the light's pairs xx, yy, zz, yz, xz and xy as rows and the strains as columns, and averaged over the symmetry, p with the atoms held is:

```
 0.156   0.158   0.139   0.004  -0.009   0.003
 0.146   0.188   0.143   0.000   0.008  -0.021
 0.136   0.150   0.175   0.021  -0.006  -0.008
-0.004   0.003   0.004   0.007  -0.009   0.006
-0.011   0.008  -0.009  -0.010   0.014  -0.002
 0.010   0.000  -0.005   0.005  -0.008   0.026
```

The strain's forces shift the atoms by the inverse of the force constants times those forces, and the Raman tensors turn the shifts into a further change of ε∞, 4π/V times their product. That adds:

```
 0.083   0.072   0.059   0.011  -0.003   0.004
 0.128   0.151   0.097   0.006  -0.007  -0.014
 0.068   0.070   0.085   0.013   0.000   0.009
-0.004  -0.010   0.001   0.006   0.005  -0.002
-0.006  -0.006   0.009   0.000   0.005  -0.004
-0.022  -0.011   0.003   0.000  -0.004   0.010
```

So the whole tensor is:

```
 0.239   0.230   0.198   0.015  -0.012   0.008
 0.273   0.339   0.240   0.006   0.000  -0.035
 0.204   0.220   0.260   0.034  -0.006   0.000
-0.008  -0.007   0.005   0.012  -0.003   0.004
-0.017   0.001   0.000  -0.010   0.019  -0.006
-0.012  -0.011  -0.002   0.005  -0.011   0.036
```

The strain yy was repeated from a mesh of 3×3×3, which returned these values of ε∞ for its two senses:

```
3.730712 3.626877 3.681266 -0.029631 0.012757 -0.035030
3.775774 3.679400 3.722552 -0.029658 0.015269 -0.036235
```

Its largest entry is p₂₂ = 0.339. The tests of the frequencies move the ions' part by up to 0.0004, and an error of 5% in every Raman tensor, half of the largest change that the finer mesh made in a tensor's square, by up to 0.0073. That repeat moves its column by up to 0.0113. In quadrature, and rounded up, that is ±0.014. The cutoff and the size of the strains weren't tested.

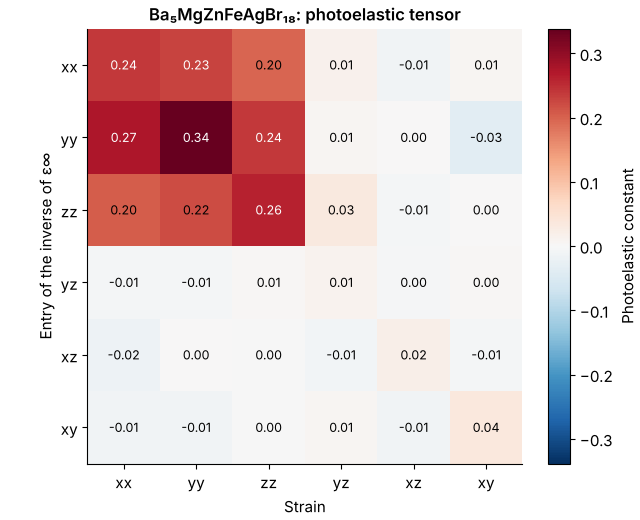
The photoelastic constants of polymorph F1 of Ba5MgZnFeAgBr18, with the atoms free: the change of each entry of the inverse of ε∞ for each strain.

The same stresses and forces give the elastic constants in GPa, with the atoms free:

```
44.5  14.5  14.1  -3.2   1.4   1.2
14.5  34.7  13.9  -2.4   1.9  -1.5
14.1  13.9  38.7  -2.3   0.4  -1.8
-3.2  -2.4  -2.3   8.6  -1.2   0.9
 1.4   1.9   0.4  -1.2  11.9  -0.9
 1.2  -1.5  -1.8   0.9  -0.9   7.9
```

Their inverse gives the strains for a pressure of 1 GPa as -1.2439, -1.8578, -1.5581, -1.3223, 0.3321, -0.3274%. Through p, ε∞ then changes by 0.14897, 0.17689 and 0.15147 along x, y and z, and over 2n that is 0.03847, 0.04640 and 0.03945 in the index for each GPa.

Sound bends light in proportion to n⁶p²/ρv³. The density ρ is 4759 kg/m³, and the speed v of a compression along each axis, taken as √(C/ρ) with that axis's own constant, is 3059, 2700 and 2853 m/s. With the light's polarisation as rows and the sound's direction as columns, the figures in 10⁻¹⁵ s³/kg are:

```
22.16  29.77  18.68
26.31  58.74  25.03
15.36  25.87  30.71
```

That leaves out the coupling to shear waves along an axis of low symmetry.

The error bars are numerical, and rounded up. They leave out the functional's own error, which is usually the larger, and all effects of temperature.


```
Our DFT code, r²SCAN+rVV10+U with spin, the stress and forces of a strained cell: 27 atoms (P1 at rest), 4×4×4 k-points, 500 eV, 24 s (median of 12 runs) on one NVIDIA GB200 GPU
Our DFT code, HSE06 with spin, ε∞ of a strained cell: 27 atoms (P1 at rest), 2×2×2 k-points, 500 eV, 104 s (median of 12 runs) on one NVIDIA GB200 GPU
Our DFT code, HSE06 with spin, ε∞ of a strained cell, from a finer mesh: 27 atoms (P1 at rest), 3×3×3 k-points, 500 eV, 7.6 min (median of 2 runs) on one NVIDIA GB200 GPU
```

## Thermal expansion and heat capacity of polymorph F1

The phonons here are calculated in the learned interatomic potential that was used for the structure search.

A harmonic crystal doesn't expand. A real one does because its frequencies change with strain, so that straining it can lower the phonons' free energy at the cost of some elastic energy. Two routes are taken. The first expands to first order about the static structure, which gives every direction. The second finds the least of the free energy over several volumes, which also gives the bulk modulus against temperature, but it keeps the static shape of the cell at each volume. Neither includes the change of frequency that the phonons' own amplitudes bring.

Polymorph F1's values are those of ordering F1-1 (P1, 27 atoms) alone. It stands for 97% of the weight at 300 K, which is its own and that of any other orderings that weren't calculated and are assigned to it. It is periodic, so disorder among the sites isn't included.

### Polymorph F1

The ordering (P1, 27 atoms) was taken from DFT and relaxed again in the learned potential, since phonons need a structure at rest in the forces that are used. Its volume went from 30.870 to 30.499 Å³ per atom, a change of −1.2%, and the furthest that an atom moved within the cell was 0.115 Å. The conventional cell is then a = 9.134, b = 9.606 and c = 9.725 Å, with α = 100.4°, β = 98.6° and γ = 95.4°.

The force constants come from moving each of the 27 atoms of the primitive cell by ±0.02 Å along three axes, in a supercell of 1242 atoms whose shortest repeat is 36.2 Å. On a mesh of 8×8×8 wave vectors, which avoids Γ, the frequencies reach 9.03 THz and average 3.13 THz. The lowest is 0.13 THz, so none is imaginary.

The mesh's modes are spread as follows, per atom of the crystal. Each mode is divided among the elements by their shares of its kinetic energy.

| Frequency (THz) | All | Mg | Fe | Zn | Br | Ag | Ba |
| --- | --- | --- | --- | --- | --- | --- | --- |
| 0.00 to 0.30 | 0.0027 | 0.0000 | 0.0001 | 0.0001 | 0.0016 | 0.0002 | 0.0008 |
| 0.30 to 0.60 | 0.0498 | 0.0003 | 0.0006 | 0.0013 | 0.0191 | 0.0185 | 0.0100 |
| 0.60 to 0.90 | 0.1136 | 0.0009 | 0.0014 | 0.0017 | 0.0553 | 0.0234 | 0.0309 |
| 0.90 to 1.20 | 0.1732 | 0.0014 | 0.0023 | 0.0037 | 0.0937 | 0.0278 | 0.0442 |
| 1.20 to 1.50 | 0.1994 | 0.0014 | 0.0034 | 0.0069 | 0.1150 | 0.0108 | 0.0618 |
| 1.50 to 1.81 | 0.2394 | 0.0016 | 0.0038 | 0.0079 | 0.1499 | 0.0053 | 0.0709 |
| 1.81 to 2.11 | 0.2141 | 0.0015 | 0.0026 | 0.0053 | 0.1437 | 0.0018 | 0.0592 |
| 2.11 to 2.41 | 0.2436 | 0.0015 | 0.0030 | 0.0077 | 0.1827 | 0.0013 | 0.0474 |
| 2.41 to 2.71 | 0.2435 | 0.0011 | 0.0023 | 0.0060 | 0.1839 | 0.0009 | 0.0494 |
| 2.71 to 3.01 | 0.1988 | 0.0020 | 0.0021 | 0.0039 | 0.1528 | 0.0005 | 0.0376 |
| 3.01 to 3.31 | 0.2091 | 0.0022 | 0.0038 | 0.0031 | 0.1637 | 0.0003 | 0.0359 |
| 3.31 to 3.61 | 0.1937 | 0.0016 | 0.0037 | 0.0020 | 0.1546 | 0.0002 | 0.0317 |
| 3.61 to 3.91 | 0.1846 | 0.0013 | 0.0049 | 0.0010 | 0.1507 | 0.0002 | 0.0264 |
| 3.91 to 4.21 | 0.1710 | 0.0005 | 0.0021 | 0.0011 | 0.1436 | 0.0003 | 0.0234 |
| 4.21 to 4.51 | 0.0838 | 0.0003 | 0.0004 | 0.0002 | 0.0635 | 0.0001 | 0.0192 |
| 4.51 to 4.82 | 0.0353 | 0.0004 | 0.0005 | 0.0001 | 0.0307 | 0.0000 | 0.0035 |
| 5.12 to 5.42 | 0.0631 | 0.0001 | 0.0012 | 0.0031 | 0.0580 | 0.0001 | 0.0007 |
| 5.42 to 5.72 | 0.0480 | 0.0001 | 0.0008 | 0.0126 | 0.0322 | 0.0017 | 0.0005 |
| 5.72 to 6.02 | 0.0741 | 0.0005 | 0.0003 | 0.0185 | 0.0366 | 0.0177 | 0.0005 |
| 6.62 to 6.92 | 0.0422 | 0.0052 | 0.0234 | 0.0004 | 0.0128 | 0.0001 | 0.0003 |
| 6.92 to 7.22 | 0.0569 | 0.0099 | 0.0130 | 0.0154 | 0.0182 | 0.0000 | 0.0003 |
| 7.22 to 7.52 | 0.0402 | 0.0154 | 0.0065 | 0.0074 | 0.0106 | 0.0000 | 0.0003 |
| 7.52 to 7.83 | 0.0088 | 0.0036 | 0.0022 | 0.0008 | 0.0021 | 0.0000 | 0.0001 |
| 7.83 to 8.13 | 0.0741 | 0.0574 | 0.0046 | 0.0005 | 0.0110 | 0.0000 | 0.0005 |
| 8.73 to 9.03 | 0.0370 | 0.0007 | 0.0222 | 0.0001 | 0.0140 | 0.0000 | 0.0001 |

#### Heat capacity and entropy

With x = hν/kT, a mode adds k·x²eˣ/(eˣ − 1)² to the heat capacity, k[x/(eˣ − 1) − ln(1 − e⁻ˣ)] to the entropy, and hν/2 + kT ln(1 − e⁻ˣ) to the free energy. These are averaged over the mesh, and given per atom. The mean square frequency is 13.24 THz², which corresponds to a Debye temperature of (h/k)·√(5⟨ν²⟩/3) = 225 K.

| T (K) | Free energy (meV) | Energy (meV) | Entropy (k) | Cv (k) | Cv (J/(g K)) |
| --- | --- | --- | --- | --- | --- |
| 0 | 19.39 | 19.39 | 0.0000 | 0.0000 | 0.0000 |
| 30 | 18.94 | 20.32 | 0.5371 | 0.9599 | 0.0906 |
| 40 | 18.33 | 21.32 | 0.8679 | 1.3453 | 0.1270 |
| 50 | 17.44 | 22.62 | 1.2025 | 1.6527 | 0.1560 |
| 75 | 13.99 | 26.78 | 1.9784 | 2.1573 | 0.2036 |
| 100 | 9.00 | 31.76 | 2.6412 | 2.4381 | 0.2301 |
| 125 | 2.68 | 37.20 | 3.2046 | 2.6045 | 0.2458 |
| 150 | −4.75 | 42.94 | 3.6894 | 2.7090 | 0.2557 |
| 200 | −22.44 | 54.89 | 4.4868 | 2.8258 | 0.2667 |
| 250 | −43.19 | 67.21 | 5.1244 | 2.8850 | 0.2723 |
| 300 | −66.44 | 79.72 | 5.6536 | 2.9187 | 0.2755 |
| 350 | −91.80 | 92.34 | 6.1052 | 2.9397 | 0.2775 |
| 400 | −118.97 | 105.04 | 6.4987 | 2.9535 | 0.2788 |
| 450 | −147.74 | 117.78 | 6.8472 | 2.9631 | 0.2797 |
| 500 | −177.92 | 130.57 | 7.1597 | 2.9700 | 0.2803 |
| 600 | −242.03 | 156.20 | 7.7021 | 2.9791 | 0.2812 |
| 700 | −310.43 | 181.90 | 8.1618 | 2.9846 | 0.2817 |
| 800 | −382.52 | 207.64 | 8.5606 | 2.9882 | 0.2821 |
| 900 | −457.83 | 233.40 | 8.9127 | 2.9906 | 0.2823 |
| 1000 | −536.02 | 259.18 | 9.2279 | 2.9924 | 0.2825 |

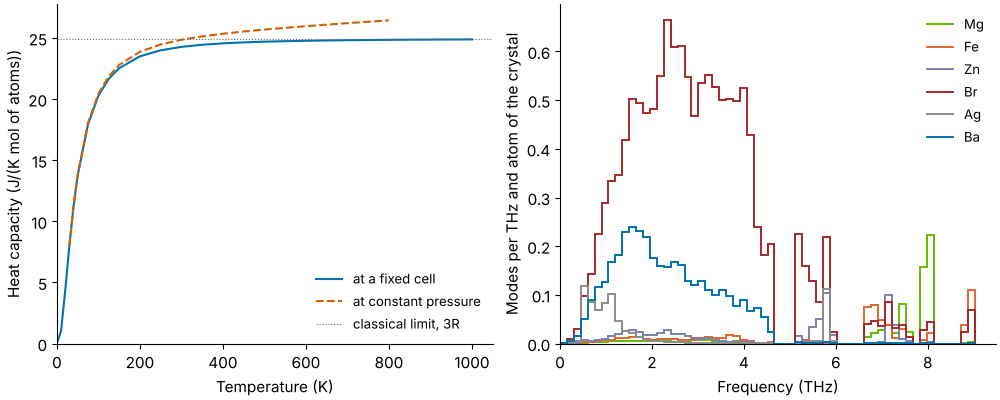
The lattice's heat capacity in F1 (left), and the density of the phonons from which it comes, divided among the elements by their shares of each mode's kinetic energy (right). The curve at constant pressure ends before the strain from warming passes 1.7% in the mean or 3% in one direction.

#### Stiffness

The cell was strained by ±0.6% in each of the six Voigt directions, with shears as engineering strains, and its atoms were relaxed each time. x, y and z are the Cartesian axes in which the conventional cell's unit vectors are a = (1.000, 0.000, 0.000), b = (−0.094, 0.996, 0.000), c = (−0.150, −0.195, 0.969). Stresses are in GPa, and positive in tension.

| Strain | xx | yy | zz | yz | xz | xy | Energy (meV/atom) | Largest shift (Å) |
| --- | --- | --- | --- | --- | --- | --- | --- | --- |
| +xx | 0.259 | 0.079 | 0.069 | −0.025 | 0.008 | 0.004 | 0.151 | 0.026 |
| −xx | −0.270 | −0.081 | −0.071 | 0.027 | −0.009 | −0.006 | 0.157 | 0.027 |
| +yy | 0.077 | 0.195 | 0.065 | −0.020 | 0.010 | −0.006 | 0.112 | 0.022 |
| −yy | −0.082 | −0.208 | −0.072 | 0.022 | −0.011 | 0.007 | 0.118 | 0.023 |
| +zz | 0.069 | 0.067 | 0.218 | −0.020 | 0.004 | −0.012 | 0.126 | 0.034 |
| −zz | −0.072 | −0.072 | −0.231 | 0.022 | −0.003 | 0.011 | 0.134 | 0.036 |
| +yz | −0.026 | −0.021 | −0.021 | 0.049 | −0.008 | 0.008 | 0.031 | 0.016 |
| −yz | 0.026 | 0.021 | 0.020 | −0.049 | 0.008 | −0.008 | 0.028 | 0.018 |
| +xz | 0.008 | 0.009 | 0.002 | −0.008 | 0.070 | −0.005 | 0.044 | 0.013 |
| −xz | −0.009 | −0.011 | −0.006 | 0.008 | −0.068 | 0.005 | 0.039 | 0.014 |
| +xy | 0.005 | −0.007 | −0.012 | 0.008 | −0.004 | 0.050 | 0.028 | 0.018 |
| −xy | −0.006 | 0.006 | 0.011 | −0.008 | 0.005 | −0.050 | 0.029 | 0.017 |

Each column of the stiffness is the difference between two such stresses over 0.012. So C₁₁ = (0.259 − (−0.270))/0.012 = 44.0 GPa. Making the matrix symmetric and giving it the relaxed structure's symmetry changes no entry by more than 0.1 GPa.

| C (GPa) | xx | yy | zz | yz | xz | xy |
| --- | --- | --- | --- | --- | --- | --- |
| xx | 44.0 | 13.3 | 11.7 | −4.3 | 1.4 | 0.9 |
| yy | 13.3 | 33.6 | 11.5 | −3.5 | 1.7 | −1.0 |
| zz | 11.7 | 11.5 | 37.4 | −3.5 | 0.6 | −1.9 |
| yz | −4.3 | −3.5 | −3.5 | 8.2 | −1.4 | 1.3 |
| xz | 1.4 | 1.7 | 0.6 | −1.4 | 11.5 | −0.8 |
| xy | 0.9 | −1.0 | −1.9 | 1.3 | −0.8 | 8.3 |

Its least eigenvalue is 6.4 GPa, so it resists every strain. Its inverse is the compliance S, and one over the sum of S's upper left nine entries is the static bulk modulus under even pressure, 18.9 GPa.

#### Grüneisen parameters

The force constants were calculated again in each of the twelve strained cells. A mode with eigenvector e and angular frequency ω then has γᵢ = −⟨e|∂D/∂εᵢ|e⟩/(2ω²) = −∂ln ω/∂εᵢ, where D is the dynamical matrix, and its volume parameter is the mean of γ along x, y and z. The optical modes at Γ are these. Modes within 0.005 THz share their mean. No separate long-range electric term is added to the phonons, so the splitting of longitudinal from transverse optical modes is missing at Γ and rough near it.

| Mode | THz | Mostly | γ xx | γ yy | γ zz | γ volume |
| --- | --- | --- | --- | --- | --- | --- |
| 4 | 0.63 | Ag 75% | 6.22 | 2.16 | −2.43 | 1.98 |
| 5 | 0.85 | Br 45% | 1.55 | 0.28 | −1.09 | 0.25 |
| 6 | 0.92 | Br 58% | 4.22 | 2.15 | −1.50 | 1.62 |
| 7 | 1.00 | Ba 37% | 1.78 | 1.07 | 0.22 | 1.02 |
| 8 | 1.09 | Br 64% | −0.64 | −0.06 | 0.28 | −0.14 |
| 9 | 1.14 | Br 38% | 1.56 | 0.67 | 0.58 | 0.94 |
| 10 | 1.17 | Br 68% | 0.65 | 0.67 | 0.74 | 0.69 |
| 11 | 1.26 | Br 65% | 2.58 | 1.86 | 1.89 | 2.11 |
| 12 | 1.35 | Br 49% | 1.94 | 3.90 | 1.43 | 2.42 |
| 13 | 1.40 | Br 56% | 1.55 | 0.45 | 1.39 | 1.13 |
| 14 | 1.40 | Br 52% | 0.02 | 0.41 | 0.85 | 0.43 |
| 15 | 1.48 | Br 53% | 1.70 | 1.21 | 1.63 | 1.51 |
| 16 | 1.53 | Br 70% | 1.66 | 2.21 | 1.15 | 1.67 |
| 17 | 1.62 | Br 61% | 2.63 | 0.63 | 1.31 | 1.52 |
| 18 | 1.65 | Br 67% | 1.87 | 1.36 | 1.18 | 1.47 |
| 19 | 1.72 | Br 67% | 1.70 | 1.67 | 1.96 | 1.78 |
| 20 | 1.77 | Br 65% | 1.48 | 0.78 | 1.85 | 1.37 |
| 21 | 1.84 | Br 68% | 0.22 | −0.03 | 1.94 | 0.71 |
| 22 | 1.86 | Br 67% | 0.63 | 1.42 | 1.33 | 1.13 |
| 23 | 1.89 | Br 67% | 2.63 | 0.98 | 1.61 | 1.74 |
| 24 | 1.95 | Br 72% | 0.94 | 0.71 | 1.67 | 1.11 |
| 25 | 2.00 | Br 74% | 3.04 | 0.70 | 0.91 | 1.55 |
| 26 | 2.02 | Ba 49% | 2.80 | 0.40 | 1.29 | 1.50 |
| 27 | 2.07 | Br 73% | 1.19 | 1.53 | 1.33 | 1.35 |
| 28 | 2.13 | Br 70% | 1.56 | 0.68 | 0.27 | 0.84 |
| 29 | 2.17 | Br 70% | 0.84 | 0.40 | 1.87 | 1.04 |
| 30 | 2.22 | Br 73% | 1.17 | 1.48 | 1.75 | 1.47 |
| 31 | 2.27 | Br 78% | 1.79 | 0.23 | 0.95 | 0.99 |
| 32 | 2.34 | Br 89% | 1.69 | 0.88 | 1.31 | 1.29 |
| 33 | 2.41 | Br 79% | 2.11 | 1.39 | 1.41 | 1.64 |
| 34 | 2.42 | Br 72% | 1.58 | 0.66 | 1.65 | 1.30 |
| 35 | 2.50 | Br 73% | 2.12 | 1.31 | 1.67 | 1.70 |
| 36 | 2.50 | Br 69% | 2.12 | 1.31 | 1.67 | 1.70 |
| 37 | 2.57 | Br 81% | 1.50 | 1.70 | 2.04 | 1.75 |
| 38 | 2.63 | Br 70% | 0.89 | 1.67 | 0.45 | 1.01 |
| 39 | 2.64 | Br 71% | 1.82 | 0.90 | 1.02 | 1.25 |
| 40 | 2.68 | Br 75% | 1.37 | 1.33 | 2.59 | 1.76 |
| 41 | 2.73 | Br 77% | 1.73 | 1.14 | 0.61 | 1.16 |
| 42 | 2.76 | Br 81% | 1.79 | 1.66 | 1.41 | 1.62 |
| 43 | 2.84 | Br 67% | 1.52 | 0.78 | 1.44 | 1.25 |
| 44 | 2.86 | Br 77% | 1.38 | 1.05 | 1.70 | 1.38 |
| 45 | 2.94 | Br 82% | 1.70 | 1.08 | 1.68 | 1.49 |
| 46 | 2.96 | Br 79% | 1.01 | 1.16 | 2.22 | 1.46 |
| 47 | 3.12 | Br 84% | 1.47 | 1.49 | 1.37 | 1.44 |
| 48 | 3.13 | Br 65% | 0.75 | 0.89 | 2.19 | 1.28 |
| 49 | 3.18 | Br 86% | 1.45 | 0.98 | 0.87 | 1.10 |
| 50 | 3.24 | Br 80% | 1.69 | 0.73 | 0.81 | 1.08 |
| 51 | 3.25 | Br 75% | 1.39 | 1.42 | 2.45 | 1.75 |
| 52 | 3.34 | Br 78% | 0.74 | 0.86 | 1.17 | 0.92 |
| 53 | 3.35 | Br 76% | 1.38 | 1.05 | 0.70 | 1.04 |
| 54 | 3.42 | Br 83% | 1.09 | 0.91 | 1.32 | 1.11 |
| 55 | 3.49 | Br 71% | 0.92 | 1.16 | 0.76 | 0.95 |
| 56 | 3.53 | Br 84% | 1.14 | 0.74 | 0.98 | 0.95 |
| 57 | 3.60 | Br 81% | 1.16 | 1.36 | 0.93 | 1.15 |
| 58 | 3.72 | Br 72% | 1.37 | 1.83 | 0.82 | 1.34 |
| 59 | 3.77 | Br 82% | 0.71 | 0.72 | 0.89 | 0.77 |
| 60 | 3.79 | Br 82% | 1.11 | 1.33 | 0.91 | 1.12 |
| 61 | 3.88 | Br 91% | 0.71 | 0.35 | 0.55 | 0.53 |
| 62 | 3.91 | Br 78% | 0.93 | 1.01 | 1.03 | 0.99 |
| 63 | 3.94 | Br 78% | 1.34 | 0.83 | 0.54 | 0.90 |
| 64 | 3.99 | Br 89% | 0.67 | 0.85 | 0.98 | 0.83 |
| 65 | 4.10 | Br 89% | 0.52 | 0.79 | 0.69 | 0.67 |
| 66 | 4.17 | Br 82% | 1.08 | 1.46 | 1.13 | 1.22 |
| 67 | 4.24 | Br 81% | 0.90 | 2.11 | 0.91 | 1.31 |
| 68 | 4.32 | Br 80% | 1.87 | 1.56 | 1.25 | 1.56 |
| 69 | 4.51 | Br 93% | 0.61 | 0.37 | 0.83 | 0.60 |
| 70 | 5.20 | Br 92% | 0.42 | 0.29 | −0.43 | 0.09 |
| 71 | 5.43 | Br 90% | 0.50 | 0.26 | 0.43 | 0.40 |
| 72 | 5.54 | Br 60% | −0.89 | −0.65 | −1.31 | −0.95 |
| 73 | 5.79 | Br 51% | 0.11 | 0.28 | 0.45 | 0.28 |
| 74 | 5.81 | Br 50% | −1.07 | 0.31 | 0.39 | −0.12 |
| 75 | 6.68 | Fe 54% | 0.90 | −0.07 | 0.65 | 0.49 |
| 76 | 6.95 | Fe 51% | 0.63 | 0.10 | 1.07 | 0.60 |
| 77 | 7.17 | Zn 58% | 0.79 | 0.43 | 0.00 | 0.40 |
| 78 | 7.33 | Mg 62% | 0.12 | −0.50 | 0.05 | −0.11 |
| 79 | 7.92 | Mg 82% | 1.03 | 0.91 | 0.09 | 0.68 |
| 80 | 8.03 | Mg 69% | 0.48 | 0.09 | 1.05 | 0.54 |
| 81 | 8.86 | Fe 61% | −0.13 | −0.35 | 0.09 | −0.13 |

Over the whole mesh, with the branches numbered by frequency at each wave vector:

| Branch | Range (THz) | Mean γ | Its standard deviation | Heat capacity at 300 K (k) | Mostly |
| --- | --- | --- | --- | --- | --- |
| 1 | 0.13 to 0.60 | 1.50 | 1.52 | 0.999 | Ag 42% |
| 2 | 0.17 to 0.78 | 1.28 | 1.00 | 0.999 | Br 46% |
| 3 | 0.27 to 0.87 | 1.33 | 0.94 | 0.999 | Br 49% |
| 4 | 0.62 to 0.93 | 1.62 | 0.82 | 0.999 | Br 50% |
| 5 | 0.81 to 1.00 | 1.51 | 0.69 | 0.998 | Br 56% |
| 6 | 0.88 to 1.04 | 1.46 | 0.58 | 0.998 | Br 55% |
| 7 | 0.97 to 1.13 | 1.12 | 0.49 | 0.998 | Br 53% |
| 8 | 1.04 to 1.19 | 1.04 | 0.58 | 0.997 | Br 53% |
| 9 | 1.10 to 1.24 | 1.03 | 0.39 | 0.997 | Br 52% |
| 10 | 1.16 to 1.29 | 1.21 | 0.42 | 0.997 | Br 55% |
| 11 | 1.21 to 1.35 | 1.34 | 0.41 | 0.997 | Br 58% |
| 12 | 1.29 to 1.42 | 1.17 | 0.35 | 0.996 | Br 58% |
| 13 | 1.35 to 1.46 | 1.32 | 0.31 | 0.996 | Br 59% |
| 14 | 1.40 to 1.49 | 1.33 | 0.31 | 0.996 | Br 59% |
| 15 | 1.44 to 1.58 | 1.31 | 0.30 | 0.995 | Br 59% |
| 16 | 1.50 to 1.61 | 1.38 | 0.29 | 0.995 | Br 62% |
| 17 | 1.54 to 1.65 | 1.39 | 0.30 | 0.995 | Br 62% |
| 18 | 1.59 to 1.69 | 1.39 | 0.25 | 0.994 | Br 63% |
| 19 | 1.64 to 1.74 | 1.38 | 0.25 | 0.994 | Br 63% |
| 20 | 1.68 to 1.78 | 1.39 | 0.27 | 0.994 | Br 63% |
| 21 | 1.73 to 1.84 | 1.43 | 0.22 | 0.993 | Br 64% |
| 22 | 1.78 to 1.87 | 1.40 | 0.23 | 0.993 | Br 63% |
| 23 | 1.82 to 1.92 | 1.46 | 0.21 | 0.993 | Br 64% |
| 24 | 1.89 to 1.97 | 1.48 | 0.23 | 0.992 | Br 67% |
| 25 | 1.95 to 2.05 | 1.36 | 0.27 | 0.992 | Br 69% |
| 26 | 1.99 to 2.10 | 1.30 | 0.21 | 0.991 | Br 70% |
| 27 | 2.04 to 2.14 | 1.31 | 0.21 | 0.991 | Br 71% |
| 28 | 2.09 to 2.19 | 1.29 | 0.26 | 0.990 | Br 71% |
| 29 | 2.15 to 2.23 | 1.38 | 0.21 | 0.990 | Br 73% |
| 30 | 2.20 to 2.29 | 1.30 | 0.23 | 0.989 | Br 75% |
| 31 | 2.24 to 2.32 | 1.29 | 0.20 | 0.989 | Br 75% |
| 32 | 2.28 to 2.37 | 1.31 | 0.21 | 0.988 | Br 77% |
| 33 | 2.32 to 2.42 | 1.36 | 0.20 | 0.988 | Br 77% |
| 34 | 2.37 to 2.46 | 1.35 | 0.17 | 0.988 | Br 77% |
| 35 | 2.40 to 2.52 | 1.36 | 0.21 | 0.987 | Br 75% |
| 36 | 2.46 to 2.55 | 1.37 | 0.17 | 0.987 | Br 75% |
| 37 | 2.51 to 2.60 | 1.39 | 0.19 | 0.986 | Br 75% |
| 38 | 2.54 to 2.65 | 1.34 | 0.18 | 0.986 | Br 74% |
| 39 | 2.59 to 2.69 | 1.37 | 0.16 | 0.985 | Br 76% |
| 40 | 2.64 to 2.73 | 1.33 | 0.19 | 0.985 | Br 76% |
| 41 | 2.69 to 2.78 | 1.29 | 0.18 | 0.984 | Br 78% |
| 42 | 2.75 to 2.85 | 1.30 | 0.15 | 0.984 | Br 77% |
| 43 | 2.77 to 2.89 | 1.37 | 0.15 | 0.983 | Br 79% |
| 44 | 2.85 to 2.95 | 1.30 | 0.15 | 0.982 | Br 76% |
| 45 | 2.90 to 3.00 | 1.33 | 0.19 | 0.982 | Br 76% |
| 46 | 2.96 to 3.08 | 1.35 | 0.18 | 0.981 | Br 76% |
| 47 | 3.02 to 3.13 | 1.37 | 0.14 | 0.980 | Br 77% |
| 48 | 3.09 to 3.17 | 1.31 | 0.15 | 0.979 | Br 78% |
| 49 | 3.11 to 3.24 | 1.24 | 0.15 | 0.979 | Br 78% |
| 50 | 3.18 to 3.28 | 1.22 | 0.16 | 0.978 | Br 80% |
| 51 | 3.20 to 3.32 | 1.13 | 0.16 | 0.977 | Br 81% |
| 52 | 3.30 to 3.40 | 1.11 | 0.17 | 0.976 | Br 81% |
| 53 | 3.35 to 3.46 | 1.10 | 0.14 | 0.976 | Br 81% |
| 54 | 3.42 to 3.49 | 1.12 | 0.16 | 0.975 | Br 81% |
| 55 | 3.47 to 3.57 | 1.12 | 0.15 | 0.974 | Br 78% |
| 56 | 3.52 to 3.62 | 1.07 | 0.13 | 0.973 | Br 78% |
| 57 | 3.58 to 3.68 | 1.07 | 0.13 | 0.972 | Br 80% |
| 58 | 3.63 to 3.74 | 1.04 | 0.14 | 0.972 | Br 79% |
| 59 | 3.70 to 3.81 | 1.02 | 0.14 | 0.971 | Br 81% |
| 60 | 3.77 to 3.86 | 0.90 | 0.13 | 0.970 | Br 82% |
| 61 | 3.82 to 3.92 | 0.91 | 0.10 | 0.969 | Br 85% |
| 62 | 3.88 to 3.99 | 0.87 | 0.11 | 0.968 | Br 83% |
| 63 | 3.94 to 4.05 | 0.95 | 0.10 | 0.967 | Br 84% |
| 64 | 4.00 to 4.11 | 0.96 | 0.10 | 0.966 | Br 83% |
| 65 | 4.08 to 4.17 | 0.80 | 0.17 | 0.964 | Br 87% |
| 66 | 4.15 to 4.27 | 0.99 | 0.15 | 0.963 | Br 81% |
| 67 | 4.22 to 4.38 | 1.30 | 0.10 | 0.962 | Br 75% |
| 68 | 4.33 to 4.51 | 1.23 | 0.18 | 0.959 | Br 76% |
| 69 | 4.50 to 4.59 | 0.77 | 0.10 | 0.957 | Br 87% |
| 70 | 5.20 to 5.22 | 0.09 | 0.02 | 0.944 | Br 92% |
| 71 | 5.39 to 5.43 | 0.49 | 0.05 | 0.940 | Br 93% |
| 72 | 5.54 to 5.64 | −0.94 | 0.05 | 0.936 | Br 59% |
| 73 | 5.77 to 5.81 | 0.08 | 0.16 | 0.931 | Br 50% |
| 74 | 5.81 to 5.96 | 0.09 | 0.16 | 0.930 | Br 49% |
| 75 | 6.69 to 6.92 | 0.45 | 0.06 | 0.907 | Fe 58% |
| 76 | 6.87 to 7.19 | 0.42 | 0.14 | 0.901 | Fe 35% |
| 77 | 7.15 to 7.30 | 0.42 | 0.05 | 0.896 | Zn 49% |
| 78 | 7.34 to 7.65 | 0.05 | 0.12 | 0.889 | Mg 49% |
| 79 | 7.88 to 8.04 | 0.60 | 0.08 | 0.875 | Mg 79% |
| 80 | 7.98 to 8.11 | 0.58 | 0.10 | 0.872 | Mg 76% |
| 81 | 8.86 to 9.03 | −0.11 | 0.02 | 0.846 | Fe 60% |

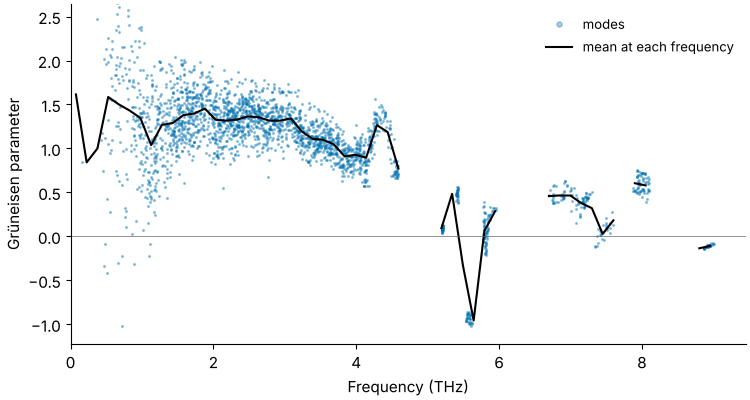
The volume Grüneisen parameters of 2,500 modes of F1 picked at random from the mesh, of which 16 lie outside the plot. A positive one softens as the crystal swells. Modes with a negative one hold 4.2% of the heat capacity at 300 K.

#### Expansion to first order

Warming at a fixed cell builds up a thermal pressure, positive in compression, whose slope with temperature is Σ c·γᵢ/V over the modes, where c is a mode's heat capacity. Letting the cell yield turns that into α = S·Σ c·γ/V. At 300 K, Cv = 2.9187 k per atom and V = 30.499 Å³ per atom, so Cv/V = 1.3213 MPa/K.

| Direction | γ, weighted by heat capacity | Thermal pressure's slope (MPa/K) | α (10⁻⁶/K) |
| --- | --- | --- | --- |
| xx | 1.307 | 1.727 | 26.61 |
| yy | 0.964 | 1.273 | 19.27 |
| zz | 1.039 | 1.373 | 21.49 |
| yz | −0.267 | −0.353 | −14.20 |
| xz | −0.032 | −0.042 | −12.38 |
| xy | −0.013 | −0.017 | 3.43 |

The first three add up to a volume coefficient of 67.4×10⁻⁶/K, and the shears are engineering strains. The tensor's principal values are 12.6, 21.7, 33.1×10⁻⁶/K. Zero-point motion alone swells the static cell by 0.41% in volume. The heat capacity at constant pressure adds T·V·α·C·α, which is 0.0699 k per atom at 300 K.

| T (K) | γ = αBV/Cv | α along a (10⁻⁶/K) | along b | along c | α volume | Volume over the static one (%) | Cp (J/(K mol of atoms)) |
| --- | --- | --- | --- | --- | --- | --- | --- |
| 30 | 1.157 | 12.53 | 7.75 | 9.20 | 26.60 | 0.438 | 7.991 |
| 40 | 1.135 | 16.18 | 10.39 | 13.25 | 36.56 | 0.470 | 11.209 |
| 50 | 1.111 | 18.76 | 12.46 | 16.28 | 43.97 | 0.510 | 13.783 |
| 75 | 1.060 | 22.37 | 15.58 | 20.73 | 54.77 | 0.636 | 18.033 |
| 100 | 1.027 | 24.07 | 17.06 | 22.90 | 59.93 | 0.780 | 20.424 |
| 125 | 1.005 | 25.00 | 17.82 | 24.08 | 62.70 | 0.933 | 21.864 |
| 150 | 0.992 | 25.56 | 18.25 | 24.78 | 64.33 | 1.092 | 22.789 |
| 200 | 0.976 | 26.15 | 18.69 | 25.53 | 66.06 | 1.419 | 23.867 |
| 250 | 0.968 | 26.44 | 18.90 | 25.90 | 66.90 | 1.751 | 24.465 |
| 300 | 0.964 | 26.61 | 19.01 | 26.11 | 67.37 | 2.087 | 24.849 |
| 350 | 0.961 | 26.71 | 19.08 | 26.23 | 67.65 | 2.425 | 25.126 |
| 400 | 0.959 | 26.77 | 19.12 | 26.32 | 67.84 | 2.764 | 25.343 |
| 450 | 0.958 | 26.82 | 19.16 | 26.38 | 67.97 | 3.103 | 25.524 |
| 500 | 0.957 | 26.85 | 19.18 | 26.42 | 68.06 | 3.443 | 25.683 |
| 600 | 0.956 | 26.89 | 19.21 | 26.47 | 68.18 | 4.124 | 25.961 |
| 700 | 0.955 | 26.92 | 19.22 | 26.50 | 68.26 | 4.807 | 26.208 |
| 800 | 0.955 | 26.94 | 19.23 | 26.52 | 68.31 | 5.490 | 26.439 |

Under 30 K the mesh is too coarse for the few modes that count. By 900 K the strain from warming has passed 1.7% in the mean or 3% in one direction, and a theory of first order gives no value.

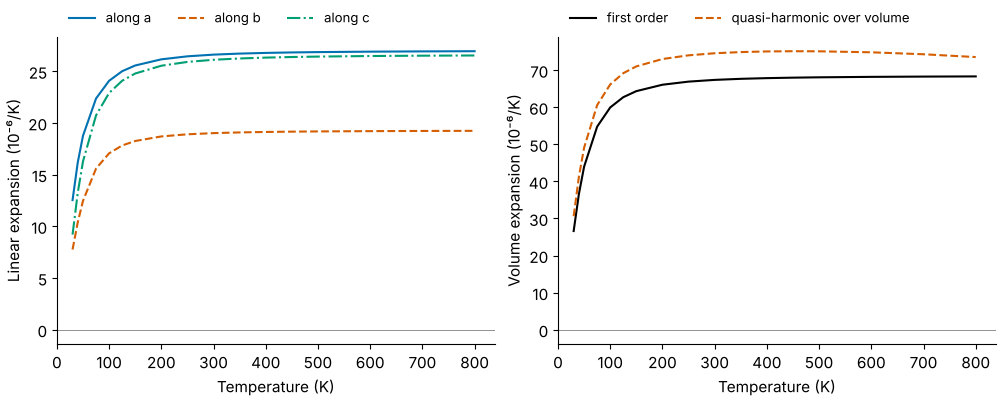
The coefficients of thermal expansion of F1, along the conventional cell's axes to first order (left) and of its volume (right). The first-order curves end before the strain from warming passes 1.7% in the mean or 3% in one direction. The quasi-harmonic curve ends where its least free energy leaves the volumes in the fit, or at 1,000 K.

#### The quasi-harmonic approximation over volume

At each of these volumes the cell's shape and the atoms were relaxed in the static potential, and the phonons were calculated again. Energies are in meV per atom, the static one being measured from the static minimum.

| Change (%) | Volume (Å³/atom) | Static energy | Static pressure (GPa) | Lowest mode (THz) | Mean (THz) | Phonons' free energy at 0 K | 300 K | 600 K | 900 K | In the fit |
| --- | --- | --- | --- | --- | --- | --- | --- | --- | --- | --- |
| −3.5 | 29.431 | 2.51 | 0.794 | 0.15 | 3.226 | 20.01 | −63.22 | −235.65 | −448.30 | yes |
| −2.0 | 29.889 | 0.78 | 0.423 | 0.15 | 3.182 | 19.74 | −64.53 | −238.24 | −452.16 | yes |
| −1.0 | 30.194 | 0.19 | 0.200 | 0.14 | 3.153 | 19.56 | −65.51 | −240.18 | −455.07 | yes |
| 0.0 | 30.499 | 0.00 | 0.000 | 0.14 | 3.126 | 19.39 | −66.44 | −242.03 | −457.84 | yes |
| 1.0 | 30.804 | 0.18 | −0.185 | 0.13 | 3.101 | 19.24 | −67.27 | −243.66 | −460.28 | yes |
| 2.0 | 31.109 | 0.70 | −0.367 | 0.13 | 3.077 | 19.09 | −67.98 | −245.06 | −462.38 | yes |
| 3.5 | 31.566 | 2.11 | −0.607 | 0.13 | 3.041 | 18.86 | −69.24 | −247.57 | −466.12 | yes |
| 5.0 | 32.024 | 4.15 | −0.818 | 0.12 | 3.006 | 18.65 | −70.21 | −249.47 | −468.98 | yes |
| 7.0 | 32.634 | 7.73 | −1.047 | 0.12 | 2.964 | 18.39 | −71.81 | −252.65 | −473.73 | yes |
| 9.5 | 33.396 | 13.11 | −1.215 | 0.10 | 2.931 | 18.18 | −72.91 | −254.82 | −476.98 | no |

Modes that are imaginary or under 0.1 THz are left out of the sums, and take their entropy with them. So the fit uses the longest run of volumes round the static one in which a real lowest mode keeps a third of its frequency, the share that is left out changes by under 0.05%, the cell relaxed, and the results lie on smooth curves.

The static energy is fitted by a third-order Birch–Murnaghan curve, which gives the calculated pressures within 0.02 GPa, and the phonons' free energy by a parabola, which misses it at 300 K by at most 0.127 meV per atom. Their sum F is least at the equilibrium volume. There B = V·∂²F/∂V², α = (∂s/∂V)/B with s the entropy, and Cp = Cv + T·V·B·α².

| T (K) | Volume (Å³/atom) | B (GPa) | α volume (10⁻⁶/K) | The same to first order | Cp (J/(K mol of atoms)) |
| --- | --- | --- | --- | --- | --- |
| 0 | 30.6305 | 19.5 | 0.0 | 0.0 | 0.000 |
| 50 | 30.6665 | 19.4 | 49.1 | 44.0 | 13.844 |
| 75 | 30.7089 | 19.3 | 60.6 | 54.8 | 18.088 |
| 100 | 30.7578 | 19.1 | 66.1 | 59.9 | 20.472 |
| 125 | 30.8098 | 19.0 | 69.2 | 62.7 | 21.905 |
| 150 | 30.8643 | 18.9 | 71.0 | 64.3 | 22.824 |
| 200 | 30.9755 | 18.7 | 73.0 | 66.1 | 23.892 |
| 250 | 31.0900 | 18.4 | 74.0 | 66.9 | 24.481 |
| 300 | 31.2053 | 18.2 | 74.5 | 67.4 | 24.856 |
| 350 | 31.3222 | 18.0 | 74.9 | 67.7 | 25.122 |
| 400 | 31.4399 | 17.8 | 75.0 | 67.8 | 25.328 |
| 450 | 31.5584 | 17.6 | 75.1 | 68.0 | 25.495 |
| 500 | 31.6769 | 17.4 | 75.1 | 68.1 | 25.638 |
| 600 | 31.9154 | 17.0 | 74.8 | 68.2 | 25.876 |
| 700 | 32.1540 | 16.7 | 74.3 | 68.3 | 26.071 |
| 800 | 32.3926 | 16.4 | 73.5 | 68.3 | 26.236 |

By 900 K the least free energy has left the volumes in the fit, and no value is given.

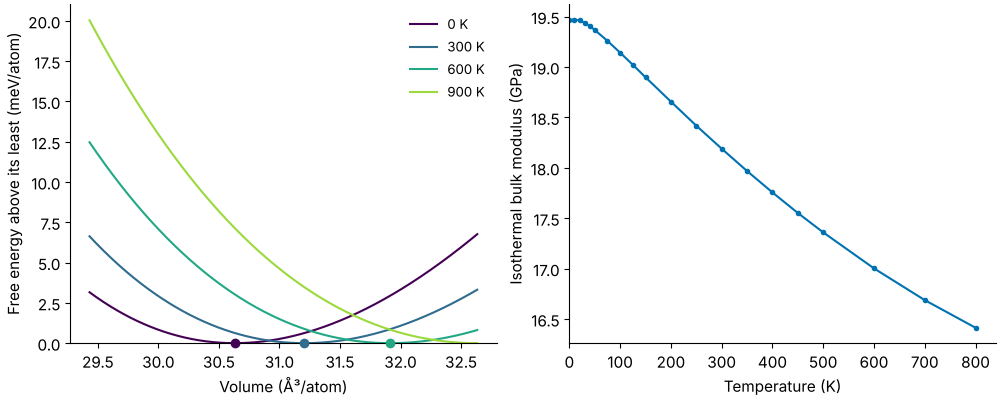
The fitted quasi-harmonic free energy of F1 against volume, each curve measured from its own lowest value, with a dot on each minimum that lies inside the range (left). The bulk modulus is the curvature at the minimum (right).

#### Error bars

The first-order calculation was repeated with a supercell of 540 atoms, a mesh of 6×6×6 and strains of ±1.0%. Its lowest mode is 0.20 THz. At 300 K the two runs give the following.

| Run | α along a (10⁻⁶/K) | along b | along c | α volume | γ = αBV/Cv | Static B (GPa) | Cp (J/(K mol of atoms)) | Entropy (J/(K mol of atoms)) |
| --- | --- | --- | --- | --- | --- | --- | --- | --- |
| Main | 26.61 | 19.01 | 26.11 | 67.37 | 0.96 | 18.91 | 24.85 | 47.01 |
| Repeated | 28.92 | 20.53 | 23.77 | 70.33 | 1.02 | 19.19 | 24.88 | 47.01 |

The fit over volume was repeated without an outer volume.

| Fit | B (GPa) | α volume (10⁻⁶/K) |
| --- | --- | --- |
| All volumes | 18.19 | 74.55 |
| Without the smallest | 18.22 | 74.47 |
| Without the largest | 18.95 | 69.61 |

The potential was tested against r²SCAN+rVV10 (with parallel spins, and U = 2.40 eV on Fe, from the calculation of U) in a cell of 27 atoms of F1, at rest and with every atom moved at random by about 0.06 Å along each axis, one way and then the opposite way. The part of the forces that changes sign is harmonic, and the part that keeps its sign is anharmonic.

| Part | DFT's rms force (eV/Å) | The potential's over DFT's, by least squares | Rms miss |
| --- | --- | --- | --- |
| Harmonic | 0.2618 | 1.00 | 4% |
| Anharmonic | 0.0557 | 1.03 | 5% |

Scaling each set of constants to match DFT gives a further row. The expansion goes as the cubic constants over the square of the harmonic ones, γ as their plain ratio, B as the harmonic ones, and the entropy as −1.5R times their logarithm.

| Value | Source | Arithmetic | Change |
| --- | --- | --- | --- |
| Volume expansion, first order (10⁻⁶/K) | supercell, mesh and strain | 70.33 − 67.37 | 2.96 |
| Volume expansion, first order (10⁻⁶/K) | the two theories | 74.55 − 67.37 | 7.18 |
| Volume expansion, first order (10⁻⁶/K) | the potential against DFT | 67.37 × (1.00²/1.03 − 1) | −1.96 |
| Volume expansion, quasi-harmonic over volume (10⁻⁶/K) | the two theories | 67.37 − 74.55 | −7.18 |
| Volume expansion, quasi-harmonic over volume (10⁻⁶/K) | the fit's range | 69.61 − 74.55 | −4.94 |
| Volume expansion, quasi-harmonic over volume (10⁻⁶/K) | the potential against DFT | 74.55 × (1.00²/1.03 − 1) | −2.17 |
| Grüneisen parameter, αBV/Cv | supercell, mesh and strain | 1.02 − 0.96 | 0.06 |
| Grüneisen parameter, αBV/Cv | the two theories | 7.18 × 0.0143, which is BV/Cv in 10⁶ K | 0.10 |
| Grüneisen parameter, αBV/Cv | the potential against DFT | 0.96 × (1.00/1.03 − 1) | −0.03 |
| Cp (J/(K mol of atoms)) | supercell, mesh and strain | 24.88 − 24.85 | 0.03 |
| Cp (J/(K mol of atoms)) | the expansion's bar | 2 × 8.01/67.37 × 0.58, which is Cp − Cv | 0.14 |
| Vibrational entropy (J/(K mol of atoms)) | supercell, mesh and strain | 47.01 − 47.01 | 0.00 |
| Vibrational entropy (J/(K mol of atoms)) | the potential against DFT | 1.5R × ln 1.00 | 0.00 |
| Static bulk modulus (GPa) | supercell, mesh and strain | 19.19 − 18.91 | 0.28 |
| Static bulk modulus (GPa) | the potential against DFT | 18.91 × (1/1.00 − 1) | 0.00 |
| Bulk modulus, quasi-harmonic over volume (GPa) | the fit's range | 18.95 − 18.19 | 0.76 |
| Bulk modulus, quasi-harmonic over volume (GPa) | the potential against DFT | 18.19 × (1/1.00 − 1) | 0.00 |

A value's bar is the root of the sum of the squares of its changes, and at least one in the last place that is printed.

### The polymorph's values

| At 300 K | Value | Error bar | The bar covers |
| --- | --- | --- | --- |
| Volume expansion, first order (10⁻⁶/K) | 67.4 | ±8.0 | supercell, mesh and strain; the two theories; the potential against DFT |
| Volume expansion, quasi-harmonic over volume (10⁻⁶/K) | 74.5 | ±9.0 | the two theories; the fit's range; the potential against DFT |
| Grüneisen parameter, αBV/Cv | 0.96 | ±0.12 | supercell, mesh and strain; the two theories; the potential against DFT |
| Cp (J/(K mol of atoms)) | 24.85 | ±0.14 | supercell, mesh and strain; the expansion's bar |
| Vibrational entropy (J/(K mol of atoms)) | 47.01 | ±0.01 | supercell, mesh and strain; the potential against DFT |
| Static bulk modulus (GPa) | 18.9 | ±0.3 | supercell, mesh and strain; the potential against DFT |
| Bulk modulus, quasi-harmonic over volume (GPa) | 18.2 | ±0.8 | the fit's range; the potential against DFT |
| Cp (J/(g K)) | 0.282 | ±0.002 | supercell, mesh and strain; the expansion's bar |
| Debye temperature of the hot limit, from the mean square frequency (K) | 225 | not calculated | nothing |

The linear expansion of F1 at 300 K, to first order and in 10⁻⁶/K, is:

| Run | Along a | Along b | Along c | Least principal value | Middle | Greatest |
| --- | --- | --- | --- | --- | --- | --- |
| Main | 26.6 | 19.0 | 26.1 | 12.6 | 21.7 | 33.1 |
| Repeated with other settings | 28.9 | 20.5 | 23.8 | 16.6 | 20.8 | 32.9 |

As a test, six supercells were drawn from the harmonic phonons' own distribution of displacements, with zero-point motion. This is the rms force that the harmonic constants miss in them, as a share of the whole, at the first of 100, 300 and 600 K where it passes 40%. The test's supercell is smaller than the phonons', and has harmonic constants of its own. A large share need not shift an element's mean frequency much.

| T (K) | All atoms of F1 | Mg | Fe | Zn | Br | Ag | Ba |
| --- | --- | --- | --- | --- | --- | --- | --- |
| 300 | 36% | 35% | 27% | 39% | 34% | 65% | 36% |
| 600 | 64% | 44% | 38% | 51% | 62% | 96% | 52% |

No bar covers anharmonicity beyond the quasi-harmonic level or the functional's error. The test against DFT enters only as overall ratios of the forces in a fixed cell, and strains nothing, so the potential's error can be far over these bars, most of all in the bulk modulus. The potential has no spins, so magnetic order, its heat capacity and its coupling to the lattice are left out. In F1 64% of the rms force at 600 K isn't harmonic, so its values at that temperature and above are rough. For Ag in F1 65% of the rms force isn't harmonic at 300 K, so that element's motion is rough from there. No separate long-range electric term is added to the phonons, so the splitting of longitudinal from transverse optical modes is missing at Γ and rough near it. Values above room temperature assume that the phase survives.

## Thermal conductivity of the lattice of polymorph F1

The phonons here are calculated in the learned interatomic potential that was used for the structure search.

Phonons carry heat in two ways. Each mode travels as a particle until it is scattered, which gives κ = Σ c·v·v·τ/V from its heat capacity c, group velocity v and lifetime τ. Where branches lie closer together than their widths, heat also passes between them like a wave. That second part, the coherence, comes from the terms of the Green–Kubo formula that join two different branches at one wave vector, each weighted by a Lorentzian of their difference in frequency with the sum of their widths. It is negligible in simple crystals, but its share grows with temperature, and it can dominate in large or soft cells. Both need the modes' widths, and so the cubic part of the energy.

Polymorph F1's values are those of ordering F1-1 (P1, 27 atoms) alone. It stands for 97% of the weight at 300 K, which is its own and that of any other orderings that weren't calculated and are assigned to it. It is periodic, so disorder among the sites isn't included.

### Polymorph F1

The structure (27 atoms in the primitive cell) is at rest in the potential, and its harmonic constants come from a supercell of 1242 atoms.

#### How anharmonic it is

Six supercells were drawn at each temperature from the harmonic phonons' own distribution of displacements, with zero-point motion and without modes under 0.3 THz. The measure is the rms of the force that the harmonic constants miss, over the rms of the whole force. The test's supercell is smaller than the phonons', and has harmonic constants of its own. Perturbation theory is taken here to be rough where that passes 0.4.

| T (K) | All atoms | Mg | Fe | Zn | Br | Ag | Ba |
| --- | --- | --- | --- | --- | --- | --- | --- |
| 100 | 0.226 | 0.263 | 0.190 | 0.257 | 0.214 | 0.320 | 0.231 |
| 300 | 0.360 | 0.351 | 0.275 | 0.388 | 0.342 | 0.646 | 0.361 |
| 600 | 0.635 | 0.440 | 0.381 | 0.514 | 0.622 | 0.955 | 0.523 |

#### Third-order force constants

Each atom of the primitive cell was moved by ±0.03 Å along each axis, together with each atom within 6.65 Å of it, in a supercell of 135 atoms. That took 39,636 supercells. From the force F on a third atom, Φ = −[F(+,+) − F(+,−) − F(−,+) + F(−,−)]/(4h²), where h is the step. The constants were kept for the 22,077 ordered sets of three atoms, the first in the primitive cell, that all lie within that range of one another. They should not depend on the order of the three, and averaging over the orders changed them by 2.33%. They should also sum to zero over any one atom, since moving the whole crystal costs nothing. The cut-off breaks that rule slightly, and restoring it changed them by 1.18%.

#### Widths

A mode decays into two others, or merges with one, at a rate given by the golden rule, and its width is that rate over 2π. The sum runs over a mesh of 216 wave vectors, of which 112 are distinct, with tetrahedra for the conservation of energy. Natural isotopes add a width that doesn't depend on temperature. Widths here are full widths in THz, and a lifetime is τ = 1/(2π × width). These are the optical modes at Γ. The rule fails for a mode that is wider than its frequency, and overstates the isotopes' width in a flat branch. No separate long-range electric term is added to the phonons, so the splitting of longitudinal from transverse optical modes is missing at Γ and rough near it.

| Mode | THz | Width at 100 K | 300 K | 600 K | From isotopes | Lifetime at 300 K (ps) |
| --- | --- | --- | --- | --- | --- | --- |
| 4 | 0.63 | 0.0605 | 0.1879 | 0.3770 | 0.0001 | 0.847 |
| 5 | 0.85 | 0.0450 | 0.1411 | 0.2834 | 0.0000 | 1.13 |
| 6 | 0.92 | 0.0427 | 0.1347 | 0.2708 | 0.0001 | 1.18 |
| 7 | 1.00 | 0.0524 | 0.1638 | 0.3289 | 0.0001 | 0.971 |
| 8 | 1.09 | 0.0488 | 0.1504 | 0.3016 | 0.0001 | 1.06 |
| 9 | 1.14 | 0.0381 | 0.1189 | 0.2387 | 0.0002 | 1.34 |
| 10 | 1.17 | 0.0545 | 0.1681 | 0.3372 | 0.0002 | 0.946 |
| 11 | 1.26 | 0.0301 | 0.0947 | 0.1903 | 0.0002 | 1.68 |
| 12 | 1.35 | 0.0603 | 0.1870 | 0.3752 | 0.0002 | 0.850 |
| 13 | 1.40 | 0.0431 | 0.1347 | 0.2705 | 0.0002 | 1.18 |
| 14 | 1.40 | 0.0274 | 0.0878 | 0.1769 | 0.0002 | 1.81 |
| 15 | 1.48 | 0.0338 | 0.1070 | 0.2152 | 0.0001 | 1.49 |
| 16 | 1.53 | 0.0470 | 0.1453 | 0.2915 | 0.0002 | 1.09 |
| 17 | 1.62 | 0.0591 | 0.1835 | 0.3683 | 0.0002 | 0.867 |
| 18 | 1.65 | 0.0418 | 0.1301 | 0.2613 | 0.0003 | 1.22 |
| 19 | 1.72 | 0.0487 | 0.1527 | 0.3068 | 0.0002 | 1.04 |
| 20 | 1.77 | 0.0630 | 0.1936 | 0.3881 | 0.0003 | 0.821 |
| 21 | 1.84 | 0.0690 | 0.2120 | 0.4252 | 0.0003 | 0.749 |
| 22 | 1.86 | 0.0585 | 0.1798 | 0.3604 | 0.0004 | 0.884 |
| 23 | 1.89 | 0.0394 | 0.1226 | 0.2462 | 0.0001 | 1.30 |
| 24 | 1.95 | 0.0488 | 0.1518 | 0.3048 | 0.0002 | 1.05 |
| 25 | 2.00 | 0.0536 | 0.1676 | 0.3367 | 0.0005 | 0.947 |
| 26 | 2.02 | 0.0540 | 0.1673 | 0.3358 | 0.0003 | 0.950 |
| 27 | 2.07 | 0.0625 | 0.1918 | 0.3845 | 0.0003 | 0.829 |
| 28 | 2.13 | 0.0772 | 0.2372 | 0.4757 | 0.0003 | 0.670 |
| 29 | 2.17 | 0.0479 | 0.1498 | 0.3011 | 0.0005 | 1.06 |
| 30 | 2.22 | 0.0588 | 0.1807 | 0.3624 | 0.0005 | 0.878 |
| 31 | 2.27 | 0.1110 | 0.3338 | 0.6679 | 0.0009 | 0.475 |
| 32 | 2.34 | 0.0962 | 0.2903 | 0.5809 | 0.0013 | 0.546 |
| 33 | 2.41 | 0.0665 | 0.2027 | 0.4061 | 0.0009 | 0.782 |
| 34 | 2.42 | 0.0413 | 0.1261 | 0.2526 | 0.0006 | 1.26 |
| 35 | 2.50 | 0.0649 | 0.1963 | 0.3930 | 0.0009 | 0.807 |
| 36 | 2.50 | 0.0550 | 0.1680 | 0.3367 | 0.0011 | 0.942 |
| 37 | 2.57 | 0.0597 | 0.1818 | 0.3642 | 0.0008 | 0.872 |
| 38 | 2.63 | 0.0577 | 0.1753 | 0.3510 | 0.0011 | 0.903 |
| 39 | 2.64 | 0.0542 | 0.1658 | 0.3324 | 0.0011 | 0.953 |
| 40 | 2.68 | 0.0617 | 0.1869 | 0.3743 | 0.0009 | 0.847 |
| 41 | 2.73 | 0.0852 | 0.2548 | 0.5096 | 0.0009 | 0.622 |
| 42 | 2.76 | 0.0461 | 0.1399 | 0.2803 | 0.0006 | 1.13 |
| 43 | 2.84 | 0.0711 | 0.2143 | 0.4290 | 0.0005 | 0.741 |
| 44 | 2.86 | 0.0404 | 0.1225 | 0.2453 | 0.0006 | 1.29 |
| 45 | 2.94 | 0.0496 | 0.1497 | 0.2997 | 0.0009 | 1.06 |
| 46 | 2.96 | 0.0425 | 0.1305 | 0.2619 | 0.0018 | 1.20 |
| 47 | 3.12 | 0.0569 | 0.1711 | 0.3424 | 0.0010 | 0.925 |
| 48 | 3.13 | 0.0521 | 0.1552 | 0.3102 | 0.0008 | 1.02 |
| 49 | 3.18 | 0.0532 | 0.1584 | 0.3167 | 0.0008 | 0.999 |
| 50 | 3.24 | 0.0587 | 0.1752 | 0.3503 | 0.0014 | 0.901 |
| 51 | 3.25 | 0.0572 | 0.1697 | 0.3391 | 0.0015 | 0.929 |
| 52 | 3.34 | 0.0587 | 0.1741 | 0.3480 | 0.0020 | 0.904 |
| 53 | 3.35 | 0.0595 | 0.1765 | 0.3526 | 0.0013 | 0.895 |
| 54 | 3.42 | 0.0526 | 0.1547 | 0.3089 | 0.0011 | 1.02 |
| 55 | 3.49 | 0.0519 | 0.1546 | 0.3092 | 0.0004 | 1.03 |
| 56 | 3.53 | 0.0547 | 0.1645 | 0.3296 | 0.0014 | 0.959 |
| 57 | 3.60 | 0.0620 | 0.1835 | 0.3666 | 0.0010 | 0.863 |
| 58 | 3.72 | 0.0546 | 0.1598 | 0.3190 | 0.0025 | 0.980 |
| 59 | 3.77 | 0.0504 | 0.1499 | 0.2997 | 0.0016 | 1.05 |
| 60 | 3.79 | 0.0547 | 0.1583 | 0.3155 | 0.0008 | 1.00 |
| 61 | 3.88 | 0.0627 | 0.1861 | 0.3720 | 0.0038 | 0.838 |
| 62 | 3.91 | 0.0566 | 0.1647 | 0.3286 | 0.0011 | 0.960 |
| 63 | 3.94 | 0.0534 | 0.1545 | 0.3080 | 0.0032 | 1.01 |
| 64 | 3.99 | 0.0675 | 0.1982 | 0.3959 | 0.0024 | 0.793 |
| 65 | 4.10 | 0.0620 | 0.1838 | 0.3675 | 0.0015 | 0.859 |
| 66 | 4.17 | 0.0575 | 0.1675 | 0.3343 | 0.0034 | 0.931 |
| 67 | 4.24 | 0.0636 | 0.1839 | 0.3666 | 0.0033 | 0.850 |
| 68 | 4.32 | 0.0440 | 0.1262 | 0.2513 | 0.0012 | 1.25 |
| 69 | 4.51 | 0.0715 | 0.2173 | 0.4361 | 0.0020 | 0.726 |
| 70 | 5.20 | 0.0676 | 0.1951 | 0.3890 | 0.0942 | 0.550 |
| 71 | 5.43 | 0.0742 | 0.2142 | 0.4272 | 0.0000 | 0.743 |
| 72 | 5.54 | 0.0407 | 0.1170 | 0.2331 | 0.0101 | 1.25 |
| 73 | 5.79 | 0.0521 | 0.1585 | 0.3178 | 0.2529 | 0.387 |
| 74 | 5.81 | 0.0485 | 0.1375 | 0.2736 | 0.0186 | 1.02 |
| 75 | 6.68 | 0.1040 | 0.3176 | 0.6374 | 0.0002 | 0.501 |
| 76 | 6.95 | 0.0889 | 0.2618 | 0.5233 | 0.0088 | 0.588 |
| 77 | 7.17 | 0.0461 | 0.1238 | 0.2448 | 0.1606 | 0.559 |
| 78 | 7.33 | 0.0715 | 0.1989 | 0.3949 | 0.0000 | 0.800 |
| 79 | 7.92 | 0.0673 | 0.1718 | 0.3374 | 0.2934 | 0.342 |
| 80 | 8.03 | 0.1097 | 0.2956 | 0.5842 | 0.2829 | 0.275 |
| 81 | 8.86 | 0.0637 | 0.1589 | 0.3112 | 0.0043 | 0.975 |

Over the whole mesh at 300 K, with the branches numbered by frequency and the means weighted by heat capacity:

| Branch | Mean THz | Heat capacity (kJ/(m³ K)) | Mean speed (km/s) | Mean width (THz) | Particle conductivity (mW/(m K)) |
| --- | --- | --- | --- | --- | --- |
| 1 | 0.50 | 16.7 | 0.484 | 0.1041 | 12.5 |
| 2 | 0.62 | 16.7 | 0.643 | 0.0802 | 18.7 |
| 3 | 0.71 | 16.7 | 0.620 | 0.0930 | 7.8 |
| 4 | 0.81 | 16.7 | 0.403 | 0.1034 | 2.1 |
| 5 | 0.91 | 16.7 | 0.313 | 0.1052 | 1.1 |
| 6 | 0.98 | 16.7 | 0.307 | 0.1173 | 1.0 |
| 7 | 1.05 | 16.7 | 0.302 | 0.1227 | 0.9 |
| 8 | 1.11 | 16.7 | 0.257 | 0.1288 | 0.7 |
| 9 | 1.17 | 16.7 | 0.292 | 0.1433 | 0.7 |
| 10 | 1.22 | 16.7 | 0.264 | 0.1424 | 0.6 |
| 11 | 1.28 | 16.7 | 0.290 | 0.1375 | 0.7 |
| 12 | 1.35 | 16.7 | 0.272 | 0.1268 | 0.7 |
| 13 | 1.40 | 16.7 | 0.254 | 0.1270 | 0.6 |
| 14 | 1.45 | 16.7 | 0.240 | 0.1265 | 0.5 |
| 15 | 1.50 | 16.7 | 0.253 | 0.1369 | 0.5 |
| 16 | 1.55 | 16.7 | 0.217 | 0.1507 | 0.4 |
| 17 | 1.59 | 16.7 | 0.237 | 0.1593 | 0.4 |
| 18 | 1.64 | 16.7 | 0.253 | 0.1707 | 0.4 |
| 19 | 1.69 | 16.7 | 0.250 | 0.1770 | 0.4 |
| 20 | 1.73 | 16.7 | 0.245 | 0.1708 | 0.4 |
| 21 | 1.78 | 16.7 | 0.236 | 0.1801 | 0.4 |
| 22 | 1.83 | 16.6 | 0.234 | 0.1630 | 0.4 |
| 23 | 1.87 | 16.6 | 0.239 | 0.1689 | 0.4 |
| 24 | 1.93 | 16.6 | 0.228 | 0.1805 | 0.3 |
| 25 | 1.99 | 16.6 | 0.245 | 0.1830 | 0.4 |
| 26 | 2.04 | 16.6 | 0.231 | 0.1744 | 0.3 |
| 27 | 2.09 | 16.6 | 0.238 | 0.1758 | 0.4 |
| 28 | 2.14 | 16.6 | 0.227 | 0.1998 | 0.3 |
| 29 | 2.19 | 16.6 | 0.204 | 0.1843 | 0.3 |
| 30 | 2.24 | 16.6 | 0.211 | 0.2039 | 0.2 |
| 31 | 2.29 | 16.6 | 0.214 | 0.2107 | 0.2 |
| 32 | 2.33 | 16.6 | 0.198 | 0.2020 | 0.2 |
| 33 | 2.37 | 16.6 | 0.222 | 0.1869 | 0.3 |
| 34 | 2.41 | 16.6 | 0.215 | 0.1825 | 0.3 |
| 35 | 2.46 | 16.6 | 0.223 | 0.1832 | 0.3 |
| 36 | 2.50 | 16.5 | 0.222 | 0.1846 | 0.3 |
| 37 | 2.55 | 16.5 | 0.213 | 0.1808 | 0.3 |
| 38 | 2.60 | 16.5 | 0.228 | 0.1871 | 0.3 |
| 39 | 2.64 | 16.5 | 0.203 | 0.1796 | 0.3 |
| 40 | 2.68 | 16.5 | 0.187 | 0.1838 | 0.2 |
| 41 | 2.74 | 16.5 | 0.184 | 0.1757 | 0.2 |
| 42 | 2.79 | 16.5 | 0.231 | 0.1629 | 0.4 |
| 43 | 2.84 | 16.5 | 0.222 | 0.1613 | 0.3 |
| 44 | 2.90 | 16.5 | 0.219 | 0.1571 | 0.3 |
| 45 | 2.95 | 16.5 | 0.212 | 0.1625 | 0.3 |
| 46 | 3.02 | 16.4 | 0.221 | 0.1633 | 0.3 |
| 47 | 3.08 | 16.4 | 0.217 | 0.1636 | 0.3 |
| 48 | 3.13 | 16.4 | 0.218 | 0.1596 | 0.3 |
| 49 | 3.18 | 16.4 | 0.237 | 0.1641 | 0.4 |
| 50 | 3.23 | 16.4 | 0.196 | 0.1637 | 0.2 |
| 51 | 3.28 | 16.4 | 0.227 | 0.1715 | 0.3 |
| 52 | 3.35 | 16.4 | 0.194 | 0.1819 | 0.2 |
| 53 | 3.40 | 16.4 | 0.200 | 0.1789 | 0.2 |
| 54 | 3.45 | 16.3 | 0.183 | 0.1790 | 0.2 |
| 55 | 3.52 | 16.3 | 0.198 | 0.1749 | 0.2 |
| 56 | 3.57 | 16.3 | 0.213 | 0.1715 | 0.3 |
| 57 | 3.63 | 16.3 | 0.190 | 0.1715 | 0.2 |
| 58 | 3.68 | 16.3 | 0.211 | 0.1668 | 0.3 |
| 59 | 3.75 | 16.3 | 0.188 | 0.1662 | 0.2 |
| 60 | 3.81 | 16.3 | 0.202 | 0.1641 | 0.3 |
| 61 | 3.87 | 16.2 | 0.187 | 0.1717 | 0.2 |
| 62 | 3.93 | 16.2 | 0.205 | 0.1784 | 0.3 |
| 63 | 4.00 | 16.2 | 0.214 | 0.1916 | 0.3 |
| 64 | 4.05 | 16.2 | 0.193 | 0.1958 | 0.2 |
| 65 | 4.13 | 16.2 | 0.168 | 0.2096 | 0.2 |
| 66 | 4.19 | 16.2 | 0.199 | 0.1972 | 0.2 |
| 67 | 4.28 | 16.1 | 0.240 | 0.1779 | 0.4 |
| 68 | 4.43 | 16.1 | 0.255 | 0.1731 | 0.4 |
| 69 | 4.55 | 16.0 | 0.152 | 0.2321 | 0.1 |
| 70 | 5.21 | 15.8 | 0.043 | 0.2939 | 0.0 |
| 71 | 5.41 | 15.8 | 0.059 | 0.2824 | 0.0 |
| 72 | 5.58 | 15.7 | 0.152 | 0.1942 | 0.1 |
| 73 | 5.79 | 15.6 | 0.076 | 0.2427 | 0.0 |
| 74 | 5.84 | 15.6 | 0.184 | 0.1712 | 0.3 |
| 75 | 6.79 | 15.2 | 0.367 | 0.2609 | 0.7 |
| 76 | 7.03 | 15.1 | 0.569 | 0.2871 | 1.1 |
| 77 | 7.21 | 15.0 | 0.224 | 0.3081 | 0.2 |
| 78 | 7.46 | 14.9 | 0.455 | 0.3064 | 0.7 |
| 79 | 7.95 | 14.7 | 0.275 | 0.5006 | 0.2 |
| 80 | 8.05 | 14.6 | 0.264 | 0.4823 | 0.1 |
| 81 | 8.92 | 14.2 | 0.235 | 0.2230 | 0.3 |

The heat capacity comes to 1.32 MJ/(m³ K), and the last column to 0.0686 W/(m K). The mean mode moves at 0.24 km/s and has a width of 0.18 THz, against a mean spacing between branches of 9.03/81 = 0.11 THz. Weighted by the particle conductivity, the median speed is 0.88 km/s, the median lifetime 2.2 ps and the median mean free path 1.9 nm.

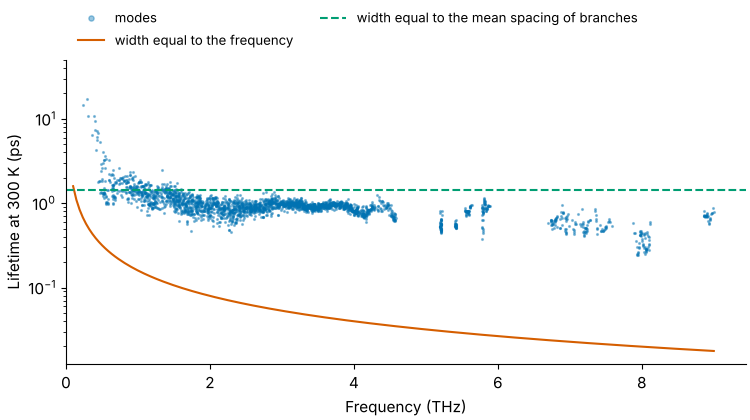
The lifetimes at 300 K of 2,500 modes of F1, picked at random from the mesh's distinct wave vectors. Modes below the dashed line overlap their neighbours, as do some above it where branches crowd. Below the solid line a mode would hardly oscillate, and none of those drawn lies there.

#### The conductivity

Conductivities are in W/(m K). x, y and z are the Cartesian axes in which the conventional cell's unit vectors are a = (1.000, 0.000, 0.000), b = (−0.094, 0.996, 0.000), c = (−0.150, −0.195, 0.969).

| T (K) | xx | yy | zz | yz | xz | xy | Mean as particles | Mean between branches | Mean in total | Width ÷ frequency, capped at 100%, mean by heat capacity |
| --- | --- | --- | --- | --- | --- | --- | --- | --- | --- | --- |
| 50 | 0.528 | 0.415 | 0.508 | −0.039 | 0.007 | −0.021 | 0.402 | 0.082 | 0.484 | 1.3% |
| 100 | 0.387 | 0.296 | 0.359 | −0.021 | 0.011 | −0.011 | 0.199 | 0.148 | 0.347 | 2.5% |
| 150 | 0.349 | 0.266 | 0.320 | −0.016 | 0.013 | −0.008 | 0.134 | 0.177 | 0.311 | 3.6% |
| 200 | 0.329 | 0.251 | 0.300 | −0.014 | 0.014 | −0.006 | 0.102 | 0.192 | 0.293 | 4.8% |
| 300 | 0.306 | 0.237 | 0.280 | −0.011 | 0.014 | −0.004 | 0.069 | 0.206 | 0.275 | 7.1% |
| 400 | 0.293 | 0.230 | 0.269 | −0.010 | 0.014 | −0.002 | 0.052 | 0.212 | 0.264 | 9.5% |
| 500 | 0.284 | 0.226 | 0.262 | −0.010 | 0.013 | −0.002 | 0.042 | 0.216 | 0.257 | 11.9% |
| 600 | 0.277 | 0.222 | 0.256 | −0.009 | 0.013 | −0.001 | 0.035 | 0.217 | 0.252 | 14.2% |
| 750 | 0.269 | 0.219 | 0.250 | −0.009 | 0.012 | 0.000 | 0.028 | 0.218 | 0.246 | 17.7% |
| 900 | 0.262 | 0.216 | 0.245 | −0.009 | 0.012 | 0.001 | 0.023 | 0.218 | 0.241 | 21.3% |

At 300 K the principal values are 0.235, 0.276 and 0.313, and the terms between branches give 75% of the mean. From 300 to 600 K the mean goes as T to the power −0.12, where particles with a classical heat capacity would give −1. The value at 50 K hangs on few modes, and is the least sure.

With the heat capacity C, the mean conductivity gives the diffusivity κ/C, which sets how fast a change of temperature spreads, and the effusivity √(κC), which sets how much heat a surface takes up.

| T (K) | κ (W/(m K)) | C (MJ/(m³ K)) | Diffusivity (mm²/s) | Effusivity (W √s/(m² K)) |
| --- | --- | --- | --- | --- |
| 100 | 0.347 | 1.10 | 0.315 | 620 |
| 300 | 0.275 | 1.32 | 0.208 | 600 |
| 600 | 0.252 | 1.35 | 0.187 | 580 |

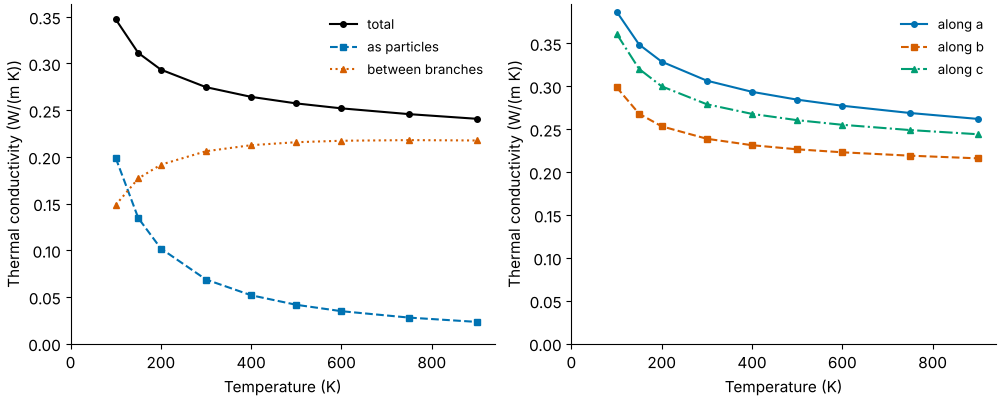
The lattice's thermal conductivity of F1, from the first run (on a mesh, with Lorentzian lines), as the mean over directions with its two parts (left), and in total along the conventional cell's axes (right).

#### Which phonons carry it

| Frequency (THz) | Particle conductivity at 300 K (mW/(m K)) |
| --- | --- |
| 0.00 to 0.45 | 25.2 |
| 0.45 to 0.90 | 16.6 |
| 0.90 to 1.35 | 5.5 |
| 1.35 to 1.81 | 4.1 |
| 1.81 to 2.26 | 2.9 |
| 2.26 to 2.71 | 2.7 |
| 2.71 to 3.16 | 2.6 |
| 3.16 to 3.61 | 2.1 |
| 3.61 to 4.06 | 1.9 |
| 4.06 to 4.51 | 1.3 |
| 4.51 to 4.96 | 0.1 |
| 4.96 to 5.42 | 0.0 |
| 5.42 to 5.87 | 0.3 |
| 5.87 to 6.32 | 0.1 |
| 6.32 to 6.77 | 0.1 |
| 6.77 to 7.22 | 1.8 |
| 7.22 to 7.67 | 0.8 |
| 7.67 to 8.12 | 0.3 |
| 8.12 to 8.58 | 0.0 |
| 8.58 to 9.03 | 0.3 |

| Mean free path up to (nm) | Share of the particle conductivity |
| --- | --- |
| 0.12 | 1.3% |
| 0.24 | 10.3% |
| 0.48 | 31.0% |
| 0.96 | 42.4% |
| 1.9 | 50.7% |
| 3.9 | 56.5% |
| 7.7 | 66.4% |
| 15 | 80.0% |

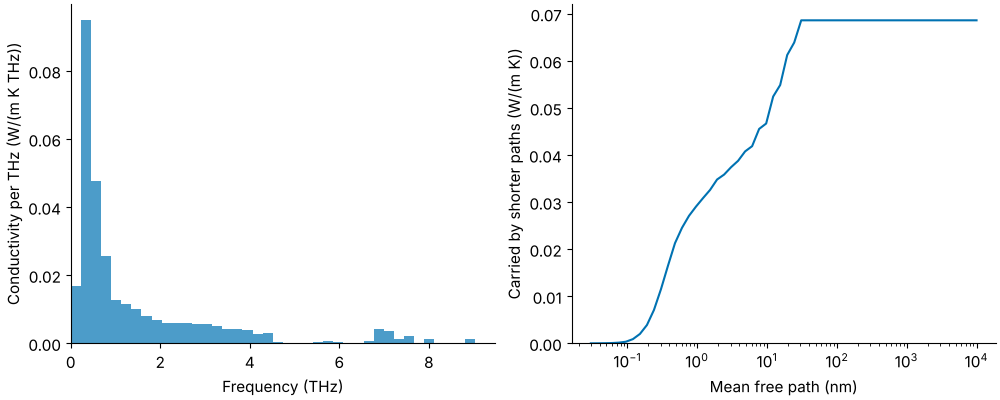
Which phonons of F1 carry the particle part of the conductivity at 300 K, by frequency (left) and accumulated over mean free path (right). Half of it comes from under 0.6 THz, and half from paths shorter than 1.9 nm.

Walls a distance L apart add a rate of about v/L to each mode. This is the mean conductivity with them, taking the terms between branches as unchanged, beside that of an isotopically pure crystal.

| T (K) | Large crystal | L = 10 nm | L = 30 nm | L = 100 nm | L = 1,000 nm | No isotopes |
| --- | --- | --- | --- | --- | --- | --- |
| 100 | 0.347 | 0.254 | 0.285 | 0.316 | 0.343 | 0.350 |
| 300 | 0.275 | 0.255 | 0.264 | 0.271 | 0.274 | 0.276 |
| 600 | 0.252 | 0.245 | 0.249 | 0.251 | 0.252 | 0.252 |

#### Convergence

At 300 K, as means over directions in W/(m K):

| Run | Wave vectors | Range of the constants (Å) | As particles | Between branches | Total |
| --- | --- | --- | --- | --- | --- |
| Main | 216 | 6.65 | 0.069 | 0.206 | 0.275 |
| Coarser mesh | 80 | 6.65 | 0.058 | 0.205 | 0.263 |
| Coarser mesh and shorter range | 80 | 5.45 | 0.057 | 0.205 | 0.262 |

The bar below also uses the test against r²SCAN+rVV10 that was made for the thermal expansion, in which the potential's harmonic forces were 1.00 times DFT's, and its anharmonic ones 1.03 times.

The runs' differences give an error bar on the mean at 300 K. Where the finer mesh gives more, what a mesh misses is taken to go as its spacing. The particle part goes as the harmonic constants to the power 3.5, over the square of the cubic ones, and the coherence roughly as the root of the harmonic ones. Scaling each set to match DFT's forces gives the last two rows.

| Source | Arithmetic | Change (W/(m K)) |
| --- | --- | --- |
| Mesh, carried on to an endless one | (0.275 − 0.263)/(∛(216/80) − 1) | 0.031 |
| Range of the constants | 0.262 − 0.263 | −0.001 |
| The potential against DFT, in the particle part | 0.069 × (1.03²/1.00^3.5 − 1) | 0.004 |
| The potential against DFT, in the coherence | 0.206 × (1/√1.00 − 1) | 0.000 |

The root of the sum of their squares is 0.031 W/(m K).

A finite mesh misses the longest sound waves, and relaxation times treat collisions that keep the crystal momentum as if they resisted the flow. Both tend to make the value too low, and leaving out four-phonon scattering and defects makes it too high.

### The polymorph's values

At 300 K the mean is 0.27 ± 0.03 W/(m K). That bar is the mean's alone, and covers the mesh and the range of the third-order constants, and the potential's difference from DFT. It doesn't cover the harmonic supercell's size, four-phonon scattering, the shift of frequencies with temperature or defects, which may matter more.

At 300 K F1 conducts 0.306, 0.239 and 0.279 W/(m K) along its conventional axes a, b and c. Half of its particle part comes from mean free paths under 1.9 nm, and grains of 30 nm would bring the mean down to 0.264 W/(m K).

The potential has no spins, so magnetic order, its heat capacity and its coupling to the lattice are left out. In F1 64% of the rms force at 600 K isn't harmonic, so its values at that temperature and above are rough. For Ag in F1 65% of the rms force isn't harmonic at 300 K, so that element's motion is rough from there. No separate long-range electric term is added to the phonons, so the splitting of longitudinal from transverse optical modes is missing at Γ and rough near it. The values are for a perfect crystal, and assume that the phase survives at each temperature.



Further known sources of error: the mesh of k-points or wave vectors.

## Powder patterns and thermal motion of polymorph F1

DFT here is VASP in r²SCAN+rVV10.

The phonons here are calculated in the learned interatomic potential that was used for the structure search.

A powder pattern is how a laboratory would recognise the phase. The lines' places follow from the cell by Bragg's law, λ = 2d sin θ, and their strengths from the structure factor F = Σ f·exp(−2π² g·U·g)·exp(2πi g·r), summed over the atoms. Here g is the reciprocal vector of length 1/d, r an atom's place, U its tensor of mean square displacements, and f its scattering strength. For X-rays f starts at the atomic number and falls with sin θ/λ, and for neutrons it's a fixed length, which doesn't grow with the atomic number. Both come from standard tables for neutral, natural atoms. The wavelength is set to λ = 1.5406 Å (copper Kα₁) throughout.

Polymorph F1's values are those of ordering F1-1 (P1, 27 atoms) alone. It stands for 97% of the weight at 300 K, which is its own and that of any other orderings that weren't calculated and are assigned to it. It is periodic, so disorder among the sites isn't included.

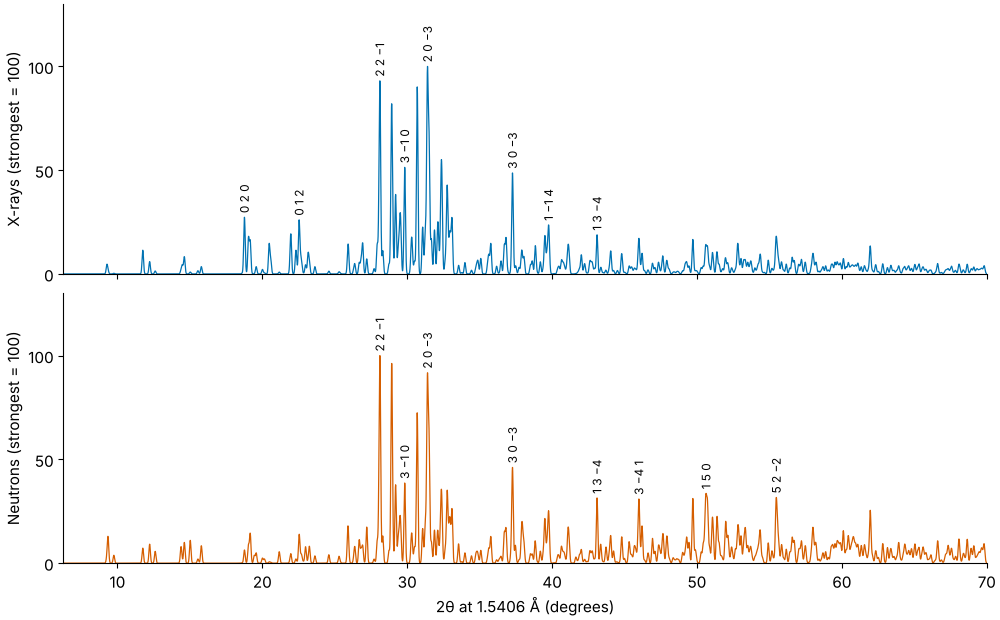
The calculated powder pattern of F1, for X-rays (top) and neutrons (bottom). Lines are given a full width of 0.12°, and some strong peaks are labelled, in the conventional cell of F1, by the reflection that adds the most at their top.

### Polymorph F1

DFT's static cell, in P1, has a = 9.176, b = 9.645 and c = 9.773 Å, with α = 100.5°, β = 98.7° and γ = 95.7°. The thermal strain comes from the learned potential's phonons in twelve strained cells. To first order it is the elastic compliance times Σ E·γ/V, where E is a mode's energy with its zero-point part, γ its Grüneisen tensor and V the volume. At 300 K that gives 0.82%, 0.59% and 0.81% along a, b and c. The cell then has a = 9.251, b = 9.701 and c = 9.853 Å, with α = 100.7°, β = 98.9° and γ = 95.6°, which is 2.1% larger in volume. The fractional coordinates are left as DFT's.

#### Thermal motion

An atom of mass m has U = Σ E·e·e*/(m·ω²), averaged over the mesh's wave vectors and summed over the branches, where E is a mode's energy with its zero-point part and e the atom's part of its eigenvector. These come from the learned potential's harmonic phonons, on a mesh of 8×8×8. A finite mesh misses a little of the longest waves' motion. At 300 K the distinct sites have the following, in Å², with B = 8π²U for the mean.

| Element and Wyckoff letter | x | y | z | Least U | Middle | Greatest | Mean U | B |
| --- | --- | --- | --- | --- | --- | --- | --- | --- |
| Mg a | 0.6521 | 0.9244 | 0.3322 | 0.0173 | 0.0199 | 0.0302 | 0.0225 | 1.77 |
| Fe a | 0.3172 | 0.8217 | 0.9204 | 0.0145 | 0.0151 | 0.0211 | 0.0169 | 1.33 |
| Zn a | 0.8336 | 0.3763 | 0.2001 | 0.0152 | 0.0213 | 0.0339 | 0.0234 | 1.85 |
| Br a | 0.0841 | 0.7412 | 0.7530 | 0.0139 | 0.0208 | 0.0599 | 0.0315 | 2.49 |
| Br a | 0.7144 | 0.5534 | 0.7773 | 0.0208 | 0.0258 | 0.0410 | 0.0292 | 2.31 |
| Br a | 0.0592 | 0.4790 | 0.1362 | 0.0185 | 0.0204 | 0.0297 | 0.0229 | 1.81 |
| Br a | 0.9086 | 0.1490 | 0.2456 | 0.0153 | 0.0213 | 0.0266 | 0.0211 | 1.66 |
| Br a | 0.2111 | 0.0788 | 0.5015 | 0.0158 | 0.0186 | 0.0233 | 0.0192 | 1.52 |
| Br a | 0.8342 | 0.9205 | 0.5616 | 0.0164 | 0.0218 | 0.0261 | 0.0214 | 1.69 |
| Br a | 0.4472 | 0.7291 | 0.3448 | 0.0178 | 0.0210 | 0.0388 | 0.0259 | 2.04 |
| Br a | 0.2686 | 0.4587 | 0.5347 | 0.0184 | 0.0240 | 0.0252 | 0.0225 | 1.78 |
| Br a | 0.3790 | 0.6013 | 0.9506 | 0.0176 | 0.0287 | 0.0522 | 0.0328 | 2.59 |
| Br a | 0.1834 | 0.1673 | 0.8881 | 0.0167 | 0.0206 | 0.0479 | 0.0284 | 2.24 |
| Br a | 0.5257 | 0.9936 | 0.0912 | 0.0145 | 0.0219 | 0.0263 | 0.0209 | 1.65 |
| Br a | 0.1613 | 0.8869 | 0.1117 | 0.0144 | 0.0211 | 0.0242 | 0.0199 | 1.57 |
| Br a | 0.7985 | 0.7567 | 0.1873 | 0.0174 | 0.0176 | 0.0284 | 0.0212 | 1.67 |
| Br a | 0.5741 | 0.3792 | 0.1173 | 0.0150 | 0.0213 | 0.0244 | 0.0202 | 1.60 |
| Br a | 0.8407 | 0.5087 | 0.4436 | 0.0174 | 0.0229 | 0.0238 | 0.0213 | 1.69 |
| Br a | 0.5945 | 0.1775 | 0.4584 | 0.0161 | 0.0190 | 0.0250 | 0.0200 | 1.58 |
| Br a | 0.7854 | 0.2056 | 0.8664 | 0.0179 | 0.0220 | 0.0271 | 0.0224 | 1.77 |
| Br a | 0.4539 | 0.8825 | 0.7333 | 0.0160 | 0.0290 | 0.0373 | 0.0274 | 2.17 |
| Ag a | 0.5685 | 0.6346 | 0.5640 | 0.0233 | 0.0643 | 0.1481 | 0.0786 | 6.20 |
| Ba a | 0.8259 | 0.8940 | 0.9129 | 0.0173 | 0.0228 | 0.0335 | 0.0245 | 1.94 |
| Ba a | 0.1076 | 0.7428 | 0.4153 | 0.0156 | 0.0190 | 0.0322 | 0.0223 | 1.76 |
| Ba a | 0.9575 | 0.2689 | 0.6172 | 0.0163 | 0.0180 | 0.0351 | 0.0231 | 1.83 |
| Ba a | 0.4646 | 0.2783 | 0.7601 | 0.0147 | 0.0177 | 0.0310 | 0.0211 | 1.67 |
| Ba a | 0.2848 | 0.2337 | 0.2354 | 0.0153 | 0.0181 | 0.0217 | 0.0184 | 1.45 |

| T (K) | Mean U of Mg | Mean U of Fe | Mean U of Zn | Mean U of Br | Mean U of Ag | Mean U of Ba |
| --- | --- | --- | --- | --- | --- | --- |
| 0 | 0.0041 | 0.0024 | 0.0028 | 0.0028 | 0.0047 | 0.0021 |
| 100 | 0.0087 | 0.0062 | 0.0083 | 0.0084 | 0.0265 | 0.0076 |
| 200 | 0.0154 | 0.0115 | 0.0158 | 0.0160 | 0.0525 | 0.0147 |
| 300 | 0.0225 | 0.0169 | 0.0234 | 0.0238 | 0.0786 | 0.0219 |
| 400 | 0.0296 | 0.0224 | 0.0311 | 0.0316 | 0.1047 | 0.0291 |
| 600 | 0.0441 | 0.0334 | 0.0466 | 0.0473 | 0.1569 | 0.0436 |
| 900 | 0.0659 | 0.0501 | 0.0698 | 0.0709 | 0.2353 | 0.0654 |

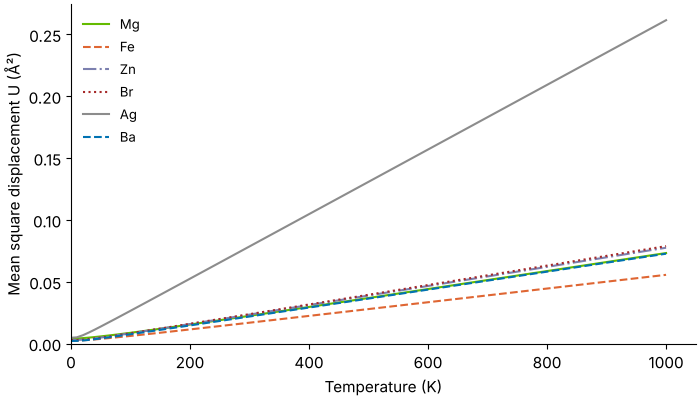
The harmonic mean square displacement along one direction in F1, averaged over directions and over each element's atoms. What remains at 0 K is zero-point motion.

#### The strongest X-ray line, worked through

For 1 −1 3, d = 2.9106 Å, so 2θ = 30.69° and sin θ/λ = 0.1718 per Å. Each element's sum is over its atoms in the calculated cell of 27, and holds their phases and thermal factors.

| Element | f (electrons) | Sum, real part | Imaginary part |
| --- | --- | --- | --- |
| Mg | 9.13 | −0.154 | −0.945 |
| Fe | 21.03 | −0.040 | 0.965 |
| Zn | 25.30 | 0.878 | 0.332 |
| Br | 29.05 | −6.761 | −8.046 |
| Ag | 39.86 | −0.650 | −0.659 |
| Ba | 46.43 | −2.989 | −2.433 |

Adding f times each sum gives |F| = 490.8 electrons. The line's strength is |F|² times the number of equivalent reflections, 2, times the Lorentz and polarisation factor (1 + cos²2θ)/(sin²θ·cos θ) = 25.8. Neutrons have the same form without the factor 1 + cos²2θ.

#### Lines

From 2θ = 3.1° to 70°, 548 distinct reflections reach 1% of the strongest for X-rays or for neutrons. These are the 150 strongest. Reflections that overlap are listed apart.

| h k l | d (Å) | 2θ (°) | Equivalents | X-ray F (electrons) | X-ray strength (strongest = 100) | Neutron F (fm) | Neutron strength (strongest = 100) |
| --- | --- | --- | --- | --- | --- | --- | --- |
| 0 1 0 | 9.4491 | 9.35 | 2 | 17.7 | 1.5 | 11.7 | 15.2 |
| 0 1 −1 | 7.5249 | 11.75 | 2 | 65.3 | 12.9 | 11.3 | 9.1 |
| 1 0 −1 | 7.2345 | 12.22 | 2 | 49.0 | 6.7 | 13.2 | 11.4 |
| 1 −1 0 | 7.0154 | 12.61 | 2 | 24.8 | 1.6 | 10.8 | 7.1 |
| 1 1 0 | 6.1502 | 14.39 | 2 | 30.2 | 1.8 | 14.4 | 9.8 |
| 1 0 1 | 6.0548 | 14.62 | 2 | 69.2 | 9.3 | 16.5 | 12.5 |
| 1 1 −1 | 5.8913 | 15.03 | 2 | 23.7 | 1.0 | 17.8 | 13.7 |
| −1 1 1 | 5.6077 | 15.79 | 2 | 49.0 | 4.0 | 16.3 | 10.5 |
| 0 2 0 | 4.7245 | 18.77 | 2 | 162.6 | 30.8 | 16.8 | 7.9 |
| 1 1 1 | 4.6580 | 19.04 | 2 | 85.1 | 8.2 | 15.0 | 6.1 |
| 0 1 −2 | 4.6550 | 19.05 | 2 | 99.5 | 11.2 | 12.5 | 4.3 |
| 0 2 −1 | 4.6271 | 19.17 | 2 | 123.9 | 17.1 | 25.4 | 17.4 |
| 1 1 −2 | 4.3349 | 20.47 | 2 | 127.8 | 15.9 | 5.7 | 0.8 |
| 2 −1 0 | 4.3116 | 20.58 | 2 | 87.5 | 7.4 | 4.8 | 0.6 |
| −2 1 1 | 4.0426 | 21.97 | 2 | 154.3 | 20.0 | 15.5 | 5.0 |
| 1 2 0 | 3.9810 | 22.31 | 2 | 120.0 | 11.7 | 10.7 | 2.3 |
| 2 1 −1 | 3.9430 | 22.53 | 2 | 107.2 | 9.2 | 2.5 | 0.1 |
| 0 1 2 | 3.9417 | 22.54 | 2 | 147.6 | 17.4 | 14.9 | 4.3 |
| 1 0 2 | 3.9404 | 22.55 | 2 | 50.4 | 2.0 | 25.3 | 12.6 |
| −1 2 1 | 3.8664 | 22.98 | 2 | 80.6 | 5.0 | 22.8 | 9.9 |
| 2 0 1 | 3.8378 | 23.16 | 2 | 117.7 | 10.4 | 9.0 | 1.5 |
| 2 −1 1 | 3.8229 | 23.25 | 2 | 86.3 | 5.6 | 23.1 | 9.9 |
| 2 1 −2 | 3.4373 | 25.90 | 2 | 109.0 | 7.1 | 31.9 | 15.4 |
| 1 −2 2 | 3.4326 | 25.94 | 2 | 131.2 | 10.2 | 23.7 | 8.4 |
| 1 1 2 | 3.3754 | 26.38 | 2 | 90.9 | 4.7 | 25.1 | 9.1 |
| 2 1 1 | 3.3376 | 26.69 | 2 | 103.4 | 6.0 | 31.2 | 13.8 |
| −2 1 2 | 3.3220 | 26.82 | 2 | 112.2 | 7.0 | 23.4 | 7.7 |
| 2 −2 1 | 3.3086 | 26.93 | 2 | 171.9 | 16.2 | 26.8 | 10.1 |
| −2 2 1 | 3.2752 | 27.21 | 2 | 123.4 | 8.2 | 39.8 | 21.7 |
| 0 3 −1 | 3.1919 | 27.93 | 2 | 175.4 | 15.6 | 31.6 | 13.1 |
| 1 0 −3 | 3.1774 | 28.06 | 2 | 137.5 | 9.5 | 31.1 | 12.5 |
| 0 0 3 | 3.1762 | 28.07 | 2 | 205.0 | 21.1 | 42.4 | 23.2 |
| 2 2 −1 | 3.1704 | 28.12 | 2 | 411.4 | 84.7 | 88.1 | 100.0 |
| 0 3 0 | 3.1497 | 28.31 | 2 | 159.5 | 12.6 | 35.8 | 16.3 |
| 1 −3 0 | 3.1039 | 28.74 | 2 | 105.0 | 5.3 | 24.5 | 7.4 |
| −1 2 2 | 3.0867 | 28.90 | 2 | 274.4 | 35.5 | 52.9 | 34.3 |
| 2 −1 2 | 3.0849 | 28.92 | 2 | 179.0 | 15.1 | 41.8 | 21.3 |
| 1 −3 1 | 3.0826 | 28.94 | 2 | 310.3 | 45.3 | 75.9 | 70.3 |
| 2 2 0 | 3.0751 | 29.01 | 2 | 149.7 | 10.5 | 19.9 | 4.8 |
| 0 2 2 | 3.0561 | 29.20 | 2 | 305.8 | 43.2 | 62.7 | 47.1 |
| 3 0 −1 | 3.0379 | 29.38 | 2 | 161.7 | 11.9 | 34.5 | 14.1 |
| 2 0 2 | 3.0274 | 29.48 | 2 | 207.0 | 19.4 | 39.5 | 18.4 |
| 3 0 0 | 3.0206 | 29.55 | 2 | 220.2 | 21.8 | 37.9 | 16.9 |
| 3 −1 0 | 2.9931 | 29.83 | 2 | 362.3 | 57.9 | 64.7 | 48.2 |
| −3 1 1 | 2.9497 | 30.28 | 2 | 150.6 | 9.7 | 28.5 | 9.1 |
| 1 3 −1 | 2.9434 | 30.34 | 2 | 133.3 | 7.6 | 23.5 | 6.1 |
| 0 2 −3 | 2.9285 | 30.50 | 2 | 125.4 | 6.6 | 29.1 | 9.4 |
| 0 3 −2 | 2.9169 | 30.63 | 2 | 97.1 | 3.9 | 27.1 | 8.1 |
| 1 −1 3 | 2.9106 | 30.69 | 2 | 490.8 | 100.0 | 89.2 | 87.0 |
| −1 1 3 | 2.8766 | 31.06 | 2 | 250.5 | 25.4 | 44.1 | 20.7 |
| 1 3 0 | 2.8612 | 31.24 | 2 | 208.2 | 17.3 | 42.6 | 19.2 |
| 1 2 −3 | 2.8554 | 31.30 | 2 | 157.8 | 9.9 | 28.8 | 8.7 |
| 2 0 −3 | 2.8476 | 31.39 | 2 | 458.7 | 83.2 | 93.3 | 91.2 |
| 2 −2 2 | 2.8460 | 31.41 | 2 | 203.3 | 16.3 | 30.3 | 9.6 |
| 0 1 3 | 2.8400 | 31.48 | 2 | 174.9 | 12.0 | 38.9 | 15.8 |
| 3 1 −1 | 2.8377 | 31.50 | 2 | 302.8 | 36.0 | 60.4 | 38.0 |
| −1 3 1 | 2.8354 | 31.53 | 2 | 254.9 | 25.5 | 46.9 | 22.8 |
| 0 3 1 | 2.8231 | 31.67 | 2 | 217.0 | 18.3 | 34.7 | 12.4 |
| 2 1 −3 | 2.8063 | 31.86 | 2 | 161.3 | 10.0 | 29.4 | 8.8 |
| −2 2 2 | 2.8038 | 31.89 | 2 | 197.0 | 14.8 | 34.1 | 11.8 |
| 1 −3 2 | 2.7874 | 32.08 | 2 | 194.8 | 14.3 | 37.2 | 13.9 |
| 3 0 −2 | 2.7827 | 32.14 | 2 | 221.4 | 18.4 | 29.6 | 8.8 |
| 1 3 −2 | 2.7658 | 32.34 | 2 | 317.0 | 37.3 | 52.5 | 27.3 |
| 2 −3 0 | 2.7613 | 32.40 | 2 | 296.3 | 32.4 | 46.1 | 21.0 |
| 3 0 1 | 2.7434 | 32.61 | 2 | 123.2 | 5.5 | 26.9 | 7.1 |
| 2 2 1 | 2.7314 | 32.76 | 2 | 349.6 | 44.1 | 64.6 | 40.3 |
| 1 −2 3 | 2.7225 | 32.87 | 2 | 169.2 | 10.3 | 37.7 | 13.6 |
| 2 1 2 | 2.7163 | 32.95 | 2 | 214.1 | 16.3 | 46.4 | 20.6 |
| 3 −2 0 | 2.7112 | 33.01 | 2 | 143.5 | 7.3 | 21.5 | 4.4 |
| 2 −3 1 | 2.7049 | 33.09 | 2 | 280.8 | 27.8 | 57.1 | 31.0 |
| −3 1 2 | 2.6700 | 33.54 | 2 | 72.6 | 1.8 | 27.8 | 7.2 |
| 2 2 −3 | 2.5562 | 35.08 | 2 | 164.6 | 8.4 | 30.1 | 7.7 |
| 3 1 1 | 2.5174 | 35.64 | 2 | 175.0 | 9.2 | 31.4 | 8.2 |
| 0 3 −3 | 2.5083 | 35.77 | 2 | 234.0 | 16.3 | 43.8 | 15.8 |
| −1 2 3 | 2.4615 | 36.47 | 2 | 157.3 | 7.1 | 22.1 | 3.9 |
| −1 3 2 | 2.4470 | 36.70 | 2 | 229.1 | 14.8 | 46.8 | 17.2 |
| 1 3 −3 | 2.4394 | 36.81 | 2 | 212.9 | 12.7 | 39.4 | 12.1 |
| 3 0 −3 | 2.4115 | 37.26 | 2 | 319.1 | 27.7 | 64.1 | 31.3 |
| 0 4 −1 | 2.4112 | 37.26 | 2 | 182.5 | 9.1 | 34.7 | 9.2 |
| 1 0 −4 | 2.4108 | 37.27 | 2 | 174.4 | 8.3 | 22.2 | 3.7 |
| 2 0 3 | 2.4088 | 37.30 | 2 | 149.7 | 6.1 | 33.9 | 8.8 |
| −3 2 2 | 2.3987 | 37.46 | 2 | 99.8 | 2.7 | 37.0 | 10.4 |
| 2 −2 3 | 2.3730 | 37.88 | 2 | 193.3 | 9.8 | 44.1 | 14.4 |
| 3 0 2 | 2.3691 | 37.95 | 2 | 146.1 | 5.6 | 45.1 | 15.0 |
| −2 3 2 | 2.3175 | 38.83 | 2 | 186.6 | 8.7 | 41.2 | 12.0 |
| 4 0 −1 | 2.2971 | 39.19 | 2 | 164.6 | 6.6 | 32.2 | 7.2 |
| 2 0 −4 | 2.2807 | 39.48 | 2 | 144.7 | 5.0 | 32.7 | 7.3 |
| 3 −3 1 | 2.2794 | 39.50 | 2 | 233.7 | 13.1 | 48.0 | 15.8 |
| 4 −1 0 | 2.2715 | 39.65 | 2 | 201.9 | 9.7 | 38.3 | 10.0 |
| 1 −1 4 | 2.2665 | 39.74 | 2 | 213.2 | 10.7 | 45.5 | 14.0 |
| 1 −4 2 | 2.2649 | 39.77 | 2 | 180.1 | 7.6 | 30.8 | 6.4 |
| −3 3 1 | 2.2629 | 39.80 | 2 | 174.7 | 7.2 | 34.7 | 8.2 |
| 3 1 2 | 2.1945 | 41.10 | 2 | 188.3 | 7.8 | 51.5 | 17.0 |
| 4 1 −1 | 2.1905 | 41.18 | 2 | 174.0 | 6.6 | 34.4 | 7.5 |
| 4 −1 1 | 2.1486 | 42.02 | 2 | 221.8 | 10.3 | 35.9 | 7.9 |
| 1 3 −4 | 2.0970 | 43.10 | 2 | 319.9 | 20.2 | 81.5 | 39.0 |
| −3 3 2 | 2.0864 | 43.33 | 2 | 77.3 | 1.2 | 35.4 | 7.3 |
| 1 4 1 | 2.0544 | 44.04 | 2 | 209.5 | 8.2 | 51.2 | 14.8 |
| 3 1 −4 | 2.0457 | 44.24 | 2 | 99.6 | 1.8 | 36.0 | 7.3 |
| 4 0 −3 | 2.0205 | 44.82 | 2 | 143.7 | 3.7 | 39.0 | 8.3 |
| 4 1 1 | 1.9992 | 45.32 | 2 | 148.8 | 3.9 | 44.4 | 10.6 |
| 2 −2 4 | 1.9852 | 45.66 | 2 | 125.3 | 2.7 | 40.5 | 8.7 |
| 2 2 3 | 1.9737 | 45.94 | 2 | 150.4 | 3.9 | 38.7 | 7.9 |
| 3 −4 1 | 1.9720 | 45.99 | 2 | 130.1 | 2.9 | 43.5 | 9.9 |
| 0 2 4 | 1.9708 | 46.01 | 2 | 155.2 | 4.1 | 42.1 | 9.3 |
| 3 2 2 | 1.9629 | 46.21 | 2 | 227.2 | 8.7 | 58.9 | 18.1 |
| 1 0 −5 | 1.9349 | 46.92 | 2 | 175.7 | 5.0 | 49.7 | 12.5 |
| 4 0 2 | 1.9189 | 47.34 | 2 | 190.1 | 5.8 | 42.5 | 9.0 |
| 0 0 5 | 1.9057 | 47.68 | 2 | 114.1 | 2.0 | 42.3 | 8.8 |
| 2 1 −5 | 1.8974 | 47.90 | 2 | 173.9 | 4.7 | 40.9 | 8.2 |
| 2 1 4 | 1.8470 | 49.30 | 2 | 169.2 | 4.2 | 49.9 | 11.6 |
| −4 3 2 | 1.8330 | 49.70 | 2 | 256.6 | 9.4 | 62.5 | 18.0 |
| 1 5 −2 | 1.8324 | 49.72 | 2 | 233.7 | 7.8 | 62.2 | 17.8 |
| 4 0 −4 | 1.8086 | 50.42 | 2 | 157.6 | 3.4 | 40.1 | 7.2 |
| 1 5 0 | 1.8034 | 50.57 | 2 | 228.2 | 7.1 | 63.1 | 17.8 |
| 4 −3 2 | 1.8009 | 50.65 | 2 | 144.2 | 2.8 | 44.5 | 8.8 |
| 0 1 5 | 1.7980 | 50.73 | 2 | 291.7 | 11.6 | 77.9 | 27.0 |
| 2 −5 2 | 1.7875 | 51.05 | 2 | 256.1 | 8.8 | 63.4 | 17.7 |
| 0 5 1 | 1.7852 | 51.12 | 2 | 182.0 | 4.4 | 52.0 | 11.9 |
| 4 3 −2 | 1.7778 | 51.35 | 2 | 239.8 | 7.6 | 57.4 | 14.3 |
| 5 1 −1 | 1.7762 | 51.40 | 2 | 209.7 | 5.8 | 62.6 | 17.0 |
| −2 5 1 | 1.7576 | 51.99 | 2 | 193.2 | 4.8 | 61.8 | 16.3 |
| 3 4 0 | 1.7527 | 52.14 | 2 | 154.2 | 3.0 | 42.8 | 7.8 |
| 4 −1 3 | 1.7453 | 52.38 | 2 | 155.7 | 3.1 | 45.1 | 8.6 |
| 3 −4 3 | 1.7320 | 52.81 | 2 | 281.4 | 9.8 | 53.6 | 12.0 |
| 4 −4 1 | 1.7297 | 52.89 | 2 | 150.6 | 2.8 | 50.2 | 10.5 |
| 4 −2 3 | 1.7252 | 53.04 | 2 | 242.2 | 7.2 | 55.5 | 12.7 |
| 4 2 −4 | 1.7187 | 53.26 | 2 | 128.4 | 2.0 | 41.0 | 6.9 |
| 2 −4 4 | 1.7163 | 53.34 | 2 | 156.0 | 3.0 | 56.2 | 12.9 |
| 2 2 4 | 1.6877 | 54.31 | 2 | 148.0 | 2.6 | 45.2 | 8.1 |
| −5 1 3 | 1.6858 | 54.38 | 2 | 263.6 | 8.1 | 57.8 | 13.3 |
| −1 5 2 | 1.6706 | 54.91 | 2 | 254.9 | 7.4 | 55.3 | 12.0 |
| −3 3 4 | 1.6559 | 55.45 | 2 | 248.8 | 6.9 | 51.7 | 10.3 |
| 5 2 −2 | 1.6556 | 55.46 | 2 | 269.1 | 8.1 | 67.2 | 17.4 |
| 0 2 5 | 1.6537 | 55.53 | 2 | 217.9 | 5.3 | 48.9 | 9.2 |
| 4 −3 3 | 1.6527 | 55.56 | 2 | 198.4 | 4.4 | 43.3 | 7.2 |
| 1 −5 4 | 1.6257 | 56.57 | 2 | 286.0 | 8.7 | 61.2 | 14.0 |
| 2 1 −6 | 1.6092 | 57.20 | 2 | 238.5 | 5.9 | 51.4 | 9.7 |
| 2 0 −6 | 1.5887 | 58.01 | 2 | 178.4 | 3.2 | 47.1 | 8.0 |
| 4 4 −2 | 1.5852 | 58.15 | 2 | 160.6 | 2.6 | 44.7 | 7.1 |
| 1 −2 6 | 1.5481 | 59.68 | 2 | 175.3 | 2.9 | 45.2 | 7.0 |
| 5 −4 0 | 1.5385 | 60.09 | 2 | 200.6 | 3.7 | 51.7 | 9.1 |
| 4 4 0 | 1.5376 | 60.13 | 2 | 203.3 | 3.8 | 45.9 | 7.1 |
| −1 5 3 | 1.5214 | 60.84 | 2 | 149.0 | 2.0 | 46.1 | 7.1 |
| 6 −2 0 | 1.4966 | 61.96 | 2 | 358.9 | 11.2 | 87.4 | 24.8 |
| 4 3 −5 | 1.4781 | 62.82 | 2 | 240.6 | 4.9 | 56.2 | 10.1 |
| 2 −2 6 | 1.4553 | 63.92 | 2 | 199.2 | 3.2 | 50.8 | 8.0 |
| 1 5 3 | 1.4327 | 65.05 | 2 | 229.6 | 4.1 | 53.1 | 8.5 |
| 2 −3 6 | 1.4217 | 65.61 | 2 | 196.4 | 2.9 | 52.1 | 8.1 |
| 4 5 0 | 1.3659 | 68.66 | 2 | 192.7 | 2.6 | 51.1 | 7.3 |

### Limits

As a test, six supercells were drawn from the harmonic phonons' own distribution of displacements, with zero-point motion. This is the rms force that the harmonic constants miss in them, as a share of the whole, at the first of 100, 300 and 600 K where it passes 40%. The test's supercell is smaller than the phonons', and has harmonic constants of its own. A large share need not shift an element's mean frequency much.

| T (K) | All atoms of F1 | Mg | Fe | Zn | Br | Ag | Ba |
| --- | --- | --- | --- | --- | --- | --- | --- |
| 300 | 36% | 35% | 27% | 39% | 34% | 65% | 36% |
| 600 | 64% | 44% | 38% | 51% | 62% | 96% | 52% |

Texture, absorption, anomalous scattering and diffuse scattering are left out. Each ordering is periodic, so lines that come only from its order would be weaker, broader or absent in a disordered sample. The neutron pattern is the nuclei's alone, with no magnetic lines. In F1 64% of the rms force at 600 K isn't harmonic, so its values at that temperature and above are rough. For Ag in F1 65% of the rms force isn't harmonic at 300 K, so that element's motion is rough from there. No separate long-range electric term is added to the phonons, so the splitting of longitudinal from transverse optical modes is missing at Γ and rough near it. Fluorescence from Fe would raise the background at this wavelength (copper Kα₁).

## Local structure and the atoms' vibrations of polymorph F1

The phonons here are calculated in the learned interatomic potential that was used for the structure search.

Total scattering and X-ray absorption fine structure see distances between atoms, blurred by vibration. Neighbours tend to move together, so the blur is less than their separate motions would give. For two atoms joined by the unit vector d, the mean square relative displacement is σ² = d·U₁·d + d·U₂·d − 2⟨(d·u₁)(d·u₂)⟩, where U is an atom's own mean square displacement and the last term is summed over all the phonons with their phases.

Polymorph F1's values are those of ordering F1-1 (P1, 27 atoms) alone. It stands for 97% of the weight at 300 K, which is its own and that of any other orderings that weren't calculated and are assigned to it. It is periodic, so disorder among the sites isn't included.

### Polymorph F1

The phonons are the learned potential's, from a supercell of 1242 atoms and a mesh of 8×8×8 wave vectors. Distances are those of its static structure, with no thermal expansion.

#### Near contacts

Each row is a set of contacts that symmetry makes equal, in the first shell of its two elements. Two elements are listed if their shortest distance is within 1.25 times the larger of their nearest-neighbour distances. A shell ends at the widest gap in their distances that begins within 1.35 times the shortest. σ² is in Å². The last column is the share of the two atoms' separate motion at 300 K that their moving together removes.

| Pair | Length (Å) | In the primitive cell | σ² at 20 K | σ² at 100 K | σ² at 200 K | σ² at 300 K | σ² at 450 K | σ² at 600 K | Correlation |
| --- | --- | --- | --- | --- | --- | --- | --- | --- | --- |
| Mg–Br | 2.548 | 1 | 0.0038 | 0.0042 | 0.0058 | 0.0079 | 0.0113 | 0.0148 | 86% |
| Mg–Br | 2.560 | 1 | 0.0037 | 0.0041 | 0.0057 | 0.0077 | 0.0110 | 0.0144 | 79% |
| Mg–Br | 2.580 | 1 | 0.0038 | 0.0044 | 0.0062 | 0.0085 | 0.0121 | 0.0159 | 76% |
| Mg–Br | 2.661 | 1 | 0.0045 | 0.0057 | 0.0087 | 0.0123 | 0.0178 | 0.0235 | 71% |
| Mg–Br | 2.668 | 1 | 0.0044 | 0.0057 | 0.0087 | 0.0121 | 0.0176 | 0.0232 | 67% |
| Mg–Br | 3.346 | 1 | 0.0089 | 0.0209 | 0.0390 | 0.0576 | 0.0859 | 0.1142 | −8% |
| Fe–Br | 2.305 | 1 | 0.0018 | 0.0019 | 0.0023 | 0.0030 | 0.0042 | 0.0055 | 92% |
| Fe–Br | 2.445 | 1 | 0.0023 | 0.0026 | 0.0037 | 0.0051 | 0.0073 | 0.0095 | 84% |
| Fe–Br | 2.481 | 1 | 0.0025 | 0.0031 | 0.0046 | 0.0064 | 0.0093 | 0.0122 | 81% |
| Fe–Br | 2.537 | 1 | 0.0027 | 0.0035 | 0.0054 | 0.0076 | 0.0110 | 0.0146 | 74% |
| Fe–Br | 2.569 | 1 | 0.0028 | 0.0037 | 0.0059 | 0.0084 | 0.0123 | 0.0162 | 74% |
| Zn–Br | 2.394 | 1 | 0.0021 | 0.0024 | 0.0035 | 0.0048 | 0.0068 | 0.0090 | 84% |
| Zn–Br | 2.421 | 1 | 0.0023 | 0.0026 | 0.0038 | 0.0053 | 0.0077 | 0.0101 | 87% |
| Zn–Br | 2.454 | 1 | 0.0025 | 0.0030 | 0.0045 | 0.0064 | 0.0092 | 0.0122 | 82% |
| Zn–Br | 2.469 | 1 | 0.0027 | 0.0036 | 0.0057 | 0.0081 | 0.0118 | 0.0156 | 85% |
| Ag–Br | 2.574 | 1 | 0.0023 | 0.0031 | 0.0050 | 0.0071 | 0.0104 | 0.0138 | 86% |
| Ag–Br | 2.590 | 1 | 0.0023 | 0.0033 | 0.0054 | 0.0077 | 0.0113 | 0.0150 | 84% |
| Ba–Br | 3.149 | 1 | 0.0026 | 0.0039 | 0.0066 | 0.0096 | 0.0142 | 0.0188 | 74% |
| Ba–Br | 3.159 | 1 | 0.0027 | 0.0040 | 0.0068 | 0.0099 | 0.0146 | 0.0194 | 77% |
| Ba–Br | 3.175 | 1 | 0.0028 | 0.0044 | 0.0078 | 0.0113 | 0.0168 | 0.0223 | 72% |
| Ba–Br | 3.189 | 1 | 0.0027 | 0.0040 | 0.0070 | 0.0101 | 0.0149 | 0.0198 | 69% |
| Ba–Br | 3.194 | 1 | 0.0029 | 0.0046 | 0.0080 | 0.0117 | 0.0173 | 0.0230 | 71% |
| Ba–Br | 3.216 | 1 | 0.0029 | 0.0046 | 0.0081 | 0.0117 | 0.0174 | 0.0231 | 69% |
| Ba–Br | 3.222 | 1 | 0.0028 | 0.0044 | 0.0077 | 0.0111 | 0.0165 | 0.0219 | 68% |
| Ba–Br | 3.260 | 1 | 0.0030 | 0.0049 | 0.0086 | 0.0126 | 0.0187 | 0.0248 | 69% |
| Ba–Br | 3.268 | 1 | 0.0032 | 0.0054 | 0.0097 | 0.0142 | 0.0210 | 0.0280 | 68% |
| Ba–Br | 3.272 | 1 | 0.0030 | 0.0049 | 0.0087 | 0.0127 | 0.0188 | 0.0249 | 66% |
| Ba–Br | 3.273 | 1 | 0.0034 | 0.0062 | 0.0112 | 0.0165 | 0.0245 | 0.0326 | 68% |
| Ba–Br | 3.274 | 1 | 0.0035 | 0.0063 | 0.0115 | 0.0169 | 0.0252 | 0.0334 | 70% |
| Ba–Br | 3.288 | 1 | 0.0033 | 0.0056 | 0.0101 | 0.0148 | 0.0220 | 0.0292 | 55% |
| Ba–Br | 3.291 | 1 | 0.0032 | 0.0054 | 0.0096 | 0.0141 | 0.0209 | 0.0278 | 66% |
| Ba–Br | 3.318 | 1 | 0.0034 | 0.0060 | 0.0109 | 0.0161 | 0.0239 | 0.0317 | 55% |
| Ba–Br | 3.320 | 1 | 0.0033 | 0.0060 | 0.0108 | 0.0159 | 0.0236 | 0.0313 | 70% |
| Ba–Br | 3.321 | 1 | 0.0037 | 0.0070 | 0.0128 | 0.0189 | 0.0282 | 0.0375 | 63% |
| Ba–Br | 3.323 | 1 | 0.0034 | 0.0060 | 0.0109 | 0.0161 | 0.0239 | 0.0317 | 53% |
| Ba–Br | 3.326 | 1 | 0.0036 | 0.0064 | 0.0116 | 0.0170 | 0.0253 | 0.0336 | 55% |
| Ba–Br | 3.328 | 1 | 0.0034 | 0.0062 | 0.0112 | 0.0165 | 0.0245 | 0.0325 | 56% |
| Ba–Br | 3.328 | 1 | 0.0034 | 0.0060 | 0.0108 | 0.0159 | 0.0237 | 0.0315 | 55% |
| Ba–Br | 3.331 | 1 | 0.0036 | 0.0068 | 0.0124 | 0.0183 | 0.0273 | 0.0363 | 66% |
| Ba–Br | 3.336 | 1 | 0.0035 | 0.0063 | 0.0114 | 0.0168 | 0.0249 | 0.0331 | 61% |
| Ba–Br | 3.338 | 1 | 0.0036 | 0.0067 | 0.0122 | 0.0180 | 0.0268 | 0.0357 | 58% |
| Ba–Br | 3.378 | 1 | 0.0038 | 0.0075 | 0.0139 | 0.0205 | 0.0306 | 0.0407 | 56% |
| Ba–Br | 3.396 | 1 | 0.0038 | 0.0072 | 0.0133 | 0.0197 | 0.0293 | 0.0390 | 48% |
| Ba–Br | 3.403 | 1 | 0.0039 | 0.0077 | 0.0142 | 0.0210 | 0.0312 | 0.0416 | 42% |
| Ba–Br | 3.416 | 1 | 0.0044 | 0.0097 | 0.0182 | 0.0270 | 0.0403 | 0.0537 | 31% |
| Ba–Br | 3.429 | 1 | 0.0043 | 0.0087 | 0.0163 | 0.0241 | 0.0359 | 0.0478 | 47% |
| Ba–Br | 3.438 | 1 | 0.0045 | 0.0097 | 0.0183 | 0.0271 | 0.0404 | 0.0538 | 42% |
| Ba–Br | 3.455 | 1 | 0.0041 | 0.0084 | 0.0156 | 0.0231 | 0.0344 | 0.0458 | 37% |
| Ba–Br | 3.462 | 1 | 0.0044 | 0.0096 | 0.0181 | 0.0269 | 0.0401 | 0.0534 | 32% |
| Ba–Br | 3.474 | 1 | 0.0046 | 0.0101 | 0.0190 | 0.0282 | 0.0421 | 0.0560 | 30% |
| Ba–Br | 3.475 | 1 | 0.0044 | 0.0096 | 0.0180 | 0.0267 | 0.0398 | 0.0530 | 34% |
| Ba–Br | 3.489 | 1 | 0.0044 | 0.0100 | 0.0189 | 0.0281 | 0.0419 | 0.0558 | 31% |
| Ba–Br | 3.514 | 1 | 0.0054 | 0.0137 | 0.0263 | 0.0391 | 0.0584 | 0.0778 | 32% |
| Ba–Br | 3.518 | 1 | 0.0052 | 0.0127 | 0.0242 | 0.0359 | 0.0537 | 0.0715 | 30% |
| Ba–Br | 3.547 | 1 | 0.0050 | 0.0122 | 0.0232 | 0.0345 | 0.0515 | 0.0686 | 26% |
| Ba–Br | 3.565 | 1 | 0.0051 | 0.0127 | 0.0242 | 0.0360 | 0.0538 | 0.0717 | 19% |
| Ba–Br | 3.565 | 1 | 0.0049 | 0.0125 | 0.0238 | 0.0354 | 0.0529 | 0.0705 | 23% |
| Ba–Br | 3.577 | 1 | 0.0054 | 0.0137 | 0.0261 | 0.0389 | 0.0581 | 0.0774 | 21% |
| Ba–Br | 3.580 | 1 | 0.0050 | 0.0130 | 0.0248 | 0.0369 | 0.0551 | 0.0733 | 25% |
| Ba–Br | 3.633 | 1 | 0.0057 | 0.0150 | 0.0289 | 0.0430 | 0.0643 | 0.0856 | 14% |
| Ba–Br | 3.691 | 1 | 0.0068 | 0.0198 | 0.0385 | 0.0574 | 0.0858 | 0.1143 | 11% |
| Ba–Br | 3.996 | 1 | 0.0089 | 0.0299 | 0.0587 | 0.0877 | 0.1313 | 0.1750 | −22% |
| Ba–Br | 4.070 | 1 | 0.0077 | 0.0247 | 0.0483 | 0.0721 | 0.1080 | 0.1439 | −21% |
| Ba–Br | 4.152 | 1 | 0.0079 | 0.0253 | 0.0494 | 0.0738 | 0.1104 | 0.1471 | −16% |

Where a shell is narrow, a measurement sees its thermal σ² and the static variance of its lengths added together. By kind, and split at any gap of over 0.2 Å, these are:

| Pair | Contacts in the primitive cell | Mean length (Å) | Static variance (Å²) | Thermal σ² at 20 K (Å²) | At 300 K | Range of lengths (Å) | Range of σ² at 300 K |
| --- | --- | --- | --- | --- | --- | --- | --- |
| Mg–Br from 2.55 Å | 5 | 2.603 | 0.0026 | 0.0040 | 0.0097 | 2.548 to 2.668 | 0.0077 to 0.0123 |
| Mg–Br from 3.35 Å | 1 | 3.346 | 0.0000 | 0.0089 | 0.0576 | 3.346 to 3.346 | 0.0576 to 0.0576 |
| Fe–Br | 5 | 2.467 | 0.0084 | 0.0024 | 0.0061 | 2.305 to 2.569 | 0.0030 to 0.0084 |
| Zn–Br | 4 | 2.434 | 0.0008 | 0.0024 | 0.0061 | 2.394 to 2.469 | 0.0048 to 0.0081 |
| Ag–Br | 2 | 2.582 | 0.0001 | 0.0023 | 0.0074 | 2.574 to 2.590 | 0.0071 to 0.0077 |
| Ba–Br from 3.15 Å | 44 | 3.375 | 0.0181 | 0.0039 | 0.0222 | 3.149 to 3.691 | 0.0096 to 0.0574 |
| Ba–Br from 4.00 Å | 3 | 4.073 | 0.0041 | 0.0082 | 0.0779 | 3.996 to 4.152 | 0.0721 to 0.0877 |

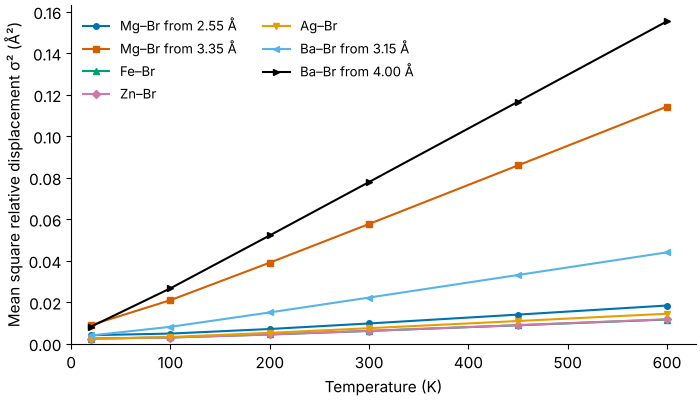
The mean σ² of each kind of near contact in F1. A stiff bond has a small value that rises slowly.

#### Pair distribution

Every pair within 13.5 Å adds a Gaussian of variance σ² at its distance. With ρᵢⱼ(r) the pairs of two elements per Å and per atom, each counted from both of its atoms, ρ the atoms per Å³ and w an element's weight, G(r) = Σ wᵢ·wⱼ·ρᵢⱼ(r)/(⟨w⟩²·r) − 4πr·ρ. Here ρ = 1/30.499. For X-rays w is taken as the atomic number, and for neutrons it is the natural element's scattering length in pymatgen's table. At 300 K, in 1/Å²:

| r (Å) | X-rays | neutrons |
| --- | --- | --- |
| 1.20 | −0.49 | −0.49 |
| 1.30 | −0.54 | −0.54 |
| 1.40 | −0.58 | −0.58 |
| 1.50 | −0.62 | −0.62 |
| 1.60 | −0.66 | −0.66 |
| 1.70 | −0.70 | −0.70 |
| 1.80 | −0.74 | −0.74 |
| 1.90 | −0.78 | −0.78 |
| 2.00 | −0.82 | −0.82 |
| 2.10 | −0.86 | −0.86 |
| 2.20 | −0.87 | −0.83 |
| 2.30 | −0.64 | −0.36 |
| 2.40 | −0.28 | 0.20 |
| 2.50 | −0.10 | 0.61 |
| 2.60 | −0.35 | 0.17 |
| 2.70 | −0.80 | −0.59 |
| 2.80 | −1.02 | −0.97 |
| 2.90 | −1.04 | −1.06 |
| 3.00 | −0.78 | −0.91 |
| 3.10 | 0.11 | −0.37 |
| 3.20 | 1.31 | 0.40 |
| 3.30 | 1.91 | 0.90 |
| 3.40 | 1.81 | 1.08 |
| 3.50 | 1.53 | 1.25 |
| 3.60 | 1.44 | 1.58 |
| 3.70 | 1.34 | 1.76 |
| 3.80 | 0.99 | 1.49 |
| 3.90 | 0.51 | 0.94 |
| 4.00 | 0.10 | 0.42 |
| 4.10 | −0.14 | 0.07 |
| 4.20 | −0.30 | −0.15 |
| 4.30 | −0.43 | −0.30 |
| 4.40 | −0.51 | −0.38 |
| 4.50 | −0.56 | −0.43 |
| 4.60 | −0.62 | −0.51 |
| 4.70 | −0.70 | −0.62 |
| 4.80 | −0.73 | −0.70 |
| 4.90 | −0.70 | −0.75 |
| 5.00 | −0.65 | −0.79 |
| 5.10 | −0.59 | −0.79 |
| 5.20 | −0.51 | −0.77 |
| 5.30 | −0.43 | −0.71 |
| 5.40 | −0.34 | −0.61 |
| 5.50 | −0.27 | −0.45 |
| 5.60 | −0.16 | −0.25 |
| 5.70 | 0.01 | −0.01 |
| 5.80 | 0.21 | 0.21 |
| 5.90 | 0.36 | 0.39 |
| 6.00 | 0.45 | 0.51 |
| 6.10 | 0.49 | 0.58 |
| 6.20 | 0.51 | 0.59 |
| 6.30 | 0.50 | 0.52 |
| 6.40 | 0.45 | 0.41 |
| 6.50 | 0.40 | 0.30 |
| 6.60 | 0.41 | 0.24 |
| 6.70 | 0.49 | 0.27 |
| 6.80 | 0.59 | 0.36 |
| 6.90 | 0.64 | 0.47 |
| 7.00 | 0.60 | 0.52 |
| 7.10 | 0.43 | 0.47 |
| 7.20 | 0.20 | 0.32 |
| 7.30 | −0.05 | 0.14 |
| 7.40 | −0.28 | −0.03 |
| 7.50 | −0.46 | −0.16 |
| 7.60 | −0.59 | −0.25 |
| 7.70 | −0.69 | −0.32 |
| 7.80 | −0.73 | −0.38 |
| 7.90 | −0.73 | −0.44 |
| 8.00 | −0.71 | −0.52 |

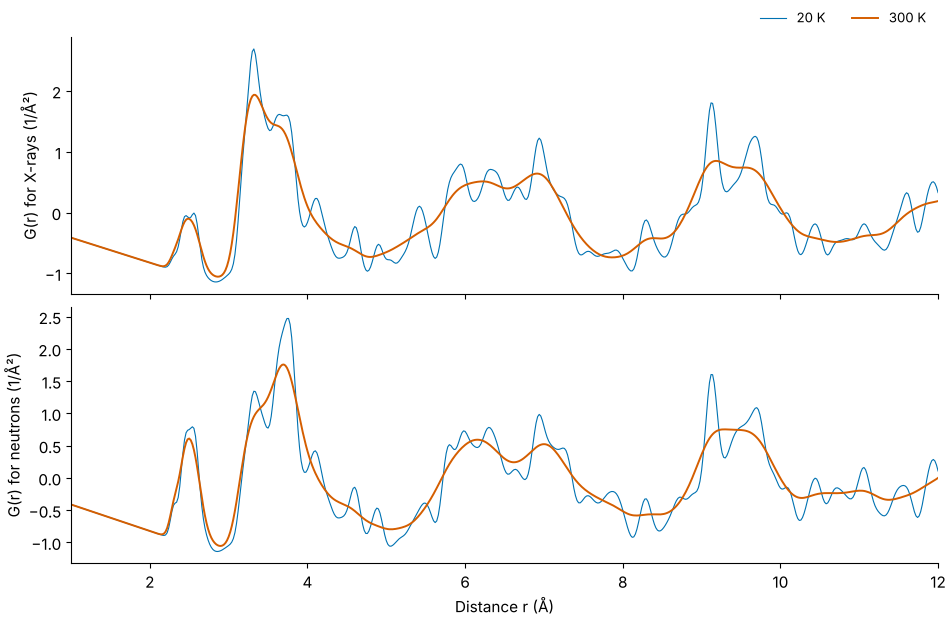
The reduced pair distribution function of F1 at 20 and 300 K, weighted for X-rays and for neutrons. The peaks' widths come from harmonic vibration alone, with no instrument's blur.

#### Kinetic energies and isotopes

An atom's kinetic energy K is half of its share of every mode's energy, and its mean force constant is its mass times its mean square angular frequency. K exceeds the classical 3kT/2 by an amount that, when hot, goes as the force constant over the mass, so among one element's sites the stiffest draws the heavy isotopes most. Modes too soft to count elsewhere are given their classical energy here. For a nominal isotope one unit heavier than the element's mean mass m, whether or not it has one, ln β = (K/kT − 3/2)/(m + 1), to first order in the mass. For the first site below at 300 K that is (42.897/25.852 − 1.5)/(24.30 + 1) = 6.30×10⁻³. Between two phases at equilibrium the difference of their 1000 ln β is the vibrational part of the fractionation, per thousand. In the heaviest elements the nucleus's size matters more.

| Element | Atoms | Nearest neighbour (Å) | K at 20 K (meV) | K at 300 K | K at 600 K | Force constant (N/m) | 1000 ln β at 300 K | At 600 K |
| --- | --- | --- | --- | --- | --- | --- | --- | --- |
| Mg | 1 | 2.548 | 21.279 | 42.897 | 79.654 | 81 | 6.30 | 1.60 |
| Fe | 1 | 2.305 | 18.394 | 42.134 | 79.265 | 152 | 2.28 | 0.58 |
| Zn | 1 | 2.394 | 13.561 | 40.728 | 78.543 | 103 | 1.14 | 0.29 |
| Br | 1 | 2.445 | 9.995 | 39.872 | 78.108 | 70 | 0.52 | 0.13 |
| Br | 1 | 2.574 | 9.122 | 39.622 | 77.980 | 54 | 0.40 | 0.10 |
| Br | 1 | 2.421 | 9.618 | 39.747 | 78.044 | 62 | 0.46 | 0.12 |
| Br | 1 | 2.454 | 9.439 | 39.702 | 78.021 | 59 | 0.44 | 0.11 |
| Br | 1 | 3.189 | 9.506 | 39.619 | 77.978 | 54 | 0.40 | 0.10 |
| Br | 1 | 2.580 | 9.273 | 39.637 | 77.989 | 55 | 0.41 | 0.10 |
| Br | 1 | 2.548 | 9.796 | 39.819 | 78.081 | 67 | 0.50 | 0.13 |
| Br | 1 | 3.015 | 7.803 | 39.332 | 77.834 | 35 | 0.26 | 0.07 |
| Br | 1 | 2.305 | 9.373 | 39.965 | 78.160 | 77 | 0.57 | 0.14 |
| Br | 1 | 3.175 | 7.887 | 39.379 | 77.857 | 38 | 0.29 | 0.07 |
| Br | 1 | 2.569 | 10.183 | 39.819 | 78.080 | 67 | 0.50 | 0.13 |
| Br | 1 | 2.537 | 9.943 | 39.752 | 78.046 | 62 | 0.47 | 0.12 |
| Br | 1 | 2.560 | 9.669 | 39.722 | 78.032 | 60 | 0.45 | 0.11 |
| Br | 1 | 2.394 | 9.829 | 39.796 | 78.069 | 65 | 0.49 | 0.12 |
| Br | 1 | 2.469 | 10.528 | 39.884 | 78.113 | 71 | 0.53 | 0.13 |
| Br | 1 | 2.661 | 8.950 | 39.537 | 77.937 | 48 | 0.36 | 0.09 |
| Br | 1 | 3.149 | 9.577 | 39.658 | 77.998 | 56 | 0.42 | 0.11 |
| Br | 1 | 2.481 | 9.113 | 39.662 | 78.002 | 57 | 0.42 | 0.11 |
| Ag | 1 | 2.574 | 6.412 | 39.356 | 77.848 | 50 | 0.21 | 0.05 |
| Ba | 1 | 3.159 | 6.989 | 39.266 | 77.801 | 53 | 0.14 | 0.03 |
| Ba | 1 | 3.189 | 7.616 | 39.354 | 77.845 | 63 | 0.16 | 0.04 |
| Ba | 1 | 3.194 | 7.151 | 39.278 | 77.807 | 55 | 0.14 | 0.04 |
| Ba | 1 | 3.149 | 7.607 | 39.357 | 77.847 | 63 | 0.16 | 0.04 |
| Ba | 1 | 3.288 | 7.146 | 39.261 | 77.798 | 53 | 0.14 | 0.03 |

### Limits

As a test, six supercells were drawn from the harmonic phonons' own distribution of displacements, with zero-point motion. This is the rms force that the harmonic constants miss in them, as a share of the whole, at the first of 100, 300 and 600 K where it passes 40%. The test's supercell is smaller than the phonons', and has harmonic constants of its own. A large share need not shift an element's mean frequency much.

| T (K) | All atoms of F1 | Mg | Fe | Zn | Br | Ag | Ba |
| --- | --- | --- | --- | --- | --- | --- | --- |
| 300 | 36% | 35% | 27% | 39% | 34% | 65% | 36% |
| 600 | 64% | 44% | 38% | 51% | 62% | 96% | 52% |

The motion is harmonic, so the peaks are symmetric. These values have no error bar of their own. The potential has no spins, so magnetic order, its heat capacity and its coupling to the lattice are left out. In F1 64% of the rms force at 600 K isn't harmonic, so its values at that temperature and above are rough. For Ag in F1 65% of the rms force isn't harmonic at 300 K, so that element's motion is rough from there. No separate long-range electric term is added to the phonons, so the splitting of longitudinal from transverse optical modes is missing at Γ and rough near it.

## Optical properties of Ba5MgZnFeAgBr18 in polymorph F1

Values are for ordering F3-1 (P1) alone. It stands for 97% of this polymorph's weight at 300 K, which includes any orderings that have no DFT of their own or relax to nearly the same structure.

#### Set-up

The cell has 27 atoms, and these vectors in Å, which fix the axes x, y and z and all fractional coordinates: a₁ = (9.1759, -0.0241, -0.0067); a₂ = (-0.9349, 9.5969, -0.0161); a₃ = (-1.4660, -1.9188, 9.4691). The ground state is that of r²SCAN+rVV10 in VASP, at 600 eV on a 3×3×3 mesh, with 225 valence electrons. A Hubbard U − J of 2.4 eV on the d shell of Fe is added, as calculated in VASP for this composition, chosen within the range tried to match HSE06's moment, and the structure is kept as it was relaxed, without a U and with the relaxation's own spins. The spins are parallel, as in the relaxation, which need not be the lowest order.

```
       N       E                     dE             d eps       ncg     rms          rms(c)
DAV:   1     0.303634695471E+04    0.30363E+04   -0.94249E+04 10275   0.177E+03
DAV:   2     0.248267135093E+03   -0.27881E+04   -0.26929E+04 12660   0.664E+02
DAV:   3    -0.436819644927E+03   -0.68509E+03   -0.65887E+03 15780   0.318E+02
DAV:   4    -0.523752975890E+03   -0.86933E+02   -0.83225E+02 16755   0.146E+02
DAV:   5    -0.531177695499E+03   -0.74247E+01   -0.71045E+01 16380   0.400E+01
DAV:   6    -0.532020769847E+03   -0.84307E+00   -0.81666E+00 16140   0.102E+01    0.226E+01
DAV:   7    -0.468642981075E+03    0.63378E+02   -0.52155E+01 14970   0.878E+01    0.118E+01
DAV:   8    -0.466986591319E+03    0.16564E+01   -0.91730E+00 16395   0.502E+01    0.868E+00
DAV:   9    -0.466719340859E+03    0.26725E+00   -0.18735E+00 15615   0.630E+00    0.767E+00
DAV:  10    -0.466472964643E+03    0.24638E+00   -0.20145E+00 14520   0.153E+01    0.339E+00
DAV:  11    -0.466586770220E+03   -0.11381E+00   -0.69322E-01 16305   0.981E+00    0.206E+00
DAV:  12    -0.466569817239E+03    0.16953E-01   -0.65939E-02 15690   0.316E+00    0.148E+00
DAV:  13    -0.466571230582E+03   -0.14133E-02   -0.31371E-02 14655   0.113E+00    0.766E-01
DAV:  14    -0.466574452946E+03   -0.32224E-02   -0.12036E-02 15885   0.177E+00    0.318E-01
DAV:  15    -0.466575555492E+03   -0.11025E-02   -0.65326E-03 14790   0.610E-01    0.142E-01
DAV:  16    -0.466575440407E+03    0.11508E-03   -0.13819E-03 15525   0.375E-01    0.641E-02
DAV:  17    -0.466575472793E+03   -0.32385E-04   -0.16667E-04 15495   0.795E-02    0.573E-02
DAV:  18    -0.466575499086E+03   -0.26293E-04   -0.35250E-05 10380   0.603E-02    0.262E-02
DAV:  19    -0.466575502239E+03   -0.31532E-05   -0.28339E-05  9375   0.455E-02
   1 F= -.46657550E+03 E0= -.46657550E+03  d E =-.357744E-15  mag=     4.9999
```

Its density was then held while many empty bands were found on other meshes. ε₂ is the sum of the squared dipoles of all the vertical transitions at each energy, broadened by Gaussians of 0.1 eV, since tetrahedra need too much memory in so large a cell. This treats electrons and holes as independent, so it has no excitons, no local fields and no transitions that need a phonon. These are the optical run's main settings.

```
ENCUT = 600
NBANDS = 352
ISMEAR = 0
SIGMA = 0.1
ISPIN = 2
LDAU = True
LDAUL = -1 2 -1 -1 -1 -1
LDAUU = 0.0 2.4 0.0 0.0 0.0 0.0
METAGGA = R2SCAN
LUSE_VDW = True
BPARAM = 11.95
CPARAM = 0.0093
ICHARG = 11
LOPTICS = True
OMEGAMAX = 120
NEDOS = 12001
CSHIFT = 1e-06
```

#### Convergence

On the 2×2×2 mesh VASP's real part begins with the static tensor:

```
  frequency dependent      REAL DIELECTRIC FUNCTION (independent particle, no local field effects) density-density
     E(ev)        X           Y           Z
    0.000000    4.066390    3.996070    4.012694
```

On the 3×3×3 mesh VASP's real part begins with the static tensor:

```
  frequency dependent      REAL DIELECTRIC FUNCTION (independent particle, no local field effects) density-density
     E(ev)        X           Y           Z
    0.000000    4.057454    3.987392    4.007250
```

| Mesh | Distinct points | Bands | Complete to (eV) | Least direct gap (eV) | ε₁(0) along x | Along y | Along z | Mean |
| --- | --- | --- | --- | --- | --- | --- | --- | --- |
| 2×2×2 | 8 | 360 | 22.01 | 1.382 | 4.066 | 3.996 | 4.012 | 4.025 |
| 3×3×3 | 14 | 360 | 22.1 | 1.403 | 4.057 | 3.987 | 4.007 | 4.017 |

A run is complete up to its top band's lowest level, measured from the valence top. VASP rounds the number of bands up to suit its processors, so two meshes can have unlike numbers. The finer mesh is the one used from here on. As a check, the static limit was also summed directly from the dipoles at the mesh's points, as ε = 1 + (8π e²/V) Σ w r²/ΔE, where r² is the squared dipole as a mean over x, y and z, with e² = 14.400 eV Å, V = 833.24 Å³ and w each point's weight with its spins. That gives 4.017, against 4.017 from VASP. Up to 20 eV, where both runs are complete, this sum is 3.958 on the coarser mesh and 3.950 on the finer. The table shows how this sum and the oscillator strengths build up with the transitions' energy.

| Up to (eV) | ε₁(0) so far | Electrons' worth of strength |
| --- | --- | --- |
| 2 | 1.024 | 0.03 |
| 3 | 1.220 | 0.77 |
| 4 | 1.301 | 1.33 |
| 5 | 1.377 | 2.32 |
| 6 | 1.592 | 6.37 |
| 7 | 2.081 | 18.99 |
| 8 | 2.528 | 34.08 |
| 9 | 2.833 | 47.34 |
| 10 | 3.090 | 61.35 |
| 12 | 3.421 | 84.95 |
| 14 | 3.625 | 105.58 |
| 16 | 3.727 | 119.21 |
| 18 | 3.857 | 142.50 |
| 20 | 3.950 | 162.24 |
| 22 | 3.984 | 171.17 |
| 24 | 4.001 | 176.67 |
| 26 | 4.008 | 179.32 |
| 28 | 4.011 | 180.57 |
| 30 | 4.013 | 181.52 |
| all | 4.017 | 185.66 |

A complete set of bands would give about the cell's 225 electrons, so 39 are missing, all in transitions above 22.1 eV. One electron's strength at the energy ΔE adds (4π e² ħ²/mV)/ΔE² = 1.65 eV²/ΔE² to the static permittivity. So the permittivity here is too low, by at most 39 × 1.65/22.1² = 0.13, and by less as far as those transitions lie higher.

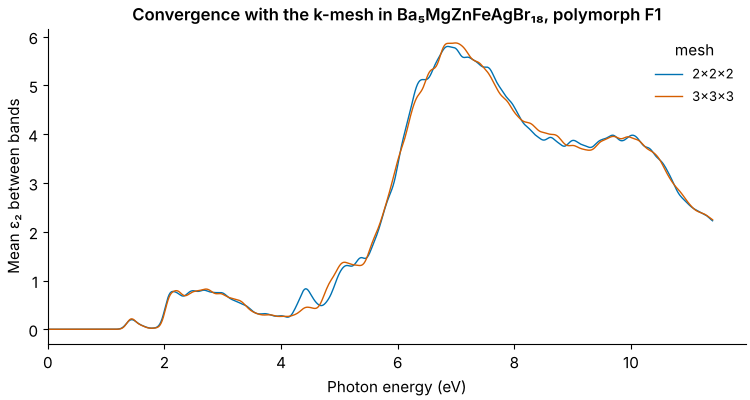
The mean ε₂ of transitions between bands on each k-mesh, as calculated, with no shift and no further smoothing.

#### The gap

The band edges were sought on the finer mesh and in a further run at the held density, at Γ and at the points where the band edges lay without a U. These are VASP's levels in eV round the gap, where the edges and the least direct gap lie.

```
 spin component 1
 k-point     2 :      -0.5000    0.0000    0.0000
  band No.  band energies     occupation
    114       0.8747      1.00000
    115       1.4256      1.00000
    116       5.7519      0.00000
    117       5.8065      0.00000
 spin component 2
 k-point    12 :       0.0000   -0.3333    0.3333
  band No.  band energies     occupation
    109       0.7731      1.00000
    110       1.3184      1.00000
    111       2.7832      0.00000
    112       2.8465      0.00000
 spin component 2
 k-point     1 :      -0.3333   -0.3333    0.3333
  band No.  band energies     occupation
    109       0.7824      1.00000
    110       1.3898      1.00000
    111       2.7924      0.00000
    112       2.8430      0.00000
```

So r²SCAN+rVV10+U has the valence top at (-0.5, 0, 0), spin 1 and the conduction bottom at (0, -0.333, 0.333), spin 2, and its gap is 2.7832 − 1.4256 = 1.358 eV. The least direct gap is 1.403 eV, at (-0.333, -0.333, 0.333), spin 2.

A semilocal functional tends to make gaps too narrow, so the levels were calculated again in the hybrid HSE06, with no U. A gap needs fewer k-points than a spectrum does. It was run at 500 eV on a 2×2×2 mesh, with the points where the band edges lay without a U added at no weight where the mesh lacks them. r²SCAN+U was run first with the same settings and no rVV10, to give the starting orbitals and a gap to compare with.

```
 spin component 1
 k-point     1 :       0.0000    0.0000    0.0000
  band No.  band energies     occupation
    114       0.9134      1.00000
    115       1.3478      1.00000
    116       5.2278      0.00000
    117       5.8241      0.00000
 k-point     2 :       0.5000    0.0000    0.0000
  band No.  band energies     occupation
    114       0.8846      1.00000
    115       1.4354      1.00000
    116       5.7961      0.00000
    117       5.8596      0.00000
 k-point     3 :       0.0000    0.5000    0.0000
  band No.  band energies     occupation
    114       0.8099      1.00000
    115       1.3711      1.00000
    116       5.6835      0.00000
    117       5.9140      0.00000
 k-point     4 :       0.5000    0.5000    0.0000
  band No.  band energies     occupation
    114       0.7860      1.00000
    115       1.4300      1.00000
    116       5.9308      0.00000
    117       5.9889      0.00000
 k-point     5 :       0.0000    0.0000    0.5000
  band No.  band energies     occupation
    114       0.8888      1.00000
    115       1.3349      1.00000
    116       5.6181      0.00000
    117       5.8508      0.00000
 k-point     6 :       0.5000    0.0000    0.5000
  band No.  band energies     occupation
    114       0.8744      1.00000
    115       1.4209      1.00000
    116       5.8335      0.00000
    117       5.9800      0.00000
 k-point     7 :       0.0000    0.5000    0.5000
  band No.  band energies     occupation
    114       0.7636      1.00000
    115       1.3312      1.00000
    116       5.6548      0.00000
    117       5.8598      0.00000
 k-point     8 :       0.5000    0.5000    0.5000
  band No.  band energies     occupation
    114       0.8205      1.00000
    115       1.4115      1.00000
    116       5.8587      0.00000
    117       5.9791      0.00000
 spin component 2
 k-point     1 :       0.0000    0.0000    0.0000
  band No.  band energies     occupation
    109       0.8387      1.00000
    110       1.3348      1.00000
    111       2.8232      0.00000
    112       2.8803      0.00000
 k-point     2 :       0.5000    0.0000    0.0000
  band No.  band energies     occupation
    109       0.8018      1.00000
    110       1.4129      1.00000
    111       2.8250      0.00000
    112       2.8674      0.00000
 k-point     3 :       0.0000    0.5000    0.0000
  band No.  band energies     occupation
    109       0.7771      1.00000
    110       1.3588      1.00000
    111       2.8162      0.00000
    112       2.8498      0.00000
 k-point     4 :       0.5000    0.5000    0.0000
  band No.  band energies     occupation
    109       0.7703      1.00000
    110       1.4057      1.00000
    111       2.8120      0.00000
    112       2.8418      0.00000
 k-point     5 :       0.0000    0.0000    0.5000
  band No.  band energies     occupation
    109       0.7821      1.00000
    110       1.3208      1.00000
    111       2.7957      0.00000
    112       2.8821      0.00000
 k-point     6 :       0.5000    0.0000    0.5000
  band No.  band energies     occupation
    109       0.8168      1.00000
    110       1.4107      1.00000
    111       2.8034      0.00000
    112       2.8783      0.00000
 k-point     7 :       0.0000    0.5000    0.5000
  band No.  band energies     occupation
    109       0.7646      1.00000
    110       1.3308      1.00000
    111       2.7849      0.00000
    112       2.8511      0.00000
 k-point     8 :       0.5000    0.5000    0.5000
  band No.  band energies     occupation
    109       0.7994      1.00000
    110       1.4129      1.00000
    111       2.7955      0.00000
    112       2.8441      0.00000
```

Its gap is 2.7849 − 1.4354 = 1.349 eV, and its least direct gap among these few points 1.383 eV. The hybrid then took these settings and cycles.

```
ENCUT = 500
NBANDS = 135
ISPIN = 2
GGA = PE
LHFCALC = True
HFSCREEN = 0.20787
PRECFOCK = Fast
```

```
       N       E                     dE             d eps       ncg     rms          rms(c)
DAV:   1    -0.120502643243E+03   -0.12050E+03   -0.51798E+00  6975   0.197E+01    0.283E+00
DAV:   2    -0.120553930493E+03   -0.51287E-01   -0.39182E-01  7365   0.378E+00    0.223E+00
DAV:   3    -0.120551753041E+03    0.21775E-02   -0.21565E-02  7725   0.158E+00    0.167E+00
DAV:   4    -0.120549359446E+03    0.23936E-02   -0.92297E-03  7275   0.893E-01    0.124E+00
DAV:   5    -0.120549195622E+03    0.16382E-03   -0.29387E-03  4920   0.442E-01    0.930E-01
DAV:   6    -0.120549440300E+03   -0.24468E-03   -0.21346E-03  4470   0.344E-01    0.699E-01
DAV:   7    -0.120549625724E+03   -0.18542E-03   -0.66388E-04  3705   0.282E-01
   1 F= -.12054963E+03 E0= -.12054963E+03  d E =-.137901E-18  mag=     5.0000
```

These are its levels at every point that was run.

```
 spin component 1
 k-point     1 :       0.0000    0.0000    0.0000
  band No.  band energies     occupation
    114       0.4487      1.00000
    115       0.7614      1.00000
    116       5.3668      0.00000
    117       6.0856      0.00000
 k-point     2 :       0.5000    0.0000    0.0000
  band No.  band energies     occupation
    114       0.4175      1.00000
    115       0.8600      1.00000
    116       6.0369      0.00000
    117       6.0942      0.00000
 k-point     3 :       0.0000    0.5000    0.0000
  band No.  band energies     occupation
    114       0.3283      1.00000
    115       0.7871      1.00000
    116       5.9578      0.00000
    117       6.1860      0.00000
 k-point     4 :       0.5000    0.5000    0.0000
  band No.  band energies     occupation
    114       0.3051      1.00000
    115       0.8552      1.00000
    116       6.1854      0.00000
    117       6.2803      0.00000
 k-point     5 :       0.0000    0.0000    0.5000
  band No.  band energies     occupation
    114       0.4146      1.00000
    115       0.7569      1.00000
    116       5.8845      0.00000
    117       6.0952      0.00000
 k-point     6 :       0.5000    0.0000    0.5000
  band No.  band energies     occupation
    114       0.3934      1.00000
    115       0.8488      1.00000
    116       6.1157      0.00000
    117       6.2369      0.00000
 k-point     7 :       0.0000    0.5000    0.5000
  band No.  band energies     occupation
    114       0.2938      1.00000
    115       0.7418      1.00000
    116       5.9290      0.00000
    117       6.1122      0.00000
 k-point     8 :       0.5000    0.5000    0.5000
  band No.  band energies     occupation
    114       0.3413      1.00000
    115       0.8354      1.00000
    116       6.1370      0.00000
    117       6.2369      0.00000
 spin component 2
 k-point     1 :       0.0000    0.0000    0.0000
  band No.  band energies     occupation
    109       0.3823      1.00000
    110       0.7536      1.00000
    111       3.0415      0.00000
    112       3.0799      0.00000
 k-point     2 :       0.5000    0.0000    0.0000
  band No.  band energies     occupation
    109       0.3333      1.00000
    110       0.8403      1.00000
    111       3.0408      0.00000
    112       3.0740      0.00000
 k-point     3 :       0.0000    0.5000    0.0000
  band No.  band energies     occupation
    109       0.2898      1.00000
    110       0.7800      1.00000
    111       3.0334      0.00000
    112       3.0582      0.00000
 k-point     4 :       0.5000    0.5000    0.0000
  band No.  band energies     occupation
    109       0.3150      1.00000
    110       0.8314      1.00000
    111       3.0243      0.00000
    112       3.0575      0.00000
 k-point     5 :       0.0000    0.0000    0.5000
  band No.  band energies     occupation
    109       0.3152      1.00000
    110       0.7420      1.00000
    111       3.0145      0.00000
    112       3.0832      0.00000
 k-point     6 :       0.5000    0.0000    0.5000
  band No.  band energies     occupation
    109       0.3388      1.00000
    110       0.8403      1.00000
    111       3.0239      0.00000
    112       3.0763      0.00000
 k-point     7 :       0.0000    0.5000    0.5000
  band No.  band energies     occupation
    109       0.2851      1.00000
    110       0.7476      1.00000
    111       3.0023      0.00000
    112       3.0609      0.00000
 k-point     8 :       0.5000    0.5000    0.5000
  band No.  band energies     occupation
    109       0.3265      1.00000
    110       0.8433      1.00000
    111       3.0145      0.00000
    112       3.0517      0.00000
```

The valence top lies at (0.5, 0, 0) in spin 1 and the conduction bottom at (0, 0.5, 0.5) in spin 2, so the gap is 3.0023 − 0.8600 = 2.142 eV. Among these points the least direct gap is 2.171 eV, at (0.5, 0.5, 0.5). At the same settings the hybrid thus changes the gap by +0.793 eV. Those settings, with no rVV10, a lower cutoff and fewer points, take the gap from r²SCAN+rVV10+U's 1.358 to 1.349 eV, which no error bar here covers. Against the gap of the spectrum's own bands, HSE06's lies 2.1423 − 1.3576 = 0.7847 eV higher. Moving all their empty levels up by that puts their least direct gap at 1.403 + 0.785 = 2.19 eV.

These are the gaps within each spin, from the levels of those two runs.

| Spin | r²SCAN+U (eV) | HSE06 (eV) | Change |
| --- | --- | --- | --- |
| 1 | 3.792 | 4.507 | +0.715 |
| 2 | 1.372 | 2.159 | +0.787 |

For an error bar both were run again on a 1×1×1 mesh. First r²SCAN+U, then HSE06:

```
 spin component 1
 k-point     2 :      -0.5000    0.0000    0.0000
  band No.  band energies     occupation
    114       0.8831      1.00000
    115       1.4299      1.00000
    116       5.7971      0.00000
    117       5.8617      0.00000
 spin component 2
 k-point     1 :       0.0000    0.0000    0.0000
  band No.  band energies     occupation
    109       0.8431      1.00000
    110       1.3291      1.00000
    111       2.8281      0.00000
    112       2.9150      0.00000
```

```
 spin component 1
 k-point     2 :      -0.5000    0.0000    0.0000
  band No.  band energies     occupation
    114       0.4104      1.00000
    115       0.8519      1.00000
    116       6.0427      0.00000
    117       6.0966      0.00000
 spin component 2
 k-point     2 :      -0.5000    0.0000    0.0000
  band No.  band energies     occupation
    109       0.3322      1.00000
    110       0.8340      1.00000
    111       3.0524      0.00000
    112       3.1071      0.00000
```

Here the gaps are 2.8281 − 1.4299 = 1.398 eV and 3.0524 − 0.8519 = 2.200 eV, so the hybrid's change is +0.802 eV. HSE06's gaps on the two meshes differ by |2.1423 − 2.2005| = 0.0582 eV.

Heavy atoms' orbitals make up part of the band edges, so r²SCAN+U was also run with spinors and spin–orbit coupling, self-consistently on a 2×2×2 mesh with the points where the band edges lay without a U added, and with the spins along z. Without the coupling it gave edges that are already printed above. These are the edges with it, where each level holds one electron.

```
 k-point     2 :       0.5000    0.0000    0.0000
  band No.  band energies     occupation
    222       0.8834      1.00000
    223       0.9401      1.00000
    224       1.4317      1.00000
    225       1.4545      1.00000
    226       2.8229      0.00000
    227       2.8784      0.00000
    228       2.9885      0.00000
    229       3.0249      0.00000
 k-point     7 :       0.0000    0.5000    0.5000
  band No.  band energies     occupation
    222       0.8262      1.00000
    223       0.8450      1.00000
    224       1.3477      1.00000
    225       1.3540      1.00000
    226       2.7895      0.00000
    227       2.8562      0.00000
    228       2.9722      0.00000
    229       3.0279      0.00000
```

The gap goes from 2.7849 − 1.4354 = 1.349 eV to 2.7895 − 1.4545 = 1.335 eV, a change of -0.014 eV. Added to HSE06's gap, that gives 2.13 eV. The spectrum below leaves the coupling out.

#### Which transitions are allowed

A transition's oscillator strength along an axis is f = ΔE |r|² / (ħ²/2m), with r the dipole between its two states, read from VASP's file WAVEDER. It is added up over degenerate levels, for one spin. ħ²/2m is 3.810 eV Å². Here and below, physical constants are CODATA's. V1 is the highest filled band and C1 the lowest empty one. Here a transition counts as allowed if f reaches 0.05 along some axis, as forbidden if it stays under 0.001, and as weak in between. These are the lowest at the points of the further run, among those from at most the 11 highest filled bands to at most the 7 lowest empty ones, with r²SCAN+rVV10+U's own energies.

At (-0.333, -0.333, 0.333):

| ΔE (eV) | Spin | From | To | r² along x, y, z (Å²) | f along x | f along y | f along z | Kind |
| --- | --- | --- | --- | --- | --- | --- | --- | --- |
| 1.403 | 2 | V1 (Br p 50% and Ag d 45%) | C1 (Fe d 86% and Br p 12%) | 0.0456, 0.0116, 0.1325 | 0.0168 | 0.0043 | 0.0488 | weak |
| 1.453 | 2 | V1 (Br p 50% and Ag d 45%) | C2 (Fe d 85% and Br p 14%) | 0.0131, 0.0122, 0.0031 | 0.0050 | 0.0046 | 0.0012 | weak |
| 1.569 | 2 | V1 (Br p 50% and Ag d 45%) | C3 (Fe d 91%) | 0.0168, 0.0006, 0.0057 | 0.0069 | 0.0003 | 0.0024 | weak |
| 1.611 | 2 | V1 (Br p 50% and Ag d 45%) | C4 (Fe d 82% and Br p 15%) | 0.0072, 0.0014, 0.0043 | 0.0031 | 0.0006 | 0.0018 | weak |
| 1.813 | 2 | V1 (Br p 50% and Ag d 45%) | C5 (Fe d 74% and Br p 23%) | 0.0030, 0.0029, 0.0158 | 0.0014 | 0.0014 | 0.0075 | weak |
| 2.010 | 2 | V2 (Br p 92%) | C1 (Fe d 86% and Br p 12%) | 0.0134, 0.0121, 0.0035 | 0.0071 | 0.0064 | 0.0019 | weak |
| 2.061 | 2 | V2 (Br p 92%) | C2 (Fe d 85% and Br p 14%) | 0.0567, 0.2435, 0.0069 | 0.0307 | 0.1317 | 0.0037 | allowed |
| 2.078 | 2 | V3 (Br p 86% and Ag d 11%) | C1 (Fe d 86% and Br p 12%) | 0.0236, 0.0627, 0.0095 | 0.0129 | 0.0342 | 0.0052 | weak |
| 2.129 | 2 | V3 (Br p 86% and Ag d 11%) | C2 (Fe d 85% and Br p 14%) | 0.0129, 0.0141, 0.0040 | 0.0072 | 0.0079 | 0.0022 | weak |
| 2.144 | 2 | V4 (Br p 87%) | C1 (Fe d 86% and Br p 12%) | 0.0307, 0.0247, 0.0432 | 0.0173 | 0.0139 | 0.0243 | weak |
| 2.176 | 2 | V2 (Br p 92%) | C3 (Fe d 91%) | 0.0017, 0.0046, 0.0015 | 0.0010 | 0.0026 | 0.0008 | weak |
| 2.195 | 2 | V4 (Br p 87%) | C2 (Fe d 85% and Br p 14%) | 0.0207, 0.0652, 0.0008 | 0.0120 | 0.0376 | 0.0004 | weak |

At (-0.5, 0, 0):

| ΔE (eV) | Spin | From | To | r² along x, y, z (Å²) | f along x | f along y | f along z | Kind |
| --- | --- | --- | --- | --- | --- | --- | --- | --- |
| 1.412 | 2 | V1 (Br p 49% and Ag d 45%) | C1 (Fe d 85% and Br p 13%) | 0.0646, 0.0116, 0.0254 | 0.0239 | 0.0043 | 0.0094 | weak |
| 1.453 | 2 | V1 (Br p 49% and Ag d 45%) | C2 (Fe d 85% and Br p 14%) | 0.0036, 0.0059, 0.0075 | 0.0014 | 0.0023 | 0.0029 | weak |
| 1.559 | 2 | V1 (Br p 49% and Ag d 45%) | C3 (Fe d 91%) | 0.0337, 0.0013, 0.0361 | 0.0138 | 0.0005 | 0.0148 | weak |
| 1.588 | 2 | V1 (Br p 49% and Ag d 45%) | C4 (Fe d 83% and Br p 14%) | 0.0037, 0.0042, 0.0034 | 0.0015 | 0.0017 | 0.0014 | weak |
| 1.811 | 2 | V1 (Br p 49% and Ag d 45%) | C5 (Fe d 74% and Br p 23%) | 0.0108, 0.0030, 0.0061 | 0.0052 | 0.0014 | 0.0029 | weak |
| 2.023 | 2 | V2 (Br p 94%) | C1 (Fe d 85% and Br p 13%) | 0.0020, 0.0243, 0.0049 | 0.0010 | 0.0129 | 0.0026 | weak |
| 2.064 | 2 | V2 (Br p 94%) | C2 (Fe d 85% and Br p 14%) | 0.0233, 0.0189, 0.0003 | 0.0126 | 0.0102 | 0.0001 | weak |
| 2.115 | 2 | V3 (Br p 82% and Ag d 15%) | C1 (Fe d 85% and Br p 13%) | 0.0973, 0.0552, 0.0021 | 0.0540 | 0.0306 | 0.0012 | allowed |
| 2.156 | 2 | V3 (Br p 82% and Ag d 15%) | C2 (Fe d 85% and Br p 14%) | 0.0094, 0.0006, 0.0003 | 0.0053 | 0.0004 | 0.0002 | weak |
| 2.170 | 2 | V2 (Br p 94%) | C3 (Fe d 91%) | 0.0004, 0.0018, 0.0076 | 0.0002 | 0.0010 | 0.0043 | weak |
| 2.196 | 2 | V4 (Br p 86% and Ag d 12%) | C1 (Fe d 85% and Br p 13%) | 0.0442, 0.0117, 0.0376 | 0.0255 | 0.0067 | 0.0217 | weak |
| 2.199 | 2 | V2 (Br p 94%) | C4 (Fe d 83% and Br p 14%) | 0.0050, 0.0017, 0.0027 | 0.0029 | 0.0010 | 0.0016 | weak |

At Γ:

| ΔE (eV) | Spin | From | To | r² along x, y, z (Å²) | f along x | f along y | f along z | Kind |
| --- | --- | --- | --- | --- | --- | --- | --- | --- |
| 1.489 | 2 | V1 (Br p 48% and Ag d 46%) | C1 (Fe d 85% and Br p 13%) | 0.0615, 0.0023, 0.0279 | 0.0240 | 0.0009 | 0.0109 | weak |
| 1.544 | 2 | V1 (Br p 48% and Ag d 46%) | C2 (Fe d 86% and Br p 13%) | 0.0026, 0.0102, 0.0299 | 0.0010 | 0.0041 | 0.0121 | weak |
| 1.620 | 2 | V1 (Br p 48% and Ag d 46%) | C3 (Fe d 92%) | 0.0146, 0.0000, 0.0465 | 0.0062 | 0.0000 | 0.0198 | weak |
| 1.669 | 2 | V1 (Br p 48% and Ag d 46%) | C4 (Fe d 80% and Br p 17%) | 0.0210, 0.0060, 0.0061 | 0.0092 | 0.0026 | 0.0027 | weak |
| 1.892 | 2 | V1 (Br p 48% and Ag d 46%) | C5 (Fe d 73% and Br p 24%) | 0.0033, 0.0006, 0.0077 | 0.0017 | 0.0003 | 0.0039 | weak |
| 1.983 | 2 | V2 (Br p 95%) | C1 (Fe d 85% and Br p 13%) | 0.0028, 0.0249, 0.0112 | 0.0015 | 0.0130 | 0.0058 | weak |
| 2.039 | 2 | V2 (Br p 95%) | C2 (Fe d 86% and Br p 13%) | 0.0266, 0.0073, 0.0153 | 0.0142 | 0.0039 | 0.0082 | weak |
| 2.074 | 2 | V3 (Br p 84%) | C1 (Fe d 85% and Br p 13%) | 0.0364, 0.0806, 0.0001 | 0.0198 | 0.0439 | 0.0001 | weak |
| 2.115 | 2 | V2 (Br p 95%) | C3 (Fe d 92%) | 0.0418, 0.0000, 0.0155 | 0.0232 | 0.0000 | 0.0086 | weak |
| 2.129 | 2 | V3 (Br p 84%) | C2 (Fe d 86% and Br p 13%) | 0.0012, 0.0068, 0.0009 | 0.0007 | 0.0038 | 0.0005 | weak |
| 2.144 | 2 | V4 (Br p 87%) | C1 (Fe d 85% and Br p 13%) | 0.0062, 0.0009, 0.0000 | 0.0035 | 0.0005 | 0.0000 | weak |
| 2.164 | 2 | V2 (Br p 95%) | C4 (Fe d 80% and Br p 17%) | 0.0245, 0.0453, 0.0141 | 0.0139 | 0.0257 | 0.0080 | weak |

The lowest transition, at (-0.333, -0.333, 0.333), goes from Br p 50% and Ag d 45% to Fe d 86% and Br p 12%. It is weak, with f = 0.049 along z. The lowest allowed one at the points listed lies 0.658 eV higher, at (-0.333, -0.333, 0.333).

#### The spectrum

These are rows of VASP's imaginary part, every 0.1 eV and then every 0.5, on the 3×3×3 mesh, from just under the gap, before any shift.

```
  frequency dependent IMAGINARY DIELECTRIC FUNCTION (independent particle, no local field effects) density-density
     E(ev)      X         Y         Z
    1.200000    0.001403    0.000258    0.003261
    1.300000    0.039806    0.007482    0.086426
    1.400000    0.178320    0.036240    0.359133
    1.500000    0.171526    0.039188    0.301615
    1.600000    0.109413    0.024577    0.121841
    1.700000    0.052646    0.012173    0.037625
    1.800000    0.027540    0.009259    0.027327
    1.900000    0.052827    0.075157    0.031384
    2.000000    0.249403    0.633483    0.087590
    2.100000    0.570356    1.310024    0.254723
    2.200000    0.794774    1.132303    0.458685
    2.300000    0.786326    0.823334    0.548539
    2.400000    0.731242    0.751703    0.624851
    2.500000    0.774965    0.812202    0.727045
    2.600000    0.755281    0.829066    0.802506
    2.700000    0.788553    0.880375    0.800339
    2.800000    0.788042    0.841802    0.731957
    2.900000    0.752432    0.717427    0.725558
    3.000000    0.764363    0.611387    0.770238
    3.100000    0.731880    0.467209    0.749022
    3.200000    0.729233    0.388788    0.734754
    3.300000    0.662236    0.359160    0.722746
    3.400000    0.526592    0.325584    0.590218
    3.500000    0.419595    0.257767    0.434865
    3.600000    0.368705    0.231206    0.348307
    3.700000    0.337491    0.244851    0.303437
    3.800000    0.332260    0.239240    0.320152
    3.900000    0.289434    0.219108    0.311205
    4.000000    0.238026    0.206130    0.345152
    4.100000    0.239963    0.219367    0.330405
    4.200000    0.289591    0.299702    0.270104
    4.300000    0.343715    0.352510    0.348296
    4.400000    0.451802    0.400184    0.457358
    4.500000    0.534729    0.392664    0.411508
    4.600000    0.470819    0.458614    0.367788
    4.700000    0.542116    0.741805    0.480104
    4.800000    0.752618    1.083477    0.789277
    4.900000    0.941942    1.257581    1.055864
    5.000000    1.164190    1.353410    1.373426
    5.100000    1.331111    1.262992    1.536112
    5.200000    1.402020    1.209626    1.392803
    5.300000    1.404333    1.130026    1.400196
    5.400000    1.543219    1.196481    1.243405
    5.500000    1.968964    1.473986    1.247413
    5.600000    2.404000    1.733127    1.514516
    5.700000    2.715218    2.035443    1.823156
    5.800000    2.972877    2.462202    2.260314
    5.900000    3.397569    2.881413    2.697693
    6.000000    3.908893    3.329150    3.159599
    6.100000    4.224096    3.698752    3.585980
    6.200000    4.625096    4.180904    4.010527
    6.300000    5.150122    4.450863    4.429785
    6.400000    5.243015    4.626281    4.768162
    6.500000    5.365419    4.990917    5.130138
    6.600000    5.445456    5.328930    5.260142
    6.700000    5.375876    5.703048    5.436857
    6.800000    5.583722    5.972410    5.908271
    6.900000    5.609673    5.850380    6.117979
    7.000000    5.658772    5.811849    6.129822
    7.100000    5.653364    5.744272    6.026898
    7.200000    5.716958    5.374556    5.897714
    7.300000    5.654969    4.906538    5.983483
    7.400000    5.531820    4.797981    6.075282
    7.500000    5.413800    4.791813    5.809066
    7.600000    5.351083    4.769244    5.348872
    7.700000    5.088498    4.596283    5.116870
    7.800000    4.904591    4.341088    5.064655
    7.900000    4.712624    4.278292    4.910114
    8.000000    4.404235    4.353226    4.604951
    8.100000    4.217417    4.385620    4.354725
    8.200000    4.161108    4.250601    4.322210
    8.300000    4.164207    4.077999    4.368335
    8.400000    4.015973    4.054261    4.203635
    8.500000    3.884980    4.078886    4.145454
    8.600000    3.942260    3.991076    4.077135
    8.700000    4.021021    3.995879    3.950877
    8.800000    3.894468    3.942960    3.812660
    8.900000    3.705538    3.864503    3.728696
    9.000000    3.718239    3.839897    3.748296
    9.100000    3.729282    3.817828    3.620668
    9.200000    3.627208    3.880804    3.565012
    9.300000    3.603433    3.774933    3.650653
    9.400000    3.642887    3.778027    3.823686
    9.500000    3.756840    3.859746    3.941781
    9.600000    3.847879    3.911500    3.984594
    9.700000    3.905984    3.895735    4.075062
    9.800000    3.843626    3.841703    4.054779
    9.900000    3.878162    3.819905    4.091691
   10.000000    3.932136    3.852767    4.024513
   10.100000    3.864665    3.887885    3.914166
   10.200000    3.886393    3.714894    3.770833
   10.300000    3.880284    3.636104    3.555133
   10.400000    3.698932    3.650900    3.485857
   10.500000    3.419447    3.577104    3.411221
   10.600000    3.100148    3.384047    3.220142
   10.700000    2.922833    3.172146    2.989656
   10.800000    2.818153    3.016212    2.797273
   10.900000    2.673476    2.807501    2.715461
   11.000000    2.553815    2.612044    2.550702
   11.100000    2.455564    2.479629    2.415170
   11.200000    2.396992    2.400301    2.374165
   11.300000    2.330793    2.325391    2.339681
   11.400000    2.249399    2.215935    2.269294
   11.500000    2.183862    2.187728    2.244538
   12.000000    2.220133    2.149201    2.226329
   12.500000    2.362290    2.251388    2.236202
   13.000000    2.147807    2.244912    2.135775
   13.500000    1.896511    1.962783    1.947020
   14.000000    1.538838    1.609637    1.577565
   14.500000    1.292904    1.458158    1.389997
   15.000000    1.102508    1.211759    1.171461
   15.500000    0.987262    1.017120    1.025799
   16.000000    0.922570    0.923923    0.917210
   16.500000    1.204530    1.130826    1.036903
   17.000000    2.066768    1.906145    1.826054
   17.500000    2.374146    2.540219    2.410051
   18.000000    2.207290    2.459340    2.384768
   18.500000    1.944743    1.869306    1.863315
   19.000000    1.209428    1.014618    1.111943
   19.500000    0.874462    0.879103    0.885314
   20.000000    0.740829    0.739504    0.706737
   20.500000    0.595484    0.625269    0.638551
   21.000000    0.546834    0.552790    0.574190
   21.500000    0.491340    0.479884    0.482633
   22.000000    0.406343    0.415602    0.392417
```

Every transition under 30 eV was moved up by the 0.785 eV that brings the gap to HSE06's, with its dipole kept, and ε₁ was found again. That takes the mean static permittivity from 4.02 to 3.72, with principal values from 3.66 to 3.77.

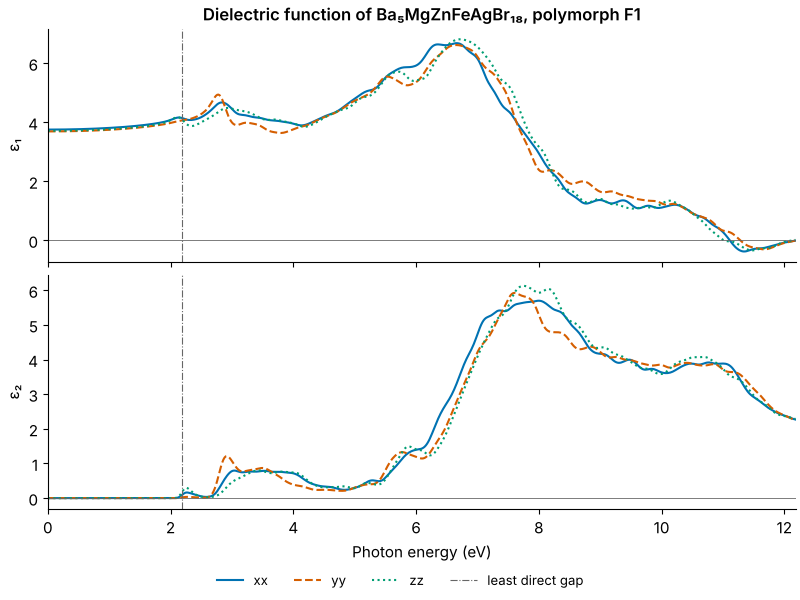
The real (top) and imaginary (bottom) diagonal parts of the dielectric tensor from independent transitions in r²SCAN+rVV10+U, moved up by 0.78 eV to HSE06's gap, smoothed by 0.05 eV.

The table gives the tensor that results, in the axes above, each value as a mean over 0.02 eV. The complex index is n + ik = √ε, the absorption coefficient is α = 4πk/λ, and the reflectance face on is |(√ε − 1)/(√ε + 1)|². In the table n, k and α are those of the mean of the tensor's diagonal, and R is the mean over its three principal polarisations.

| Energy (eV) | ε₁ xx | ε₁ yy | ε₁ zz | ε₁ xy | ε₁ xz | ε₁ yz | ε₂ xx | ε₂ yy | ε₂ zz | ε₂ xy | ε₂ xz | ε₂ yz | n | k | α (1/µm) | R (%) |
| --- | --- | --- | --- | --- | --- | --- | --- | --- | --- | --- | --- | --- | --- | --- | --- | --- |
| 0.0 | 3.75 | 3.69 | 3.71 | -0.03 | 0.00 | -0.04 | 0.00 | 0.00 | 0.00 | 0.00 | 0.00 | 0.00 | 1.928 | 0.000 | 0.00 | 10.0 |
| 0.5 | 3.77 | 3.70 | 3.72 | -0.03 | 0.00 | -0.04 | 0.00 | 0.00 | 0.00 | 0.00 | 0.00 | 0.00 | 1.931 | 0.000 | 0.00 | 10.1 |
| 1.0 | 3.81 | 3.74 | 3.76 | -0.03 | 0.00 | -0.04 | 0.00 | 0.00 | 0.00 | 0.00 | 0.00 | 0.00 | 1.942 | 0.000 | 0.00 | 10.3 |
| 1.2 | 3.84 | 3.77 | 3.79 | -0.03 | 0.00 | -0.04 | 0.00 | 0.00 | 0.00 | 0.00 | 0.00 | 0.00 | 1.949 | 0.000 | 0.00 | 10.4 |
| 1.3 | 3.85 | 3.79 | 3.81 | -0.03 | 0.00 | -0.04 | 0.00 | 0.00 | 0.00 | 0.00 | 0.00 | 0.00 | 1.953 | 0.000 | 0.00 | 10.4 |
| 1.4 | 3.87 | 3.80 | 3.83 | -0.03 | 0.00 | -0.04 | 0.00 | 0.00 | 0.00 | 0.00 | 0.00 | 0.00 | 1.958 | 0.000 | 0.00 | 10.5 |
| 1.5 | 3.89 | 3.82 | 3.85 | -0.04 | -0.01 | -0.04 | 0.00 | 0.00 | 0.00 | 0.00 | 0.00 | 0.00 | 1.963 | 0.000 | 0.00 | 10.6 |
| 1.6 | 3.91 | 3.85 | 3.87 | -0.04 | -0.01 | -0.05 | 0.00 | 0.00 | 0.00 | 0.00 | 0.00 | 0.00 | 1.969 | 0.000 | 0.00 | 10.7 |
| 1.7 | 3.94 | 3.87 | 3.90 | -0.04 | -0.01 | -0.05 | 0.00 | 0.00 | 0.00 | 0.00 | 0.00 | 0.00 | 1.976 | 0.000 | 0.00 | 10.8 |
| 1.8 | 3.97 | 3.90 | 3.93 | -0.04 | -0.02 | -0.05 | 0.00 | 0.00 | 0.00 | 0.00 | 0.00 | 0.00 | 1.984 | 0.000 | 0.00 | 10.9 |
| 1.9 | 4.01 | 3.93 | 3.98 | -0.05 | -0.03 | -0.06 | 0.00 | 0.00 | 0.00 | 0.00 | 0.00 | 0.00 | 1.994 | 0.000 | 0.00 | 11.0 |
| 2.0 | 4.07 | 3.98 | 4.06 | -0.05 | -0.07 | -0.07 | 0.00 | 0.00 | 0.00 | 0.00 | 0.00 | 0.00 | 2.009 | 0.000 | 0.00 | 11.2 |
| 2.1 | 4.17 | 4.03 | 4.20 | -0.05 | -0.13 | -0.08 | 0.00 | 0.00 | 0.00 | 0.00 | 0.00 | 0.00 | 2.033 | 0.000 | 0.00 | 11.6 |
| 2.2 | 4.14 | 4.07 | 4.09 | -0.07 | -0.04 | -0.06 | 0.19 | 0.04 | 0.38 | 0.00 | -0.22 | -0.06 | 2.025 | 0.051 | 1.13 | 11.6 |
| 2.3 | 4.06 | 4.10 | 3.85 | -0.08 | 0.12 | -0.01 | 0.16 | 0.04 | 0.27 | -0.01 | -0.16 | -0.03 | 2.001 | 0.038 | 0.89 | 11.2 |
| 2.4 | 4.09 | 4.17 | 3.89 | -0.08 | 0.13 | -0.03 | 0.10 | 0.02 | 0.10 | -0.02 | -0.08 | 0.01 | 2.013 | 0.019 | 0.46 | 11.3 |
| 2.5 | 4.16 | 4.27 | 4.00 | -0.09 | 0.11 | -0.05 | 0.05 | 0.01 | 0.03 | -0.01 | -0.03 | 0.01 | 2.036 | 0.007 | 0.18 | 11.6 |
| 2.6 | 4.30 | 4.44 | 4.11 | -0.13 | 0.09 | -0.08 | 0.03 | 0.01 | 0.03 | -0.01 | -0.02 | 0.01 | 2.070 | 0.006 | 0.15 | 12.1 |
| 2.7 | 4.49 | 4.79 | 4.23 | -0.22 | 0.09 | -0.12 | 0.06 | 0.12 | 0.03 | -0.04 | -0.01 | -0.01 | 2.122 | 0.017 | 0.47 | 12.9 |
| 2.8 | 4.69 | 5.04 | 4.39 | -0.26 | 0.08 | -0.13 | 0.30 | 0.79 | 0.11 | -0.26 | 0.00 | -0.09 | 2.171 | 0.092 | 2.61 | 13.7 |
| 2.9 | 4.65 | 4.41 | 4.50 | -0.01 | 0.06 | -0.07 | 0.61 | 1.30 | 0.29 | -0.38 | -0.03 | -0.14 | 2.132 | 0.172 | 5.06 | 13.5 |
| 3.0 | 4.46 | 3.95 | 4.46 | 0.16 | 0.12 | -0.01 | 0.82 | 1.08 | 0.48 | -0.26 | -0.04 | -0.13 | 2.079 | 0.190 | 5.77 | 12.7 |
| 3.1 | 4.25 | 3.89 | 4.41 | 0.20 | 0.17 | 0.02 | 0.76 | 0.79 | 0.56 | -0.10 | 0.01 | -0.10 | 2.052 | 0.172 | 5.40 | 12.2 |
| 3.2 | 4.25 | 4.00 | 4.38 | 0.11 | 0.15 | 0.04 | 0.74 | 0.76 | 0.65 | 0.00 | 0.10 | -0.07 | 2.059 | 0.174 | 5.64 | 12.3 |
| 3.3 | 4.19 | 3.97 | 4.32 | 0.02 | 0.09 | 0.04 | 0.77 | 0.81 | 0.74 | -0.03 | 0.13 | -0.05 | 2.049 | 0.190 | 6.34 | 12.2 |
| 3.4 | 4.16 | 3.94 | 4.21 | 0.02 | 0.05 | 0.04 | 0.76 | 0.84 | 0.81 | -0.08 | 0.14 | -0.02 | 2.035 | 0.196 | 6.77 | 12.0 |
| 3.5 | 4.13 | 3.84 | 4.10 | 0.07 | -0.02 | 0.02 | 0.79 | 0.89 | 0.79 | -0.12 | 0.11 | -0.02 | 2.017 | 0.204 | 7.25 | 11.8 |
| 3.6 | 4.06 | 3.70 | 4.07 | 0.12 | -0.02 | 0.03 | 0.77 | 0.81 | 0.72 | -0.09 | 0.06 | -0.03 | 1.995 | 0.192 | 7.02 | 11.4 |
| 3.7 | 4.07 | 3.66 | 4.11 | 0.13 | 0.01 | 0.06 | 0.75 | 0.70 | 0.73 | -0.06 | 0.04 | -0.03 | 1.995 | 0.183 | 6.86 | 11.4 |
| 3.8 | 4.02 | 3.62 | 4.05 | 0.15 | 0.03 | 0.07 | 0.76 | 0.59 | 0.77 | -0.02 | 0.05 | 0.02 | 1.983 | 0.178 | 6.87 | 11.2 |
| 3.9 | 4.00 | 3.68 | 4.00 | 0.14 | 0.04 | 0.06 | 0.74 | 0.46 | 0.75 | 0.03 | 0.07 | 0.05 | 1.980 | 0.164 | 6.47 | 11.1 |
| 4.0 | 3.95 | 3.76 | 3.97 | 0.12 | 0.02 | 0.03 | 0.72 | 0.38 | 0.74 | 0.07 | 0.12 | 0.10 | 1.980 | 0.155 | 6.30 | 11.1 |
| 4.1 | 3.89 | 3.84 | 3.88 | 0.05 | -0.07 | -0.04 | 0.65 | 0.36 | 0.71 | 0.08 | 0.12 | 0.10 | 1.973 | 0.145 | 6.02 | 11.0 |
| 4.2 | 3.90 | 3.88 | 3.83 | 0.03 | -0.08 | -0.06 | 0.50 | 0.31 | 0.56 | 0.05 | 0.03 | 0.05 | 1.971 | 0.116 | 4.94 | 10.8 |
| 4.3 | 4.00 | 3.97 | 3.91 | 0.04 | -0.04 | -0.05 | 0.41 | 0.25 | 0.42 | 0.04 | 0.02 | 0.04 | 1.992 | 0.090 | 3.94 | 11.1 |
| 4.4 | 4.09 | 4.08 | 4.02 | 0.04 | -0.03 | -0.05 | 0.36 | 0.23 | 0.34 | 0.05 | 0.03 | 0.04 | 2.017 | 0.077 | 3.43 | 11.4 |
| 4.5 | 4.20 | 4.17 | 4.15 | 0.02 | -0.04 | -0.06 | 0.33 | 0.24 | 0.30 | 0.06 | 0.03 | 0.04 | 2.044 | 0.072 | 3.27 | 11.8 |
| 4.6 | 4.27 | 4.24 | 4.26 | 0.00 | -0.06 | -0.05 | 0.33 | 0.24 | 0.32 | 0.06 | 0.02 | 0.03 | 2.064 | 0.072 | 3.35 | 12.1 |
| 4.7 | 4.35 | 4.34 | 4.35 | -0.01 | -0.05 | -0.06 | 0.28 | 0.22 | 0.31 | 0.04 | 0.00 | 0.04 | 2.085 | 0.065 | 3.07 | 12.4 |
| 4.8 | 4.49 | 4.46 | 4.44 | -0.01 | -0.07 | -0.08 | 0.24 | 0.21 | 0.35 | 0.03 | -0.01 | 0.04 | 2.113 | 0.063 | 3.05 | 12.8 |
| 4.9 | 4.65 | 4.61 | 4.48 | -0.01 | -0.06 | -0.10 | 0.25 | 0.23 | 0.32 | 0.02 | -0.07 | 0.00 | 2.141 | 0.062 | 3.06 | 13.2 |
| 5.0 | 4.80 | 4.74 | 4.65 | 0.00 | -0.01 | -0.06 | 0.30 | 0.31 | 0.27 | 0.01 | -0.08 | -0.03 | 2.175 | 0.067 | 3.39 | 13.7 |
| 5.1 | 4.95 | 4.82 | 4.84 | 0.03 | 0.04 | -0.01 | 0.35 | 0.36 | 0.37 | 0.03 | -0.08 | 0.02 | 2.208 | 0.081 | 4.20 | 14.2 |
| 5.2 | 5.07 | 4.92 | 4.86 | -0.01 | 0.07 | -0.08 | 0.47 | 0.40 | 0.46 | 0.06 | -0.02 | 0.08 | 2.227 | 0.100 | 5.26 | 14.5 |
| 5.3 | 5.09 | 5.07 | 4.95 | -0.03 | 0.05 | -0.12 | 0.53 | 0.39 | 0.40 | 0.02 | 0.01 | -0.01 | 2.247 | 0.098 | 5.28 | 14.8 |
| 5.4 | 5.24 | 5.35 | 5.18 | 0.01 | 0.00 | -0.04 | 0.46 | 0.48 | 0.37 | 0.01 | 0.02 | -0.03 | 2.295 | 0.096 | 5.23 | 15.5 |
| 5.5 | 5.53 | 5.57 | 5.50 | 0.00 | 0.01 | 0.00 | 0.58 | 0.80 | 0.52 | 0.02 | -0.04 | 0.05 | 2.356 | 0.134 | 7.49 | 16.5 |
| 5.6 | 5.68 | 5.52 | 5.68 | 0.04 | 0.06 | -0.05 | 0.79 | 1.13 | 0.84 | 0.00 | -0.02 | 0.13 | 2.379 | 0.193 | 10.96 | 16.9 |
| 5.7 | 5.80 | 5.41 | 5.72 | 0.08 | 0.03 | -0.14 | 0.97 | 1.29 | 1.10 | 0.05 | 0.01 | 0.14 | 2.387 | 0.235 | 13.55 | 17.2 |
| 5.8 | 5.87 | 5.26 | 5.68 | 0.08 | 0.07 | -0.20 | 1.20 | 1.34 | 1.43 | 0.14 | -0.03 | 0.11 | 2.383 | 0.278 | 16.32 | 17.3 |
| 5.9 | 5.86 | 5.26 | 5.41 | -0.01 | 0.08 | -0.25 | 1.34 | 1.25 | 1.52 | 0.22 | 0.07 | 0.05 | 2.365 | 0.289 | 17.30 | 17.1 |
| 6.0 | 5.91 | 5.34 | 5.41 | -0.14 | 0.00 | -0.23 | 1.40 | 1.20 | 1.39 | 0.19 | 0.06 | 0.00 | 2.373 | 0.280 | 17.04 | 17.1 |
| 6.1 | 6.08 | 5.56 | 5.45 | -0.18 | -0.02 | -0.25 | 1.41 | 1.12 | 1.40 | 0.09 | 0.03 | 0.02 | 2.402 | 0.273 | 16.86 | 17.5 |
| 6.2 | 6.43 | 5.91 | 5.60 | -0.15 | -0.01 | -0.29 | 1.60 | 1.23 | 1.21 | 0.06 | -0.05 | -0.04 | 2.460 | 0.273 | 17.18 | 18.3 |
| 6.3 | 6.65 | 6.16 | 6.04 | -0.22 | 0.09 | -0.29 | 2.05 | 1.52 | 1.28 | 0.04 | -0.03 | -0.04 | 2.527 | 0.320 | 20.41 | 19.4 |
| 6.4 | 6.63 | 6.31 | 6.33 | -0.20 | 0.08 | -0.38 | 2.46 | 1.77 | 1.56 | -0.10 | 0.04 | -0.09 | 2.562 | 0.377 | 24.44 | 20.1 |
| 6.5 | 6.60 | 6.52 | 6.60 | -0.08 | 0.04 | -0.38 | 2.74 | 2.10 | 1.89 | -0.13 | 0.03 | -0.22 | 2.600 | 0.431 | 28.40 | 20.9 |
| 6.6 | 6.67 | 6.62 | 6.75 | -0.02 | 0.07 | -0.34 | 3.04 | 2.53 | 2.32 | -0.05 | -0.03 | -0.29 | 2.632 | 0.500 | 33.44 | 21.7 |
| 6.7 | 6.69 | 6.62 | 6.83 | -0.07 | 0.16 | -0.30 | 3.48 | 2.95 | 2.78 | 0.02 | 0.04 | -0.36 | 2.655 | 0.578 | 39.25 | 22.4 |
| 6.8 | 6.54 | 6.54 | 6.79 | -0.16 | 0.14 | -0.23 | 3.96 | 3.38 | 3.22 | -0.02 | 0.14 | -0.44 | 2.658 | 0.662 | 45.64 | 23.1 |
| 6.9 | 6.33 | 6.46 | 6.72 | -0.14 | 0.06 | -0.16 | 4.27 | 3.75 | 3.65 | -0.08 | 0.17 | -0.46 | 2.653 | 0.733 | 51.28 | 23.6 |
| 7.0 | 6.21 | 6.24 | 6.56 | -0.13 | 0.02 | -0.08 | 4.73 | 4.25 | 4.08 | -0.13 | 0.15 | -0.55 | 2.648 | 0.822 | 58.32 | 24.3 |
| 7.1 | 5.71 | 5.90 | 6.34 | -0.05 | 0.02 | 0.12 | 5.19 | 4.49 | 4.48 | -0.14 | 0.18 | -0.53 | 2.608 | 0.905 | 65.13 | 24.7 |
| 7.2 | 5.24 | 5.74 | 6.08 | -0.07 | -0.05 | 0.15 | 5.23 | 4.67 | 4.82 | -0.10 | 0.18 | -0.38 | 2.569 | 0.955 | 69.70 | 24.8 |
| 7.3 | 4.96 | 5.57 | 5.73 | -0.05 | -0.10 | 0.11 | 5.40 | 5.05 | 5.17 | -0.15 | 0.15 | -0.40 | 2.543 | 1.024 | 75.74 | 25.3 |
| 7.4 | 4.54 | 5.24 | 5.38 | -0.02 | -0.11 | 0.20 | 5.41 | 5.36 | 5.25 | -0.15 | 0.07 | -0.44 | 2.491 | 1.073 | 80.45 | 25.3 |
| 7.5 | 4.41 | 4.88 | 5.30 | 0.00 | -0.05 | 0.31 | 5.40 | 5.77 | 5.50 | -0.16 | 0.03 | -0.40 | 2.474 | 1.122 | 85.33 | 25.8 |
| 7.6 | 4.13 | 4.18 | 4.90 | 0.05 | -0.03 | 0.40 | 5.60 | 5.97 | 5.95 | -0.15 | 0.09 | -0.31 | 2.420 | 1.206 | 92.92 | 26.5 |
| 7.7 | 3.81 | 3.68 | 4.33 | 0.07 | -0.01 | 0.41 | 5.61 | 5.85 | 6.13 | -0.08 | 0.09 | -0.16 | 2.346 | 1.250 | 97.53 | 26.5 |
| 7.8 | 3.53 | 3.28 | 3.82 | 0.01 | -0.05 | 0.37 | 5.67 | 5.81 | 6.13 | -0.07 | 0.23 | -0.15 | 2.280 | 1.287 | 101.74 | 26.6 |
| 7.9 | 3.26 | 2.77 | 3.41 | 0.00 | -0.23 | 0.45 | 5.66 | 5.71 | 6.02 | -0.11 | 0.14 | -0.06 | 2.207 | 1.313 | 105.15 | 26.6 |
| 8.0 | 2.95 | 2.33 | 3.18 | 0.04 | -0.18 | 0.38 | 5.72 | 5.30 | 5.90 | -0.13 | 0.04 | 0.10 | 2.136 | 1.320 | 107.00 | 26.3 |
| 8.1 | 2.59 | 2.33 | 2.94 | 0.09 | -0.21 | 0.27 | 5.65 | 4.87 | 6.02 | -0.14 | 0.05 | 0.12 | 2.088 | 1.319 | 108.32 | 25.9 |
| 8.2 | 2.31 | 2.39 | 2.39 | 0.15 | -0.24 | 0.18 | 5.49 | 4.79 | 6.06 | -0.05 | -0.06 | 0.15 | 2.038 | 1.336 | 111.05 | 25.9 |
| 8.3 | 2.14 | 2.31 | 1.88 | 0.04 | -0.13 | 0.12 | 5.41 | 4.80 | 5.73 | 0.02 | -0.15 | 0.05 | 1.978 | 1.342 | 112.91 | 25.8 |
| 8.4 | 1.80 | 2.11 | 1.72 | 0.00 | -0.01 | 0.19 | 5.33 | 4.76 | 5.29 | -0.08 | -0.09 | 0.03 | 1.915 | 1.339 | 114.00 | 25.6 |
| 8.5 | 1.58 | 1.90 | 1.72 | 0.09 | -0.03 | 0.22 | 5.05 | 4.55 | 5.11 | -0.08 | 0.01 | 0.05 | 1.862 | 1.317 | 113.42 | 25.0 |
| 8.6 | 1.47 | 1.93 | 1.59 | 0.06 | -0.11 | 0.25 | 4.88 | 4.31 | 5.05 | -0.04 | 0.03 | 0.15 | 1.830 | 1.298 | 113.12 | 24.5 |
| 8.7 | 1.27 | 2.01 | 1.34 | 0.06 | -0.15 | 0.15 | 4.68 | 4.29 | 4.87 | -0.08 | -0.06 | 0.25 | 1.790 | 1.289 | 113.62 | 24.2 |
| 8.8 | 1.23 | 1.97 | 1.26 | 0.12 | -0.06 | 0.05 | 4.36 | 4.37 | 4.56 | -0.07 | -0.11 | 0.23 | 1.755 | 1.261 | 112.52 | 23.6 |
| 8.9 | 1.33 | 1.77 | 1.35 | 0.12 | -0.03 | 0.00 | 4.20 | 4.37 | 4.33 | -0.01 | -0.04 | 0.22 | 1.737 | 1.238 | 111.67 | 23.0 |
| 9.0 | 1.38 | 1.63 | 1.44 | 0.08 | -0.12 | -0.07 | 4.16 | 4.22 | 4.34 | 0.00 | 0.00 | 0.21 | 1.729 | 1.227 | 111.93 | 22.8 |
| 9.1 | 1.30 | 1.63 | 1.30 | 0.07 | -0.17 | -0.16 | 4.15 | 4.06 | 4.36 | -0.02 | -0.14 | 0.13 | 1.707 | 1.227 | 113.20 | 22.7 |
| 9.2 | 1.23 | 1.68 | 1.21 | 0.10 | -0.03 | -0.14 | 3.99 | 4.07 | 4.18 | -0.05 | -0.19 | -0.01 | 1.684 | 1.210 | 112.87 | 22.4 |
| 9.3 | 1.33 | 1.56 | 1.22 | 0.16 | -0.01 | -0.02 | 3.88 | 4.07 | 4.14 | -0.03 | -0.13 | -0.03 | 1.677 | 1.202 | 113.27 | 22.1 |
| 9.4 | 1.37 | 1.52 | 1.11 | 0.19 | 0.01 | -0.01 | 3.96 | 3.99 | 4.05 | 0.08 | -0.14 | 0.07 | 1.666 | 1.200 | 114.33 | 22.1 |
| 9.5 | 1.22 | 1.47 | 1.08 | 0.10 | 0.04 | -0.10 | 4.02 | 3.99 | 3.93 | 0.19 | -0.15 | 0.08 | 1.648 | 1.208 | 116.27 | 22.2 |
| 9.6 | 1.06 | 1.39 | 1.07 | -0.06 | 0.12 | -0.16 | 3.86 | 3.93 | 3.80 | 0.13 | -0.11 | 0.01 | 1.614 | 1.196 | 116.39 | 21.9 |
| 9.7 | 1.13 | 1.37 | 1.14 | -0.01 | 0.10 | -0.14 | 3.69 | 3.88 | 3.74 | 0.02 | -0.02 | -0.08 | 1.608 | 1.172 | 115.18 | 21.4 |
| 9.8 | 1.19 | 1.33 | 1.11 | 0.00 | 0.04 | -0.10 | 3.73 | 3.83 | 3.73 | 0.06 | 0.00 | -0.12 | 1.608 | 1.172 | 116.39 | 21.3 |
| 9.9 | 1.09 | 1.34 | 1.11 | -0.02 | 0.00 | -0.07 | 3.72 | 3.83 | 3.61 | 0.04 | -0.04 | -0.14 | 1.595 | 1.166 | 117.00 | 21.2 |
| 10.0 | 1.10 | 1.25 | 1.24 | -0.03 | 0.04 | -0.02 | 3.62 | 3.87 | 3.56 | 0.01 | -0.07 | -0.16 | 1.592 | 1.157 | 117.24 | 20.9 |
| 10.1 | 1.16 | 1.19 | 1.35 | 0.00 | 0.06 | 0.01 | 3.60 | 3.75 | 3.67 | -0.02 | -0.06 | -0.16 | 1.599 | 1.149 | 117.66 | 20.8 |
| 10.2 | 1.22 | 1.26 | 1.32 | 0.02 | 0.09 | 0.07 | 3.66 | 3.80 | 3.86 | 0.03 | -0.07 | -0.18 | 1.619 | 1.164 | 120.39 | 21.2 |
| 10.3 | 1.18 | 1.17 | 1.18 | -0.04 | 0.15 | 0.14 | 3.78 | 3.88 | 3.95 | 0.03 | -0.01 | -0.13 | 1.615 | 1.198 | 125.03 | 21.9 |
| 10.4 | 1.08 | 1.05 | 1.08 | -0.05 | 0.10 | 0.13 | 3.86 | 3.92 | 3.99 | -0.02 | 0.06 | -0.04 | 1.602 | 1.224 | 129.04 | 22.5 |
| 10.5 | 0.91 | 0.91 | 0.92 | -0.03 | 0.07 | 0.08 | 3.90 | 3.88 | 4.08 | -0.05 | 0.03 | -0.02 | 1.577 | 1.253 | 133.40 | 23.2 |
| 10.6 | 0.82 | 0.83 | 0.75 | 0.00 | 0.09 | 0.06 | 3.84 | 3.83 | 4.05 | -0.08 | 0.08 | -0.04 | 1.548 | 1.263 | 135.68 | 23.4 |
| 10.7 | 0.76 | 0.77 | 0.58 | 0.06 | 0.02 | 0.05 | 3.90 | 3.82 | 4.10 | -0.05 | 0.10 | -0.06 | 1.534 | 1.284 | 139.26 | 24.0 |
| 10.8 | 0.57 | 0.68 | 0.34 | 0.01 | 0.00 | 0.09 | 3.92 | 3.86 | 4.00 | -0.02 | 0.07 | -0.08 | 1.498 | 1.310 | 143.39 | 24.7 |
| 10.9 | 0.45 | 0.46 | 0.19 | 0.04 | -0.01 | 0.14 | 3.87 | 3.87 | 3.90 | -0.09 | 0.07 | -0.06 | 1.461 | 1.329 | 146.78 | 25.3 |
| 11.0 | 0.29 | 0.31 | 0.00 | 0.11 | -0.02 | 0.13 | 3.89 | 3.70 | 3.74 | -0.04 | 0.03 | 0.01 | 1.411 | 1.338 | 149.22 | 25.8 |
| 11.1 | 0.03 | 0.30 | -0.04 | 0.10 | -0.01 | 0.10 | 3.86 | 3.63 | 3.53 | -0.04 | 0.03 | 0.00 | 1.374 | 1.337 | 150.46 | 26.0 |
| 11.2 | -0.24 | 0.17 | -0.06 | 0.17 | 0.00 | 0.11 | 3.66 | 3.64 | 3.48 | 0.00 | 0.03 | 0.03 | 1.332 | 1.349 | 153.12 | 26.7 |
| 11.3 | -0.38 | -0.04 | -0.21 | 0.13 | 0.01 | 0.05 | 3.36 | 3.55 | 3.38 | 0.11 | 0.04 | 0.04 | 1.270 | 1.351 | 154.74 | 27.3 |
| 11.4 | -0.37 | -0.19 | -0.32 | 0.04 | 0.00 | 0.04 | 3.06 | 3.35 | 3.19 | 0.11 | 0.08 | 0.00 | 1.209 | 1.325 | 153.05 | 27.2 |
| 11.5 | -0.29 | -0.24 | -0.36 | 0.02 | -0.07 | 0.07 | 2.91 | 3.15 | 2.95 | 0.07 | 0.09 | -0.01 | 1.167 | 1.287 | 150.07 | 26.5 |
| 11.6 | -0.28 | -0.29 | -0.27 | 0.02 | -0.09 | 0.08 | 2.80 | 2.99 | 2.79 | 0.07 | 0.01 | 0.00 | 1.139 | 1.256 | 147.67 | 26.0 |
| 11.7 | -0.25 | -0.31 | -0.27 | 0.02 | -0.04 | 0.09 | 2.65 | 2.77 | 2.70 | 0.06 | -0.01 | 0.02 | 1.105 | 1.224 | 145.21 | 25.5 |
| 11.8 | -0.19 | -0.25 | -0.25 | 0.01 | -0.03 | 0.08 | 2.54 | 2.59 | 2.52 | 0.08 | 0.02 | 0.04 | 1.080 | 1.180 | 141.18 | 24.5 |
| 11.9 | -0.13 | -0.16 | -0.13 | -0.01 | -0.05 | 0.06 | 2.44 | 2.46 | 2.40 | 0.08 | 0.03 | 0.05 | 1.073 | 1.136 | 136.98 | 23.2 |
| 12.0 | -0.07 | -0.08 | -0.04 | -0.03 | -0.08 | 0.04 | 2.39 | 2.39 | 2.37 | 0.06 | 0.01 | 0.03 | 1.077 | 1.107 | 134.67 | 22.3 |
| 12.1 | -0.04 | -0.05 | -0.02 | -0.02 | -0.07 | 0.06 | 2.32 | 2.31 | 2.33 | 0.04 | -0.02 | 0.02 | 1.068 | 1.086 | 133.17 | 21.7 |
| 12.5 | 0.26 | 0.24 | 0.20 | -0.04 | -0.05 | 0.05 | 2.18 | 2.15 | 2.22 | -0.01 | -0.02 | 0.01 | 1.103 | 0.991 | 125.56 | 18.4 |
| 13.0 | 0.31 | 0.41 | 0.26 | 0.05 | -0.03 | 0.00 | 2.31 | 2.26 | 2.18 | 0.00 | -0.09 | 0.09 | 1.140 | 0.987 | 130.01 | 17.9 |
| 13.5 | 0.05 | 0.24 | 0.15 | -0.03 | 0.01 | 0.01 | 2.25 | 2.24 | 2.20 | 0.06 | -0.02 | -0.01 | 1.090 | 1.021 | 139.76 | 19.4 |
| 14.0 | -0.11 | -0.06 | -0.08 | -0.01 | 0.08 | -0.02 | 2.00 | 2.16 | 2.06 | -0.01 | -0.06 | 0.03 | 0.998 | 1.039 | 147.42 | 21.3 |
| 14.5 | -0.20 | -0.16 | -0.16 | 0.01 | 0.06 | 0.02 | 1.71 | 1.83 | 1.73 | -0.03 | -0.01 | -0.08 | 0.892 | 0.984 | 144.57 | 21.5 |
| 15.0 | -0.15 | -0.07 | -0.13 | 0.00 | 0.06 | 0.04 | 1.44 | 1.60 | 1.46 | 0.05 | 0.01 | 0.03 | 0.834 | 0.900 | 136.88 | 20.2 |
| 15.5 | 0.00 | -0.05 | -0.02 | -0.03 | 0.04 | 0.01 | 1.22 | 1.33 | 1.25 | 0.03 | 0.05 | -0.01 | 0.789 | 0.802 | 126.03 | 17.9 |
| 16.0 | 0.20 | 0.12 | 0.13 | 0.02 | -0.02 | 0.01 | 1.02 | 1.09 | 1.08 | -0.02 | 0.00 | 0.02 | 0.781 | 0.679 | 110.16 | 14.0 |
| 16.5 | 0.47 | 0.39 | 0.37 | 0.00 | 0.02 | 0.04 | 0.93 | 0.95 | 0.97 | 0.01 | 0.01 | 0.01 | 0.850 | 0.558 | 93.32 | 9.0 |
| 17.0 | 0.82 | 0.76 | 0.72 | 0.01 | 0.02 | 0.00 | 0.97 | 0.99 | 0.96 | 0.05 | -0.03 | -0.03 | 1.002 | 0.484 | 83.45 | 5.5 |
| 17.5 | 1.25 | 1.17 | 1.18 | -0.04 | 0.10 | 0.16 | 1.35 | 1.20 | 1.24 | 0.00 | 0.08 | -0.02 | 1.213 | 0.521 | 92.37 | 6.2 |
| 18.0 | 0.86 | 1.04 | 1.04 | -0.05 | -0.14 | 0.02 | 2.16 | 2.25 | 2.16 | 0.01 | 0.06 | 0.12 | 1.300 | 0.843 | 153.75 | 13.4 |
| 18.5 | 0.05 | 0.12 | 0.22 | -0.06 | -0.02 | 0.00 | 2.29 | 2.53 | 2.40 | -0.20 | 0.05 | 0.12 | 1.127 | 1.068 | 200.23 | 20.5 |
| 19.0 | -0.20 | -0.61 | -0.49 | 0.09 | -0.06 | -0.17 | 2.25 | 2.39 | 2.48 | -0.15 | -0.15 | 0.10 | 0.994 | 1.192 | 229.62 | 26.3 |
| 19.5 | -0.94 | -1.10 | -0.94 | 0.03 | 0.01 | -0.13 | 1.61 | 1.41 | 1.59 | 0.00 | -0.02 | -0.13 | 0.647 | 1.188 | 234.86 | 37.6 |
| 20.0 | -0.72 | -0.62 | -0.68 | 0.05 | 0.00 | 0.04 | 0.95 | 0.87 | 0.87 | 0.04 | 0.00 | -0.03 | 0.473 | 0.947 | 191.96 | 38.3 |
| 20.5 | -0.52 | -0.45 | -0.50 | 0.02 | -0.02 | 0.01 | 0.82 | 0.84 | 0.79 | 0.01 | 0.02 | -0.03 | 0.480 | 0.850 | 176.52 | 34.1 |
| 21.0 | -0.40 | -0.36 | -0.34 | 0.02 | -0.03 | 0.02 | 0.66 | 0.69 | 0.67 | 0.02 | -0.04 | 0.02 | 0.446 | 0.754 | 160.59 | 33.1 |
| 21.5 | -0.26 | -0.28 | -0.26 | 0.03 | 0.01 | 0.01 | 0.56 | 0.59 | 0.62 | 0.01 | -0.01 | 0.01 | 0.435 | 0.675 | 147.16 | 30.8 |
| 22.0 | -0.21 | -0.21 | -0.24 | 0.00 | 0.00 | -0.01 | 0.52 | 0.52 | 0.54 | 0.02 | -0.01 | 0.01 | 0.419 | 0.628 | 139.92 | 30.4 |
| 22.5 | -0.16 | -0.15 | -0.17 | 0.00 | 0.00 | 0.00 | 0.45 | 0.46 | 0.44 | 0.01 | 0.00 | 0.00 | 0.399 | 0.565 | 128.84 | 29.9 |

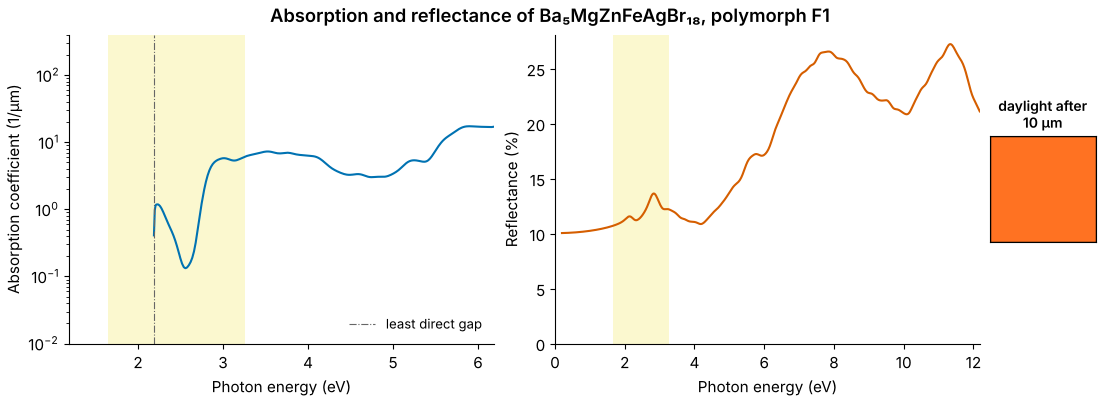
The absorption coefficient of the mean permittivity (left), and the reflectance face on as a mean over polarisations, smoothed by 0.05 eV (middle), moved up by 0.78 eV to HSE06's gap. Yellow marks the visible range. The square is the colour of daylight after 10 µm of the crystal, with no loss to reflection.

Daylight that has passed 10 µm of the crystal has the CIELAB coordinates L* 70, a* 62, b* 71, which is red. With no shift it has L* 3, a* 21, b* 5, which is dark purple-red. Daylight and the eye are the CIE's standards, D65 and the observer of 1931.

These are the most prominent peaks of the mean ε₂ between bands below 12 eV, after smoothing by 0.1 eV. The shares are those of the transitions within 0.25 eV of each, by the shells on which they start and end.

| Energy (eV) | ε₂ | Largest shares |
| --- | --- | --- |
| 3.46 | 0.80 | Br p → Fe d 73% and Br p → Br p 13% |
| 7.74 | 5.84 | Br p → Ba d 46%, Br p → Br p 14% and Br p → Br d 8% |

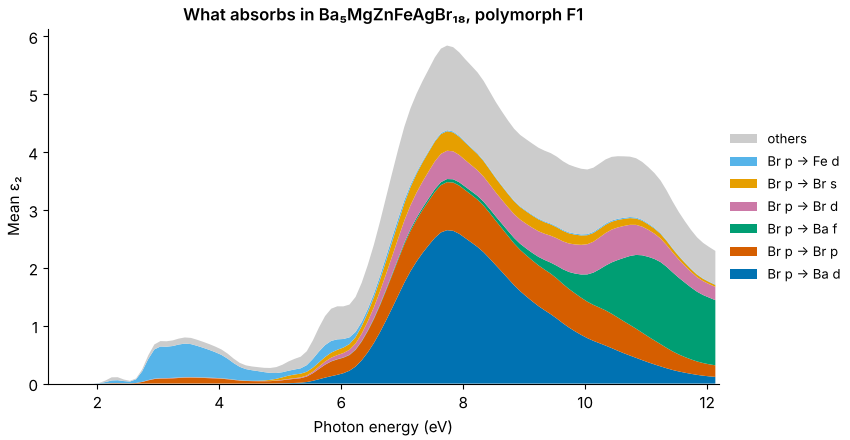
The mean ε₂, moved up by 0.78 eV to HSE06's gap, smoothed by 0.1 eV and split by the shells on which its transitions start and end. The shares are those at the coarser mesh's points, by the states' weights in the atoms' spheres.

#### Energy loss and films

A fast electron loses energy in proportion to −Im(1/ε), which peaks at a plasmon, where ε₁ passes through zero. A peak at which ε₁ stays far from zero comes from transitions between bands, and the main plasmon can lie above the range shown. Local fields, which are left out, move such peaks, and transitions above 30 eV count here only by their static part. The curve is highest near the end of its range, and isn't reliable there, since local fields can damp such a rise strongly and the calculated bands are running out.

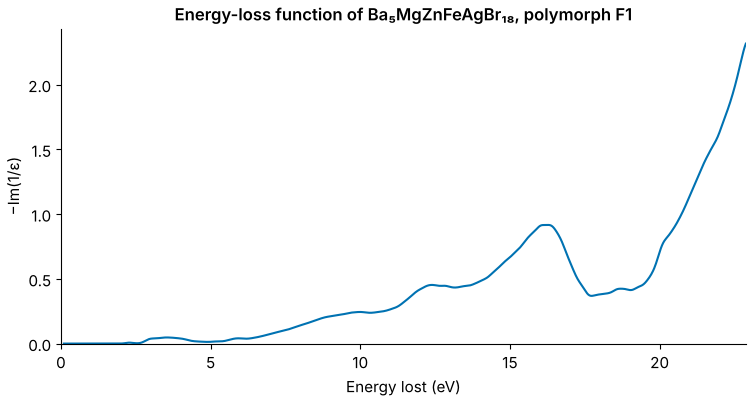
The loss function of the mean permittivity, as fast electrons would see it at small angles, moved up by 0.78 eV to HSE06's gap, smoothed by 0.1 eV.

| Peak (eV) | −Im(1/ε) | ε₁ there | ε₂ there |
| --- | --- | --- | --- |
| 16.28 | 0.92 | 0.28 | 1.01 |

A free-standing film of thickness d passes the share |(1 − r²) e^(iδ) / (1 − r² e^(2iδ))|² of the light, with r = (√ε − 1)/(√ε + 1) and δ = 2π √ε d/λ. The table gives it in %, for the mean permittivity.

| Wavelength (nm) | 50 nm | 200 nm | 1000 nm |
| --- | --- | --- | --- |
| 193 | 16.9 | 0.4 | 0.0 |
| 248 | 75.2 | 33.1 | 2.5 |
| 355 | 48.3 | 18.1 | 0.1 |
| 405 | 49.4 | 27.2 | 0.3 |
| 486 | 63.0 | 68.8 | 56.2 |
| 589 | 68.3 | 66.0 | 95.1 |
| 656 | 73.0 | 82.1 | 97.0 |
| 1064 | 86.8 | 77.8 | 71.8 |
| 1550 | 93.1 | 66.5 | 66.5 |
| 2500 | 97.2 | 74.6 | 67.1 |

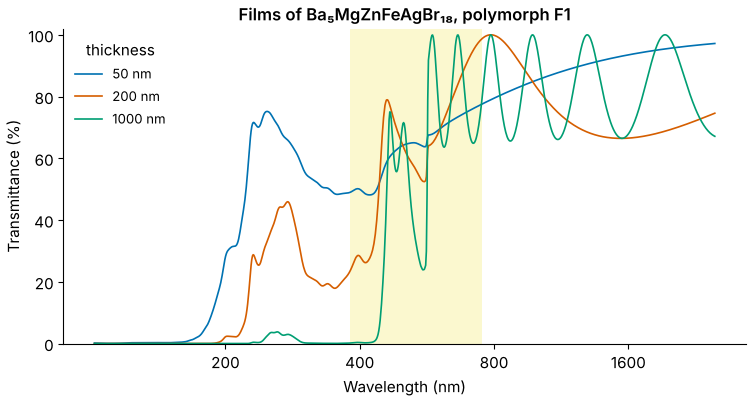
The transmittance of free-standing films of fine grains, with their interference fringes, moved up by 0.78 eV to HSE06's gap. Yellow marks the visible range.

#### Refractive index

Under the gap the principal indices are the roots of the tensor's eigenvalues, and the birefringence is the greatest less the least. The lattice's part, which lowers the index in the infrared, is left out.

| Wavelength (nm) | Least | Middle | Greatest | Mean | Birefringence |
| --- | --- | --- | --- | --- | --- |
| 656 | 1.967 | 2.003 | 2.008 | 1.993 | 0.041 |
| 1064 | 1.931 | 1.951 | 1.962 | 1.948 | 0.031 |
| 1550 | 1.921 | 1.940 | 1.950 | 1.937 | 0.030 |
| 2500 | 1.916 | 1.934 | 1.945 | 1.931 | 0.029 |
| 5000 | 1.913 | 1.931 | 1.942 | 1.929 | 0.029 |

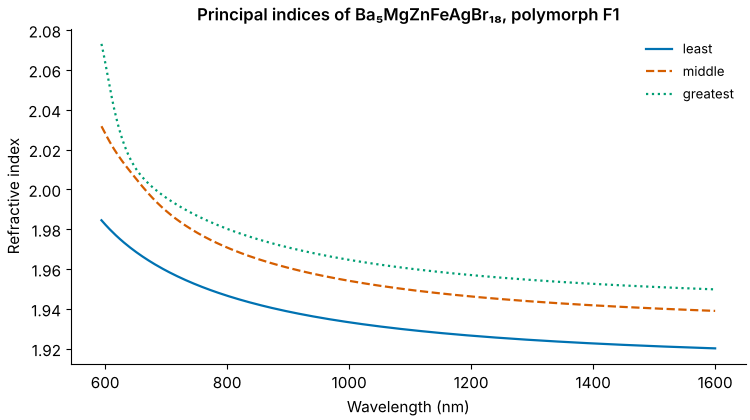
The three principal refractive indices where the crystal doesn't absorb by direct transitions, moved up by 0.78 eV to HSE06's gap. The lattice's part is left out.

Up to 1.64 eV the mean permittivity fits Sellmeier's form n² = 2.9866 + 0.7307 λ²/(λ² − 0.10758), with λ in µm, and misses by 1.7e-04 as a root mean square. From it come the group index, n − λ dn/dλ, and the dispersion of the group velocity, λ³/(2πc²) d²n/dλ². The lattice's part, which turns the dispersion negative in the infrared, is left out.

| Wavelength (nm) | Index | Group index | Dispersion (fs²/mm) |
| --- | --- | --- | --- |
| 1064 | 1.948 | 1.991 | 279 |
| 1550 | 1.937 | 1.955 | 161 |
| 2500 | 1.931 | 1.938 | 92 |

#### As a solar absorber

A film of thickness d with a mirror behind it absorbs the share 1 − exp(−2αd) of each energy in the standard spectrum AM1.5G (ASTM G173, 1000 W/m²), which gives its short-circuit current J. Its dark current is taken as the emission of a perfect absorber with its gap of 2.1423 eV, without spin–orbit coupling, at 300 K: J₀ = 2πq (kT)³ (x² + 2x + 2) exp(−x)/(h³c²) = 1.97e-30 mA/cm², with q the electron's charge and x the gap over kT. So a weak edge lowers the current, and isn't allowed to raise the open-circuit voltage, V = kT ln(J/J₀ + 1)/q. The efficiency is the greatest power on the diode's curve, J × V × the fill factor, over the sunlight's. All the sunlight above the gap would give 11.7 mA/cm² and 19.8%, which is Shockley and Queisser's limit. Defects, reflection and transport are left out.

| Thickness (nm) | J (mA/cm²) | Share of the light above the gap (%) | V (V) | Fill factor | Efficiency (%) |
| --- | --- | --- | --- | --- | --- |
| 50 | 1.79 | 15 | 1.783 | 0.925 | 2.9 |
| 100 | 2.96 | 25 | 1.796 | 0.925 | 4.9 |
| 200 | 4.38 | 38 | 1.806 | 0.926 | 7.3 |
| 500 | 6.33 | 54 | 1.816 | 0.926 | 10.6 |
| 1000 | 7.85 | 67 | 1.821 | 0.926 | 13.2 |
| 2000 | 9.20 | 79 | 1.826 | 0.926 | 15.5 |
| 5000 | 10.35 | 89 | 1.829 | 0.927 | 17.5 |

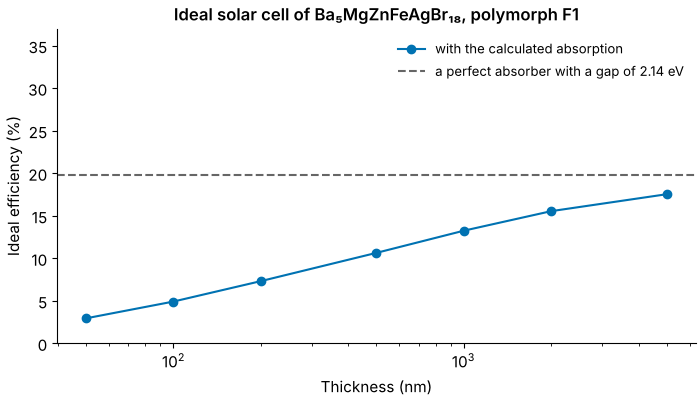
An ideal solar cell's efficiency against the film's thickness, with two passes of the light and a perfect absorber's dark current.

#### Error bars

Each value was found again from the coarser mesh's spectrum, and with the gap raised by its own error bar. Its error bar is the root of the sum of the two changes' squares. That covers the sampling of the Brillouin zone alone. The last column has each value with r²SCAN+rVV10+U's own gap, and so shows how much it hangs on the functional. Neither covers excitons, local fields or the lattice's motion.

|  | Finer mesh | Coarser mesh | Gap raised by its error bar | ± | With no shift |
| --- | --- | --- | --- | --- | --- |
| Mean electronic permittivity after the shift | 3.717 | 3.723 | 3.698 | 0.020 | 4.017 |
| Least principal permittivity | 3.657 | 3.662 | 3.639 | 0.019 | 3.943 |
| Greatest principal permittivity | 3.768 | 3.775 | 3.748 | 0.021 | 4.078 |
| Mean index at 1064 nm | 1.9478 | 1.9495 | 1.9420 | 0.0060 | 2.0482 |
| Birefringence at 1064 nm without local fields | 0.0310 | 0.0315 | 0.0305 | 0.0007 | 0.0478 |
| Energy at which absorption first reaches 1 per µm (eV) | 2.198 | 2.199 | 2.257 | 0.059 | 1.973 |
| Absorption 0.5 eV above the least direct gap (1/µm) | 0.38 | 0.51 | 0.38 | 0.13 | 0.26 |
| Absorption 1 eV above the least direct gap (1/µm) | 5.55 | 5.78 | 5.66 | 0.25 | 4.11 |
| Ideal solar efficiency of a 500 nm film (%) | 10.64 | 10.85 | 9.85 | 0.81 | 18.99 |
| Ideal solar efficiency of a 2 µm film (%) | 15.55 | 15.82 | 14.52 | 1.06 | 26.14 |
| Solar limit of a perfect absorber with the same gap (%) | 19.79 | 19.79 | 18.57 | 1.22 | 33.64 |
| Reflectance at 589 nm (%) | 11.60 | 11.61 | 11.36 | 0.24 | 14.09 |

The error bar of HSE06's gaps is the 0.0582 eV between its two meshes, and covers the mesh alone.

#### Limits

The shift rests on HSE06. Another hybrid can give another gap, which the error bars don't cover.

Local fields differ between the axes, so they can change the birefringence by far more than its error bar here. A self-consistent response to a field includes them, and this spectrum doesn't.

Gaussians at a few k-points give the absorption just above the edge as separate bumps, and what they spill under the least direct gap is cut from ε₂ but kept in ε₁. So the onset and any thin film's efficiency are rough.

Transitions within an open shell (d–d or f–f), which are weak but can set a crystal's colour, aren't described by independent electrons. Nor are the multiplets and the pull of a hole left in such a shell, so an edge that starts on one is rough.



Further known sources of error: the limited number of empty bands.

## Carrier masses and polarons of Ba5MgZnFeAgBr18 (F1)

The bands are VASP's, in r²SCAN, with a Hubbard U where the polymorph has one.

The values are those of one ordering, F3-1, which stands for 97% of the polymorph at 300 K. The other orderings are left out, and so is the scattering by disorder. The share of F3-1 includes that of F1-1, which relaxed to nearly the same energy, volume and gap.

### The bands

The cell, in Å, is the one relaxed in r²SCAN+rVV10, with 27 atoms. Tensors below are in its Cartesian frame, directions in square brackets are the nearest short multiples of its vectors, within 8°, and k-points are fractions of its reciprocal vectors.

```
    9.1759    -0.0241    -0.0067
   -0.9349     9.5969    -0.0161
   -1.4660    -1.9188     9.4691
```

The density was found in r²SCAN+U without spin–orbit coupling, in VASP, with plane waves to 500 eV on a 3×3×3 mesh. rVV10, which serves the forces, is left out. U − J is 2.4 eV on Fe d, as fixed by matching HSE06's moment in this compound. The moments were started parallel, which needn't be the lowest order, and the cell ended with 5.0 μB. That state is kept at every temperature. That parts the two spins' edges by 20 meV for holes and over 1.2 eV for electrons. Once heat disorders the moments both spins would count alike, which can double a band's effective density of states and add up to (k/e) ln 2 to the size of its Seebeck coefficient.

VASP printed these iterations, with the energy, its change and the residuals:

```
       N       E                     dE             d eps       ncg     rms          rms(c)
DAV:   1     0.316672157997E+04    0.31667E+04   -0.83803E+04  8400   0.159E+03
DAV:   2     0.331748476158E+03   -0.28350E+04   -0.27550E+04 11980   0.710E+02
DAV:   3    -0.418298612941E+03   -0.75005E+03   -0.72289E+03 15350   0.374E+02
DAV:   4    -0.524942981342E+03   -0.10664E+03   -0.10075E+03 15680   0.169E+02
DAV:   5    -0.536677353778E+03   -0.11734E+02   -0.11115E+02 15540   0.503E+01
DAV:   6    -0.538616380789E+03   -0.19390E+01   -0.18757E+01 15130   0.147E+01    0.223E+01
DAV:   7    -0.475567253497E+03    0.63049E+02   -0.56076E+01 13960   0.854E+01    0.119E+01
DAV:   8    -0.473889353542E+03    0.16779E+01   -0.11305E+01 14990   0.521E+01    0.854E+00
DAV:   9    -0.473652701339E+03    0.23665E+00   -0.28056E+00 14530   0.761E+00    0.712E+00
DAV:  10    -0.473490461563E+03    0.16224E+00   -0.25349E+00 13970   0.223E+01    0.356E+00
DAV:  11    -0.473575138056E+03   -0.84676E-01   -0.10238E+00 15000   0.216E+01    0.252E+00
DAV:  12    -0.473543612826E+03    0.31525E-01   -0.19146E-01 14450   0.510E+00    0.141E+00
DAV:  13    -0.473544922116E+03   -0.13093E-02   -0.40204E-02 14680   0.122E+00    0.852E-01
DAV:  14    -0.473549764775E+03   -0.48427E-02   -0.11821E-02 14930   0.166E+00    0.310E-01
DAV:  15    -0.473551001337E+03   -0.12366E-02   -0.11286E-02 13880   0.635E-01    0.168E-01
DAV:  16    -0.473550926264E+03    0.75072E-04   -0.25372E-03 14130   0.469E-01    0.101E-01
DAV:  17    -0.473550927802E+03   -0.15380E-05   -0.11754E-04  7240   0.838E-02    0.775E-02
DAV:  18    -0.473550951796E+03   -0.23994E-04   -0.31347E-04  9230   0.116E-01    0.271E-02
DAV:  19    -0.473550966102E+03   -0.14306E-04   -0.50433E-05  6760   0.762E-02    0.177E-02
DAV:  20    -0.473550967886E+03   -0.17840E-05   -0.17262E-05  6140   0.508E-02
   1 F= -.47355097E+03 E0= -.47355097E+03  d E =-.626101E-50  mag=     5.0000
```

Transport needs the bands' slopes within a few kT of each edge, which a uniform mesh smooths over where a valley is narrow. So the levels were found on a 6×6×6 mesh. No band bends sharply enough near an edge to need a finer spacing there. The mesh has 112 distinct k-points. 28 valence and 5 conduction levels come within 1.2 eV of the edges, and BoltzTraP2 fitted each by a Fourier series that reaches 105 Å in real space.

These are the levels in eV that VASP returned at those k-points, beginning with the nearest to either edge. V1 is the highest valence level and C1 the lowest conduction level.

| k | V3 | V2 | V1 | C1 | C2 | C3 |
| --- | --- | --- | --- | --- | --- | --- |
| (0, 0.5, 0.5) | 0.7644 | 1.3318 | 1.3322 | 2.7855 | 2.8500 | 2.9604 |
| (0.5, 0, 0) | 0.8842 | 1.4139 | 1.4364 | 2.8255 | 2.8668 | 2.9782 |
| (0.5, 0.167, 0) | 0.8563 | 1.4119 | 1.4350 | 2.8230 | 2.8600 | 2.9785 |
| (0.5, 0.167, −0.167) | 0.8699 | 1.4156 | 1.4343 | 2.8182 | 2.8616 | 2.9791 |
| (0, 0.333, 0.5) | 0.8100 | 1.3280 | 1.3308 | 2.7884 | 2.8582 | 2.9608 |
| (0.167, 0.5, 0.5) | 0.7902 | 1.3539 | 1.3542 | 2.7895 | 2.8475 | 2.9658 |
| (0.5, 0, 0.167) | 0.8805 | 1.4135 | 1.4323 | 2.8204 | 2.8694 | 2.9789 |
| (0.5, 0.333, 0) | 0.8019 | 1.4082 | 1.4323 | 2.8164 | 2.8472 | 2.9794 |
| (0.5, 0.333, −0.167) | 0.8198 | 1.4128 | 1.4311 | 2.8137 | 2.8462 | 2.9797 |
| (0.5, 0.5, 0) | 0.7857 | 1.4067 | 1.4310 | 2.8120 | 2.8415 | 2.9798 |
| (0.167, −0.333, 0.5) | 0.8375 | 1.3420 | 1.3459 | 2.7920 | 2.8548 | 2.9649 |
| (0.167, 0.333, 0.5) | 0.7962 | 1.3602 | 1.3611 | 2.7924 | 2.8573 | 2.9673 |
| (0, 0.5, 0.333) | 0.7734 | 1.3395 | 1.3435 | 2.7934 | 2.8494 | 2.9602 |
| (0, 0.167, 0.5) | 0.8655 | 1.3228 | 1.3324 | 2.7939 | 2.8739 | 2.9618 |
| (0, 0.333, −0.333) | 0.8180 | 1.3310 | 1.3363 | 2.7946 | 2.8578 | 2.9605 |
| (0.5, 0.167, 0.167) | 0.8392 | 1.4082 | 1.4272 | 2.8186 | 2.8624 | 2.9793 |
| (0.333, 0.5, 0.5) | 0.8146 | 1.3938 | 1.3951 | 2.7951 | 2.8439 | 2.9765 |
| (0.5, 0.167, −0.333) | 0.8705 | 1.4160 | 1.4262 | 2.8075 | 2.8672 | 2.9801 |
| (0.5, 0.5, 0.167) | 0.7932 | 1.4082 | 1.4261 | 2.8105 | 2.8394 | 2.9802 |
| (0.167, 0.5, 0.333) | 0.7981 | 1.3631 | 1.3636 | 2.7961 | 2.8442 | 2.9660 |
| (0.5, 0.5, 0.5) | 0.8202 | 1.4125 | 1.4139 | 2.7963 | 2.8433 | 2.9816 |
| (0, 0, 0.5) | 0.8885 | 1.3219 | 1.3359 | 2.7964 | 2.8813 | 2.9624 |
| (0.5, 0, 0.333) | 0.8735 | 1.4124 | 1.4251 | 2.8097 | 2.8752 | 2.9800 |
| (0.167, −0.167, 0.5) | 0.8805 | 1.3382 | 1.3497 | 2.7970 | 2.8714 | 2.9658 |
| (0, 0.333, 0.333) | 0.8072 | 1.3390 | 1.3450 | 2.7972 | 2.8576 | 2.9608 |
| (0.167, 0.167, 0.5) | 0.8465 | 1.3562 | 1.3639 | 2.7972 | 2.8733 | 2.9685 |
| (0.333, −0.333, 0.5) | 0.8450 | 1.3853 | 1.3884 | 2.7972 | 2.8520 | 2.9752 |
| (0.167, −0.333, 0.333) | 0.8395 | 1.3498 | 1.3518 | 2.7973 | 2.8512 | 2.9651 |
| (0.333, 0.333, 0.5) | 0.8153 | 1.4018 | 1.4019 | 2.7976 | 2.8543 | 2.9777 |
| (0.5, 0.333, 0.167) | 0.7966 | 1.4056 | 1.4242 | 2.8135 | 2.8475 | 2.9801 |
| (0.167, 0.5, −0.333) | 0.7814 | 1.3549 | 1.3638 | 2.7979 | 2.8485 | 2.9643 |
| (0.5, 0.333, 0.5) | 0.8360 | 1.4133 | 1.4144 | 2.7985 | 2.8527 | 2.9812 |
| (0.167, 0.333, −0.333) | 0.8025 | 1.3597 | 1.3688 | 2.7991 | 2.8586 | 2.9657 |
| (0.167, 0, 0.5) | 0.8837 | 1.3466 | 1.3607 | 2.7994 | 2.8800 | 2.9678 |
| (0, 0.167, −0.333) | 0.8729 | 1.3224 | 1.3319 | 2.7995 | 2.8734 | 2.9617 |
| (0.333, 0.167, −0.167) | 0.8651 | 1.4023 | 1.4225 | 2.8189 | 2.8667 | 2.9744 |
| (0.5, 0.333, −0.333) | 0.8353 | 1.4154 | 1.4221 | 2.8037 | 2.8499 | 2.9807 |
| (0.167, 0.333, 0.333) | 0.7994 | 1.3679 | 1.3694 | 2.8000 | 2.8540 | 2.9678 |
| (0.5, 0, 0.5) | 0.8741 | 1.4118 | 1.4218 | 2.8043 | 2.8780 | 2.9805 |
| (0.333, 0.167, 0) | 0.8612 | 1.3993 | 1.4217 | 2.8252 | 2.8627 | 2.9750 |
| (0.333, 0.333, 0) | 0.8000 | 1.3988 | 1.4213 | 2.8208 | 2.8479 | 2.9749 |
| (0.167, −0.333, −0.333) | 0.8319 | 1.3464 | 1.3586 | 2.8009 | 2.8558 | 2.9637 |
| (0.333, 0.5, 0.333) | 0.8146 | 1.3992 | 1.3998 | 2.8010 | 2.8395 | 2.9769 |
| (0.333, −0.167, 0.5) | 0.8770 | 1.3837 | 1.3937 | 2.8014 | 2.8695 | 2.9752 |
| (0.333, 0.167, 0.5) | 0.8455 | 1.3996 | 1.4061 | 2.8017 | 2.8712 | 2.9782 |
| (0, 0.167, 0.333) | 0.8688 | 1.3327 | 1.3443 | 2.8019 | 2.8733 | 2.9619 |
| (0.5, 0.5, 0.333) | 0.8109 | 1.4118 | 1.4169 | 2.8021 | 2.8409 | 2.9811 |
| (0.333, 0.5, −0.333) | 0.8001 | 1.3913 | 1.4001 | 2.8022 | 2.8440 | 2.9745 |
| (0.333, −0.333, 0.333) | 0.8471 | 1.3922 | 1.3957 | 2.8022 | 2.8471 | 2.9756 |
| (0.167, −0.167, 0.333) | 0.8878 | 1.3413 | 1.3488 | 2.8025 | 2.8677 | 2.9661 |
| (0.5, 0.167, 0.5) | 0.8619 | 1.4122 | 1.4191 | 2.8025 | 2.8701 | 2.9806 |
| (0.333, 0.333, −0.167) | 0.8036 | 1.3994 | 1.4195 | 2.8159 | 2.8506 | 2.9740 |
| (0.5, 0.167, 0.333) | 0.8434 | 1.4081 | 1.4194 | 2.8084 | 2.8673 | 2.9803 |
| (0.167, 0.167, −0.333) | 0.8566 | 1.3570 | 1.3702 | 2.8029 | 2.8743 | 2.9670 |
| (0.333, 0, 0) | 0.8933 | 1.3973 | 1.4190 | 2.8268 | 2.8686 | 2.9742 |
| (0, 0, 0.333) | 0.8968 | 1.3250 | 1.3389 | 2.8031 | 2.8806 | 2.9625 |
| (0.333, 0, 0.5) | 0.8767 | 1.3914 | 1.4033 | 2.8034 | 2.8783 | 2.9770 |
| (0.333, 0.333, −0.333) | 0.8114 | 1.4012 | 1.4102 | 2.8036 | 2.8544 | 2.9755 |
| (0.333, 0, −0.167) | 0.8890 | 1.3979 | 1.4184 | 2.8205 | 2.8734 | 2.9738 |
| (0.333, 0.333, 0.333) | 0.8078 | 1.4011 | 1.4037 | 2.8041 | 2.8498 | 2.9783 |
| (0.333, −0.333, −0.333) | 0.8315 | 1.3821 | 1.3942 | 2.8044 | 2.8521 | 2.9735 |
| (0.5, 0.333, 0.333) | 0.8186 | 1.4080 | 1.4153 | 2.8046 | 2.8502 | 2.9809 |
| (0.167, 0.167, 0.333) | 0.8524 | 1.3609 | 1.3685 | 2.8047 | 2.8702 | 2.9690 |
| (0.167, −0.167, −0.333) | 0.8782 | 1.3450 | 1.3627 | 2.8047 | 2.8723 | 2.9648 |
| (0.333, 0.5, 0) | 0.7817 | 1.3957 | 1.4173 | 2.8165 | 2.8401 | 2.9743 |
| (0.167, 0, −0.333) | 0.8898 | 1.3509 | 1.3693 | 2.8056 | 2.8805 | 2.9667 |
| (0.167, 0, 0.333) | 0.8936 | 1.3484 | 1.3596 | 2.8060 | 2.8767 | 2.9683 |
| (0.333, −0.167, 0.333) | 0.8858 | 1.3882 | 1.3971 | 2.8067 | 2.8645 | 2.9756 |
| (0.333, 0.167, −0.333) | 0.8553 | 1.4028 | 1.4152 | 2.8070 | 2.8710 | 2.9761 |
| (0.333, −0.167, 0) | 0.8625 | 1.3937 | 1.4151 | 2.8245 | 2.8601 | 2.9729 |
| (0.333, −0.167, −0.333) | 0.8662 | 1.3845 | 1.4007 | 2.8079 | 2.8694 | 2.9737 |
| (0.333, 0.333, 0.167) | 0.7975 | 1.3998 | 1.4139 | 2.8156 | 2.8468 | 2.9771 |
| (0.333, 0.167, 0.333) | 0.8405 | 1.3967 | 1.4048 | 2.8082 | 2.8668 | 2.9788 |
| (0.333, −0.333, 0) | 0.8063 | 1.3926 | 1.4138 | 2.8188 | 2.8459 | 2.9732 |
| (0.333, 0.167, 0.167) | 0.8504 | 1.3968 | 1.4133 | 2.8199 | 2.8624 | 2.9773 |
| (0.333, 0, −0.333) | 0.8792 | 1.3953 | 1.4116 | 2.8090 | 2.8778 | 2.9755 |
| (0, 0.5, 0.167) | 0.7956 | 1.3534 | 1.3634 | 2.8091 | 2.8486 | 2.9600 |
| (0.333, 0, 0.333) | 0.8831 | 1.3908 | 1.4024 | 2.8094 | 2.8738 | 2.9774 |
| (0.333, 0.5, 0.167) | 0.7949 | 1.3997 | 1.4121 | 2.8121 | 2.8371 | 2.9759 |
| (0, 0.333, −0.167) | 0.8137 | 1.3447 | 1.3555 | 2.8100 | 2.8572 | 2.9602 |
| (0.333, 0, 0.167) | 0.8916 | 1.3941 | 1.4113 | 2.8214 | 2.8684 | 2.9762 |
| (0.333, 0.5, −0.167) | 0.7875 | 1.3915 | 1.4113 | 2.8138 | 2.8413 | 2.9734 |
| (0.167, 0.5, 0.167) | 0.8034 | 1.3729 | 1.3807 | 2.8109 | 2.8421 | 2.9656 |
| (0.333, −0.167, −0.167) | 0.8585 | 1.3893 | 1.4101 | 2.8192 | 2.8651 | 2.9725 |
| (0, 0.333, 0.167) | 0.8180 | 1.3515 | 1.3622 | 2.8120 | 2.8572 | 2.9608 |
| (0.167, −0.333, 0.167) | 0.8216 | 1.3619 | 1.3705 | 2.8120 | 2.8486 | 2.9645 |
| (0.167, 0.5, −0.167) | 0.7768 | 1.3638 | 1.3804 | 2.8127 | 2.8466 | 2.9632 |
| (0.333, −0.333, 0.167) | 0.8255 | 1.3960 | 1.4093 | 2.8138 | 2.8432 | 2.9746 |
| (0.333, −0.167, 0.167) | 0.8792 | 1.3935 | 1.4091 | 2.8187 | 2.8590 | 2.9746 |
| (0.167, 0.333, −0.167) | 0.7941 | 1.3658 | 1.3833 | 2.8135 | 2.8569 | 2.9643 |
| (0, 0.167, −0.167) | 0.8684 | 1.3329 | 1.3447 | 2.8138 | 2.8728 | 2.9614 |
| (0.167, 0.333, 0.167) | 0.8152 | 1.3741 | 1.3838 | 2.8139 | 2.8523 | 2.9673 |
| (0.167, −0.333, −0.167) | 0.8223 | 1.3575 | 1.3746 | 2.8149 | 2.8541 | 2.9628 |
| (0.333, −0.333, −0.167) | 0.8160 | 1.3857 | 1.4061 | 2.8154 | 2.8490 | 2.9725 |
| (0, 0.167, 0.167) | 0.8767 | 1.3420 | 1.3551 | 2.8157 | 2.8728 | 2.9619 |
| (0.167, 0.167, −0.167) | 0.8643 | 1.3619 | 1.3801 | 2.8164 | 2.8725 | 2.9654 |
| (0.167, −0.167, 0.167) | 0.8789 | 1.3522 | 1.3630 | 2.8165 | 2.8648 | 2.9655 |
| (0, 0, 0.167) | 0.9092 | 1.3321 | 1.3455 | 2.8166 | 2.8797 | 2.9623 |
| (0, 0.5, 0) | 0.8097 | 1.3598 | 1.3721 | 2.8166 | 2.8488 | 2.9598 |
| (0.167, 0.167, 0.167) | 0.8666 | 1.3657 | 1.3785 | 2.8179 | 2.8680 | 2.9684 |
| (0.167, −0.167, −0.167) | 0.8755 | 1.3545 | 1.3736 | 2.8179 | 2.8705 | 2.9639 |
| (0, 0.333, 0) | 0.8176 | 1.3542 | 1.3670 | 2.8183 | 2.8574 | 2.9602 |
| (0.167, 0, −0.167) | 0.9027 | 1.3568 | 1.3763 | 2.8185 | 2.8785 | 2.9655 |
| (0.167, 0.5, 0) | 0.7968 | 1.3724 | 1.3881 | 2.8187 | 2.8439 | 2.9642 |
| (0.167, 0, 0.167) | 0.9047 | 1.3548 | 1.3681 | 2.8192 | 2.8739 | 2.9677 |
| (0.167, −0.333, 0) | 0.8092 | 1.3651 | 1.3805 | 2.8203 | 2.8507 | 2.9633 |
| (0.167, 0.333, 0) | 0.8001 | 1.3725 | 1.3899 | 2.8206 | 2.8539 | 2.9654 |
| (0, 0.167, 0) | 0.8610 | 1.3424 | 1.3557 | 2.8218 | 2.8730 | 2.9612 |
| (0, 0, 0) | 0.9130 | 1.3359 | 1.3489 | 2.8235 | 2.8798 | 2.9618 |
| (0.167, 0.167, 0) | 0.8647 | 1.3657 | 1.3838 | 2.8239 | 2.8694 | 2.9663 |
| (0.167, −0.167, 0) | 0.8640 | 1.3583 | 1.3747 | 2.8240 | 2.8669 | 2.9642 |
| (0.167, 0, 0) | 0.9072 | 1.3587 | 1.3761 | 2.8256 | 2.8753 | 2.9659 |

BoltzTraP2 returned 1.4365 eV for the valence band's top and 2.7855 eV for the conduction band's bottom. Their difference is a gap of 1.349 eV, against 1.001 eV in the run that relaxed the cell, which had rVV10 and other settings, and no Hubbard term. The gap is left as it is, with no hybrid's correction.

A series can swing between its points, so 40 further k-points beside the edges were calculated and kept out of the fit:

| k | V1 calculated | V1 fitted | C1 calculated | C1 fitted |
| --- | --- | --- | --- | --- |
| (0.005, 0.322, 0.493) | 1.3313 | 1.3313 | 2.7889 | 2.7889 |
| (−0.026, 0.325, −0.481) | 1.3292 | 1.3293 | 2.7886 | 2.7886 |
| (−0.016, 0.365, 0.453) | 1.3329 | 1.3329 | 2.7886 | 2.7886 |
| (−0.068, 0.392, −0.462) | 1.3324 | 1.3325 | 2.7875 | 2.7875 |
| (0.005, 0.488, 0.493) | 1.3323 | 1.3323 | 2.7855 | 2.7855 |
| (−0.026, 0.491, −0.481) | 1.3328 | 1.3328 | 2.7856 | 2.7857 |
| (−0.016, −0.468, 0.453) | 1.3333 | 1.3333 | 2.7863 | 2.7863 |
| (−0.068, −0.441, −0.462) | 1.3387 | 1.3386 | 2.7872 | 2.7872 |
| (0.171, 0.322, 0.493) | 1.3627 | 1.3627 | 2.7930 | 2.7930 |
| (0.14, 0.325, −0.481) | 1.3545 | 1.3546 | 2.7917 | 2.7917 |
| (0.15, 0.365, 0.453) | 1.3576 | 1.3576 | 2.7917 | 2.7917 |
| (0.099, 0.392, −0.462) | 1.3438 | 1.3438 | 2.7887 | 2.7888 |
| (0.171, 0.488, 0.493) | 1.3564 | 1.3563 | 2.7897 | 2.7897 |
| (0.14, 0.491, −0.481) | 1.3488 | 1.3488 | 2.7887 | 2.7887 |
| (0.15, −0.468, 0.453) | 1.3501 | 1.3501 | 2.7891 | 2.7892 |
| (0.099, −0.441, −0.462) | 1.3391 | 1.3392 | 2.7881 | 2.7882 |
| (0.171, −0.345, 0.493) | 1.3471 | 1.3471 | 2.7917 | 2.7918 |
| (0.14, −0.342, −0.481) | 1.3416 | 1.3416 | 2.7911 | 2.7912 |
| (0.15, −0.302, 0.453) | 1.3411 | 1.3412 | 2.7924 | 2.7923 |
| (0.099, −0.274, −0.462) | 1.3359 | 1.3360 | 2.7925 | 2.7926 |
| (−0.495, −0.012, −0.007) | 1.4364 | 1.4364 | 2.8255 | 2.8255 |
| (0.474, −0.009, 0.019) | 1.4358 | 1.4358 | 2.8255 | 2.8255 |
| (0.484, 0.032, −0.047) | 1.4363 | 1.4363 | 2.8250 | 2.8250 |
| (0.432, 0.059, 0.038) | 1.4328 | 1.4328 | 2.8254 | 2.8254 |
| (−0.495, −0.012, 0.159) | 1.4330 | 1.4330 | 2.8208 | 2.8208 |
| (0.474, −0.009, 0.185) | 1.4305 | 1.4305 | 2.8193 | 2.8194 |
| (0.484, 0.032, 0.12) | 1.4331 | 1.4331 | 2.8228 | 2.8228 |
| (0.432, 0.059, 0.205) | 1.4247 | 1.4248 | 2.8183 | 2.8184 |
| (−0.495, 0.155, −0.007) | 1.4353 | 1.4352 | 2.8233 | 2.8233 |
| (0.474, 0.158, 0.019) | 1.4346 | 1.4346 | 2.8234 | 2.8234 |
| (0.484, 0.199, −0.047) | 1.4357 | 1.4357 | 2.8218 | 2.8218 |
| (0.432, 0.226, 0.038) | 1.4315 | 1.4315 | 2.8217 | 2.8217 |
| (−0.495, 0.155, −0.174) | 1.4339 | 1.4339 | 2.8180 | 2.8180 |
| (0.474, 0.158, −0.148) | 1.4355 | 1.4355 | 2.8195 | 2.8195 |
| (0.484, 0.199, −0.214) | 1.4328 | 1.4328 | 2.8147 | 2.8147 |
| (0.432, 0.226, −0.129) | 1.4342 | 1.4342 | 2.8192 | 2.8192 |
| (−0.495, 0.322, −0.007) | 1.4325 | 1.4325 | 2.8169 | 2.8169 |
| (0.474, 0.325, 0.019) | 1.4321 | 1.4321 | 2.8171 | 2.8170 |
| (0.484, 0.365, −0.047) | 1.4326 | 1.4326 | 2.8153 | 2.8154 |
| (0.432, 0.392, 0.038) | 1.4294 | 1.4294 | 2.8151 | 2.8153 |

Over all the bands, weighted by how near each level is to its edge, the root mean square miss is 0.1 meV. The series doesn't overshoot the calculated edges.

### Valleys and band edges

A valley is a minimum of a band's distance from the gap. Minima with a barrier of under 15 meV between them count as one valley, which is placed at a point of symmetry if it holds one, and its depth is that of its lowest point. These lie within 0.3 eV of their edge. Copies are those that symmetry makes, less any that are joined in that way, and more copies or bands hold more carriers at the same energy. Each band here holds one electron to a cell, since the two spins are counted apart.

| Carriers | k | Depth (eV) | Copies | Bands |
| --- | --- | --- | --- | --- |
| holes | (0.5, 0, 0) | 0.000 | 1 | 1 |
| holes | (0.5, 0, 0) | 0.019 | 1 | 1 |
| electrons | (0, 0.5, 0.5) | 0.000 | 1 | 1 |
| electrons | (0.5, 0.5, 0) | 0.051 | 1 | 1 |
| electrons | (0, 0.5, 0) | 0.174 | 1 | 1 |
| electrons | (0, 0.5, 0) | 0.206 | 1 | 1 |

The highest valence band is 0.11 eV wide among the calculated points, and the lowest conduction band 0.04 eV.

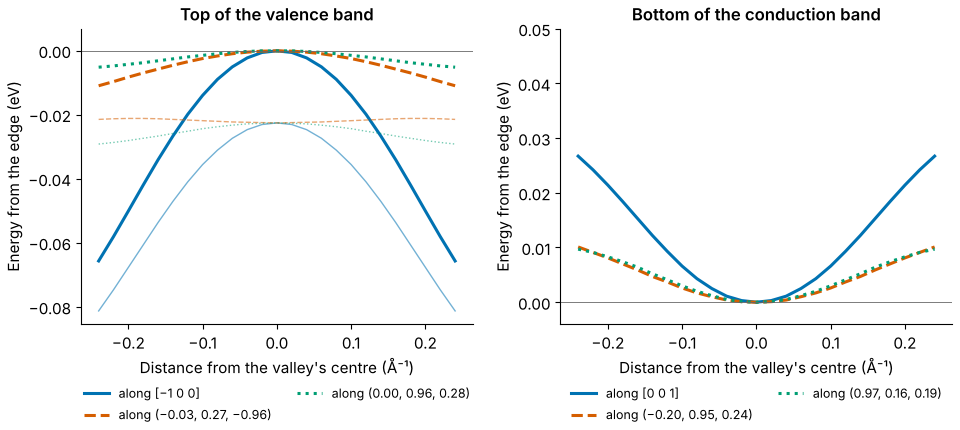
The interpolated bands of Ba5MgZnFeAgBr18 (F1) near each edge, in r²SCAN+U, along the three principal axes of that side's conductivity. Thick lines are the band at the edge, and thin ones any of the next three that come into view. The two panels have their own scales.

The band at the holes' edge, in eV from that edge, through k = (0.5, 0, 0):

| Distance (Å⁻¹) | Along [−1 0 0] | Along (−0.03, 0.27, −0.96) | Along (0.00, 0.96, 0.28) |
| --- | --- | --- | --- |
| −0.24 | −0.0657 | −0.0110 | −0.0052 |
| −0.22 | −0.0581 | −0.0097 | −0.0048 |
| −0.20 | −0.0501 | −0.0083 | −0.0043 |
| −0.18 | −0.0420 | −0.0070 | −0.0038 |
| −0.16 | −0.0341 | −0.0058 | −0.0032 |
| −0.14 | −0.0267 | −0.0046 | −0.0026 |
| −0.12 | −0.0199 | −0.0035 | −0.0020 |
| −0.10 | −0.0140 | −0.0025 | −0.0015 |
| −0.08 | −0.0090 | −0.0017 | −0.0010 |
| −0.06 | −0.0051 | −0.0010 | −0.0006 |
| −0.04 | −0.0023 | −0.0005 | −0.0003 |
| −0.02 | −0.0006 | −0.0002 | −0.0001 |
| 0.00 | −0.0001 | −0.0001 | −0.0001 |
| 0.02 | −0.0006 | −0.0002 | −0.0001 |
| 0.04 | −0.0023 | −0.0005 | −0.0003 |
| 0.06 | −0.0051 | −0.0010 | −0.0006 |
| 0.08 | −0.0090 | −0.0017 | −0.0010 |
| 0.10 | −0.0140 | −0.0025 | −0.0015 |
| 0.12 | −0.0199 | −0.0035 | −0.0020 |
| 0.14 | −0.0267 | −0.0046 | −0.0026 |
| 0.16 | −0.0341 | −0.0058 | −0.0032 |
| 0.18 | −0.0420 | −0.0070 | −0.0038 |
| 0.20 | −0.0501 | −0.0083 | −0.0043 |
| 0.22 | −0.0581 | −0.0097 | −0.0048 |
| 0.24 | −0.0657 | −0.0110 | −0.0052 |

Its rise is its mean move away from the gap at ±0.04 Å⁻¹, and a parabola has m/mₑ = 3.81 eV Å² × k² over that rise. These masses are the fitted series' at this one point, and the next section's average over all the warm carriers.

| Along | Rise (meV) | Mass (mₑ) |
| --- | --- | --- |
| [−1 0 0] | 2.20 | 2.8 |
| (−0.03, 0.27, −0.96) | 0.40 | 15 |
| (0.00, 0.96, 0.28) | 0.20 | flat |

The band at the electrons' edge, in eV from that edge, through k = (0, 0.5, 0.5):

| Distance (Å⁻¹) | Along [0 0 1] | Along (−0.20, 0.95, 0.24) | Along (0.97, 0.16, 0.19) |
| --- | --- | --- | --- |
| −0.24 | 0.0267 | 0.0101 | 0.0097 |
| −0.22 | 0.0242 | 0.0091 | 0.0091 |
| −0.20 | 0.0214 | 0.0081 | 0.0083 |
| −0.18 | 0.0184 | 0.0070 | 0.0074 |
| −0.16 | 0.0153 | 0.0059 | 0.0064 |
| −0.14 | 0.0122 | 0.0047 | 0.0052 |
| −0.12 | 0.0093 | 0.0037 | 0.0041 |
| −0.10 | 0.0066 | 0.0026 | 0.0030 |
| −0.08 | 0.0043 | 0.0017 | 0.0020 |
| −0.06 | 0.0025 | 0.0010 | 0.0012 |
| −0.04 | 0.0011 | 0.0004 | 0.0005 |
| −0.02 | 0.0003 | 0.0001 | 0.0001 |
| 0.00 | 0.0000 | 0.0000 | 0.0000 |
| 0.02 | 0.0003 | 0.0001 | 0.0001 |
| 0.04 | 0.0011 | 0.0004 | 0.0005 |
| 0.06 | 0.0025 | 0.0010 | 0.0012 |
| 0.08 | 0.0043 | 0.0017 | 0.0020 |
| 0.10 | 0.0066 | 0.0026 | 0.0030 |
| 0.12 | 0.0093 | 0.0037 | 0.0041 |
| 0.14 | 0.0122 | 0.0047 | 0.0052 |
| 0.16 | 0.0153 | 0.0059 | 0.0064 |
| 0.18 | 0.0184 | 0.0070 | 0.0074 |
| 0.20 | 0.0214 | 0.0081 | 0.0083 |
| 0.22 | 0.0242 | 0.0091 | 0.0091 |
| 0.24 | 0.0267 | 0.0101 | 0.0097 |

Its rises and masses are found in the same way.

| Along | Rise (meV) | Mass (mₑ) |
| --- | --- | --- |
| [0 0 1] | 1.10 | 5.5 |
| (−0.20, 0.95, 0.24) | 0.40 | 15 |
| (0.97, 0.16, 0.19) | 0.50 | 12 |

### Effective masses

The mass that counts for conduction averages over every valley and band that the carriers occupy. With one time τ between collisions, σ = ne²τ/m, so the calculated σ/τ and n give the tensor 1/m without any knowledge of τ.

For holes at 300 K, BoltzTraP2 returned these densities and conductivities, with σ/τ in 10¹⁶ S/(m s):

| Fermi level into the band (eV) | Holes per cm³ | xx | xy | xz | yy | yz | zz |
| --- | --- | --- | --- | --- | --- | --- | --- |
| −0.270 | 1.44×10¹⁶ | 0.0096 | 0.0001 | −0.0003 | 0.0004 | −0.0001 | 0.0007 |
| −0.250 | 3.13×10¹⁶ | 0.0208 | 0.0002 | −0.0005 | 0.0009 | −0.0002 | 0.0016 |
| −0.230 | 6.78×10¹⁶ | 0.0452 | 0.0005 | −0.0012 | 0.0019 | −0.0005 | 0.0034 |
| −0.210 | 1.47×10¹⁷ | 0.0979 | 0.0011 | −0.0026 | 0.0041 | −0.0010 | 0.0074 |
| −0.190 | 3.19×10¹⁷ | 0.2122 | 0.0024 | −0.0055 | 0.0089 | −0.0023 | 0.0161 |
| −0.170 | 6.91×10¹⁷ | 0.4599 | 0.0052 | −0.0120 | 0.0193 | −0.0049 | 0.0348 |
| −0.150 | 1.50×10¹⁸ | 0.9960 | 0.0113 | −0.0260 | 0.0419 | −0.0106 | 0.0754 |
| −0.130 | 3.24×10¹⁸ | 2.1548 | 0.0244 | −0.0561 | 0.0905 | −0.0229 | 0.1631 |
| −0.110 | 7.00×10¹⁸ | 4.6520 | 0.0526 | −0.1209 | 0.1954 | −0.0492 | 0.3516 |
| −0.090 | 1.51×10¹⁹ | 9.9964 | 0.1126 | −0.2586 | 0.4192 | −0.1052 | 0.7531 |
| −0.070 | 3.22×10¹⁹ | 21.2698 | 0.2376 | −0.5453 | 0.8897 | −0.2212 | 1.5920 |
| −0.050 | 6.78×10¹⁹ | 44.3444 | 0.4876 | −1.1162 | 1.8450 | −0.4496 | 3.2757 |

Between those rows, the 1.0×10¹⁷ holes per cm³ of a net doping of 10¹⁷ have this σ/τ, in the same unit:

```
    0.066609     0.000755    -0.001737
    0.000755     0.002800    -0.000709
   -0.001737    -0.000709     0.005048
```

Dividing by ne²/mₑ = 0.2818, also in that unit, gives 1/m in 1/mₑ:

```
    0.23637     0.00268    -0.00616
    0.00268     0.00994    -0.00251
   -0.00616    -0.00251     0.01791
```

Its principal masses are 4.2 along [1 0 0], over 30 along (0.03, −0.27, 0.96) and over 30 along (0.00, 0.96, 0.27). The conductivity mass of grains side by side is their harmonic mean, 11.4 mₑ. The Fermi level lies 0.220 eV from the edge, inside the gap, where one parabolic band of free electrons would hold 5.06×10¹⁵ per cm³. The density-of-states mass is therefore (1.00×10¹⁷/5.06×10¹⁵)^(2/3) = 7.31 mₑ.

With four different tenths of the k-points left out of the fit, though never the two at the edges, the conductivity mass is 11.37, 11.35, 11.35 and 11.35. Its largest change, 0.015 mₑ, is taken as the error from the sampling.

For electrons at 300 K, BoltzTraP2 returned these densities and conductivities, with σ/τ in 10¹⁶ S/(m s):

| Fermi level into the band (eV) | Electrons per cm³ | xx | xy | xz | yy | yz | zz |
| --- | --- | --- | --- | --- | --- | --- | --- |
| −0.279 | 1.21×10¹⁶ | 0.0002 | 0.0000 | −0.0002 | 0.0004 | −0.0002 | 0.0011 |
| −0.259 | 2.63×10¹⁶ | 0.0004 | 0.0000 | −0.0003 | 0.0009 | −0.0005 | 0.0024 |
| −0.239 | 5.70×10¹⁶ | 0.0008 | 0.0000 | −0.0007 | 0.0020 | −0.0010 | 0.0052 |
| −0.219 | 1.24×10¹⁷ | 0.0018 | 0.0000 | −0.0016 | 0.0044 | −0.0021 | 0.0112 |
| −0.199 | 2.68×10¹⁷ | 0.0038 | −0.0001 | −0.0035 | 0.0095 | −0.0047 | 0.0243 |
| −0.179 | 5.80×10¹⁷ | 0.0083 | −0.0002 | −0.0075 | 0.0206 | −0.0101 | 0.0526 |
| −0.159 | 1.26×10¹⁸ | 0.0180 | −0.0005 | −0.0162 | 0.0447 | −0.0218 | 0.1140 |
| −0.139 | 2.72×10¹⁸ | 0.0389 | −0.0010 | −0.0350 | 0.0967 | −0.0472 | 0.2465 |
| −0.119 | 5.89×10¹⁸ | 0.0838 | −0.0022 | −0.0756 | 0.2091 | −0.1018 | 0.5317 |
| −0.099 | 1.27×10¹⁹ | 0.1797 | −0.0050 | −0.1620 | 0.4506 | −0.2185 | 1.1402 |
| −0.079 | 2.72×10¹⁹ | 0.3806 | −0.0114 | −0.3431 | 0.9652 | −0.4633 | 2.4152 |
| −0.059 | 5.77×10¹⁹ | 0.7860 | −0.0273 | −0.7081 | 2.0406 | −0.9583 | 4.9858 |

Between those rows, the 1.0×10¹⁷ electrons per cm³ of a net doping of 10¹⁷ have this σ/τ, in the same unit:

```
    0.001431    -0.000037    -0.001290
   -0.000037     0.003553    -0.001738
   -0.001290    -0.001738     0.009077
```

Dividing by ne²/mₑ = 0.2818, also in that unit, gives 1/m in 1/mₑ:

```
    0.00508    -0.00013    -0.00458
   -0.00013     0.01261    -0.00617
   -0.00458    -0.00617     0.03221
```

Its principal masses are 29 along [0 0 1], over 30 along (−0.20, 0.95, 0.23) and over 30 along (0.97, 0.16, 0.19). The conductivity mass of grains side by side is their harmonic mean, 60.1 mₑ, which says only that the band is flat and its carriers are localised. The Fermi level lies 0.225 eV from the edge, inside the gap, where one parabolic band of free electrons would hold 4.25×10¹⁵ per cm³. The density-of-states mass is therefore (1.00×10¹⁷/4.25×10¹⁵)^(2/3) = 8.22 mₑ.

With four different tenths of the k-points left out of the fit, though never the two at the edges, the conductivity mass is 60.41, 60.13, 60.26 and 60.14. Its largest change, 0.28 mₑ, is taken as the error from the sampling. BoltzTraP2's four fits and sums, for both carriers, took 22 s on 4 CPUs (Intel Xeon @ 2.80GHz).

Hotter carriers reach further from the edge, where a band is no longer a parabola and other valleys begin:

| Carriers | T (K) | Lightest | Middle | Heaviest | Conductivity mass | Density-of-states mass |
| --- | --- | --- | --- | --- | --- | --- |
| holes | 300 | 4.23 | over 30 | over 30 | 11.4 | 7.31 |
| holes | 600 | 6.93 | over 30 | over 30 | 18.7 | 5.70 |
| holes | 900 | 9.87 | over 30 | over 30 | 26.5 | 4.56 |
| electrons | 300 | 28.9 | over 30 | over 30 | over 30 | 8.22 |
| electrons | 600 | over 30 | over 30 | over 30 | over 30 | 6.27 |
| electrons | 900 | over 30 | over 30 | over 30 | over 30 | 5.19 |

### Polarons

A carrier in a polar crystal polarises the ions round it, and drags that cloud along. The coupling comes from the gap between the electronic permittivity ε∞ and the static one ε₀, which were calculated with the infrared response:

```
    3.749    -0.033     0.016
   -0.033     3.634    -0.025
    0.016    -0.025     3.685
```

```
   10.987     0.064    -0.162
    0.064     9.848     0.476
   -0.162     0.476    10.047
```

For long waves along x, y and z the longitudinal modes are the zeros of ε(ω), and each contributes a part of 1/ε∞ − 1/ε₀, here divided by three for the mean over the directions. The strongest are:

| Wave along | Energy (meV) | Frequency (THz) | Part of 1/ε∞ − 1/ε₀ |
| --- | --- | --- | --- |
| y | 18.6 | 4.50 | 0.0097 |
| y | 34.2 | 8.27 | 0.0090 |
| x | 31.6 | 7.65 | 0.0070 |
| z | 29.5 | 7.13 | 0.0069 |
| y | 24.0 | 5.81 | 0.0064 |
| x | 33.2 | 8.04 | 0.0061 |
| z | 30.3 | 7.34 | 0.0060 |
| z | 16.2 | 3.93 | 0.0057 |
| z | 33.3 | 8.05 | 0.0054 |
| x | 18.0 | 4.35 | 0.0041 |
| y | 16.5 | 3.98 | 0.0037 |
| x | 16.3 | 3.95 | 0.0036 |
| z | 16.0 | 3.87 | 0.0035 |
| z | 22.3 | 5.39 | 0.0028 |
| x | 18.3 | 4.42 | 0.0027 |
| y | 7.4 | 1.78 | 0.0027 |
| x | 13.3 | 3.23 | 0.0027 |
| x | 14.2 | 3.44 | 0.0023 |
| z | 14.4 | 3.49 | 0.0023 |
| y | 4.4 | 1.06 | 0.0022 |
| y | 18.0 | 4.36 | 0.0021 |
| x | 32.1 | 7.77 | 0.0020 |
| z | 17.1 | 4.13 | 0.0020 |
| x | 17.1 | 4.14 | 0.0018 |
| x | 15.5 | 3.74 | 0.0018 |
| z | 17.4 | 4.21 | 0.0017 |
| z | 11.7 | 2.84 | 0.0016 |
| y | 6.9 | 1.68 | 0.0015 |
| x | 12.6 | 3.05 | 0.0015 |
| z | 17.8 | 4.30 | 0.0015 |

All of them add up to 0.1737. They are replaced by the one phonon that a slow carrier would absorb as often, which is 15.0 meV at 300 K.

The electrons have a mass over 30, so they are localised already, and the models of a polaron and a hydrogen-like dopant don't apply to them.

For holes, with their conductivity mass at 300 K, Fröhlich's coupling is α = (1/ε∞ − 1/ε₀) √(m Ry/ħω) = 0.1737 × √(11.4 × 13.606/0.0150) = 17.61. Feynman's model ties the carrier by a spring to a second particle that stands for the cloud, and chooses its two frequencies v and w, in units of ω, to make the energy least. At 0 K they are 42.09 and 1.05, which binds the polaron by 537 meV. At 300 K the free energy is least for 49.28 and 3.60. The length √(ħ/mω) is 6.7 Å, so the radius is 6.7 × √(3v/(2(v² − w²))) = 1.2 Å. That is under 5 Å, no more than a few bonds, so the continuum fails: its binding isn't to be believed, and its mass and mobility aren't given. Such a carrier is likely to trap itself on one site and move by hopping.

| Carriers | T (K) | Phonon (meV) | α | v | w | Radius (Å) |
| --- | --- | --- | --- | --- | --- | --- |
| holes | 300 | 15.0 | 17.61 | 49.28 | 3.60 | 1.2 |
| holes | 600 | 15.0 | 17.62 | 57.71 | 10.36 | 1.1 |
| holes | 900 | 15.0 | 17.65 | 68.34 | 18.99 | 1.0 |

The model takes one round, parabolic band, with its mass at 300 K in every row, and one phonon, and leaves out the short-range pull of the lattice, which can trap a carrier even where the radius is large.

### The undoped crystal, and its dopants

A band holds carriers as N = 2(m kT/2πħ²)^(3/2) levels at its edge would, with m the density-of-states mass above. Heat then excites nᵢ = √(N_c N_v) exp(−E_g/2kT) of each kind. The gap is 1.349 eV, as these bands have it, and is kept at its value for atoms at rest.

| T (K) | N_c (per cm³) | N_v (per cm³) | E_g/2kT | nᵢ (per cm³) | Fermi level above the valence top (eV) |
| --- | --- | --- | --- | --- | --- |
| 300 | 5.91×10²⁰ | 4.96×10²⁰ | 26.09 | 2.52×10⁹ | 0.672 |
| 600 | 1.12×10²¹ | 9.65×10²⁰ | 13.05 | 2.24×10¹⁵ | 0.671 |
| 900 | 1.54×10²¹ | 1.27×10²¹ | 8.70 | 2.34×10¹⁷ | 0.667 |

A singly charged acceptor that kept the band's shape would hold one of its holes as a hydrogen atom does. With the mean static permittivity of 10.29, it is bound by 13.606 eV × 11.4/10.29² = 1460 meV, at a radius of 0.529 Å × 10.29/11.4 = 0.48 Å. That is under 5 Å, too small for this picture, so the real level depends on the dopant and is likely to be deep.

### Limits

A mass's error bar is its largest change when a tenth of the k-points is left out of the fit. That covers the sampling alone, and not the functional or the model. Spin–orbit coupling is left out of F3-1, though heavy elements make up much of a band edge in the run that relaxed the cell, so that side's mass is uncertain. Any open shell's filling is the one in which the run settled, and wasn't compared with others. No Boltzmann mobility is given. Moments that heat has disordered would scatter the carriers and change their bands, which this calculation leaves out. Whether the crystal can be doped is a question for its defects.

## The gap against temperature of Ba5MgZnFeAgBr18 in polymorph F1

Structure: F3-1 (P1), 27 atoms, which stands for 97% of the polymorph's weight at 300 K; these results are for that ordering alone
Spins: parallel (Fe↑), held fully ordered at every temperature; U − J: Fe 2.4 eV, from the calculation of the Hubbard U

Atoms move even at 0 K, and that moves the band edges. The shift is found here by freezing the motion. In a supercell every phonon is given its root mean square amplitude at a temperature, with a random sign, and DFT gives the levels of that one arrangement. Each pattern of signs is calculated forward and reversed, which cancels every term that is odd in the displacements, and several patterns show how much is left of the cross terms between modes. The same signs serve at every temperature. Freezing the atoms is sound between levels that lie far more than a phonon's energy apart, and is rough for closer ones.

The levels are from VASP with r²SCAN+rVV10+U at a cutoff of 500 eV. The density is summed at the one wave vector (¼, ¼, ¼) of the supercell, which can split degenerate levels a little, and the wave vectors of the band edges are added with no weight. The weighted point alone sets the Fermi level, so the occupations that VASP prints at the others mean nothing, and the edges are found by counting bands. Only differences from the same supercell at rest are used. A single edge's shift is measured from the cell's mean electrostatic potential, and only the gap's is free of that reference.

### The magnetic state

The crystal's own cell was first run in r²SCAN+rVV10+U with its moment free, at 600 eV and on a 3×3×3 mesh. VASP's last line, and its levels at the edges, were:

```
   1 F= -.46657664E+03 E0= -.46657664E+03  d E =-.378461E-26  mag=     4.9999
 spin component 1
 k-point     4 :       0.3333    0.3333    0.0000
  band No.  band energies     occupation
    114       0.7904      1.00000
    115       1.4110      1.00000
    116       5.7648      0.00000
    117       5.8799      0.00000
 spin component 2
 k-point    12 :       0.0000   -0.3333    0.3333
  band No.  band energies     occupation
    109       0.7732      1.00000
    110       1.3191      1.00000
    111       2.7836      0.00000
    112       2.8457      0.00000
```

The moments within the atoms' spheres, in μB, are +3.94 on Fe, and the gap is 1.373 eV. Every supercell is held at this cell's net moment, 5 μB for each cell in it, and takes these edges' wave vectors. The supercells' energies can't be compared with this one, as their cutoff and wave vectors differ.

### The supercells and their phonons

A displaced supercell samples only the phonons whose waves fit it, so it should be wide in every direction. Among the multiples of the cell of its size, the roundest was taken, and a smaller one to show how much the size matters.

| Supercell | Atoms | Rows, in the cell's vectors | Lengths (Å) | Volume (Å³) |
| --- | --- | --- | --- | --- |
| Main | 54 | 1 0 1; 0 −1 −1; 1 1 0 | 12.36, 12.41, 12.63 | 1666 |
| Small | 27 | 1 0 0; 0 1 0; 0 0 1 | 9.18, 9.64, 9.77 | 833 |

The phonons come from PET-MAD, a potential learned from r²SCAN, which is the one meant here unless another is named, by displacements of 0.02 Å at DFT's lattice. Relaxed in it, the atoms moved by up to 0.64 Å, to another structure, so its curvatures were taken at DFT's own positions, where its forces reach 1.05 eV/Å. The main supercell has 159 modes besides the translations, all real. Their frequencies in THz are:

```
0.67 0.75 0.76 0.87 0.94 0.94 0.97 1.01 1.01 1.04 1.10 1.14 1.18 1.20 1.22 1.24
1.29 1.29 1.32 1.35 1.36 1.36 1.43 1.47 1.51 1.51 1.52 1.53 1.56 1.62 1.62 1.63
1.64 1.69 1.71 1.74 1.77 1.80 1.82 1.82 1.86 1.89 1.90 1.90 1.95 1.96 2.02 2.05
2.07 2.07 2.10 2.11 2.11 2.17 2.19 2.19 2.21 2.25 2.25 2.29 2.33 2.33 2.37 2.40
2.41 2.43 2.44 2.45 2.48 2.52 2.52 2.54 2.56 2.59 2.61 2.62 2.64 2.67 2.69 2.72
2.73 2.79 2.79 2.81 2.84 2.86 2.87 2.94 2.96 2.97 3.04 3.06 3.09 3.11 3.12 3.14
3.19 3.22 3.24 3.31 3.32 3.33 3.35 3.36 3.42 3.43 3.45 3.45 3.50 3.52 3.58 3.58
3.59 3.62 3.67 3.68 3.77 3.78 3.81 3.83 3.89 3.90 3.93 3.94 3.96 4.01 4.02 4.14
4.17 4.21 4.29 4.29 4.29 4.38 4.47 4.47 4.55 5.06 5.07 5.36 5.43 5.51 5.52 5.67
5.69 6.04 6.06 6.06 6.07 6.97 7.04 7.11 7.19 7.74 7.76 7.96 8.00 8.44 8.46
```

A mode of angular frequency ω has the mean square amplitude σ² = (ħ/2ω) coth(ħω/2kT), in coordinates weighted by the square root of the mass. Summed over the modes, that gives each element's root mean square displacement along one axis, in pm:

| T (K) | Mg | Fe | Zn | Br | Ag | Ba |
| --- | --- | --- | --- | --- | --- | --- |
| 0 | 6.3 | 4.5 | 5.1 | 5.1 | 5.9 | 4.4 |
| 75 | 7.8 | 5.8 | 7.0 | 7.1 | 10.4 | 6.7 |
| 150 | 9.9 | 7.4 | 9.4 | 9.6 | 14.5 | 9.1 |
| 300 | 13.5 | 10.2 | 13.1 | 13.4 | 20.4 | 12.8 |
| 600 | 18.8 | 14.3 | 18.4 | 18.9 | 28.8 | 18.0 |

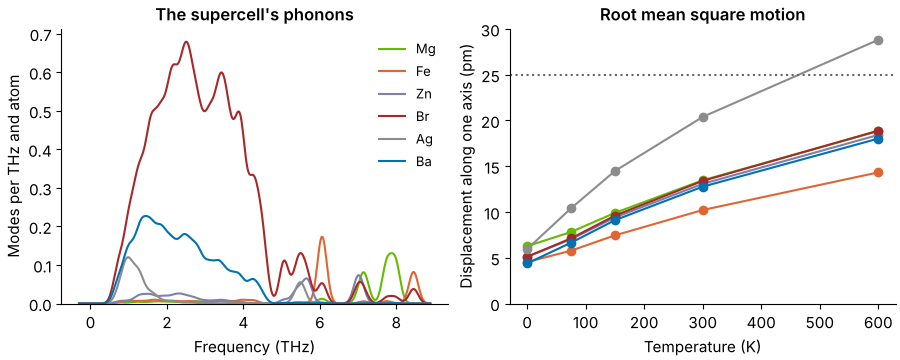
The phonons from which the supercell of 54 atoms is displaced, divided among the elements by their shares of each mode's kinetic energy (left), and each element's harmonic motion (right). Temperatures at which any element passes the dotted line aren't used.

Harmonic motion is taken as a guide only up to 25 pm, and the supercells are displaced as at 0, 150 and 300 K.

### The main supercell, of 54 atoms

At rest its 450 electrons fill 230 and 220 bands in the two spins. VASP's settings, its cycles and its levels round the gap were:

```
ENCUT = 500
EDIFF = 1.62e-05
NBANDS = 279
ISMEAR = 0
SIGMA = 0.02
ISPIN = 2
NUPDOWN = 10
LDAU = True
LDAUL = -1 2 -1 -1 -1 -1
LDAUU = 0.0 2.4 0.0 0.0 0.0 0.0
METAGGA = R2SCAN
LUSE_VDW = True
BPARAM = 11.95
CPARAM = 0.0093
ISYM = -1
```

```
       N       E                     dE             d eps       ncg     rms          rms(c)
DAV:   1     0.672376632963E+04    0.67238E+04   -0.16199E+05  3520   0.159E+03
DAV:   2     0.922739870860E+03   -0.58010E+04   -0.56198E+04  5350   0.745E+02
DAV:   3    -0.719474507206E+03   -0.16422E+04   -0.15694E+04  6710   0.424E+02
DAV:   4    -0.100216663481E+04   -0.28269E+03   -0.26838E+03  6640   0.196E+02
DAV:   5    -0.104851929112E+04   -0.46353E+02   -0.43872E+02  6690   0.747E+01
DAV:   6    -0.105913074151E+04   -0.10611E+02   -0.10195E+02  6700   0.261E+01    0.333E+01
DAV:   7    -0.934926547532E+03    0.12420E+03   -0.17154E+02  6100   0.880E+01    0.173E+01
DAV:   8    -0.933517818893E+03    0.14087E+01   -0.32773E+01  6700   0.519E+01    0.121E+01
DAV:   9    -0.933182453370E+03    0.33537E+00   -0.98166E+00  6240   0.983E+00    0.103E+01
DAV:  10    -0.933245922185E+03   -0.63469E-01   -0.80419E+00  6320   0.353E+01    0.743E+00
DAV:  11    -0.932911076634E+03    0.33485E+00   -0.20716E+00  6560   0.199E+01    0.272E+00
DAV:  12    -0.933015852683E+03   -0.10478E+00   -0.11545E+00  6490   0.118E+01    0.306E+00
DAV:  13    -0.932986938641E+03    0.28914E-01   -0.15286E-01  6420   0.408E+00    0.157E+00
DAV:  14    -0.932993552499E+03   -0.66139E-02   -0.54588E-02  6100   0.804E-01    0.965E-01
DAV:  15    -0.932987816583E+03    0.57359E-02   -0.39577E-02  6090   0.339E+00    0.322E-01
DAV:  16    -0.932989960116E+03   -0.21435E-02   -0.12970E-02  6340   0.728E-01    0.167E-01
DAV:  17    -0.932989924899E+03    0.35217E-04   -0.10191E-03  6470   0.153E-01    0.943E-02
DAV:  18    -0.932989934846E+03   -0.99465E-05   -0.13771E-04  3520   0.130E-01
   1 F= -.93298993E+03 E0= -.93298993E+03  d E =-.401837-126  mag=     9.9999
```

```
 spin component 1
 k-point     3 :       0.3333    0.0000   -0.3333
  band No.  band energies     occupation
    225       0.7164      1.00000
    226       0.7166      1.00000
    227       0.8078      1.00000
    228       0.8608      1.00000
    229       1.3223      1.00000
    230       1.4220      1.00000
    231       5.5466      0.00000
    232       5.7746      0.00000
    233       5.7764      0.00000
    234       5.8528      0.00000
    235       6.0924      0.00000
    236       6.1849      0.00000
 spin component 2
 k-point     3 :       0.3333    0.0000   -0.3333
  band No.  band energies     occupation
    215       0.6934      1.00000
    216       0.7171      1.00000
    217       0.7726      1.00000
    218       0.7936      1.00000
    219       1.3176      1.00000
    220       1.4036      1.00000
    221       2.7758      0.00000
    222       2.8021      0.00000
    223       2.8477      0.00000
    224       2.8489      0.00000
    225       2.9487      0.00000
    226       2.9685      0.00000
```
The first 8 conduction levels, from the gap outwards: 2.7758 2.8021 2.8477 2.8489 2.9487 2.9685 2.9917 2.9959

In the supercell's zone the valence edge lies at (0.333, 0, −0.333) in spin 1, and the conduction edge at (0.333, 0, −0.333) in spin 2. The gap at rest is 2.7758 − 1.4220 = 1.3538 eV, the energy is −932.9899 eV, and the root mean square force 0.035 eV/Å.

Vibrations mix levels that are closer than a phonon's energy, which here reaches 35 meV. So each edge is followed as the mean of a group of levels, cut off at the widest spacing that starts within 35 meV of the edge and ends beyond 35 meV. That is one level for the valence edge, at 1.4220 eV, and the mean of 2 levels within 0.026 eV for the conduction edge, at 2.7889 eV. Their separation at rest is 1.3669 eV, and its change is taken as the gap's shift.

#### Main supercell at 0 K

Pattern 1, forward: 18 cycles, energy −932.4792 eV, root mean square force 0.207 eV/Å.

```
 spin component 1
 k-point     3 :       0.3333    0.0000   -0.3333
  band No.  band energies     occupation
    225       0.7449      1.00000
    226       0.7670      1.00000
    227       0.8196      1.00000
    228       0.8993      1.00000
    229       1.2597      1.00000
    230       1.3776      1.00000
    231       5.5147      0.00000
    232       5.6902      0.00000
    233       5.8051      0.00000
    234       5.8351      0.00000
    235       6.0697      0.00000
    236       6.1718      0.00000
 spin component 2
 k-point     3 :       0.3333    0.0000   -0.3333
  band No.  band energies     occupation
    215       0.7236      1.00000
    216       0.7468      1.00000
    217       0.7692      1.00000
    218       0.8383      1.00000
    219       1.2504      1.00000
    220       1.3649      1.00000
    221       2.7711      0.00000
    222       2.7956      0.00000
    223       2.8237      0.00000
    224       2.8478      0.00000
    225       2.9405      0.00000
    226       2.9539      0.00000
```
The first 8 conduction levels, from the gap outwards: 2.7711 2.7956 2.8237 2.8478 2.9405 2.9539 2.9655 2.9790

Pattern 1, reversed: 18 cycles, energy −932.4818 eV, root mean square force 0.191 eV/Å.

```
 spin component 1
 k-point     3 :       0.3333    0.0000   -0.3333
  band No.  band energies     occupation
    225       0.7440      1.00000
    226       0.7699      1.00000
    227       0.8360      1.00000
    228       0.9267      1.00000
    229       1.3659      1.00000
    230       1.4747      1.00000
    231       5.5213      0.00000
    232       5.7153      0.00000
    233       5.8149      0.00000
    234       5.8621      0.00000
    235       6.0872      0.00000
    236       6.1769      0.00000
 spin component 2
 k-point     3 :       0.3333    0.0000   -0.3333
  band No.  band energies     occupation
    215       0.7099      1.00000
    216       0.7614      1.00000
    217       0.8130      1.00000
    218       0.8696      1.00000
    219       1.3611      1.00000
    220       1.4564      1.00000
    221       2.7806      0.00000
    222       2.8056      0.00000
    223       2.8554      0.00000
    224       2.8649      0.00000
    225       2.9377      0.00000
    226       2.9741      0.00000
```
The first 8 conduction levels, from the gap outwards: 2.7806 2.8056 2.8554 2.8649 2.9377 2.9741 3.0101 3.0312

Pattern 2, forward: 20 cycles, energy −932.4732 eV, root mean square force 0.197 eV/Å.

```
 spin component 1
 k-point     3 :       0.3333    0.0000   -0.3333
  band No.  band energies     occupation
    225       0.7524      1.00000
    226       0.7801      1.00000
    227       0.8053      1.00000
    228       0.9315      1.00000
    229       1.3177      1.00000
    230       1.4252      1.00000
    231       5.5714      0.00000
    232       5.7541      0.00000
    233       5.8152      0.00000
    234       5.8921      0.00000
    235       6.0313      0.00000
    236       6.1494      0.00000
 spin component 2
 k-point     3 :       0.3333    0.0000   -0.3333
  band No.  band energies     occupation
    215       0.7297      1.00000
    216       0.7563      1.00000
    217       0.7892      1.00000
    218       0.8562      1.00000
    219       1.3157      1.00000
    220       1.4144      1.00000
    221       2.6277      0.00000
    222       2.6694      0.00000
    223       2.8111      0.00000
    224       2.8317      0.00000
    225       2.8533      0.00000
    226       2.8952      0.00000
```
The first 8 conduction levels, from the gap outwards: 2.6277 2.6694 2.8111 2.8317 2.8533 2.8952 2.9241 3.0120

Pattern 2, reversed: 18 cycles, energy −932.4690 eV, root mean square force 0.194 eV/Å.

```
 spin component 1
 k-point     3 :       0.3333    0.0000   -0.3333
  band No.  band energies     occupation
    225       0.7872      1.00000
    226       0.8039      1.00000
    227       0.8310      1.00000
    228       0.9164      1.00000
    229       1.3186      1.00000
    230       1.4313      1.00000
    231       5.4239      0.00000
    232       5.6881      0.00000
    233       5.7802      0.00000
    234       5.8568      0.00000
    235       6.0776      0.00000
    236       6.1255      0.00000
 spin component 2
 k-point     3 :       0.3333    0.0000   -0.3333
  band No.  band energies     occupation
    215       0.7369      1.00000
    216       0.7774      1.00000
    217       0.8202      1.00000
    218       0.8668      1.00000
    219       1.3070      1.00000
    220       1.4061      1.00000
    221       2.7402      0.00000
    222       2.7989      0.00000
    223       2.9063      0.00000
    224       2.9394      0.00000
    225       2.9574      0.00000
    226       3.0108      0.00000
```
The first 8 conduction levels, from the gap outwards: 2.7402 2.7989 2.9063 2.9394 2.9574 3.0108 3.0867 3.1431

Pattern 3, forward: 20 cycles, energy −932.4441 eV, root mean square force 0.231 eV/Å.

```
 spin component 1
 k-point     3 :       0.3333    0.0000   -0.3333
  band No.  band energies     occupation
    225       0.7489      1.00000
    226       0.7705      1.00000
    227       0.8464      1.00000
    228       0.9444      1.00000
    229       1.2749      1.00000
    230       1.4056      1.00000
    231       5.5002      0.00000
    232       5.7017      0.00000
    233       5.7699      0.00000
    234       5.8789      0.00000
    235       6.0771      0.00000
    236       6.1565      0.00000
 spin component 2
 k-point     3 :       0.3333    0.0000   -0.3333
  band No.  band energies     occupation
    215       0.7266      1.00000
    216       0.7364      1.00000
    217       0.7957      1.00000
    218       0.8879      1.00000
    219       1.2697      1.00000
    220       1.3855      1.00000
    221       2.7832      0.00000
    222       2.8428      0.00000
    223       2.9015      0.00000
    224       2.9285      0.00000
    225       2.9660      0.00000
    226       2.9909      0.00000
```
The first 8 conduction levels, from the gap outwards: 2.7832 2.8428 2.9015 2.9285 2.9660 2.9909 3.0546 3.1333

Pattern 3, reversed: 18 cycles, energy −932.4984 eV, root mean square force 0.183 eV/Å.

```
 spin component 1
 k-point     3 :       0.3333    0.0000   -0.3333
  band No.  band energies     occupation
    225       0.7522      1.00000
    226       0.7754      1.00000
    227       0.8542      1.00000
    228       0.8691      1.00000
    229       1.3529      1.00000
    230       1.4927      1.00000
    231       5.4514      0.00000
    232       5.7473      0.00000
    233       5.8121      0.00000
    234       5.8508      0.00000
    235       6.0867      0.00000
    236       6.1464      0.00000
 spin component 2
 k-point     3 :       0.3333    0.0000   -0.3333
  band No.  band energies     occupation
    215       0.7163      1.00000
    216       0.7609      1.00000
    217       0.8105      1.00000
    218       0.8347      1.00000
    219       1.3486      1.00000
    220       1.4739      1.00000
    221       2.6907      0.00000
    222       2.7230      0.00000
    223       2.7806      0.00000
    224       2.8438      0.00000
    225       2.8636      0.00000
    226       2.8808      0.00000
```
The first 8 conduction levels, from the gap outwards: 2.6907 2.7230 2.7806 2.8438 2.8636 2.8808 2.9874 2.9986

| Pattern | Separation, forward (eV) | Reversed (eV) | Their mean (eV) | Less that at rest (meV) | Valence edge's shift (meV) | Conduction edge's shift (meV) |
| --- | --- | --- | --- | --- | --- | --- |
| 1 | 1.4058 | 1.3184 | 1.3621 | −4.9 | +4.1 | −0.7 |
| 2 | 1.2234 | 1.3383 | 1.2808 | −86.1 | +6.3 | −79.9 |
| 3 | 1.4074 | 1.2142 | 1.3108 | −56.2 | +27.2 | −29.0 |

The mean shift of the gap is −49.1 meV, with a standard error of 23.7 meV over the 3 patterns.

#### Main supercell at 150 K

Pattern 1, forward: 18 cycles, energy −931.8566 eV, root mean square force 0.267 eV/Å.

```
 spin component 1
 k-point     3 :       0.3333    0.0000   -0.3333
  band No.  band energies     occupation
    225       0.7882      1.00000
    226       0.8162      1.00000
    227       0.8547      1.00000
    228       0.9386      1.00000
    229       1.1682      1.00000
    230       1.3818      1.00000
    231       5.4386      0.00000
    232       5.5836      0.00000
    233       5.7664      0.00000
    234       5.8395      0.00000
    235       6.0416      0.00000
    236       6.1284      0.00000
 spin component 2
 k-point     3 :       0.3333    0.0000   -0.3333
  band No.  band energies     occupation
    215       0.7581      1.00000
    216       0.7812      1.00000
    217       0.8272      1.00000
    218       0.8741      1.00000
    219       1.1565      1.00000
    220       1.3762      1.00000
    221       2.7486      0.00000
    222       2.7751      0.00000
    223       2.8161      0.00000
    224       2.8643      0.00000
    225       2.9069      0.00000
    226       2.9313      0.00000
```
The first 8 conduction levels, from the gap outwards: 2.7486 2.7751 2.8161 2.8643 2.9069 2.9313 2.9473 2.9829

Pattern 1, reversed: 18 cycles, energy −931.8722 eV, root mean square force 0.240 eV/Å.

```
 spin component 1
 k-point     3 :       0.3333    0.0000   -0.3333
  band No.  band energies     occupation
    225       0.7996      1.00000
    226       0.8373      1.00000
    227       0.9172      1.00000
    228       0.9790      1.00000
    229       1.3843      1.00000
    230       1.4928      1.00000
    231       5.4952      0.00000
    232       5.6682      0.00000
    233       5.8182      0.00000
    234       5.8797      0.00000
    235       6.0722      0.00000
    236       6.1619      0.00000
 spin component 2
 k-point     3 :       0.3333    0.0000   -0.3333
  band No.  band energies     occupation
    215       0.7669      1.00000
    216       0.8280      1.00000
    217       0.8908      1.00000
    218       0.9310      1.00000
    219       1.3772      1.00000
    220       1.4746      1.00000
    221       2.7849      0.00000
    222       2.8068      0.00000
    223       2.8592      0.00000
    224       2.8748      0.00000
    225       2.9410      0.00000
    226       2.9850      0.00000
```
The first 8 conduction levels, from the gap outwards: 2.7849 2.8068 2.8592 2.8748 2.9410 2.9850 3.0271 3.0489

Pattern 2, forward: 21 cycles, energy −931.7766 eV, root mean square force 0.265 eV/Å.

```
 spin component 1
 k-point     3 :       0.3333    0.0000   -0.3333
  band No.  band energies     occupation
    225       0.8038      1.00000
    226       0.8212      1.00000
    227       0.9003      1.00000
    228       0.9703      1.00000
    229       1.2924      1.00000
    230       1.4468      1.00000
    231       5.5175      0.00000
    232       5.7003      0.00000
    233       5.7952      0.00000
    234       5.8770      0.00000
    235       5.9521      0.00000
    236       6.0848      0.00000
 spin component 2
 k-point     3 :       0.3333    0.0000   -0.3333
  band No.  band energies     occupation
    215       0.7351      1.00000
    216       0.8140      1.00000
    217       0.8625      1.00000
    218       0.8859      1.00000
    219       1.2903      1.00000
    220       1.4427      1.00000
    221       2.5060      0.00000
    222       2.5336      0.00000
    223       2.6606      0.00000
    224       2.7188      0.00000
    225       2.7637      0.00000
    226       2.9369      0.00000
```
The first 8 conduction levels, from the gap outwards: 2.5060 2.5336 2.6606 2.7188 2.7637 2.9369 2.9892 3.0913

Pattern 2, reversed: 20 cycles, energy −931.7958 eV, root mean square force 0.255 eV/Å.

```
 spin component 1
 k-point     3 :       0.3333    0.0000   -0.3333
  band No.  band energies     occupation
    225       0.8492      1.00000
    226       0.8916      1.00000
    227       0.9171      1.00000
    228       0.9962      1.00000
    229       1.3434      1.00000
    230       1.4517      1.00000
    231       5.3705      0.00000
    232       5.6671      0.00000
    233       5.7739      0.00000
    234       5.8835      0.00000
    235       6.0357      0.00000
    236       6.0699      0.00000
 spin component 2
 k-point     3 :       0.3333    0.0000   -0.3333
  band No.  band energies     occupation
    215       0.7974      1.00000
    216       0.8594      1.00000
    217       0.9159      1.00000
    218       0.9545      1.00000
    219       1.3240      1.00000
    220       1.4207      1.00000
    221       2.6623      0.00000
    222       2.7291      0.00000
    223       2.8267      0.00000
    224       2.8779      0.00000
    225       3.0592      0.00000
    226       3.0871      0.00000
```
The first 8 conduction levels, from the gap outwards: 2.6623 2.7291 2.8267 2.8779 3.0592 3.0871 3.1243 3.1833

Pattern 3, forward: 18 cycles, energy −931.8079 eV, root mean square force 0.292 eV/Å.

```
 spin component 1
 k-point     3 :       0.3333    0.0000   -0.3333
  band No.  band energies     occupation
    225       0.8135      1.00000
    226       0.8276      1.00000
    227       0.8880      1.00000
    228       1.0068      1.00000
    229       1.2817      1.00000
    230       1.3871      1.00000
    231       5.4125      0.00000
    232       5.5954      0.00000
    233       5.7127      0.00000
    234       5.8758      0.00000
    235       6.0383      0.00000
    236       6.1422      0.00000
 spin component 2
 k-point     3 :       0.3333    0.0000   -0.3333
  band No.  band energies     occupation
    215       0.7716      1.00000
    216       0.7830      1.00000
    217       0.8456      1.00000
    218       0.9548      1.00000
    219       1.2716      1.00000
    220       1.3695      1.00000
    221       2.7613      0.00000
    222       2.8259      0.00000
    223       2.8917      0.00000
    224       2.9518      0.00000
    225       2.9619      0.00000
    226       3.0248      0.00000
```
The first 8 conduction levels, from the gap outwards: 2.7613 2.8259 2.8917 2.9518 2.9619 3.0248 3.0925 3.1449

Pattern 3, reversed: 21 cycles, energy −931.8570 eV, root mean square force 0.245 eV/Å.

```
 spin component 1
 k-point     3 :       0.3333    0.0000   -0.3333
  band No.  band energies     occupation
    225       0.7935      1.00000
    226       0.8263      1.00000
    227       0.9034      1.00000
    228       0.9241      1.00000
    229       1.3801      1.00000
    230       1.5398      1.00000
    231       5.4085      0.00000
    232       5.7432      0.00000
    233       5.7997      0.00000
    234       5.8401      0.00000
    235       6.0719      0.00000
    236       6.1311      0.00000
 spin component 2
 k-point     3 :       0.3333    0.0000   -0.3333
  band No.  band energies     occupation
    215       0.7620      1.00000
    216       0.8069      1.00000
    217       0.8725      1.00000
    218       0.8911      1.00000
    219       1.3764      1.00000
    220       1.5172      1.00000
    221       2.6615      0.00000
    222       2.6890      0.00000
    223       2.7608      0.00000
    224       2.8042      0.00000
    225       2.8581      0.00000
    226       2.8736      0.00000
```
The first 8 conduction levels, from the gap outwards: 2.6615 2.6890 2.7608 2.8042 2.8581 2.8736 2.9796 3.0049

| Pattern | Separation, forward (eV) | Reversed (eV) | Their mean (eV) | Less that at rest (meV) | Valence edge's shift (meV) | Conduction edge's shift (meV) |
| --- | --- | --- | --- | --- | --- | --- |
| 1 | 1.3800 | 1.3030 | 1.3415 | −25.4 | +15.3 | −10.1 |
| 2 | 1.0730 | 1.2440 | 1.1585 | −208.4 | +27.3 | −181.2 |
| 3 | 1.4065 | 1.1355 | 1.2710 | −96.0 | +41.4 | −54.5 |

The mean shift of the gap is −109.9 meV, with a standard error of 53.3 meV over the 3 patterns.

#### Main supercell at 300 K

Pattern 1, forward: 18 cycles, energy −930.8545 eV, root mean square force 0.368 eV/Å.

```
 spin component 1
 k-point     3 :       0.3333    0.0000   -0.3333
  band No.  band energies     occupation
    225       0.8532      1.00000
    226       0.8762      1.00000
    227       0.9213      1.00000
    228       0.9977      1.00000
    229       1.0902      1.00000
    230       1.4033      1.00000
    231       5.3518      0.00000
    232       5.4932      0.00000
    233       5.7056      0.00000
    234       5.8417      0.00000
    235       5.9869      0.00000
    236       6.0866      0.00000
 spin component 2
 k-point     3 :       0.3333    0.0000   -0.3333
  band No.  band energies     occupation
    215       0.7944      1.00000
    216       0.8616      1.00000
    217       0.9004      1.00000
    218       0.9379      1.00000
    219       1.0783      1.00000
    220       1.4019      1.00000
    221       2.7264      0.00000
    222       2.7500      0.00000
    223       2.8289      0.00000
    224       2.8619      0.00000
    225       2.8895      0.00000
    226       2.9175      0.00000
```
The first 8 conduction levels, from the gap outwards: 2.7264 2.7500 2.8289 2.8619 2.8895 2.9175 2.9482 2.9986

Pattern 1, reversed: 18 cycles, energy −930.8990 eV, root mean square force 0.319 eV/Å.

```
 spin component 1
 k-point     3 :       0.3333    0.0000   -0.3333
  band No.  band energies     occupation
    225       0.8576      1.00000
    226       0.9151      1.00000
    227       1.0083      1.00000
    228       1.0466      1.00000
    229       1.3996      1.00000
    230       1.4977      1.00000
    231       5.4314      0.00000
    232       5.6058      0.00000
    233       5.7985      0.00000
    234       5.8760      0.00000
    235       6.0372      0.00000
    236       6.1246      0.00000
 spin component 2
 k-point     3 :       0.3333    0.0000   -0.3333
  band No.  band energies     occupation
    215       0.8328      1.00000
    216       0.9051      1.00000
    217       0.9782      1.00000
    218       1.0070      1.00000
    219       1.3936      1.00000
    220       1.4770      1.00000
    221       2.7864      0.00000
    222       2.8036      0.00000
    223       2.8676      0.00000
    224       2.8741      0.00000
    225       2.9260      0.00000
    226       2.9974      0.00000
```
The first 8 conduction levels, from the gap outwards: 2.7864 2.8036 2.8676 2.8741 2.9260 2.9974 3.0260 3.0697

Pattern 2, forward: 21 cycles, energy −930.6322 eV, root mean square force 0.374 eV/Å.

```
 spin component 1
 k-point     3 :       0.3333    0.0000   -0.3333
  band No.  band energies     occupation
    225       0.8410      1.00000
    226       0.8822      1.00000
    227       1.0016      1.00000
    228       1.0420      1.00000
    229       1.2701      1.00000
    230       1.4706      1.00000
    231       5.4518      0.00000
    232       5.6451      0.00000
    233       5.7305      0.00000
    234       5.8009      0.00000
    235       5.9514      0.00000
    236       6.0251      0.00000
 spin component 2
 k-point     3 :       0.3333    0.0000   -0.3333
  band No.  band energies     occupation
    215       0.7735      1.00000
    216       0.8712      1.00000
    217       0.9113      1.00000
    218       0.9874      1.00000
    219       1.2674      1.00000
    220       1.4704      1.00000
    221       2.3908      0.00000
    222       2.4174      0.00000
    223       2.5130      0.00000
    224       2.6201      0.00000
    225       2.6547      0.00000
    226       2.9936      0.00000
```
The first 8 conduction levels, from the gap outwards: 2.3908 2.4174 2.5130 2.6201 2.6547 2.9936 3.0489 3.1494

Pattern 2, reversed: 20 cycles, energy −930.7346 eV, root mean square force 0.347 eV/Å.

```
 spin component 1
 k-point     3 :       0.3333    0.0000   -0.3333
  band No.  band energies     occupation
    225       0.9225      1.00000
    226       0.9792      1.00000
    227       1.0114      1.00000
    228       1.0959      1.00000
    229       1.3630      1.00000
    230       1.4660      1.00000
    231       5.2826      0.00000
    232       5.6266      0.00000
    233       5.7379      0.00000
    234       5.8803      0.00000
    235       5.9764      0.00000
    236       6.0274      0.00000
 spin component 2
 k-point     3 :       0.3333    0.0000   -0.3333
  band No.  band energies     occupation
    215       0.8789      1.00000
    216       0.9620      1.00000
    217       1.0190      1.00000
    218       1.0574      1.00000
    219       1.3367      1.00000
    220       1.4292      1.00000
    221       2.6112      0.00000
    222       2.6849      0.00000
    223       2.7672      0.00000
    224       2.8381      0.00000
    225       3.0491      0.00000
    226       3.1498      0.00000
```
The first 8 conduction levels, from the gap outwards: 2.6112 2.6849 2.7672 2.8381 3.0491 3.1498 3.2167 3.2579

Pattern 3, forward: 21 cycles, energy −930.7794 eV, root mean square force 0.392 eV/Å.

```
 spin component 1
 k-point     3 :       0.3333    0.0000   -0.3333
  band No.  band energies     occupation
    225       0.8961      1.00000
    226       0.9061      1.00000
    227       0.9510      1.00000
    228       1.0872      1.00000
    229       1.2953      1.00000
    230       1.3880      1.00000
    231       5.2805      0.00000
    232       5.4874      0.00000
    233       5.6656      0.00000
    234       5.8770      0.00000
    235       5.9910      0.00000
    236       6.1305      0.00000
 spin component 2
 k-point     3 :       0.3333    0.0000   -0.3333
  band No.  band energies     occupation
    215       0.8261      1.00000
    216       0.8556      1.00000
    217       0.9250      1.00000
    218       1.0432      1.00000
    219       1.2721      1.00000
    220       1.3742      1.00000
    221       2.7457      0.00000
    222       2.8182      0.00000
    223       2.8663      0.00000
    224       2.9386      0.00000
    225       3.0050      0.00000
    226       3.0838      0.00000
```
The first 8 conduction levels, from the gap outwards: 2.7457 2.8182 2.8663 2.9386 3.0050 3.0838 3.1154 3.1427

Pattern 3, reversed: 20 cycles, energy −930.8261 eV, root mean square force 0.341 eV/Å.

```
 spin component 1
 k-point     3 :       0.3333    0.0000   -0.3333
  band No.  band energies     occupation
    225       0.8506      1.00000
    226       0.8953      1.00000
    227       0.9815      1.00000
    228       0.9937      1.00000
    229       1.3968      1.00000
    230       1.5993      1.00000
    231       5.3183      0.00000
    232       5.7197      0.00000
    233       5.7782      0.00000
    234       5.8226      0.00000
    235       6.0291      0.00000
    236       6.0993      0.00000
 spin component 2
 k-point     3 :       0.3333    0.0000   -0.3333
  band No.  band energies     occupation
    215       0.8209      1.00000
    216       0.8768      1.00000
    217       0.9499      1.00000
    218       0.9766      1.00000
    219       1.3940      1.00000
    220       1.5758      1.00000
    221       2.6285      0.00000
    222       2.6524      0.00000
    223       2.7318      0.00000
    224       2.7626      0.00000
    225       2.8398      0.00000
    226       2.8806      0.00000
```
The first 8 conduction levels, from the gap outwards: 2.6285 2.6524 2.7318 2.7626 2.8398 2.8806 2.9663 2.9821

| Pattern | Separation, forward (eV) | Reversed (eV) | Their mean (eV) | Less that at rest (meV) | Valence edge's shift (meV) | Conduction edge's shift (meV) |
| --- | --- | --- | --- | --- | --- | --- |
| 1 | 1.3349 | 1.2973 | 1.3161 | −50.8 | +28.5 | −22.3 |
| 2 | 0.9335 | 1.1821 | 1.0578 | −309.2 | +46.3 | −262.9 |
| 3 | 1.3940 | 1.0412 | 1.2176 | −149.4 | +71.6 | −77.7 |

The mean shift of the gap is −169.8 meV, with a standard error of 75.3 meV over the 3 patterns.

### The small supercell, of 27 atoms

At rest its 225 electrons fill 115 and 110 bands in the two spins. VASP's settings, its cycles and its levels round the gap were:

```
ENCUT = 500
EDIFF = 8.1e-06
NBANDS = 140
ISMEAR = 0
SIGMA = 0.02
ISPIN = 2
NUPDOWN = 5
LDAU = True
LDAUL = -1 2 -1 -1 -1 -1
LDAUU = 0.0 2.4 0.0 0.0 0.0 0.0
METAGGA = R2SCAN
LUSE_VDW = True
BPARAM = 11.95
CPARAM = 0.0093
ISYM = -1
```

```
       N       E                     dE             d eps       ncg     rms          rms(c)
DAV:   1     0.321033785996E+04    0.32103E+04   -0.83054E+04  1792   0.158E+03
DAV:   2     0.379287666584E+03   -0.28311E+04   -0.27473E+04  2612   0.728E+02
DAV:   3    -0.391650541797E+03   -0.77094E+03   -0.74217E+03  3308   0.388E+02
DAV:   4    -0.513037989763E+03   -0.12139E+03   -0.11548E+03  3344   0.183E+02
DAV:   5    -0.527951229460E+03   -0.14913E+02   -0.14155E+02  3328   0.573E+01
DAV:   6    -0.531040505419E+03   -0.30893E+01   -0.29462E+01  3296   0.186E+01    0.229E+01
DAV:   7    -0.468167931085E+03    0.62873E+02   -0.68250E+01  3032   0.864E+01    0.120E+01
DAV:   8    -0.466843687634E+03    0.13242E+01   -0.11917E+01  3296   0.506E+01    0.856E+00
DAV:   9    -0.466585931030E+03    0.25776E+00   -0.33163E+00  3064   0.796E+00    0.711E+00
DAV:  10    -0.466495898394E+03    0.90033E-01   -0.32700E+00  2976   0.286E+01    0.422E+00
DAV:  11    -0.466455841073E+03    0.40057E-01   -0.94512E-01  3272   0.180E+01    0.163E+00
DAV:  12    -0.466484090965E+03   -0.28250E-01   -0.26544E-01  3240   0.631E+00    0.181E+00
DAV:  13    -0.466475446689E+03    0.86443E-02   -0.55920E-02  3064   0.353E+00    0.863E-01
DAV:  14    -0.466479025797E+03   -0.35791E-02   -0.22676E-02  3216   0.865E-01    0.294E-01
DAV:  15    -0.466479860950E+03   -0.83515E-03   -0.66978E-03  3208   0.149E+00    0.160E-01
DAV:  16    -0.466480176884E+03   -0.31593E-03   -0.22524E-03  3096   0.580E-01    0.104E-01
DAV:  17    -0.466480194352E+03   -0.17469E-04   -0.30406E-04  3040   0.246E-01    0.515E-02
DAV:  18    -0.466480212466E+03   -0.18113E-04   -0.87299E-05  2584   0.661E-02    0.277E-02
DAV:  19    -0.466480222451E+03   -0.99855E-05   -0.12017E-05  1480   0.391E-02    0.129E-02
DAV:  20    -0.466480225018E+03   -0.25669E-05   -0.77102E-06  1336   0.422E-02
   1 F= -.46648023E+03 E0= -.46648023E+03  d E =-.126034-144  mag=     5.0000
```

```
 spin component 1
 k-point     2 :       0.3333    0.3333    0.0000
  band No.  band energies     occupation
    110       0.5843      1.00000
    111       0.6270      1.00000
    112       0.6988      1.00000
    113       0.7455      1.00000
    114       0.7903      1.00000
    115       1.4120      1.00000
    116       5.7652      0.00000
    117       5.8803      0.00000
    118       6.1347      0.00000
    119       6.2768      0.00000
    120       6.3526      0.00000
    121       6.4625      0.00000
 spin component 2
 k-point     3 :       0.0000   -0.3333    0.3333
  band No.  band energies     occupation
    105       0.5509      1.00000
    106       0.6061      1.00000
    107       0.6766      1.00000
    108       0.6944      1.00000
    109       0.7733      1.00000
    110       1.3198      1.00000
    111       2.7887      0.00000
    112       2.8442      0.00000
    113       2.9379      0.00000
    114       2.9869      0.00000
    115       3.2023      0.00000
    116       5.5899      0.00000
```

In the supercell's zone the valence edge lies at (0.333, 0.333, 0) in spin 1, and the conduction edge at (0, −0.333, 0.333) in spin 2. The gap at rest is 2.7887 − 1.4120 = 1.3767 eV, the energy is −466.4802 eV, and the root mean square force 0.032 eV/Å.

Vibrations mix levels that are closer than a phonon's energy, which here reaches 35 meV. So each edge is followed as the mean of a group of levels, cut off at the widest spacing that starts within 35 meV of the edge and ends beyond 35 meV. That is one level for the valence edge, at 1.4120 eV, and one level for the conduction edge, at 2.7887 eV. Their separation at rest is 1.3767 eV, and its change is taken as the gap's shift.

#### Small supercell at 300 K

Pattern 1, forward: 19 cycles, energy −465.4406 eV, root mean square force 0.340 eV/Å.

```
 spin component 1
 k-point     2 :       0.3333    0.3333    0.0000
  band No.  band energies     occupation
    110       0.6888      1.00000
    111       0.7867      1.00000
    112       0.8076      1.00000
    113       0.8942      1.00000
    114       0.9858      1.00000
    115       1.2632      1.00000
    116       5.5476      0.00000
    117       5.8218      0.00000
    118       6.0855      0.00000
    119       6.2296      0.00000
    120       6.3107      0.00000
    121       6.4322      0.00000
 spin component 2
 k-point     3 :       0.0000   -0.3333    0.3333
  band No.  band energies     occupation
    105       0.6099      1.00000
    106       0.6898      1.00000
    107       0.7710      1.00000
    108       0.9037      1.00000
    109       0.9488      1.00000
    110       1.1844      1.00000
    111       2.8088      0.00000
    112       2.8846      0.00000
    113       2.9547      0.00000
    114       2.9885      0.00000
    115       3.1828      0.00000
    116       5.5132      0.00000
```

Pattern 1, reversed: 20 cycles, energy −465.3083 eV, root mean square force 0.383 eV/Å.

```
 spin component 1
 k-point     2 :       0.3333    0.3333    0.0000
  band No.  band energies     occupation
    110       0.6813      1.00000
    111       0.6913      1.00000
    112       0.7534      1.00000
    113       0.7989      1.00000
    114       0.8849      1.00000
    115       1.4406      1.00000
    116       5.5721      0.00000
    117       5.9352      0.00000
    118       6.0944      0.00000
    119       6.2143      0.00000
    120       6.3500      0.00000
    121       6.4389      0.00000
 spin component 2
 k-point     3 :       0.0000   -0.3333    0.3333
  band No.  band energies     occupation
    105       0.6072      1.00000
    106       0.6556      1.00000
    107       0.7178      1.00000
    108       0.8610      1.00000
    109       0.8981      1.00000
    110       1.3619      1.00000
    111       2.7892      0.00000
    112       2.8584      0.00000
    113       2.9431      0.00000
    114       3.0252      0.00000
    115       3.2293      0.00000
    116       5.4462      0.00000
```

Pattern 2, forward: 19 cycles, energy −465.4722 eV, root mean square force 0.333 eV/Å.

```
 spin component 1
 k-point     2 :       0.3333    0.3333    0.0000
  band No.  band energies     occupation
    110       0.6314      1.00000
    111       0.6846      1.00000
    112       0.7395      1.00000
    113       0.8538      1.00000
    114       0.9387      1.00000
    115       1.1619      1.00000
    116       5.6860      0.00000
    117       5.9902      0.00000
    118       6.1187      0.00000
    119       6.2220      0.00000
    120       6.4005      0.00000
    121       6.4522      0.00000
 spin component 2
 k-point     3 :       0.0000   -0.3333    0.3333
  band No.  band energies     occupation
    105       0.5906      1.00000
    106       0.6459      1.00000
    107       0.7197      1.00000
    108       0.7605      1.00000
    109       0.9457      1.00000
    110       1.0295      1.00000
    111       2.7207      0.00000
    112       2.7761      0.00000
    113       2.8584      0.00000
    114       2.9199      0.00000
    115       3.1574      0.00000
    116       5.6243      0.00000
```

Pattern 2, reversed: 19 cycles, energy −465.2772 eV, root mean square force 0.380 eV/Å.

```
 spin component 1
 k-point     2 :       0.3333    0.3333    0.0000
  band No.  band energies     occupation
    110       0.7171      1.00000
    111       0.7638      1.00000
    112       0.8348      1.00000
    113       0.9089      1.00000
    114       1.0163      1.00000
    115       1.5920      1.00000
    116       5.3586      0.00000
    117       5.7792      0.00000
    118       6.0723      0.00000
    119       6.1543      0.00000
    120       6.3210      0.00000
    121       6.4084      0.00000
 spin component 2
 k-point     3 :       0.0000   -0.3333    0.3333
  band No.  band energies     occupation
    105       0.6990      1.00000
    106       0.7366      1.00000
    107       0.7961      1.00000
    108       0.8243      1.00000
    109       0.9771      1.00000
    110       1.5323      1.00000
    111       2.9015      0.00000
    112       3.0086      0.00000
    113       3.0791      0.00000
    114       3.1072      0.00000
    115       3.3116      0.00000
    116       5.1636      0.00000
```

| Pattern | Separation, forward (eV) | Reversed (eV) | Their mean (eV) | Less that at rest (meV) | Valence edge's shift (meV) | Conduction edge's shift (meV) |
| --- | --- | --- | --- | --- | --- | --- |
| 1 | 1.5456 | 1.3486 | 1.4471 | +70.4 | −60.1 | +10.3 |
| 2 | 1.5588 | 1.3095 | 1.4341 | +57.4 | −35.1 | +22.4 |

The mean shift of the gap is +63.9 meV, with a standard error of 6.5 meV over the 2 patterns.

### Wider groups of levels

Displacements also make the edge's levels repel those a little further out. That narrows the gap in the real crystal too, but a supercell holds only a few of those levels, and one that happens to lie close can push far too hard. In a flat band the outermost level is also just that of the site which the displacements favour most. The mean of a wider group, cut off at the widest spacing between 0.15 and 0.35 eV from the edge, has none of these effects among its own levels, real or not, though it keeps those with deeper ones, and may take in other bands that move differently. Its difference from the edge's own shift is counted as an error. In the main supercell the wide groups have 2 and 8 of the valence and conduction levels, whose means lie 1.5253 eV apart at rest. In the small supercell the wide groups have 1 and 4 of the valence and conduction levels, whose means lie 1.4774 eV apart at rest.

| Supercell | T (K) | Pattern | Separation, forward (eV) | Reversed (eV) | Their mean less that at rest (meV) |
| --- | --- | --- | --- | --- | --- |
| Main | 0 | 1 | 1.5660 | 1.4871 | +1.3 |
| Main | 0 | 2 | 1.4566 | 1.5729 | −10.5 |
| Main | 0 | 3 | 1.6099 | 1.4233 | −8.7 |
| Main | 150 | 1 | 1.5966 | 1.4774 | +11.7 |
| Main | 150 | 2 | 1.4054 | 1.5462 | −49.5 |
| Main | 150 | 3 | 1.6225 | 1.3690 | −29.5 |
| Main | 300 | 1 | 1.6184 | 1.4702 | +19.0 |
| Main | 300 | 2 | 1.3531 | 1.5324 | −82.5 |
| Main | 300 | 3 | 1.6228 | 1.3075 | −60.1 |
| Small | 300 | 1 | 1.6459 | 1.4634 | +77.2 |
| Small | 300 | 2 | 1.6569 | 1.4321 | +67.1 |

### The amplitudes against DFT's forces

The displaced supercells also test the amplitudes. DFT's forces F do the work W = −F·u against the displacements u, which for harmonic motion is twice the energy E above rest. So 2E − W/2 is the quadratic part of DFT's energy, which should equal the potential's harmonic energy, and W/2 − E is the quartic part.

| T (K) | Pattern | Potential's harmonic energy (eV) | E, mean of the pair (eV) | W, mean of the pair (eV) | Quadratic part (eV) | Quartic part (eV) |
| --- | --- | --- | --- | --- | --- | --- |
| 0 | 1 | 0.508 | 0.509 | 1.022 | 0.508 | 0.001 |
| 0 | 2 | 0.508 | 0.519 | 1.044 | 0.516 | 0.003 |
| 0 | 3 | 0.508 | 0.519 | 1.042 | 0.516 | 0.002 |
| 150 | 1 | 1.132 | 1.126 | 2.268 | 1.117 | 0.008 |
| 150 | 2 | 1.132 | 1.204 | 2.462 | 1.177 | 0.027 |
| 150 | 3 | 1.132 | 1.157 | 2.349 | 1.140 | 0.017 |
| 300 | 1 | 2.109 | 2.113 | 4.301 | 2.076 | 0.037 |
| 300 | 2 | 2.109 | 2.307 | 4.824 | 2.201 | 0.106 |
| 300 | 3 | 2.109 | 2.187 | 4.519 | 2.115 | 0.072 |

The mean work over twice the potential's mean harmonic energy is r = 1.019 at 0 K, r = 1.042 at 150 K and r = 1.078 at 300 K. A ratio above 1, from either part, means that DFT's own amplitudes would be smaller. Their squares, and with them the shift, go as 1/√r at 0 K and nearer to 1/r when warm.

### Polar waves longer than the supercell

A periodic supercell holds no wave longer than itself, and so misses the long-range field of those longitudinal optical phonons, which binds a free electron and a free hole. That part is added by Fröhlich's model, to lowest order, over a sphere of wave vectors with the volume of the supercell's zone. Its radius is q = (6π²/1666)^(1/3) = 0.3288 Å⁻¹. A phonon of energy ħω and strength s moves an edge of mass m into the gap by s (e²k/π) [(n + 1) arctan(q/k) + (n/2) ln|(q − k)/(q + k)|], where k = √(2mω/ħ), n is its Bose occupation and e² = 14.400 eV Å. The second term, for absorption, works against the first, so this part need not grow on warming. Its singularity at q = k is rounded off over a tenth of k.

The phonons and strengths are the poles of the inverse of the direction-averaged permittivity, from this structure's Born charges, modes at Γ and electronic permittivity, ε∞ = 3.689. Those three are taken from the calculation of the permittivity and Born charges, by perturbation theory and finite displacements. The strengths add up to 0.1736, which is 1/ε∞ less the inverse of the static permittivity. The bands' curvatures are second differences of VASP's r²SCAN levels in the relaxed structure, at each edge and 0.05 Å⁻¹ to either side of it:

| Inverse mass (1/mₑ) | Along x | Along y | Along z |
| --- | --- | --- | --- |
| Holes | 0.357 | 0.010 | 0.084 |
| Electrons | 0.189 | 0.010 | 0.010 |

The masses are the inverses of these, and are capped at 50 electron masses. An inverse mass under 0.1 means that the level moves by under 1 meV over that step, or the wrong way, so it shows little more than that the band is flat there. The formula is averaged over 400 directions d, along each of which the inverse mass is the sum of d²/m over x, y and z. Those masses are from a run without a U that started from parallel spins, and the permittivity has its own calculation's spin order and U, so they need not be of the supercell's electronic state.

| Phonon (meV) | Strength s | Hole at 0 K (meV) | Electron at 0 K (meV) | Hole at 150 K (meV) | Electron at 150 K (meV) | Hole at 300 K (meV) | Electron at 300 K (meV) |
| --- | --- | --- | --- | --- | --- | --- | --- |
| 2.99 | 0.0020 | 1.0 | 1.3 | 3.9 | 4.4 | 7.2 | 7.9 |
| 3.77 | 0.0018 | 1.0 | 1.3 | 3.1 | 3.4 | 5.6 | 5.8 |
| 4.03 | 0.0002 | 0.1 | 0.1 | 0.3 | 0.3 | 0.5 | 0.5 |
| 4.09 | 0.0012 | 0.7 | 0.9 | 2.0 | 2.1 | 3.5 | 3.5 |
| 4.34 | 0.0043 | 2.5 | 3.2 | 6.8 | 7.1 | 11.9 | 11.8 |
| 4.68 | 0.0005 | 0.3 | 0.4 | 0.8 | 0.8 | 1.3 | 1.3 |
| 4.87 | 0.0016 | 1.0 | 1.3 | 2.4 | 2.5 | 4.2 | 3.9 |
| 5.28 | 0.0006 | 0.3 | 0.4 | 0.8 | 0.8 | 1.3 | 1.2 |
| 5.72 | 0.0003 | 0.2 | 0.2 | 0.4 | 0.4 | 0.6 | 0.5 |
| 6.03 | 0.0001 | 0.1 | 0.1 | 0.2 | 0.2 | 0.3 | 0.2 |
| 6.15 | 0.0018 | 1.2 | 1.5 | 2.4 | 2.2 | 3.8 | 3.2 |
| 6.37 | 0.0021 | 1.4 | 1.7 | 2.7 | 2.5 | 4.3 | 3.4 |
| 6.65 | 0.0004 | 0.3 | 0.3 | 0.5 | 0.5 | 0.8 | 0.6 |
| 6.81 | 0.0026 | 1.8 | 2.3 | 3.3 | 3.0 | 5.2 | 3.9 |
| 7.07 | 0.0002 | 0.1 | 0.2 | 0.3 | 0.2 | 0.4 | 0.3 |
| 7.25 | 0.0013 | 0.9 | 1.2 | 1.6 | 1.4 | 2.5 | 1.8 |
| 7.42 | 0.0004 | 0.3 | 0.3 | 0.5 | 0.4 | 0.7 | 0.5 |
| 7.82 | 0.0015 | 1.0 | 1.3 | 1.7 | 1.5 | 2.6 | 1.7 |
| 7.97 | 0.0002 | 0.2 | 0.2 | 0.3 | 0.2 | 0.4 | 0.3 |
| 8.24 | 0.0002 | 0.1 | 0.2 | 0.2 | 0.2 | 0.3 | 0.2 |
| 8.52 | 0.0009 | 0.7 | 0.8 | 1.0 | 0.9 | 1.5 | 0.9 |
| 8.61 | 0.0018 | 1.3 | 1.6 | 2.0 | 1.7 | 2.9 | 1.8 |
| 8.78 | 0.0003 | 0.2 | 0.2 | 0.3 | 0.2 | 0.4 | 0.2 |
| 8.99 | 0.0010 | 0.8 | 0.9 | 1.1 | 0.9 | 1.6 | 1.0 |
| 9.13 | 0.0004 | 0.3 | 0.3 | 0.4 | 0.3 | 0.6 | 0.3 |
| 9.43 | 0.0004 | 0.3 | 0.4 | 0.5 | 0.4 | 0.7 | 0.4 |
| 9.56 | 0.0005 | 0.4 | 0.5 | 0.5 | 0.5 | 0.8 | 0.4 |
| 9.78 | 0.0009 | 0.7 | 0.8 | 0.9 | 0.8 | 1.3 | 0.8 |
| 9.98 | 0.0010 | 0.8 | 0.9 | 1.0 | 0.9 | 1.4 | 0.8 |
| 10.39 | 0.0008 | 0.6 | 0.8 | 0.8 | 0.7 | 1.1 | 0.7 |
| 10.62 | 0.0015 | 1.2 | 1.4 | 1.5 | 1.4 | 2.1 | 1.2 |
| 10.78 | 0.0004 | 0.3 | 0.4 | 0.4 | 0.3 | 0.5 | 0.3 |
| 10.87 | 0.0022 | 1.7 | 2.1 | 2.2 | 2.0 | 3.0 | 1.8 |
| 11.04 | 0.0004 | 0.3 | 0.4 | 0.4 | 0.3 | 0.5 | 0.3 |
| 11.21 | 0.0009 | 0.7 | 0.9 | 0.9 | 0.8 | 1.2 | 0.7 |
| 11.47 | 0.0002 | 0.2 | 0.2 | 0.2 | 0.2 | 0.3 | 0.2 |
| 11.55 | 0.0005 | 0.4 | 0.5 | 0.5 | 0.4 | 0.6 | 0.4 |
| 11.78 | 0.0038 | 3.1 | 3.8 | 3.8 | 3.5 | 5.0 | 3.1 |
| 12.07 | 0.0018 | 1.4 | 1.8 | 1.8 | 1.6 | 2.3 | 1.4 |
| 12.35 | 0.0029 | 2.4 | 2.9 | 2.9 | 2.7 | 3.6 | 2.3 |
| 12.86 | 0.0007 | 0.6 | 0.8 | 0.7 | 0.7 | 0.9 | 0.6 |
| 13.02 | 0.0010 | 0.9 | 1.0 | 1.0 | 1.0 | 1.2 | 0.8 |
| 13.43 | 0.0011 | 0.9 | 1.1 | 1.1 | 1.0 | 1.3 | 0.9 |
| 13.53 | 0.0008 | 0.7 | 0.8 | 0.8 | 0.8 | 1.0 | 0.7 |
| 13.74 | 0.0031 | 2.6 | 3.2 | 3.0 | 2.9 | 3.6 | 2.5 |
| 13.98 | 0.0015 | 1.3 | 1.5 | 1.4 | 1.4 | 1.7 | 1.2 |
| 14.26 | 0.0050 | 4.3 | 5.2 | 4.9 | 4.8 | 5.8 | 4.0 |
| 14.41 | 0.0010 | 0.9 | 1.1 | 1.0 | 1.0 | 1.2 | 0.8 |
| 14.83 | 0.0011 | 1.0 | 1.2 | 1.1 | 1.1 | 1.3 | 0.9 |
| 15.32 | 0.0003 | 0.3 | 0.3 | 0.3 | 0.3 | 0.3 | 0.2 |
| 15.56 | 0.0008 | 0.7 | 0.8 | 0.8 | 0.8 | 0.9 | 0.6 |
| 15.65 | 0.0044 | 3.9 | 4.7 | 4.3 | 4.3 | 4.9 | 3.6 |
| 15.84 | 0.0010 | 0.9 | 1.1 | 1.0 | 1.0 | 1.1 | 0.8 |
| 16.00 | 0.0035 | 3.1 | 3.7 | 3.3 | 3.4 | 3.8 | 2.9 |
| 16.37 | 0.0137 | 12.3 | 14.7 | 13.2 | 13.6 | 14.9 | 11.4 |
| 16.73 | 0.0016 | 1.4 | 1.7 | 1.5 | 1.6 | 1.7 | 1.3 |
| 17.08 | 0.0045 | 4.0 | 4.8 | 4.3 | 4.5 | 4.7 | 3.7 |
| 17.44 | 0.0042 | 3.9 | 4.6 | 4.1 | 4.3 | 4.5 | 3.6 |
| 17.96 | 0.0110 | 10.1 | 12.1 | 10.6 | 11.2 | 11.5 | 9.4 |
| 18.31 | 0.0090 | 8.4 | 9.9 | 8.7 | 9.2 | 9.4 | 7.7 |
| 20.96 | 0.0014 | 1.4 | 1.6 | 1.4 | 1.5 | 1.4 | 1.3 |
| 21.88 | 0.0027 | 2.6 | 3.1 | 2.6 | 2.9 | 2.7 | 2.5 |
| 22.15 | 0.0012 | 1.1 | 1.3 | 1.2 | 1.3 | 1.2 | 1.1 |
| 22.65 | 0.0014 | 1.4 | 1.6 | 1.4 | 1.5 | 1.4 | 1.3 |
| 23.54 | 0.0049 | 4.8 | 5.6 | 4.8 | 5.3 | 4.8 | 4.6 |
| 27.98 | 0.0034 | 3.5 | 4.1 | 3.5 | 3.9 | 3.3 | 3.4 |
| 28.93 | 0.0009 | 0.9 | 1.0 | 0.9 | 1.0 | 0.9 | 0.9 |
| 29.05 | 0.0056 | 5.8 | 6.7 | 5.7 | 6.4 | 5.4 | 5.6 |
| 30.68 | 0.0142 | 15.0 | 17.2 | 14.7 | 16.6 | 13.9 | 14.7 |
| 32.03 | 0.0003 | 0.3 | 0.3 | 0.3 | 0.3 | 0.3 | 0.3 |
| 33.70 | 0.0225 | 24.2 | 27.6 | 23.8 | 26.8 | 22.3 | 24.0 |
| Sum | 0.1736 | 155.2 | 184.9 | 184.2 | 190.9 | 222.0 | 188.6 |

Both edges move into the gap, so its shift is minus their sum. A band isn't parabolic over the whole sphere, so the sum is repeated with every mass halved and doubled, and the larger change is its error bar.

| T (K) | Shift of the gap (meV) | With the masses halved | Doubled | Error bar |
| --- | --- | --- | --- | --- |
| 0 | −340.2 | −283.1 | −392.9 | 57.1 |
| 150 | −375.1 | −345.9 | −381.8 | 29.2 |
| 300 | −410.6 | −433.7 | −343.2 | 67.4 |

Fröhlich's coupling constant, the sum of s e²k/2ħω averaged over directions, is 15.90 for holes and 22.92 for electrons with these masses. The carriers' calculation uses its own bands' thermally averaged masses and one effective phonon, so its constants differ.

### Thermal expansion

The supercells keep the static lattice. In the calculation of compression and biaxial strain, VASP's relaxations under pressure changed this polymorph's gap by dE/d ln V = 1.86 eV. The calculation of thermal expansion and heat capacity works to first order in the phonons' Grüneisen tensors, in the structure search's learned potential, which isn't PET-MAD. It gave the volume's expansion coefficient, in 10⁻⁶/K, as 59.9 at 100 K, 66.1 at 200 K and 67.4 at 300 K. That is joined by straight lines from zero at 0 K and integrated. This leaves out the expansion by zero-point motion, and takes the cell to swell in the shape in which it shrinks under pressure.

| T (K) | ΔV/V | Shift of the gap (meV) |
| --- | --- | --- |
| 150 | 0.00607 | 1.86 eV × 0.00607 = +11.3 |
| 300 | 0.01597 | 1.86 eV × 0.01597 = +29.8 |

### Error bars and the sum

The sampling error is the standard error over the patterns. The error from the choice of levels is the difference from the wide groups' mean shifts, of −6.0 meV at 0 K, −22.4 meV at 150 K and −41.2 meV at 300 K. The error from the size is the difference between the two supercells' wide groups at 300 K, |−41.2 − (+72.2)| = 113.4 meV, or that difference's standard error of 31.2 meV if it is more. It includes the smaller supercell's sampling noise and its coarser sum over the electrons' wave vectors, and tests no direction in which the two are equally long. At another temperature it is multiplied by the ratio of the wide groups' shifts, capped at 2. The error from the amplitudes is the shift times |1/√r − 1| at 0 K, and times |1/r − 1| above.

| T (K) | Sampling (meV) | Choice of levels (meV) | Supercell's size, by the wider groups (meV) | Amplitudes (meV) | In quadrature (meV) | DFT's restoring work over the harmonic one |
| --- | --- | --- | --- | --- | --- | --- |
| 0 | 23.7 | 43.1 | 16.4 | 0.5 | 51.9 | 1.02 |
| 150 | 53.3 | 87.5 | 61.7 | 4.4 | 119.7 | 1.04 |
| 300 | 75.3 | 128.6 | 113.4 | 12.3 | 187.6 | 1.08 |

The parts add up as follows, and their bars in quadrature.

| T (K) | In the supercell (meV) | By longer polar waves (meV) | By expansion (meV) | In all (meV) |
| --- | --- | --- | --- | --- |
| 0 | −49 ± 52 | −340 ± 57 | 0 | −389 ± 77 |
| 150 | −110 ± 120 | −375 ± 29 | +11 | −474 ± 123 |
| 300 | −170 ± 188 | −411 ± 67 | +30 | −551 ± 199 |

Between 150 and 300 K the slope is (−551 − (−474))/150 = −0.513 meV/K. The patterns' own slopes in the supercell are −0.170, −0.671 and −0.356 meV/K, with a standard error of 0.146. The errors from the levels, the size and the amplitudes change between those temperatures by 0.274, 0.344 and 0.053 meV/K, and all four in quadrature give ±0.467 meV/K.

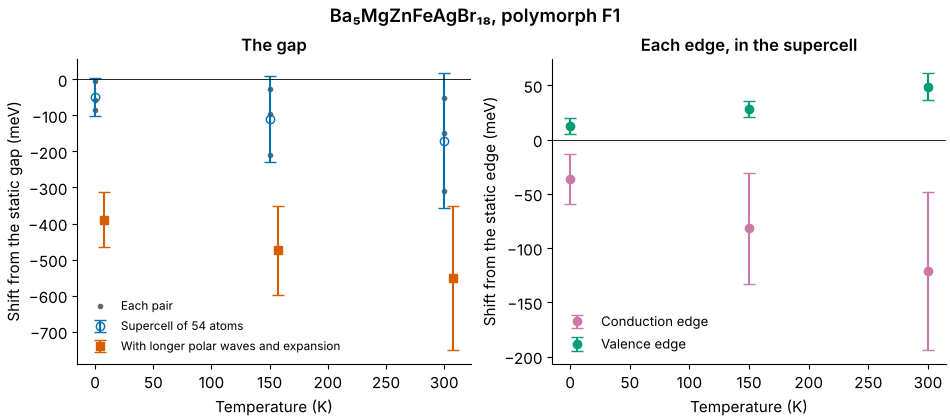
The gap's shift from its value with the atoms at rest, with its error bars (left), and each edge's shift in the main supercell, with its standard error (right). Points of one temperature are set a little apart.

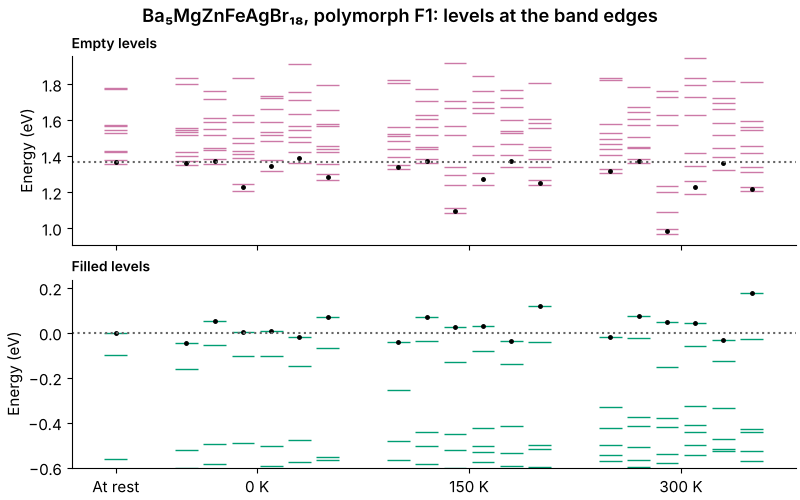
The levels at each band edge's wave vector in the main supercell, at rest and in each displaced arrangement that is used, measured from the highest filled level at rest. Black dots are the means that stand for the edges, and the dotted lines are those at rest.

### Limits

No bar covers the functional's error in the coupling, or the error of the expansion's part. Self-trapping, spin disorder and spin–orbit coupling are left out. Each edge is followed at one wave vector and in one spin, and another may pass it.

The conduction edge lies among many close levels, so its outermost ones pick out whichever sites the displacements favour. Reversal doesn't cancel that, and it grows with the supercell. Its wider group moves by −3, −15 and −27 meV, which that edge's standard errors don't cover, and the error from the choice of levels is one-sided, towards a smaller shift.

The potential has no minimum at this structure, as relaxing moved its atoms by up to 0.64 Å. Its curvatures were taken at DFT's positions, where its forces reach 1.05 eV/Å, and no dynamics was run in it. It has no spins.

Fröhlich's coupling constant is 15.9 for holes and 22.9 for electrons, from the masses at the very edges and summed over all polar phonons (thermally averaged masses and one effective phonon, as used for mobility, give other values). The longer polar waves are taken only to lowest order, which no bar covers.

The longer polar waves' part is for a free electron and a free hole, and would be smaller for a bound pair. Its bar is from halving and doubling the masses. They come from a run without a U that started from parallel spins, so this state's own may lie outside that range.

The expansion by zero-point motion is left out.

Harmonic motion would pass 25 pm at 600 K, so no harmonic displacements were made above 300 K.

### Wall time and hardware

Phonons by finite displacements in PET-MAD, supercells of 54 and 27 atoms: 72 s of wall time on 16 virtual x86-64 CPUs (AMD EPYC), loading included

## Absorption with the atoms in motion, of Ba5MgZnFeAgBr18 in polymorph F1

Structure: F3-1 (P1), 27 atoms, which stands for 97% of the polymorph's weight at 300 K; these results are for that ordering alone
Spins: parallel (Fe↑), held fully ordered at every temperature; U − J: Fe 2.4 eV, from the calculation of the Hubbard U

Displacing a supercell's atoms lets light drive transitions that the static crystal forbids, by momentum or by symmetry, and it shifts and smears the allowed ones. So the independent-particle spectrum of the main supercell of 54 atoms, from the calculation of the gap against temperature, is compared at rest and as displaced for 300 K. Each is VASP's, in r²SCAN+rVV10+U at the held density, on a 2×2×2 mesh of 4 distinct wave vectors, with Gaussians of 0.1 eV. It is used up to 5.37 eV, within which the empty bands cover every transition. The density comes from one wave vector and the mesh need not have the crystal's symmetry, so directions that should be alike can differ a little.

### At rest

The least gap on the mesh is 1.3652 eV. VASP printed these diagonal components:

```
  frequency dependent IMAGINARY DIELECTRIC FUNCTION (independent particle, no local field effects) density-density
     E(ev)      X         Y         Z
    0.500000    0.000000    0.000000    0.000000
    0.600000    0.000000    0.000000    0.000000
    0.700000    0.000000    0.000000    0.000000
    0.800000    0.000000    0.000000    0.000000
    0.900000    0.000000    0.000000    0.000000
    1.000000    0.000000    0.000000    0.000000
    1.100000    0.000012    0.000002    0.000029
    1.200000    0.001801    0.000349    0.004257
    1.300000    0.043325    0.008519    0.094138
    1.400000    0.177177    0.036822    0.358159
    1.500000    0.164624    0.037782    0.298158
    1.600000    0.110119    0.024397    0.121779
    1.700000    0.056781    0.012761    0.041611
    1.800000    0.029425    0.010141    0.029272
    1.900000    0.052658    0.085669    0.028775
    2.000000    0.248077    0.672065    0.087793
    2.100000    0.552341    1.291632    0.244109
    2.200000    0.799513    1.074185    0.450251
    2.300000    0.803750    0.818432    0.558884
    2.400000    0.769223    0.780161    0.660019
    2.500000    0.759764    0.846934    0.720966
    2.600000    0.720645    0.835746    0.820224
    2.700000    0.781826    0.890871    0.800952
    2.800000    0.823134    0.836023    0.740014
    2.900000    0.805551    0.703231    0.706737
    3.000000    0.769962    0.585659    0.762680
    3.100000    0.714612    0.470987    0.783394
    3.200000    0.701409    0.404697    0.779397
    3.300000    0.660667    0.352455    0.692661
    3.400000    0.538371    0.312876    0.559788
    3.500000    0.431848    0.263467    0.411753
    3.600000    0.381907    0.253446    0.377432
    3.700000    0.329039    0.245241    0.335278
    3.800000    0.296377    0.226673    0.302812
    3.900000    0.283667    0.224007    0.289734
    4.000000    0.271447    0.216869    0.358731
    4.100000    0.261235    0.210094    0.350863
    4.200000    0.274676    0.205362    0.255980
    4.300000    0.310410    0.214205    0.219681
    4.400000    0.321706    0.294903    0.242037
    4.500000    0.411496    0.472602    0.330733
    4.600000    0.462801    0.546866    0.464839
    4.700000    0.594110    0.853377    0.638300
    4.800000    0.852755    1.145235    0.884002
    4.900000    1.132451    1.339233    1.122360
    5.000000    1.301437    1.383920    1.447642
    5.100000    1.346344    1.206509    1.482455
    5.200000    1.226197    1.104238    1.407100
    5.300000    1.270579    1.184450    1.341989
```

### At 300 K, pattern 1, forward

The least gap on the mesh is 1.3093 eV. VASP printed these diagonal components:

```
  frequency dependent IMAGINARY DIELECTRIC FUNCTION (independent particle, no local field effects) density-density
     E(ev)      X         Y         Z
    0.500000    0.000000    0.000000    0.000000
    0.600000    0.000000    0.000000    0.000000
    0.700000    0.000000    0.000000    0.000000
    0.800000    0.000000    0.000000    0.000000
    0.900000    0.000000    0.000000    0.000000
    1.000000    0.000000    0.000000    0.000000
    1.100000    0.000027    0.000032    0.000042
    1.200000    0.001041    0.001240    0.001938
    1.300000    0.008556    0.008554    0.020208
    1.400000    0.029371    0.016790    0.069996
    1.500000    0.056048    0.015491    0.087390
    1.600000    0.087289    0.032222    0.101893
    1.700000    0.092259    0.111158    0.105171
    1.800000    0.160775    0.390961    0.136572
    1.900000    0.277655    0.667489    0.224032
    2.000000    0.397535    0.806621    0.358879
    2.100000    0.564167    0.873569    0.510934
    2.200000    0.726676    0.789467    0.556488
    2.300000    0.904841    0.879555    0.662792
    2.400000    0.999450    1.018060    0.767046
    2.500000    1.024910    1.126007    0.808676
    2.600000    0.939037    0.997883    0.784712
    2.700000    0.785815    0.808192    0.783060
    2.800000    0.685340    0.657270    0.775889
    2.900000    0.693478    0.554360    0.759706
    3.000000    0.686935    0.472087    0.757476
    3.100000    0.608346    0.404697    0.664508
    3.200000    0.539710    0.349705    0.585375
    3.300000    0.470096    0.298619    0.520169
    3.400000    0.445986    0.269981    0.450650
    3.500000    0.407026    0.268149    0.412893
    3.600000    0.329716    0.243291    0.393918
    3.700000    0.299321    0.211278    0.380336
    3.800000    0.308369    0.212694    0.310689
    3.900000    0.292764    0.218735    0.281200
    4.000000    0.295035    0.230224    0.278936
    4.100000    0.295894    0.274113    0.285457
    4.200000    0.337068    0.395343    0.318446
    4.300000    0.448298    0.474330    0.402034
    4.400000    0.555953    0.609097    0.572734
    4.500000    0.676403    0.772514    0.760277
    4.600000    0.738645    0.945581    0.879771
    4.700000    0.824281    1.138545    0.973656
    4.800000    0.938649    1.116750    1.013359
    4.900000    0.987750    1.114529    1.111745
    5.000000    1.145216    1.107450    1.165065
    5.100000    1.325357    1.205761    1.270862
    5.200000    1.547825    1.341290    1.392313
    5.300000    1.762923    1.461367    1.508924
```

### At 300 K, pattern 1, reversed

The least gap on the mesh is 1.2925 eV. VASP printed these diagonal components:

```
  frequency dependent IMAGINARY DIELECTRIC FUNCTION (independent particle, no local field effects) density-density
     E(ev)      X         Y         Z
    0.500000    0.000000    0.000000    0.000000
    0.600000    0.000000    0.000000    0.000000
    0.700000    0.000000    0.000000    0.000000
    0.800000    0.000000    0.000000    0.000000
    0.900000    0.000000    0.000000    0.000000
    1.000000    0.000004    0.000001    0.000014
    1.100000    0.000691    0.000232    0.002405
    1.200000    0.022723    0.006802    0.064962
    1.300000    0.159300    0.037018    0.340411
    1.400000    0.266777    0.055364    0.419329
    1.500000    0.149275    0.036720    0.161306
    1.600000    0.096191    0.029118    0.069700
    1.700000    0.129696    0.118474    0.032117
    1.800000    0.389639    0.463190    0.052691
    1.900000    0.524118    0.627323    0.125166
    2.000000    0.552643    0.620380    0.254215
    2.100000    0.611105    0.721227    0.432502
    2.200000    0.638517    0.810821    0.573374
    2.300000    0.687140    0.795983    0.588091
    2.400000    0.680617    0.791001    0.616397
    2.500000    0.653044    0.815744    0.684798
    2.600000    0.728427    0.783976    0.715026
    2.700000    0.763313    0.710793    0.761379
    2.800000    0.754303    0.688158    0.822339
    2.900000    0.774468    0.674608    0.787224
    3.000000    0.744663    0.606050    0.692867
    3.100000    0.703719    0.572836    0.654028
    3.200000    0.655915    0.495778    0.579237
    3.300000    0.565442    0.400894    0.529840
    3.400000    0.518416    0.331863    0.520075
    3.500000    0.500956    0.297259    0.513121
    3.600000    0.421363    0.297341    0.466620
    3.700000    0.349153    0.268478    0.378758
    3.800000    0.325125    0.263858    0.346072
    3.900000    0.334528    0.249649    0.346795
    4.000000    0.326244    0.235965    0.375944
    4.100000    0.298082    0.238088    0.367119
    4.200000    0.341498    0.298770    0.376629
    4.300000    0.476193    0.441130    0.429758
    4.400000    0.603825    0.599091    0.586530
    4.500000    0.593972    0.673854    0.695999
    4.600000    0.695775    0.764191    0.800937
    4.700000    0.881089    0.871636    0.917239
    4.800000    1.078982    1.056926    1.021645
    4.900000    1.221368    1.218894    1.023827
    5.000000    1.239961    1.277885    1.085400
    5.100000    1.251237    1.185406    1.247275
    5.200000    1.403491    1.118385    1.320033
    5.300000    1.694030    1.239905    1.470318
```

### At 300 K, pattern 2, forward

The least gap on the mesh is 0.9195 eV. VASP printed these diagonal components:

```
  frequency dependent IMAGINARY DIELECTRIC FUNCTION (independent particle, no local field effects) density-density
     E(ev)      X         Y         Z
    0.500000    0.000000    0.000000    0.000000
    0.600000    0.000000    0.000000    0.000001
    0.700000    0.000127    0.000054    0.000348
    0.800000    0.005900    0.001909    0.015203
    0.900000    0.038647    0.010028    0.093755
    1.000000    0.047405    0.012688    0.090804
    1.100000    0.060419    0.015959    0.058731
    1.200000    0.055261    0.016540    0.052111
    1.300000    0.040598    0.028390    0.064549
    1.400000    0.147728    0.129539    0.268174
    1.500000    0.332337    0.327121    0.342492
    1.600000    0.419982    0.423782    0.321064
    1.700000    0.426282    0.541027    0.355290
    1.800000    0.360352    0.574054    0.334572
    1.900000    0.383767    0.583406    0.318593
    2.000000    0.453371    0.720013    0.350445
    2.100000    0.664179    1.202229    0.436535
    2.200000    0.846927    1.275157    0.569786
    2.300000    0.821791    0.768579    0.606844
    2.400000    0.722798    0.637762    0.572414
    2.500000    0.772663    0.672158    0.643190
    2.600000    0.775490    0.689684    0.727633
    2.700000    0.775462    0.669435    0.793791
    2.800000    0.758914    0.632187    0.733750
    2.900000    0.716537    0.567787    0.678198
    3.000000    0.673924    0.565437    0.602461
    3.100000    0.629861    0.480653    0.567882
    3.200000    0.592745    0.420045    0.503756
    3.300000    0.537784    0.368459    0.441740
    3.400000    0.442813    0.317902    0.438534
    3.500000    0.362827    0.286533    0.416296
    3.600000    0.314970    0.303922    0.344080
    3.700000    0.298629    0.292903    0.285938
    3.800000    0.302436    0.290204    0.273951
    3.900000    0.294088    0.264706    0.272641
    4.000000    0.292156    0.250676    0.311327
    4.100000    0.292121    0.262445    0.327146
    4.200000    0.374914    0.386600    0.406269
    4.300000    0.463690    0.373642    0.447030
    4.400000    0.492947    0.420213    0.496944
    4.500000    0.522316    0.634144    0.624626
    4.600000    0.637013    0.744415    0.745006
    4.700000    0.858199    0.808243    0.798336
    4.800000    0.975200    0.891268    0.845666
    4.900000    0.994472    0.891593    0.918819
    5.000000    1.046923    1.043662    0.907331
    5.100000    1.119036    1.171747    0.926758
    5.200000    1.325620    1.177488    1.074755
    5.300000    1.579349    1.223186    1.211689
```

### At 300 K, pattern 2, reversed

The least gap on the mesh is 1.1467 eV. VASP printed these diagonal components:

```
  frequency dependent IMAGINARY DIELECTRIC FUNCTION (independent particle, no local field effects) density-density
     E(ev)      X         Y         Z
    0.500000    0.000000    0.000000    0.000000
    0.600000    0.000000    0.000000    0.000000
    0.700000    0.000000    0.000000    0.000000
    0.800000    0.000000    0.000000    0.000000
    0.900000    0.000032    0.000001    0.000075
    1.000000    0.003462    0.000117    0.008142
    1.100000    0.052370    0.002521    0.125525
    1.200000    0.123337    0.015220    0.325878
    1.300000    0.108492    0.031207    0.290623
    1.400000    0.075526    0.029513    0.159170
    1.500000    0.037195    0.028924    0.064580
    1.600000    0.080876    0.101297    0.110421
    1.700000    0.226736    0.236988    0.268230
    1.800000    0.333597    0.273016    0.443174
    1.900000    0.374719    0.210818    0.373053
    2.000000    0.557921    0.339287    0.301434
    2.100000    0.689721    0.881083    0.323160
    2.200000    0.662251    1.129566    0.482321
    2.300000    0.591872    0.944197    0.658977
    2.400000    0.613179    0.819958    0.813116
    2.500000    0.679032    0.723563    0.834554
    2.600000    0.745027    0.688954    0.744491
    2.700000    0.853851    0.712652    0.758252
    2.800000    0.809354    0.700209    0.660065
    2.900000    0.724633    0.545309    0.592577
    3.000000    0.724328    0.451648    0.662284
    3.100000    0.609941    0.484836    0.651231
    3.200000    0.523322    0.495431    0.627512
    3.300000    0.482757    0.453495    0.561870
    3.400000    0.511914    0.403721    0.535592
    3.500000    0.471746    0.339229    0.522226
    3.600000    0.425794    0.310965    0.530302
    3.700000    0.391029    0.262369    0.539496
    3.800000    0.387491    0.262982    0.523179
    3.900000    0.362841    0.275195    0.471449
    4.000000    0.333572    0.271226    0.385719
    4.100000    0.365091    0.291110    0.398941
    4.200000    0.475036    0.467084    0.517027
    4.300000    0.484326    0.666454    0.538338
    4.400000    0.466427    0.638857    0.516912
    4.500000    0.643814    0.709344    0.719296
    4.600000    0.769740    0.851735    1.005891
    4.700000    0.777404    0.829724    1.017535
    4.800000    0.862619    0.853422    0.993532
    4.900000    0.959938    1.002170    1.090963
    5.000000    1.094792    1.194903    1.160941
    5.100000    1.326239    1.342019    1.231769
    5.200000    1.599896    1.541286    1.329319
    5.300000    1.711123    1.651297    1.434159
```

### The onset and the weight

VASP's data file has the same curves more finely. Averaged over the three directions, over steps of 0.02 eV, and over each pair of arrangements, they are:

```
E (eV), at rest, pattern 1, pattern 2
0.70 0.0000 0.0000 0.0001
0.72 0.0000 0.0000 0.0002
0.74 0.0000 0.0000 0.0005
0.76 0.0000 0.0000 0.0011
0.78 0.0000 0.0000 0.0022
0.80 0.0000 0.0000 0.0039
0.82 0.0000 0.0000 0.0065
0.84 0.0000 0.0000 0.0101
0.86 0.0000 0.0000 0.0144
0.88 0.0000 0.0000 0.0192
0.90 0.0000 0.0000 0.0237
0.92 0.0000 0.0000 0.0272
0.94 0.0000 0.0000 0.0291
0.96 0.0000 0.0000 0.0294
0.98 0.0000 0.0000 0.0284
1.00 0.0000 0.0000 0.0272
1.02 0.0000 0.0000 0.0268
1.04 0.0000 0.0000 0.0286
1.06 0.0000 0.0001 0.0335
1.08 0.0000 0.0002 0.0417
1.10 0.0000 0.0006 0.0527
1.12 0.0001 0.0013 0.0653
1.14 0.0001 0.0028 0.0776
1.16 0.0004 0.0054 0.0879
1.18 0.0010 0.0098 0.0948
1.20 0.0022 0.0166 0.0978
1.22 0.0048 0.0266 0.0977
1.24 0.0095 0.0399 0.0956
1.26 0.0176 0.0565 0.0935
1.28 0.0305 0.0756 0.0927
1.30 0.0490 0.0956 0.0941
1.32 0.0736 0.1146 0.0983
1.34 0.1031 0.1304 0.1049
1.36 0.1349 0.1409 0.1136
1.38 0.1654 0.1451 0.1238
1.40 0.1901 0.1426 0.1350
1.42 0.2055 0.1344 0.1465
1.44 0.2096 0.1225 0.1580
1.46 0.2027 0.1089 0.1690
1.48 0.1872 0.0957 0.1793
1.50 0.1668 0.0846 0.1887
1.52 0.1454 0.0763 0.1976
1.54 0.1258 0.0710 0.2065
1.56 0.1095 0.0686 0.2164
1.58 0.0964 0.0684 0.2284
1.60 0.0855 0.0694 0.2431
1.62 0.0756 0.0714 0.2606
1.64 0.0657 0.0741 0.2804
1.66 0.0557 0.0784 0.3016
1.68 0.0459 0.0858 0.3226
1.70 0.0372 0.0986 0.3422
1.72 0.0302 0.1186 0.3591
1.74 0.0255 0.1468 0.3722
1.76 0.0230 0.1825 0.3810
1.78 0.0223 0.2232 0.3856
1.80 0.0230 0.2655 0.3863
1.82 0.0246 0.3055 0.3841
1.84 0.0272 0.3402 0.3802
1.86 0.0318 0.3682 0.3763
1.88 0.0406 0.3901 0.3738
1.90 0.0564 0.4075 0.3743
1.92 0.0828 0.4228 0.3789
1.94 0.1233 0.4382 0.3886
1.96 0.1798 0.4555 0.4039
1.98 0.2520 0.4755 0.4255
2.00 0.3364 0.4985 0.4542
2.02 0.4264 0.5237 0.4907
2.04 0.5138 0.5499 0.5352
2.06 0.5907 0.5755 0.5867
2.08 0.6516 0.5988 0.6428
2.10 0.6951 0.6187 0.6992
2.12 0.7237 0.6351 0.7504
2.14 0.7424 0.6485 0.7913
2.16 0.7558 0.6601 0.8180
2.18 0.7665 0.6711 0.8294
2.20 0.7743 0.6826 0.8270
2.22 0.7772 0.6952 0.8141
2.24 0.7729 0.7089 0.7948
2.26 0.7613 0.7235 0.7730
2.28 0.7446 0.7384 0.7515
2.30 0.7273 0.7530 0.7323
2.32 0.7141 0.7668 0.7165
2.34 0.7086 0.7794 0.7049
2.36 0.7118 0.7910 0.6979
2.38 0.7221 0.8018 0.6953
2.40 0.7365 0.8121 0.6967
2.42 0.7511 0.8222 0.7010
2.44 0.7631 0.8319 0.7069
2.46 0.7708 0.8407 0.7128
2.48 0.7746 0.8477 0.7176
2.50 0.7759 0.8520 0.7208
2.52 0.7765 0.8528 0.7223
2.54 0.7781 0.8500 0.7228
2.56 0.7814 0.8438 0.7235
2.58 0.7862 0.8351 0.7252
2.60 0.7922 0.8248 0.7287
2.62 0.7989 0.8138 0.7341
2.64 0.8059 0.8025 0.7411
2.66 0.8129 0.7912 0.7487
2.68 0.8193 0.7799 0.7557
2.70 0.8244 0.7688 0.7603
2.72 0.8270 0.7584 0.7611
2.74 0.8262 0.7492 0.7570
2.76 0.8214 0.7415 0.7475
2.78 0.8122 0.7354 0.7333
2.80 0.7996 0.7306 0.7157
2.82 0.7848 0.7266 0.6965
2.84 0.7696 0.7226 0.6779
2.86 0.7562 0.7184 0.6613
2.88 0.7457 0.7133 0.6478
2.90 0.7387 0.7072 0.6377
2.92 0.7340 0.7000 0.6306
2.94 0.7300 0.6917 0.6258
2.96 0.7246 0.6821 0.6220
2.98 0.7166 0.6715 0.6181
3.00 0.7060 0.6600 0.6132
3.02 0.6939 0.6480 0.6068
3.04 0.6819 0.6359 0.5988
3.06 0.6714 0.6241 0.5897
3.08 0.6629 0.6127 0.5801
3.10 0.6564 0.6013 0.5708
3.12 0.6512 0.5896 0.5619
3.14 0.6465 0.5771 0.5536
3.16 0.6414 0.5636 0.5453
3.18 0.6355 0.5492 0.5366
3.20 0.6284 0.5343 0.5271
3.22 0.6199 0.5193 0.5166
3.24 0.6097 0.5046 0.5055
3.26 0.5977 0.4904 0.4943
3.28 0.5840 0.4769 0.4837
3.30 0.5685 0.4642 0.4745
3.32 0.5515 0.4528 0.4666
3.34 0.5331 0.4428 0.4601
3.36 0.5134 0.4345 0.4543
3.38 0.4924 0.4280 0.4484
3.40 0.4703 0.4229 0.4417
3.42 0.4475 0.4187 0.4339
3.44 0.4249 0.4147 0.4253
3.46 0.4036 0.4104 0.4163
3.48 0.3847 0.4055 0.4076
3.50 0.3693 0.3999 0.3999
3.52 0.3577 0.3933 0.3933
3.54 0.3496 0.3859 0.3877
3.56 0.3443 0.3776 0.3825
3.58 0.3407 0.3684 0.3773
3.60 0.3375 0.3587 0.3717
3.62 0.3336 0.3487 0.3656
3.64 0.3282 0.3388 0.3594
3.66 0.3209 0.3297 0.3536
3.68 0.3123 0.3216 0.3488
3.70 0.3032 0.3146 0.3451
3.72 0.2947 0.3089 0.3428
3.74 0.2877 0.3042 0.3416
3.76 0.2823 0.3004 0.3411
3.78 0.2784 0.2972 0.3408
3.80 0.2753 0.2945 0.3400
3.82 0.2725 0.2921 0.3383
3.84 0.2698 0.2900 0.3357
3.86 0.2675 0.2885 0.3320
3.88 0.2660 0.2875 0.3278
3.90 0.2659 0.2873 0.3235
3.92 0.2674 0.2878 0.3195
3.94 0.2704 0.2887 0.3159
3.96 0.2744 0.2896 0.3128
3.98 0.2786 0.2903 0.3100
4.00 0.2823 0.2903 0.3075
4.02 0.2847 0.2900 0.3056
4.04 0.2853 0.2894 0.3052
4.06 0.2836 0.2893 0.3071
4.08 0.2798 0.2904 0.3128
4.10 0.2740 0.2933 0.3231
4.12 0.2669 0.2985 0.3389
4.14 0.2596 0.3063 0.3597
4.16 0.2531 0.3167 0.3846
4.18 0.2482 0.3296 0.4115
4.20 0.2455 0.3447 0.4376
4.22 0.2446 0.3617 0.4604
4.24 0.2451 0.3804 0.4779
4.26 0.2461 0.4005 0.4891
4.28 0.2471 0.4221 0.4945
4.30 0.2481 0.4454 0.4954
4.32 0.2496 0.4707 0.4939
4.34 0.2528 0.4981 0.4923
4.36 0.2592 0.5273 0.4925
4.38 0.2702 0.5576 0.4966
4.40 0.2865 0.5878 0.5058
4.42 0.3079 0.6161 0.5212
4.44 0.3327 0.6413 0.5433
4.46 0.3587 0.6626 0.5718
4.48 0.3833 0.6802 0.6055
4.50 0.4047 0.6955 0.6423
4.52 0.4223 0.7108 0.6798
4.54 0.4373 0.7282 0.7152
4.56 0.4521 0.7495 0.7465
4.58 0.4695 0.7752 0.7721
4.60 0.4919 0.8042 0.7920
4.62 0.5207 0.8346 0.8069
4.64 0.5563 0.8641 0.8185
4.66 0.5979 0.8907 0.8284
4.68 0.6447 0.9139 0.8381
4.70 0.6954 0.9343 0.8483
4.72 0.7490 0.9534 0.8591
4.74 0.8038 0.9727 0.8702
4.76 0.8583 0.9934 0.8813
4.78 0.9108 1.0154 0.8924
4.80 0.9605 1.0376 0.9037
4.82 1.0074 1.0585 0.9155
4.84 1.0530 1.0767 0.9285
4.86 1.0993 1.0915 0.9429
4.88 1.1477 1.1032 0.9589
4.90 1.1980 1.1130 0.9764
4.92 1.2480 1.1224 0.9952
4.94 1.2941 1.1324 1.0149
4.96 1.3323 1.1438 1.0350
4.98 1.3602 1.1566 1.0550
5.00 1.3770 1.1702 1.0748
5.02 1.3838 1.1844 1.0944
5.04 1.3824 1.1991 1.1145
5.06 1.3747 1.2144 1.1361
5.08 1.3619 1.2305 1.1599
5.10 1.3449 1.2477 1.1864
5.12 1.3245 1.2661 1.2156
5.14 1.3022 1.2856 1.2468
5.16 1.2800 1.3066 1.2790
5.18 1.2606 1.3292 1.3108
5.20 1.2463 1.3541 1.3413
5.22 1.2388 1.3818 1.3694
5.24 1.2385 1.4127 1.3953
5.26 1.2444 1.4469 1.4196
5.28 1.2544 1.4840 1.4434
5.30 1.2656 1.5230 1.4687
5.32 1.2759 1.5628 1.4967
5.34 1.2842 1.6025 1.5289
```

Each is summed from zero, a row standing for 0.01 eV on either side, and the table gives the photon energy by which the area reaches each value. Areas are used since the mesh leaves spikes in the curve itself.

| Area under ε₂ from zero (eV) | Reached at rest by (eV) | At 300 K, pattern 1 (eV) | At 300 K, pattern 2 (eV) | Shift (meV) |
| --- | --- | --- | --- | --- |
| 0.01 | 1.379 | 1.338 | 1.137 | −141 ± 101 |
| 0.03 | 1.481 | 1.498 | 1.349 | −58 ± 75 |
| 0.1 | 2.056 | 1.907 | 1.691 | −257 ± 108 |
| 0.3 | 2.330 | 2.252 | 2.134 | −137 ± 59 |
| 1 | 3.284 | 3.207 | 3.128 | −116 ± 39 |

The area in each window, in eV, shows how the motion changes the absorption there.

| Window (eV) | At rest | At 300 K |
| --- | --- | --- |
| 0.5 to 1.0 | 0.0000 | 0.0021 ± 0.0021 |
| 1.0 to 1.5 | 0.0334 | 0.0393 ± 0.0091 |
| 1.5 to 2.0 | 0.0407 | 0.1388 ± 0.0270 |
| 2.0 to 2.5 | 0.3526 | 0.3553 ± 0.0002 |
| 2.5 to 3.0 | 0.3901 | 0.3653 ± 0.0141 |
| 3.0 to 3.5 | 0.2862 | 0.2536 ± 0.0015 |
| 3.5 to 4.0 | 0.1501 | 0.1665 ± 0.0067 |
| 4.0 to 4.5 | 0.1391 | 0.2189 ± 0.0031 |
| 4.5 to 5.0 | 0.4240 | 0.4604 ± 0.0218 |

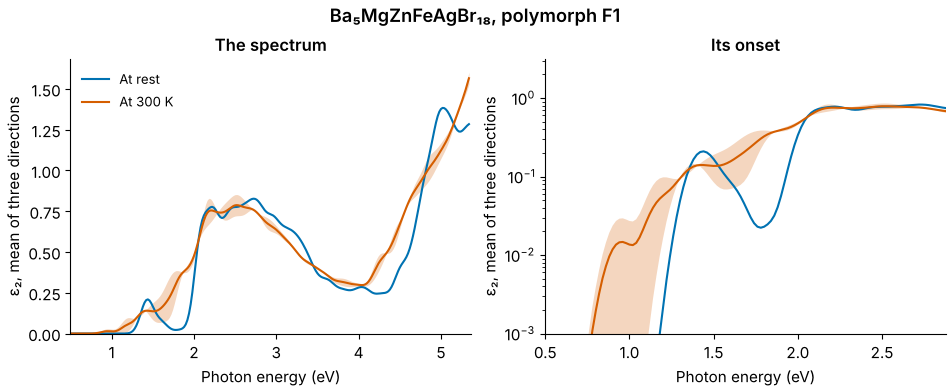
The imaginary part of the permittivity in a supercell of 54 atoms, at rest and displaced as at 300 K, on a linear and a logarithmic scale. The shading spans the two pairs of arrangements. Both curves have the same Gaussian smearing of 0.1 eV.

### Limits

The mesh's least gap at rest is 1.37 eV, against 1.35 eV at the wave vectors where the gap's shift is followed. A mesh this coarse can leave false peaks in either curve, and no finer one was tried.

The smallest areas can follow the smearing's tail and each arrangement's outermost levels, whose least gaps on the mesh are 1.31, 1.29, 0.92 and 1.15 eV. Those depend on the supercell's size, so these shifts aren't the gap's.

Electrons and holes don't interact, the gap is that of r²SCAN+rVV10+U, and spin–orbit coupling, thermal expansion and polar waves longer than the supercell are left out.

The bars are half the difference between two pairs of arrangements, and at least one in the last digit. They cover sampling alone, and two pairs can agree by chance.

The displacements are those of PET-MAD's harmonic phonons, and DFT's restoring work on them is 1.08 times the harmonic one.

### Wall time and hardware


## Molecular dynamics of Ba5MgZnFeAgBr18, polymorph F1

Classical molecular dynamics in a learned interatomic potential, by velocity Verlet with stochastic rescaling of the velocities and of the cell, which sample the constant-temperature, constant-pressure ensemble. It asks whether the structure survives heat, where it melts, and how its atoms move. The nuclei are classical, which overstates the heat capacity and the expansion of light or stiffly bound atoms near room temperature, and understates their motion. The potential has no explicit electrons or spins. The runs last tens of picoseconds in small boxes, so surviving them shows that nothing happens quickly, and says nothing of slow decomposition.

Polymorph F1 has several orderings. Only F3-1 was run, and it stands for orderings that have 97% of the weight at 300 K. No run is long enough for the orderings to come to equilibrium, so each keeps the one that it began with unless atoms are seen to move.

### The box

Relaxed again in the learned potential, the cell has 27 atoms, with a = 9.134, b = 9.606 and c = 9.725 Å, α = 100.4°, β = 98.6° and γ = 95.4°. Its volume is 30.494 Å³ per atom, 1.2% less than in r²SCAN+rVV10. This is the smallest cell with its shortest edges, and all directions below refer to it.

| Atom | Element | x | y | z |
| --- | --- | --- | --- | --- |
| 1 | Mg | 0.6486 | 0.9222 | 0.3340 |
| 2 | Fe | 0.3137 | 0.8212 | 0.9213 |
| 3 | Zn | 0.8304 | 0.3735 | 0.2012 |
| 4 | Br | 0.0814 | 0.7407 | 0.7527 |
| 5 | Br | 0.7092 | 0.5518 | 0.7768 |
| 6 | Br | 0.0579 | 0.4766 | 0.1393 |
| 7 | Br | 0.9070 | 0.1455 | 0.2461 |
| 8 | Br | 0.2118 | 0.0753 | 0.5013 |
| 9 | Br | 0.8320 | 0.9182 | 0.5621 |
| 10 | Br | 0.4430 | 0.7292 | 0.3478 |
| 11 | Br | 0.2652 | 0.4541 | 0.5357 |
| 12 | Br | 0.3759 | 0.6007 | 0.9526 |
| 13 | Br | 0.1848 | 0.1700 | 0.8888 |
| 14 | Br | 0.5222 | 0.9921 | 0.0942 |
| 15 | Br | 0.1557 | 0.8870 | 0.1110 |
| 16 | Br | 0.7952 | 0.7539 | 0.1889 |
| 17 | Br | 0.5709 | 0.3763 | 0.1168 |
| 18 | Br | 0.8416 | 0.5052 | 0.4459 |
| 19 | Br | 0.5940 | 0.1776 | 0.4587 |
| 20 | Br | 0.7873 | 0.2034 | 0.8672 |
| 21 | Br | 0.4529 | 0.8859 | 0.7369 |
| 22 | Ag | 0.5661 | 0.6221 | 0.5560 |
| 23 | Ba | 0.8194 | 0.8895 | 0.9126 |
| 24 | Ba | 0.1036 | 0.7410 | 0.4152 |
| 25 | Ba | 0.9581 | 0.2629 | 0.6161 |
| 26 | Ba | 0.4655 | 0.2747 | 0.7599 |
| 27 | Ba | 0.2815 | 0.2309 | 0.2357 |

It was repeated 2×2×2 times, which gives 216 atoms and a box 17.9 Å wide at its narrowest. The time step was 3 fs, set by the lightest atom.

### Heating until it flows

Three independent runs began at 100 K and were heated at 20 K/ps at zero pressure, with the cell free to change size and shape. The first run's table has every element. Each row is a mean over 2 ps. An element's order is the projection of its 20 strongest Bragg amplitudes on those of the crystal at rest, Re Σ F(hkl) F₀(hkl)* / Σ |F₀(hkl)|². Vibration lowers it gently, and melting takes it to 0. Its move is the mean squared shift, in Å², of its atoms' mean positions since two rows before. The order counts as lost from where its mean over the atoms stays under 0.25, which sliding layers or turning groups can bring about too. The box flows from where every element's move stays over 1.5 Å².

| T (K) | Enthalpy (meV/atom) | V (Å³/atom) | Mg order | Fe order | Zn order | Br order | Ag order | Ba order | Mean order | Mg move | Fe move | Zn move | Br move | Ag move | Ba move |
| --- | --- | --- | --- | --- | --- | --- | --- | --- | --- | --- | --- | --- | --- | --- | --- |
| 120 | 0.0 | 30.893 | 0.99 | 1.00 | 0.99 | 0.97 | 0.97 | 0.98 | 0.97 | 0.00 | 0.00 | 0.00 | 0.00 | 0.00 | 0.00 |
| 160 | 10.1 | 30.932 | 0.99 | 1.00 | 0.99 | 0.96 | 0.97 | 0.97 | 0.97 | 0.00 | 0.00 | 0.00 | 0.00 | 0.01 | 0.00 |
| 199 | 19.3 | 30.973 | 0.99 | 0.99 | 0.99 | 0.94 | 0.96 | 0.98 | 0.96 | 0.00 | 0.00 | 0.00 | 0.00 | 0.03 | 0.00 |
| 239 | 34.0 | 30.997 | 0.99 | 0.99 | 0.99 | 0.93 | 0.94 | 0.97 | 0.94 | 0.00 | 0.00 | 0.01 | 0.00 | 0.03 | 0.00 |
| 279 | 41.5 | 31.101 | 0.99 | 0.99 | 0.98 | 0.92 | 0.95 | 0.96 | 0.94 | 0.00 | 0.00 | 0.00 | 0.00 | 0.01 | 0.00 |
| 319 | 50.5 | 31.318 | 0.99 | 0.99 | 0.98 | 0.92 | 0.94 | 0.96 | 0.93 | 0.00 | 0.00 | 0.01 | 0.00 | 0.03 | 0.00 |
| 358 | 62.4 | 31.461 | 0.98 | 0.99 | 0.98 | 0.91 | 0.92 | 0.95 | 0.93 | 0.01 | 0.00 | 0.01 | 0.01 | 0.04 | 0.01 |
| 398 | 71.1 | 31.641 | 0.98 | 0.99 | 0.98 | 0.90 | 0.95 | 0.94 | 0.92 | 0.00 | 0.00 | 0.01 | 0.00 | 0.04 | 0.01 |
| 438 | 84.8 | 31.426 | 0.98 | 0.98 | 0.98 | 0.86 | 0.94 | 0.94 | 0.89 | 0.01 | 0.01 | 0.02 | 0.01 | 0.07 | 0.01 |
| 478 | 93.8 | 31.849 | 0.98 | 0.98 | 0.96 | 0.86 | 0.94 | 0.94 | 0.89 | 0.00 | 0.01 | 0.03 | 0.01 | 0.08 | 0.01 |
| 518 | 102.9 | 31.769 | 0.98 | 0.98 | 0.97 | 0.85 | 0.91 | 0.93 | 0.88 | 0.01 | 0.01 | 0.01 | 0.01 | 0.07 | 0.01 |
| 557 | 116.1 | 31.617 | 0.90 | 0.97 | 0.96 | 0.82 | 0.90 | 0.91 | 0.85 | 0.45 | 0.03 | 0.06 | 0.03 | 0.13 | 0.03 |
| 597 | 131.5 | 32.059 | 0.84 | 0.97 | 0.96 | 0.78 | 0.91 | 0.89 | 0.82 | 1.01 | 0.04 | 0.02 | 0.04 | 0.14 | 0.04 |
| 637 | 140.9 | 32.507 | 0.92 | 0.97 | 0.96 | 0.76 | 0.87 | 0.88 | 0.81 | 0.06 | 0.01 | 0.04 | 0.03 | 0.19 | 0.03 |
| 677 | 150.8 | 32.909 | 0.95 | 0.97 | 0.95 | 0.76 | 0.86 | 0.85 | 0.80 | 0.95 | 0.06 | 0.09 | 0.08 | 0.34 | 0.11 |
| 716 | 163.1 | 32.873 | 0.95 | 0.97 | 0.96 | 0.77 | 0.88 | 0.87 | 0.81 | 0.35 | 0.03 | 0.11 | 0.09 | 0.27 | 0.17 |
| 756 | 174.2 | 32.731 | 0.94 | 0.97 | 0.93 | 0.73 | 0.83 | 0.88 | 0.79 | 0.05 | 0.03 | 0.13 | 0.05 | 0.42 | 0.12 |
| 796 | 183.6 | 33.077 | 0.94 | 0.96 | 0.94 | 0.72 | 0.82 | 0.86 | 0.77 | 0.05 | 0.02 | 0.07 | 0.05 | 0.18 | 0.13 |
| 836 | 198.5 | 33.256 | 0.94 | 0.96 | 0.94 | 0.69 | 0.82 | 0.84 | 0.75 | 0.06 | 0.04 | 0.11 | 0.08 | 0.28 | 0.08 |
| 876 | 221.0 | 33.684 | 0.89 | 0.95 | 0.92 | 0.62 | 0.72 | 0.79 | 0.69 | 0.25 | 0.07 | 0.13 | 0.12 | 0.86 | 0.12 |
| 915 | 231.8 | 33.545 | 0.89 | 0.95 | 0.91 | 0.64 | 0.80 | 0.82 | 0.71 | 0.16 | 0.05 | 0.20 | 0.12 | 0.49 | 0.13 |
| 955 | 255.6 | 34.970 | 0.88 | 0.89 | 0.88 | 0.50 | 0.77 | 0.66 | 0.58 | 0.34 | 0.40 | 0.38 | 0.35 | 0.83 | 0.32 |
| 995 | 264.7 | 34.860 | 0.84 | 0.91 | 0.85 | 0.47 | 0.69 | 0.74 | 0.57 | 0.52 | 0.21 | 0.40 | 0.25 | 0.92 | 0.25 |
| 1035 | 273.0 | 34.531 | 0.78 | 0.87 | 0.86 | 0.46 | 0.60 | 0.70 | 0.55 | 0.52 | 0.46 | 0.50 | 0.40 | 2.00 | 0.37 |
| 1074 | 291.1 | 34.999 | 0.71 | 0.86 | 0.80 | 0.33 | 0.59 | 0.61 | 0.44 | 0.93 | 0.34 | 0.96 | 0.99 | 1.94 | 0.53 |
| 1114 | 315.3 | 35.882 | 0.59 | 0.73 | 0.65 | 0.19 | 0.46 | 0.50 | 0.31 | 2.21 | 1.25 | 1.57 | 1.80 | 3.50 | 0.84 |
| 1154 | 337.1 | 36.290 | 0.50 | 0.70 | 0.54 | 0.11 | 0.44 | 0.40 | 0.23 | 1.76 | 1.25 | 2.10 | 2.40 | 2.44 | 1.57 |
| 1194 | 359.3 | 36.939 | 0.38 | 0.52 | 0.44 | 0.09 | 0.36 | 0.25 | 0.17 | 3.09 | 2.05 | 1.53 | 3.07 | 4.49 | 2.18 |
| 1234 | 376.8 | 38.693 | 0.21 | 0.39 | 0.43 | 0.04 | 0.21 | 0.11 | 0.09 | 3.24 | 5.68 | 2.36 | 4.85 | 5.24 | 3.40 |
| 1273 | 408.6 | 39.860 | 0.11 | 0.26 | 0.23 | 0.02 | 0.07 | 0.05 | 0.05 | 6.48 | 6.43 | 8.51 | 6.15 | 12.12 | 4.99 |
| 1313 | 422.4 | 40.070 | 0.04 | 0.22 | 0.13 | 0.00 | -0.03 | 0.05 | 0.02 | 9.62 | 5.13 | 9.20 | 7.22 | 25.10 | 5.69 |
| 1353 | 420.3 | 40.381 | 0.07 | 0.16 | 0.05 | 0.02 | -0.01 | 0.01 | 0.03 | 5.65 | 6.99 | 14.57 | 9.07 | 24.22 | 4.74 |
| 1393 | 434.2 | 40.326 | 0.10 | 0.15 | 0.09 | 0.03 | -0.04 | 0.02 | 0.03 | 4.76 | 4.60 | 8.54 | 9.49 | 14.49 | 6.56 |
| 1433 | 443.8 | 41.435 | 0.06 | 0.08 | 0.11 | 0.03 | 0.06 | 0.00 | 0.03 | 8.10 | 3.22 | 6.48 | 12.28 | 9.80 | 8.12 |
| 1472 | 458.6 | 41.206 | -0.04 | 0.10 | 0.10 | 0.01 | 0.00 | 0.02 | 0.01 | 10.93 | 6.79 | 7.18 | 12.27 | 19.07 | 7.66 |

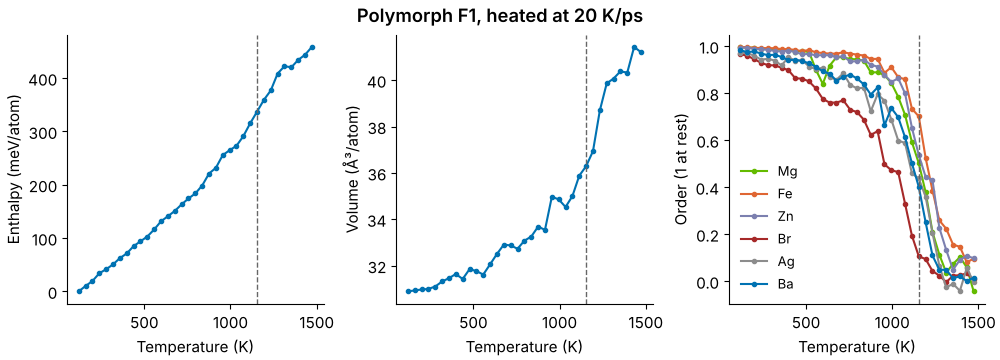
The enthalpy (from the first point), volume and each element's order as polymorph F1 is heated at 20 K/ps in the learned potential. The dashed line, at 1154 K, is where the order's mean over the atoms falls under 0.25 for good.

Heated at 20 K/ps, the crystal lost its order at about 1154 K, and all its atoms flowed from about 1194 K. A perfect crystal with no surface superheats at this rate, so it would melt below where it flowed.

Another run, with the order's mean over the atoms, and the least move among the elements:

| T (K) | Enthalpy (meV/atom) | V (Å³/atom) | Mean order | Move |
| --- | --- | --- | --- | --- |
| 120 | 0.0 | 30.633 | 0.98 | 0.00 |
| 160 | 10.1 | 30.861 | 0.96 | 0.00 |
| 199 | 20.9 | 30.848 | 0.96 | 0.00 |
| 239 | 31.8 | 30.954 | 0.94 | 0.00 |
| 279 | 43.1 | 31.131 | 0.93 | 0.00 |
| 319 | 54.1 | 31.295 | 0.92 | 0.00 |
| 358 | 64.5 | 31.459 | 0.92 | 0.00 |
| 398 | 75.0 | 31.543 | 0.91 | 0.00 |
| 438 | 81.6 | 31.647 | 0.90 | 0.00 |
| 478 | 100.6 | 31.851 | 0.88 | 0.01 |
| 518 | 107.8 | 31.859 | 0.88 | 0.00 |
| 557 | 117.4 | 31.937 | 0.87 | 0.01 |
| 597 | 132.9 | 32.079 | 0.84 | 0.01 |
| 637 | 147.0 | 32.279 | 0.85 | 0.01 |
| 677 | 155.0 | 32.387 | 0.81 | 0.02 |
| 716 | 177.1 | 32.822 | 0.80 | 0.02 |
| 756 | 180.4 | 32.709 | 0.78 | 0.04 |
| 796 | 181.8 | 32.544 | 0.80 | 0.02 |
| 836 | 193.4 | 32.994 | 0.78 | 0.04 |
| 876 | 208.6 | 33.254 | 0.75 | 0.04 |
| 915 | 232.6 | 33.514 | 0.70 | 0.05 |
| 955 | 251.8 | 34.017 | 0.60 | 0.25 |
| 995 | 265.8 | 34.618 | 0.54 | 0.48 |
| 1035 | 287.1 | 35.449 | 0.43 | 0.80 |
| 1074 | 329.7 | 37.111 | 0.27 | 1.62 |
| 1114 | 342.7 | 38.067 | 0.10 | 2.48 |
| 1154 | 357.7 | 39.090 | 0.05 | 2.91 |
| 1194 | 374.4 | 39.262 | 0.02 | 2.28 |
| 1234 | 378.1 | 39.596 | 0.02 | 1.80 |
| 1273 | 403.8 | 41.076 | 0.00 | 3.06 |
| 1313 | 399.3 | 41.780 | 0.02 | 3.54 |
| 1353 | 426.7 | 41.061 | 0.03 | 4.34 |
| 1393 | 441.1 | 40.069 | 0.00 | 2.63 |

Another run, with the order's mean over the atoms, and the least move among the elements:

| T (K) | Enthalpy (meV/atom) | V (Å³/atom) | Mean order | Move |
| --- | --- | --- | --- | --- |
| 120 | 0.0 | 30.741 | 0.97 | 0.00 |
| 160 | 10.6 | 30.737 | 0.96 | 0.00 |
| 199 | 19.2 | 30.833 | 0.96 | 0.00 |
| 239 | 30.8 | 30.965 | 0.95 | 0.00 |
| 279 | 42.3 | 30.922 | 0.95 | 0.00 |
| 319 | 52.6 | 31.076 | 0.94 | 0.00 |
| 358 | 65.9 | 31.556 | 0.92 | 0.00 |
| 398 | 80.9 | 31.276 | 0.90 | 0.00 |
| 438 | 85.2 | 31.560 | 0.90 | 0.01 |
| 478 | 101.0 | 31.877 | 0.88 | 0.00 |
| 518 | 108.1 | 31.682 | 0.87 | 0.01 |
| 557 | 121.8 | 31.989 | 0.87 | 0.01 |
| 597 | 128.2 | 31.857 | 0.86 | 0.01 |
| 637 | 144.9 | 32.493 | 0.82 | 0.01 |
| 677 | 148.4 | 32.176 | 0.83 | 0.02 |
| 716 | 155.3 | 32.276 | 0.81 | 0.02 |
| 756 | 176.5 | 32.625 | 0.82 | 0.02 |
| 796 | 191.3 | 33.091 | 0.79 | 0.05 |
| 836 | 202.9 | 32.985 | 0.76 | 0.06 |
| 876 | 222.9 | 33.900 | 0.70 | 0.13 |
| 915 | 223.7 | 33.706 | 0.67 | 0.12 |
| 955 | 250.1 | 33.789 | 0.68 | 0.22 |
| 995 | 251.9 | 33.772 | 0.63 | 0.20 |
| 1035 | 267.8 | 34.391 | 0.57 | 0.32 |
| 1074 | 289.6 | 35.077 | 0.47 | 0.41 |
| 1114 | 310.1 | 35.329 | 0.42 | 0.44 |
| 1154 | 339.2 | 35.825 | 0.32 | 1.23 |
| 1194 | 357.6 | 36.447 | 0.22 | 1.84 |
| 1234 | 368.3 | 37.774 | 0.12 | 2.78 |
| 1273 | 380.6 | 38.626 | 0.06 | 3.36 |
| 1313 | 403.7 | 39.462 | 0.02 | 2.11 |
| 1353 | 427.8 | 39.931 | 0.03 | 3.73 |
| 1393 | 447.8 | 41.262 | 0.04 | 4.09 |
| 1433 | 467.2 | 41.884 | 0.02 | 5.27 |
| 1472 | 483.4 | 41.981 | 0.01 | 8.82 |
| 1512 | 492.0 | 42.619 | 0.00 | 9.36 |
| 1552 | 504.0 | 43.108 | 0.00 | 5.90 |
| 1592 | 514.5 | 42.910 | 0.02 | 9.38 |
| 1631 | 545.0 | 43.183 | 0.05 | 7.73 |

Read in the same way, the runs give:

| Run | Order lost (K) | Flows (K) |
| --- | --- | --- |
| 1 | 1154 | 1194 |
| 2 | 1114 | 1074 |
| 3 | 1194 | 1194 |

Over 3 independent heating runs the order was lost at 1154 ± 23 K. That error is the runs' scatter, and leaves out the potential's own. It is the standard error of the mean, or half the step between rows if that is larger.

### The crystal beside its own melt

A second copy of the box was melted, and cooled to 920 K. That melt and the crystal were each followed there for 8 ps at zero pressure. The enthalpy is from the crystal at rest. Errors are from five blocks, and are doubled, since blocks so short are correlated.

|  | Enthalpy (meV/atom) | V (Å³/atom) |
| --- | --- | --- |
| Crystal | 290.3 ± 5.1 | 34.917 ± 0.263 |
| Melt | 327.6 ± 7.1 | 37.942 ± 0.399 |

So the heat of melting at that temperature is 327.6 − 290.3 = 37 ± 9 meV per atom, and the volume changes by 37.942/34.917 − 1 = 9%. A melt that is thick at that temperature may not have had time to settle, which those errors leave out.

A surface takes away the barrier to melting, so such a melt was stacked on a slab of the crystal 37.0 Å thick, cut across the a axis where that leaves the least dipole. That gave 648 atoms, 58.7 Å long, with two interfaces of 392 Å². Copies settled for 4 ps at each temperature and then ran for 40 ps at zero pressure. Melting takes up heat and freezing gives it out, so the enthalpy shows which side grows. The table has it in meV per atom, from the mean of each run's first three values.

| Time (ps) | 740 K | 830 K | 920 K | 1010 K | 1100 K | 1190 K |
| --- | --- | --- | --- | --- | --- | --- |
| 1 | 7.5 | -1.5 | -4.2 | -5.4 | -5.5 | -7.9 |
| 3 | -1.1 | -1.3 | -2.4 | 1.3 | -3.6 | 1.3 |
| 5 | -6.4 | 2.8 | 6.6 | 4.1 | 9.1 | 6.5 |
| 7 | -4.2 | -1.2 | 3.2 | 4.7 | 11.4 | 12.1 |
| 9 | 1.5 | -2.3 | 10.1 | 6.9 | 2.4 | 4.6 |
| 11 | 0.1 | 2.2 | 11.1 | 13.1 | 7.8 | 14.0 |
| 13 | 3.7 | 6.6 | 20.1 | 11.1 | 10.4 | 10.2 |
| 15 | 0.9 | 5.3 | 23.1 | 12.9 | 12.5 | 7.6 |
| 17 | 3.5 | 6.7 | 25.7 | 12.8 | 4.3 | 16.9 |
| 19 | -0.6 | 1.3 | 20.0 | 13.3 | 9.8 | 6.2 |
| 21 | 1.7 | 7.3 | 21.1 | 18.5 | 4.1 | 8.4 |
| 23 | -1.5 | 14.5 | 18.1 | 19.4 | 11.7 | 10.5 |
| 25 | 1.3 | 9.6 | 14.5 | 16.2 | 8.1 | 22.5 |
| 27 | 1.4 | 11.8 | 19.4 | 24.4 | 4.0 | 17.3 |
| 29 | 5.4 | 16.3 | 14.5 | 16.4 | 3.1 | 7.9 |
| 31 | 8.3 | 17.8 | 19.2 | 6.4 | 5.7 | 7.7 |
| 33 | 1.6 | 17.1 | 21.1 | 8.3 | 10.8 | 15.3 |
| 35 | -0.4 | 21.6 | 26.4 | 11.7 | 7.9 | 1.4 |
| 37 | 2.8 | 25.4 | 24.0 | 11.8 | 15.5 | 3.9 |
| 39 | 0.6 | 22.8 | 21.9 | 14.0 | 14.7 | 3.1 |

The mean of the last three values, over the heat of melting of 37 meV per atom, is the run's rise, which is about the share of the box that melted between those times. It misses what melted sooner, so it can be small in a hot run whose slab has gone. Its error is from the scatter between successive values, taken 1.6 times since they are correlated. The table also gives the share of each element's atoms in the slab that ended within 1.5 Å of where they began, and the share of the melt's atoms within 0.7 Å of the crystal's lattice, carried on beyond its faces, at the start and at the end. A run melts if its rise is over 6% and over twice its error. If instead no element kept 30% of its places, its slab counts as gone, by melting while it settled, provided that a colder run melted. Otherwise it has only left its places, as sliding would do too. It grows if half the melt ends on the lattice, or if the enthalpy fell by 6% and the share on the lattice rose by 10 points, since a cold melt also gives out heat by relaxing.

| T (K) | Rise (%) | Mg kept (%) | Fe kept (%) | Zn kept (%) | Br kept (%) | Ag kept (%) | Ba kept (%) | Melt on the lattice (%) | Verdict |
| --- | --- | --- | --- | --- | --- | --- | --- | --- | --- |
| 740 | 3 ± 10 | 69 | 81 | 81 | 76 | 69 | 82 | 2 to 3 | steady |
| 830 | 62 ± 9 | 6 | 19 | 0 | 7 | 6 | 14 | 4 to 3 | melts |
| 920 | 65 ± 11 | 6 | 0 | 0 | 2 | 6 | 6 | 4 to 1 | melts |
| 1010 | 34 ± 11 | 0 | 0 | 0 | 0 | 0 | 4 | 3 to 2 | melts |
| 1100 | 34 ± 14 | 0 | 0 | 0 | 0 | 0 | 0 | 1 to 3 | melts |
| 1190 | 8 ± 18 | 0 | 0 | 0 | 2 | 0 | 0 | 3 to 2 | slab gone |

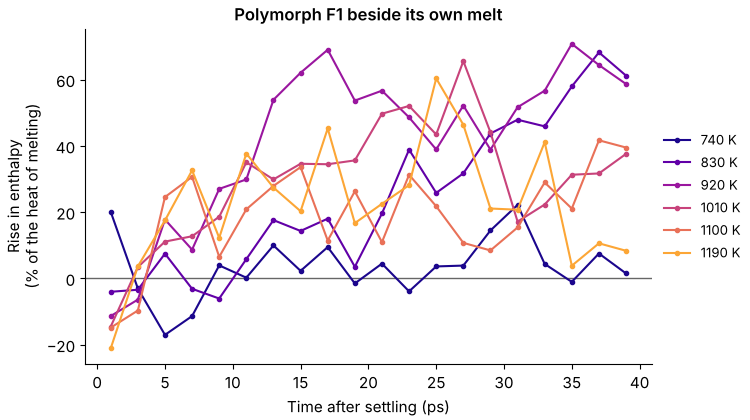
The enthalpy of a box of polymorph F1 and its melt against time, at 6 temperatures, from each run's start and as a share of the heat of melting. A rising line is melting, and a falling one is growth or a relaxing melt. A level line is a slab that neither melts nor grows, or one that has already gone. At 1190 K the slab had gone, but any rise from the run's start to its end is too small or too uncertain to show by itself that it melted.

Beside its own melt it melted from 830 K, and at 740 K did not clearly melt in 40 ps. It was never seen to grow, so the melting point may be well below 830 K, and below runs in which the slab stood. A complex crystal grows far more slowly than it melts, and a slab this thin can melt a little below the bulk. This is melting to a liquid of the same composition, and a real sample may first split into other compounds, which takes longer than any of these runs.

### Runs at fixed temperatures

Independent runs began from the crystal at rest. Each settled for 10 ps and was measured for 20 ps at zero pressure, and then ran for 20 ps in its mean cell with a weak thermostat, so that the vibrations are undisturbed. The temperatures were chosen from the runs above. The enthalpy is measured from the crystal at rest, and errors are from five blocks.

| T set (K) | T found (K) | Enthalpy (meV/atom) | V (Å³/atom) | a (Å) | b (Å) | c (Å) | α (°) | β (°) | γ (°) |
| --- | --- | --- | --- | --- | --- | --- | --- | --- | --- |
| 300 | 297 | 78.2 ± 0.4 | 31.201 ± 0.046 | 9.228 ± 0.008 | 9.641 ± 0.014 | 9.817 ± 0.013 | 100.28 ± 0.38 | 98.66 ± 0.19 | 95.58 ± 0.09 |
| 425 | 424 | 113.8 ± 1.1 | 31.726 ± 0.070 | 9.287 ± 0.016 | 9.716 ± 0.021 | 9.843 ± 0.026 | 99.90 ± 0.17 | 99.03 ± 0.25 | 95.73 ± 0.39 |
| 550 | 560 | 152.1 ± 0.9 | 32.156 ± 0.067 | 9.343 ± 0.021 | 9.758 ± 0.019 | 9.825 ± 0.010 | 98.90 ± 0.43 | 98.60 ± 0.14 | 95.50 ± 0.30 |
| 650 | 644 | 178.0 ± 2.7 | 32.540 ± 0.071 | 9.384 ± 0.017 | 9.774 ± 0.033 | 9.903 ± 0.018 | 99.58 ± 0.18 | 99.06 ± 0.26 | 94.76 ± 0.38 |
| 775 | 773 | 220.7 ± 4.0 | 33.242 ± 0.214 | 9.448 ± 0.032 | 9.860 ± 0.034 | 10.013 ± 0.015 | 99.67 ± 0.34 | 100.24 ± 0.16 | 95.29 ± 0.20 |

A run that is still changing shows a drift. These are successive tenths of each measured stretch, as the enthalpy in meV per atom and V in Å³ per atom.

| Tenth | 300 K | 425 K | 550 K | 650 K | 775 K |
| --- | --- | --- | --- | --- | --- |
| 1 | 80.4, 31.289 | 112.9, 31.802 | 145.5, 31.965 | 183.5, 32.393 | 204.8, 32.504 |
| 2 | 76.8, 31.204 | 109.5, 31.837 | 156.1, 32.050 | 180.1, 32.244 | 207.6, 32.511 |
| 3 | 74.9, 31.181 | 114.6, 31.643 | 155.2, 32.359 | 175.0, 32.487 | 213.4, 33.132 |
| 4 | 81.2, 31.184 | 117.4, 31.714 | 154.3, 32.459 | 166.2, 32.518 | 231.6, 33.196 |
| 5 | 80.6, 30.938 | 112.6, 31.830 | 151.4, 32.227 | 171.1, 32.501 | 218.2, 33.033 |
| 6 | 78.7, 31.186 | 113.5, 31.579 | 149.0, 32.014 | 174.6, 32.509 | 225.1, 33.381 |
| 7 | 79.0, 31.354 | 119.5, 31.942 | 158.0, 32.367 | 180.5, 32.736 | 227.7, 33.708 |
| 8 | 76.4, 31.335 | 113.6, 31.903 | 149.1, 31.864 | 180.0, 32.759 | 234.2, 33.782 |
| 9 | 77.2, 31.149 | 111.0, 31.451 | 144.7, 32.135 | 181.5, 32.573 | 223.4, 33.408 |
| 10 | 77.4, 31.195 | 113.6, 31.561 | 158.0, 32.122 | 187.4, 32.679 | 220.6, 33.762 |

Straight lines were put through the runs at 300, 425, 550, 650 and 775 K. They take the two coldest runs, and further ones for as long as the framework stands, no element diffuses and the relaxed frame stays within 3 meV per atom of the coldest's (below). A line's slope is Σ (T − T̄) y / Σ (T − T̄)², where T is the temperature found and Σ (T − T̄)² = 138009 K². With y = ln V, the volume's expansion is 17.856/138009 = 129 ± 11 × 10⁻⁶/K. The same for a, b and c gives 49 ± 6, 44 ± 7 and 38 ± 13 × 10⁻⁶/K. With y the enthalpy in meV, the heat capacity is 41047/138009 = 0.2974 meV/K per atom, or 3.45 ± 0.08 k. The errors are from the blocks' errors, or from the points' scatter about the line where that is larger. These are means over that range with classical nuclei, and a classical harmonic crystal has exactly 3 k.

### Whether it survives

The last frame of each run was relaxed at 0 K, cell and all. A crystal that only vibrated returns to its starting energy, one that gathered defects ends above it, and an end below it is a lower structure or distortion that this box can hold. The framework counts as standing if the order's mean over the atoms is over 0.2 and some element's is over 0.3.

| T (K) | Mg order | Fe order | Zn order | Br order | Ag order | Ba order | Mean order | Relaxed energy (meV/atom) | Relaxed V (Å³/atom) | Atoms off their sites |
| --- | --- | --- | --- | --- | --- | --- | --- | --- | --- | --- |
| 300 | 0.99 | 0.99 | 0.99 | 0.92 | 0.96 | 0.97 | 0.94 | 0.0 | 30.495 | 0 |
| 425 | 0.97 | 0.99 | 0.97 | 0.87 | 0.91 | 0.94 | 0.90 | 1.0 | 30.465 | 1 Ba |
| 550 | 0.97 | 0.98 | 0.96 | 0.83 | 0.88 | 0.89 | 0.86 | 0.0 | 30.491 | 0 |
| 650 | 0.97 | 0.97 | 0.96 | 0.80 | 0.86 | 0.90 | 0.84 | 0.0 | 30.495 | 0 |
| 775 | 0.94 | 0.96 | 0.94 | 0.71 | 0.87 | 0.85 | 0.77 | 1.0 | 30.472 | 1 Ba |

The framework stood for 50 ps at 300, 425, 550, 650 and 775 K. Relaxed at 0 K, the last frame from 300, 550 and 650 K returned to the starting structure. That from 425 K ended 1.0 meV per atom above the starting structure, with 1 atom more than 0.7 Å from any starting site of its element, and 775 K gave a higher state too. Most Mg atoms were at some time over 1 Å from their first site at 775 K, though no D was resolved. Wide swings, groups that turn or tilt, and a few hops can each do that. Most Ag atoms were at some time over 1 Å from their first site at 650 and 775 K, though no D was resolved. Wide swings, groups that turn or tilt, and a few hops can each do that. No element's own diffusion was resolved while the framework stood.

### Thermal motion

The atoms' paths were followed over the last 40 ps of each run.

The mean squared displacement of Mg, in Å²:

| Time (ps) | 300 K | 425 K | 550 K | 650 K | 775 K |
| --- | --- | --- | --- | --- | --- |
| 0.05 | 0.053 | 0.075 | 0.098 | 0.113 | 0.138 |
| 0.10 | 0.069 | 0.104 | 0.143 | 0.169 | 0.222 |
| 0.15 | 0.084 | 0.124 | 0.170 | 0.206 | 0.290 |
| 0.26 | 0.116 | 0.184 | 0.253 | 0.311 | 0.444 |
| 0.46 | 0.152 | 0.247 | 0.331 | 0.413 | 0.628 |
| 0.77 | 0.136 | 0.248 | 0.336 | 0.436 | 0.766 |
| 1.33 | 0.118 | 0.211 | 0.293 | 0.397 | 0.842 |
| 2.29 | 0.125 | 0.207 | 0.289 | 0.418 | 1.037 |
| 3.98 | 0.113 | 0.198 | 0.304 | 0.446 | 1.298 |
| 6.02 | 0.117 | 0.198 | 0.301 | 0.426 | 1.622 |
| 8.01 | 0.122 | 0.203 | 0.304 | 0.461 | 1.928 |
| 10.00 | 0.123 | 0.200 | 0.299 | 0.445 | 2.161 |
| 11.98 | 0.133 | 0.228 | 0.317 | 0.387 | 2.121 |
| 13.97 | 0.131 | 0.197 | 0.252 | 0.442 | 2.064 |
| 16.01 | 0.125 | 0.229 | 0.279 | 0.401 | 2.278 |

The mean squared displacement of Fe, in Å²:

| Time (ps) | 300 K | 425 K | 550 K | 650 K | 775 K |
| --- | --- | --- | --- | --- | --- |
| 0.05 | 0.025 | 0.036 | 0.047 | 0.055 | 0.066 |
| 0.10 | 0.044 | 0.068 | 0.090 | 0.106 | 0.131 |
| 0.15 | 0.062 | 0.095 | 0.130 | 0.153 | 0.192 |
| 0.26 | 0.089 | 0.141 | 0.191 | 0.236 | 0.300 |
| 0.46 | 0.106 | 0.178 | 0.250 | 0.327 | 0.445 |
| 0.77 | 0.090 | 0.165 | 0.238 | 0.313 | 0.495 |
| 1.33 | 0.081 | 0.143 | 0.203 | 0.278 | 0.461 |
| 2.29 | 0.083 | 0.144 | 0.207 | 0.269 | 0.495 |
| 3.98 | 0.084 | 0.142 | 0.211 | 0.282 | 0.516 |
| 6.02 | 0.083 | 0.147 | 0.201 | 0.279 | 0.528 |
| 8.01 | 0.083 | 0.160 | 0.204 | 0.295 | 0.534 |
| 10.00 | 0.085 | 0.148 | 0.194 | 0.311 | 0.521 |
| 11.98 | 0.079 | 0.150 | 0.219 | 0.301 | 0.488 |
| 13.97 | 0.082 | 0.152 | 0.188 | 0.258 | 0.516 |
| 16.01 | 0.084 | 0.139 | 0.204 | 0.266 | 0.466 |

The mean squared displacement of Zn, in Å²:

| Time (ps) | 300 K | 425 K | 550 K | 650 K | 775 K |
| --- | --- | --- | --- | --- | --- |
| 0.05 | 0.025 | 0.037 | 0.046 | 0.052 | 0.065 |
| 0.10 | 0.063 | 0.095 | 0.121 | 0.138 | 0.174 |
| 0.15 | 0.093 | 0.145 | 0.187 | 0.214 | 0.275 |
| 0.26 | 0.154 | 0.242 | 0.315 | 0.362 | 0.474 |
| 0.46 | 0.168 | 0.280 | 0.371 | 0.451 | 0.635 |
| 0.77 | 0.153 | 0.269 | 0.351 | 0.452 | 0.707 |
| 1.33 | 0.132 | 0.251 | 0.329 | 0.415 | 0.704 |
| 2.29 | 0.143 | 0.238 | 0.339 | 0.416 | 0.680 |
| 3.98 | 0.147 | 0.236 | 0.316 | 0.446 | 0.710 |
| 6.02 | 0.146 | 0.256 | 0.351 | 0.430 | 0.752 |
| 8.01 | 0.144 | 0.241 | 0.325 | 0.458 | 0.720 |
| 10.00 | 0.155 | 0.269 | 0.359 | 0.415 | 0.788 |
| 11.98 | 0.138 | 0.207 | 0.339 | 0.423 | 0.795 |
| 13.97 | 0.145 | 0.255 | 0.345 | 0.473 | 0.728 |
| 16.01 | 0.146 | 0.288 | 0.345 | 0.491 | 0.835 |

The mean squared displacement of Br, in Å²:

| Time (ps) | 300 K | 425 K | 550 K | 650 K | 775 K |
| --- | --- | --- | --- | --- | --- |
| 0.05 | 0.022 | 0.033 | 0.041 | 0.048 | 0.059 |
| 0.10 | 0.069 | 0.103 | 0.130 | 0.153 | 0.188 |
| 0.15 | 0.111 | 0.168 | 0.215 | 0.253 | 0.316 |
| 0.26 | 0.148 | 0.234 | 0.304 | 0.365 | 0.473 |
| 0.46 | 0.160 | 0.270 | 0.356 | 0.442 | 0.614 |
| 0.77 | 0.144 | 0.256 | 0.339 | 0.439 | 0.652 |
| 1.33 | 0.125 | 0.224 | 0.299 | 0.391 | 0.614 |
| 2.29 | 0.134 | 0.230 | 0.307 | 0.396 | 0.639 |
| 3.98 | 0.131 | 0.226 | 0.300 | 0.409 | 0.644 |
| 6.02 | 0.130 | 0.233 | 0.307 | 0.405 | 0.667 |
| 8.01 | 0.132 | 0.231 | 0.313 | 0.409 | 0.661 |
| 10.00 | 0.133 | 0.227 | 0.307 | 0.408 | 0.694 |
| 11.98 | 0.126 | 0.239 | 0.307 | 0.405 | 0.663 |
| 13.97 | 0.132 | 0.226 | 0.291 | 0.396 | 0.639 |
| 16.01 | 0.130 | 0.233 | 0.296 | 0.407 | 0.670 |

The mean squared displacement of Ag, in Å²:

| Time (ps) | 300 K | 425 K | 550 K | 650 K | 775 K |
| --- | --- | --- | --- | --- | --- |
| 0.05 | 0.016 | 0.025 | 0.032 | 0.038 | 0.044 |
| 0.10 | 0.056 | 0.089 | 0.112 | 0.134 | 0.153 |
| 0.15 | 0.110 | 0.177 | 0.224 | 0.267 | 0.301 |
| 0.26 | 0.255 | 0.410 | 0.513 | 0.609 | 0.677 |
| 0.46 | 0.514 | 0.854 | 1.048 | 1.259 | 1.403 |
| 0.77 | 0.575 | 1.067 | 1.274 | 1.596 | 1.862 |
| 1.33 | 0.365 | 0.764 | 0.987 | 1.360 | 1.758 |
| 2.29 | 0.435 | 0.721 | 0.958 | 1.385 | 1.637 |
| 3.98 | 0.396 | 0.750 | 0.923 | 1.517 | 1.768 |
| 6.02 | 0.421 | 0.683 | 0.899 | 1.406 | 1.903 |
| 8.01 | 0.442 | 0.717 | 1.005 | 1.391 | 1.996 |
| 10.00 | 0.450 | 0.755 | 1.004 | 1.417 | 2.086 |
| 11.98 | 0.412 | 0.665 | 0.959 | 1.310 | 1.901 |
| 13.97 | 0.442 | 0.813 | 0.937 | 1.262 | 2.039 |
| 16.01 | 0.423 | 0.721 | 0.966 | 1.352 | 1.599 |

The mean squared displacement of Ba, in Å²:

| Time (ps) | 300 K | 425 K | 550 K | 650 K | 775 K |
| --- | --- | --- | --- | --- | --- |
| 0.05 | 0.013 | 0.020 | 0.026 | 0.030 | 0.036 |
| 0.10 | 0.045 | 0.068 | 0.088 | 0.101 | 0.123 |
| 0.15 | 0.081 | 0.123 | 0.161 | 0.186 | 0.228 |
| 0.26 | 0.130 | 0.206 | 0.274 | 0.321 | 0.401 |
| 0.46 | 0.150 | 0.256 | 0.352 | 0.416 | 0.571 |
| 0.77 | 0.133 | 0.243 | 0.334 | 0.410 | 0.617 |
| 1.33 | 0.113 | 0.219 | 0.308 | 0.379 | 0.592 |
| 2.29 | 0.122 | 0.223 | 0.322 | 0.382 | 0.609 |
| 3.98 | 0.118 | 0.225 | 0.325 | 0.391 | 0.621 |
| 6.02 | 0.120 | 0.221 | 0.333 | 0.393 | 0.647 |
| 8.01 | 0.123 | 0.220 | 0.332 | 0.391 | 0.634 |
| 10.00 | 0.125 | 0.228 | 0.317 | 0.386 | 0.650 |
| 11.98 | 0.116 | 0.231 | 0.313 | 0.382 | 0.686 |
| 13.97 | 0.119 | 0.225 | 0.318 | 0.376 | 0.629 |
| 16.01 | 0.123 | 0.222 | 0.329 | 0.367 | 0.633 |

U is the variance of an atom's position along one direction, for the atoms that kept to one site, with their mean position over each picosecond within 1 Å of it, and B = 8π²U is the thermal factor that diffraction would measure. Their errors are from the scatter among copies of one site, and from how far the run was off its temperature, and are doubled, since the copies don't move independently. The counts and the furthest move compare an atom's mean position in the last picosecond with that in the first, so they leave out vibration and fast turning. D is a sixth of the slope of the mean squared displacement, between a tenth and four tenths of the run. It is resolved if it's over three times its error, from resampling the atoms, and ten atoms went beyond 2 Å, or if it's over twice its error and five went beyond 6 Å. The element then diffuses if two went beyond 6 Å, and otherwise D is an upper limit. Short of that, it changes place if any atom went beyond 2 Å, and strays if over a quarter of its atoms didn't keep to one site. Otherwise it vibrates, off its site if half its atoms ended over 0.5 Å from any.

| T (K) | Element | Atoms | Kept one site | Median from a site (Å) | U (Å²) | B (Å²) | Over 2 Å | Over 6 Å | Furthest (Å) | D (cm²/s) | Verdict |
| --- | --- | --- | --- | --- | --- | --- | --- | --- | --- | --- | --- |
| 300 | Mg | 8 | 8 | 0.06 | 0.0202 ± 0.0009 | 1.60 ± 0.07 | 0 | 0 | 0.1 | not resolved | vibrates |
| 300 | Fe | 8 | 8 | 0.06 | 0.0141 ± 0.0009 | 1.11 ± 0.07 | 0 | 0 | 0.1 | not resolved | vibrates |
| 300 | Zn | 8 | 8 | 0.06 | 0.0234 ± 0.0013 | 1.85 ± 0.10 | 0 | 0 | 0.3 | not resolved | vibrates |
| 300 | Br | 144 | 144 | 0.06 | 0.0221 ± 0.0006 | 1.75 ± 0.05 | 0 | 0 | 0.2 | not resolved | vibrates |
| 300 | Ag | 8 | 8 | 0.19 | 0.0675 ± 0.0071 | 5.33 ± 0.56 | 0 | 0 | 0.6 | not resolved | vibrates |
| 300 | Ba | 40 | 40 | 0.07 | 0.0201 ± 0.0008 | 1.59 ± 0.06 | 0 | 0 | 0.2 | not resolved | vibrates |
| 425 | Mg | 8 | 8 | 0.07 | 0.0352 ± 0.0021 | 2.78 ± 0.17 | 0 | 0 | 0.2 | not resolved | vibrates |
| 425 | Fe | 8 | 8 | 0.07 | 0.0244 ± 0.0016 | 1.93 ± 0.12 | 0 | 0 | 0.1 | not resolved | vibrates |
| 425 | Zn | 8 | 8 | 0.11 | 0.0404 ± 0.0020 | 3.19 ± 0.16 | 0 | 0 | 0.3 | not resolved | vibrates |
| 425 | Br | 144 | 144 | 0.10 | 0.0382 ± 0.0006 | 3.02 ± 0.05 | 0 | 0 | 0.4 | not resolved | vibrates |
| 425 | Ag | 8 | 8 | 0.35 | 0.1250 ± 0.0133 | 9.87 ± 1.05 | 0 | 0 | 0.7 | not resolved | vibrates |
| 425 | Ba | 40 | 37 | 0.09 | 0.0345 ± 0.0008 | 2.72 ± 0.06 | 0 | 0 | 1.2 | not resolved | vibrates |
| 550 | Mg | 8 | 7 | 0.14 | 0.0472 ± 0.0026 | 3.73 ± 0.21 | 0 | 0 | 0.3 | not resolved | vibrates |
| 550 | Fe | 8 | 8 | 0.11 | 0.0347 ± 0.0024 | 2.74 ± 0.19 | 0 | 0 | 0.2 | not resolved | vibrates |
| 550 | Zn | 8 | 8 | 0.15 | 0.0557 ± 0.0053 | 4.40 ± 0.42 | 0 | 0 | 0.5 | not resolved | vibrates |
| 550 | Br | 144 | 144 | 0.17 | 0.0512 ± 0.0019 | 4.04 ± 0.15 | 0 | 0 | 0.7 | not resolved | vibrates |
| 550 | Ag | 8 | 4 | 0.39 | 0.1500 ± 0.0162 | 11.84 ± 1.28 | 0 | 0 | 1.5 | not resolved | strays |
| 550 | Ba | 40 | 34 | 0.18 | 0.0486 ± 0.0024 | 3.84 ± 0.19 | 0 | 0 | 1.9 | not resolved | vibrates |
| 650 | Mg | 8 | 7 | 0.12 | 0.0653 ± 0.0025 | 5.16 ± 0.20 | 0 | 0 | 0.4 | not resolved | vibrates |
| 650 | Fe | 8 | 8 | 0.11 | 0.0469 ± 0.0017 | 3.70 ± 0.13 | 0 | 0 | 0.4 | not resolved | vibrates |
| 650 | Zn | 8 | 8 | 0.15 | 0.0718 ± 0.0039 | 5.67 ± 0.31 | 0 | 0 | 0.4 | not resolved | vibrates |
| 650 | Br | 144 | 141 | 0.14 | 0.0660 ± 0.0016 | 5.21 ± 0.12 | 0 | 0 | 1.2 | not resolved | vibrates |
| 650 | Ag | 8 | 2 | 0.28 | none | none | 0 | 0 | 1.6 | not resolved | strays |
| 650 | Ba | 40 | 38 | 0.14 | 0.0610 ± 0.0020 | 4.82 ± 0.15 | 0 | 0 | 0.5 | not resolved | vibrates |
| 775 | Mg | 8 | 1 | 0.22 | none | none | 0 | 0 | 0.6 | not resolved | strays |
| 775 | Fe | 8 | 7 | 0.21 | 0.0815 ± 0.0084 | 6.44 ± 0.66 | 0 | 0 | 0.5 | not resolved | vibrates |
| 775 | Zn | 8 | 5 | 0.19 | 0.1040 ± 0.0054 | 8.21 ± 0.43 | 0 | 0 | 0.5 | not resolved | strays |
| 775 | Br | 144 | 109 | 0.22 | 0.0999 ± 0.0023 | 7.89 ± 0.18 | 0 | 0 | 0.7 | not resolved | vibrates |
| 775 | Ag | 8 | 0 | 0.56 | none | none | 0 | 0 | 1.8 | not resolved | strays |
| 775 | Ba | 40 | 32 | 0.21 | 0.0875 ± 0.0035 | 6.91 ± 0.27 | 0 | 0 | 1.5 | not resolved | vibrates |

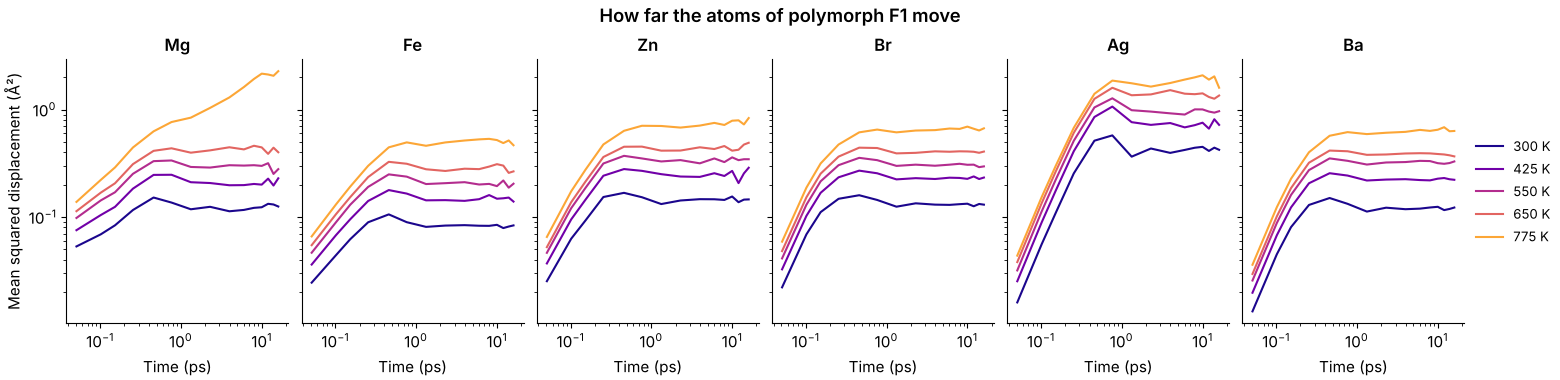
Each element's mean squared displacement against time in polymorph F1, with no defects put in. A level line is bounded motion, such as vibration or a group's turning, and one that keeps rising is hopping, diffusion or the sliding of layers or chains.

### Radial distributions

g(r) is the density of one element's atoms at a distance r from another's, over their mean density. It was gathered in the mean cell in steps of 0.05 Å, and is printed in steps of 0.1 Å from the first that isn't empty.

At 300 K:

| r (Å) | Mg–Mg | Mg–Fe | Mg–Zn | Mg–Br | Mg–Ag | Mg–Ba | Fe–Fe | Fe–Zn | Fe–Br | Fe–Ag | Fe–Ba | Zn–Zn | Zn–Br | Zn–Ag | Zn–Ba | Br–Br | Br–Ag | Br–Ba | Ag–Ag | Ag–Ba | Ba–Ba |
| --- | --- | --- | --- | --- | --- | --- | --- | --- | --- | --- | --- | --- | --- | --- | --- | --- | --- | --- | --- | --- | --- |
| 2.15 | 0 | 0 | 0 | 0 | 0 | 0 | 0 | 0 | 0.12 | 0 | 0 | 0 | 0 | 0 | 0 | 0 | 0 | 0 | 0 | 0 | 0 |
| 2.25 | 0 | 0 | 0 | 0 | 0 | 0 | 0 | 0 | 2.86 | 0 | 0 | 0 | 0.70 | 0 | 0 | 0 | 0 | 0 | 0 | 0 | 0 |
| 2.35 | 0 | 0 | 0 | 0.34 | 0 | 0 | 0 | 0 | 5.82 | 0 | 0 | 0 | 7.44 | 0 | 0 | 0 | 0.03 | 0 | 0 | 0 | 0 |
| 2.45 | 0 | 0 | 0 | 3.59 | 0 | 0 | 0 | 0 | 9.71 | 0 | 0 | 0 | 10.71 | 0 | 0 | 0 | 0.83 | 0 | 0 | 0 | 0 |
| 2.55 | 0 | 0 | 0 | 9.02 | 0 | 0 | 0 | 0 | 7.42 | 0 | 0 | 0 | 4.82 | 0 | 0 | 0 | 4.58 | 0 | 0 | 0 | 0 |
| 2.65 | 0 | 0 | 0 | 8.31 | 0 | 0 | 0 | 0 | 3.59 | 0 | 0 | 0 | 0.97 | 0 | 0 | 0 | 4.28 | 0 | 0 | 0 | 0 |
| 2.75 | 0 | 0 | 0 | 4.26 | 0 | 0 | 0 | 0 | 0.79 | 0 | 0 | 0 | 0.34 | 0 | 0 | 0 | 2.56 | 0 | 0 | 0 | 0 |
| 2.85 | 0 | 0 | 0 | 1.17 | 0 | 0 | 0 | 0 | 0.16 | 0 | 0 | 0 | 0.12 | 0 | 0 | 0 | 1.71 | 0 | 0 | 0 | 0 |
| 2.95 | 0 | 0 | 0 | 0.46 | 0 | 0 | 0 | 0 | 0.08 | 0 | 0 | 0 | 0.22 | 0 | 0 | 0 | 1.62 | 0.10 | 0 | 0 | 0 |
| 3.05 | 0 | 0 | 0 | 0.45 | 0 | 0 | 0 | 0 | 0.03 | 0 | 0 | 0 | 0.20 | 0 | 0 | 0 | 1.86 | 1.09 | 0 | 0 | 0 |
| 3.15 | 0 | 0 | 0 | 0.43 | 0 | 0 | 0 | 0 | 0.06 | 0 | 0 | 0 | 0.53 | 0 | 0 | 0.03 | 1.48 | 3.61 | 0 | 0 | 0 |
| 3.25 | 0 | 0 | 0 | 0.48 | 0 | 0 | 0 | 0 | 0.05 | 0 | 0 | 0 | 0.45 | 0 | 0 | 0.19 | 1.39 | 5.72 | 0 | 0 | 0 |
| 3.35 | 0 | 0 | 0 | 0.59 | 0.15 | 0 | 0 | 0 | 0.11 | 0 | 0 | 0 | 0.68 | 0 | 0 | 0.61 | 1.28 | 5.86 | 0 | 0 | 0 |
| 3.45 | 0 | 0 | 0 | 0.62 | 1.29 | 0 | 0 | 0 | 0.07 | 0 | 0 | 0 | 0.61 | 0 | 0 | 1.28 | 1.13 | 4.56 | 0 | 0 | 0 |
| 3.55 | 0 | 0 | 0 | 0.31 | 1.08 | 0 | 0 | 0 | 0.29 | 0 | 0 | 0 | 0.57 | 0 | 0 | 2.20 | 0.89 | 3.19 | 0 | 0.03 | 0 |
| 3.65 | 0 | 0 | 0 | 0.23 | 2.56 | 0 | 0 | 0 | 0.49 | 0 | 0 | 0 | 0.68 | 0 | 0 | 3.13 | 0.74 | 2.13 | 0 | 0.05 | 0 |
| 3.75 | 0 | 0 | 0 | 0.09 | 5.47 | 0 | 0 | 0 | 0.33 | 0 | 0 | 0 | 0.83 | 0 | 0 | 3.66 | 0.54 | 1.26 | 0 | 0.27 | 0 |
| 3.85 | 0 | 0 | 0 | 0.07 | 6.57 | 0 | 0 | 0 | 0.47 | 0 | 0 | 0 | 0.70 | 0 | 0.23 | 3.31 | 0.47 | 0.76 | 0 | 0.50 | 0 |
| 3.95 | 0 | 0 | 0 | 0.01 | 7.46 | 0.02 | 0 | 0 | 0.29 | 0.11 | 0.02 | 0 | 0.61 | 0 | 0.50 | 2.61 | 0.57 | 0.49 | 0 | 0.96 | 0 |
| 4.05 | 0 | 0 | 0 | 0.01 | 7.72 | 0.17 | 0 | 0 | 0.21 | 0.10 | 0.02 | 0 | 0.67 | 0.10 | 1.17 | 2.08 | 0.56 | 0.33 | 0 | 1.85 | 0 |
| 4.15 | 0 | 0 | 0 | 0.06 | 5.66 | 0.67 | 0 | 0 | 0.20 | 0.69 | 0.02 | 0 | 0.91 | 0 | 2.66 | 1.64 | 0.68 | 0.25 | 0 | 2.44 | 0.01 |
| 4.25 | 0 | 0.57 | 0 | 0.13 | 2.76 | 1.34 | 0 | 0 | 0.28 | 0.85 | 0.23 | 0 | 0.88 | 0.19 | 3.43 | 1.35 | 0.77 | 0.23 | 0 | 3.03 | 0.01 |
| 4.35 | 0 | 2.89 | 0.09 | 0.30 | 1.36 | 2.17 | 0 | 0 | 0.51 | 0.81 | 0.90 | 0 | 0.80 | 0.82 | 3.67 | 1.08 | 0.89 | 0.25 | 0 | 3.29 | 0.03 |
| 4.45 | 0 | 4.31 | 0.26 | 0.60 | 0.26 | 2.90 | 0 | 0 | 0.70 | 1.81 | 2.18 | 0 | 0.68 | 2.15 | 4.06 | 0.85 | 0.95 | 0.22 | 0 | 2.80 | 0.20 |
| 4.55 | 0 | 8.83 | 0.66 | 1.14 | 0.50 | 4.12 | 0 | 0 | 1.01 | 1.82 | 4.47 | 0 | 0.57 | 2.23 | 3.10 | 0.63 | 0.94 | 0.25 | 0 | 2.73 | 0.47 |
| 4.65 | 0 | 6.89 | 1.89 | 1.56 | 0 | 3.86 | 0 | 0 | 1.05 | 3.48 | 4.89 | 0 | 0.72 | 3.64 | 2.01 | 0.47 | 1.04 | 0.28 | 0 | 3.07 | 0.66 |
| 4.75 | 0 | 5.39 | 2.87 | 1.48 | 0 | 3.73 | 0 | 0 | 1.12 | 3.19 | 4.33 | 0 | 0.67 | 4.01 | 2.38 | 0.38 | 0.82 | 0.31 | 0 | 2.41 | 0.98 |
| 4.85 | 0 | 1.82 | 5.02 | 1.57 | 0 | 2.74 | 0 | 0 | 1.01 | 2.19 | 4.50 | 0 | 0.81 | 3.85 | 2.30 | 0.36 | 0.68 | 0.34 | 0 | 2.36 | 1.12 |
| 4.95 | 0 | 0.77 | 5.32 | 1.31 | 0 | 1.97 | 0 | 0 | 1.18 | 3.49 | 2.72 | 0 | 0.64 | 3.84 | 2.81 | 0.37 | 0.63 | 0.37 | 0 | 2.05 | 1.64 |
| 5.05 | 0 | 0.13 | 4.96 | 1.10 | 0 | 1.09 | 0 | 0 | 1.02 | 2.14 | 2.19 | 0 | 0.58 | 2.22 | 2.94 | 0.40 | 0.56 | 0.37 | 0 | 1.89 | 2.15 |
| 5.15 | 0 | 0 | 3.36 | 1.30 | 0 | 0.84 | 0 | 0 | 0.78 | 2.91 | 1.65 | 0 | 0.71 | 2.00 | 2.49 | 0.43 | 0.34 | 0.40 | 0 | 1.51 | 2.87 |
| 5.25 | 0 | 0.06 | 2.04 | 1.38 | 0 | 1.44 | 0 | 0 | 0.76 | 1.80 | 0.99 | 0 | 0.69 | 1.06 | 1.73 | 0.45 | 0.50 | 0.49 | 0 | 1.18 | 2.96 |
| 5.35 | 0 | 0 | 1.61 | 1.22 | 0 | 2.22 | 0 | 0 | 0.88 | 1.25 | 1.06 | 0 | 0.77 | 1.14 | 1.10 | 0.44 | 0.54 | 0.58 | 0 | 1.11 | 3.41 |
| 5.45 | 0 | 0 | 1.84 | 1.22 | 0 | 2.10 | 0 | 0 | 1.17 | 0.86 | 1.59 | 0 | 0.95 | 0.75 | 0.40 | 0.47 | 0.75 | 0.71 | 0 | 1.06 | 2.87 |
| 5.55 | 0 | 0 | 3.55 | 1.06 | 0 | 2.02 | 0 | 0 | 1.57 | 0.33 | 1.94 | 0 | 1.07 | 0.17 | 0.33 | 0.54 | 1.01 | 0.78 | 0 | 0.68 | 2.49 |
| 5.65 | 0 | 0 | 4.34 | 0.88 | 0 | 1.82 | 0 | 0 | 1.67 | 0.38 | 1.79 | 0 | 1.27 | 0.05 | 0.43 | 0.66 | 1.24 | 0.93 | 0 | 0.74 | 1.74 |
| 5.75 | 0 | 0 | 4.24 | 0.96 | 0 | 1.26 | 0 | 0 | 1.78 | 0.05 | 1.71 | 0 | 1.51 | 0.16 | 0.55 | 0.77 | 1.36 | 1.07 | 0 | 0.28 | 1.26 |
| 5.85 | 0 | 0 | 3.10 | 1.00 | 0 | 0.96 | 0 | 0 | 1.85 | 0 | 1.29 | 0 | 1.55 | 0 | 0.86 | 0.88 | 1.58 | 1.25 | 0 | 0.25 | 1.10 |
| 5.95 | 0 | 0 | 1.31 | 1.07 | 0 | 0.43 | 0 | 0 | 1.88 | 0 | 1.07 | 0 | 1.71 | 0.05 | 1.21 | 1.05 | 1.50 | 1.26 | 0 | 0.27 | 1.03 |

At 425 K:

| r (Å) | Mg–Mg | Mg–Fe | Mg–Zn | Mg–Br | Mg–Ag | Mg–Ba | Fe–Fe | Fe–Zn | Fe–Br | Fe–Ag | Fe–Ba | Zn–Zn | Zn–Br | Zn–Ag | Zn–Ba | Br–Br | Br–Ag | Br–Ba | Ag–Ag | Ag–Ba | Ba–Ba |
| --- | --- | --- | --- | --- | --- | --- | --- | --- | --- | --- | --- | --- | --- | --- | --- | --- | --- | --- | --- | --- | --- |
| 2.15 | 0 | 0 | 0 | 0 | 0 | 0 | 0 | 0 | 0.16 | 0 | 0 | 0 | 0.02 | 0 | 0 | 0 | 0 | 0 | 0 | 0 | 0 |
| 2.25 | 0 | 0 | 0 | 0 | 0 | 0 | 0 | 0 | 2.97 | 0 | 0 | 0 | 1.13 | 0 | 0 | 0 | 0 | 0 | 0 | 0 | 0 |
| 2.35 | 0 | 0 | 0 | 0.73 | 0 | 0 | 0 | 0 | 6.79 | 0 | 0 | 0 | 7.65 | 0 | 0 | 0 | 0.14 | 0 | 0 | 0 | 0 |
| 2.45 | 0 | 0 | 0 | 4.15 | 0 | 0 | 0 | 0 | 8.45 | 0 | 0 | 0 | 9.16 | 0 | 0 | 0 | 1.31 | 0 | 0 | 0 | 0 |
| 2.55 | 0 | 0 | 0 | 8.18 | 0 | 0 | 0 | 0 | 7.17 | 0 | 0 | 0 | 4.85 | 0 | 0 | 0 | 4.00 | 0 | 0 | 0 | 0 |
| 2.65 | 0 | 0 | 0 | 7.02 | 0 | 0 | 0 | 0 | 3.56 | 0 | 0 | 0 | 1.59 | 0 | 0 | 0 | 4.18 | 0 | 0 | 0 | 0 |
| 2.75 | 0 | 0 | 0 | 4.34 | 0 | 0 | 0 | 0 | 1.26 | 0 | 0 | 0 | 0.73 | 0 | 0 | 0 | 2.95 | 0 | 0 | 0 | 0 |
| 2.85 | 0 | 0 | 0 | 1.97 | 0 | 0 | 0 | 0 | 0.41 | 0 | 0 | 0 | 0.37 | 0 | 0 | 0 | 2.07 | 0.02 | 0 | 0 | 0 |
| 2.95 | 0 | 0 | 0 | 0.93 | 0 | 0 | 0 | 0 | 0.08 | 0 | 0 | 0 | 0.30 | 0 | 0 | 0 | 1.72 | 0.28 | 0 | 0 | 0 |
| 3.05 | 0 | 0 | 0 | 0.67 | 0 | 0 | 0 | 0 | 0.05 | 0 | 0 | 0 | 0.29 | 0 | 0 | 0.01 | 1.40 | 1.53 | 0 | 0 | 0 |
| 3.15 | 0 | 0 | 0 | 0.48 | 0 | 0 | 0 | 0 | 0.04 | 0 | 0 | 0 | 0.22 | 0 | 0 | 0.06 | 1.15 | 3.59 | 0 | 0 | 0 |
| 3.25 | 0 | 0 | 0 | 0.39 | 0.33 | 0 | 0 | 0 | 0.07 | 0 | 0 | 0 | 0.42 | 0 | 0 | 0.27 | 1.21 | 5.23 | 0 | 0.03 | 0 |
| 3.35 | 0 | 0 | 0 | 0.43 | 0.77 | 0 | 0 | 0 | 0.16 | 0 | 0 | 0 | 0.30 | 0 | 0 | 0.71 | 1.06 | 5.32 | 0 | 0 | 0 |
| 3.45 | 0 | 0 | 0 | 0.32 | 1.30 | 0 | 0 | 0 | 0.14 | 0 | 0 | 0 | 0.52 | 0 | 0 | 1.41 | 0.98 | 4.32 | 0 | 0.06 | 0 |
| 3.55 | 0 | 0 | 0 | 0.34 | 2.36 | 0 | 0 | 0 | 0.15 | 0 | 0 | 0 | 0.75 | 0 | 0 | 2.17 | 0.95 | 3.08 | 0 | 0.08 | 0 |
| 3.65 | 0 | 0 | 0 | 0.26 | 4.58 | 0 | 0 | 0 | 0.22 | 0.26 | 0 | 0 | 0.71 | 0 | 0 | 2.86 | 0.86 | 2.06 | 0 | 0.26 | 0 |
| 3.75 | 0 | 0 | 0 | 0.20 | 5.31 | 0 | 0 | 0 | 0.34 | 0 | 0 | 0 | 0.68 | 0 | 0.02 | 3.15 | 0.80 | 1.45 | 0 | 0.45 | 0 |
| 3.85 | 0 | 0 | 0 | 0.16 | 5.97 | 0 | 0 | 0 | 0.36 | 0.70 | 0 | 0 | 0.80 | 0.12 | 0.26 | 3.03 | 0.69 | 0.99 | 0 | 0.63 | 0 |
| 3.95 | 0 | 0 | 0 | 0.10 | 5.35 | 0.11 | 0 | 0 | 0.40 | 0.22 | 0.02 | 0 | 0.65 | 0.34 | 0.73 | 2.68 | 0.75 | 0.66 | 0 | 1.16 | 0 |
| 4.05 | 0 | 0.11 | 0 | 0.09 | 5.21 | 0.28 | 0 | 0 | 0.25 | 0.11 | 0.06 | 0 | 0.77 | 0.21 | 1.44 | 2.19 | 0.68 | 0.43 | 0 | 1.90 | 0 |
| 4.15 | 0 | 0.40 | 0.10 | 0.17 | 4.53 | 0.50 | 0 | 0 | 0.33 | 0.60 | 0.08 | 0 | 0.74 | 0.91 | 2.32 | 1.70 | 0.76 | 0.35 | 0 | 2.47 | 0 |
| 4.25 | 0 | 1.06 | 0.10 | 0.28 | 2.41 | 1.46 | 0 | 0 | 0.45 | 1.35 | 0.37 | 0 | 0.84 | 1.45 | 2.98 | 1.41 | 0.75 | 0.32 | 0 | 2.45 | 0.02 |
| 4.35 | 0 | 1.75 | 0.18 | 0.34 | 2.29 | 2.15 | 0 | 0 | 0.52 | 0.74 | 0.99 | 0 | 0.79 | 1.47 | 3.27 | 1.17 | 0.78 | 0.26 | 0 | 2.30 | 0.06 |
| 4.45 | 0 | 5.09 | 0.53 | 0.59 | 1.14 | 2.88 | 0 | 0 | 0.70 | 1.58 | 2.14 | 0 | 0.79 | 1.76 | 3.48 | 0.90 | 0.90 | 0.28 | 0 | 3.01 | 0.19 |
| 4.55 | 0 | 6.97 | 1.09 | 0.91 | 1.26 | 3.32 | 0 | 0 | 0.89 | 1.68 | 3.34 | 0 | 0.70 | 2.52 | 3.33 | 0.71 | 0.76 | 0.29 | 0 | 2.64 | 0.48 |
| 4.65 | 0 | 7.57 | 2.09 | 1.14 | 0.48 | 3.48 | 0 | 0 | 1.02 | 2.32 | 4.69 | 0 | 0.83 | 2.57 | 2.98 | 0.59 | 0.72 | 0.30 | 0 | 3.12 | 0.83 |
| 4.75 | 0 | 4.63 | 3.16 | 1.36 | 0.23 | 3.35 | 0 | 0 | 0.99 | 1.85 | 4.12 | 0 | 0.72 | 2.70 | 2.17 | 0.50 | 0.84 | 0.30 | 0 | 2.57 | 0.85 |
| 4.85 | 0 | 2.44 | 2.95 | 1.50 | 0.07 | 2.84 | 0 | 0 | 1.07 | 1.78 | 3.71 | 0 | 0.64 | 3.11 | 2.41 | 0.45 | 0.60 | 0.32 | 0 | 2.29 | 1.22 |
| 4.95 | 0 | 1.50 | 3.54 | 1.24 | 0 | 2.05 | 0 | 0 | 1.08 | 1.49 | 3.34 | 0 | 0.67 | 2.48 | 2.23 | 0.42 | 0.67 | 0.38 | 0 | 2.20 | 1.67 |
| 5.05 | 0 | 0.48 | 4.64 | 1.34 | 0 | 1.90 | 0 | 0 | 0.88 | 2.39 | 2.45 | 0 | 0.55 | 1.77 | 2.39 | 0.44 | 0.63 | 0.38 | 0 | 1.64 | 2.00 |
| 5.15 | 0 | 0 | 3.35 | 1.36 | 0 | 1.26 | 0 | 0 | 0.84 | 2.43 | 2.07 | 0 | 0.67 | 1.51 | 2.19 | 0.41 | 0.61 | 0.42 | 0 | 1.51 | 2.38 |
| 5.25 | 0 | 0.06 | 2.97 | 1.33 | 0 | 1.51 | 0 | 0 | 0.95 | 1.38 | 1.63 | 0 | 0.67 | 2.08 | 1.95 | 0.43 | 0.62 | 0.49 | 0 | 1.34 | 2.86 |
| 5.35 | 0 | 0 | 2.37 | 1.22 | 0 | 2.04 | 0 | 0 | 0.98 | 1.89 | 1.23 | 0 | 0.79 | 0.98 | 1.83 | 0.43 | 0.67 | 0.57 | 0 | 1.36 | 2.87 |
| 5.45 | 0 | 0 | 2.23 | 1.24 | 0 | 1.92 | 0 | 0 | 1.13 | 1.29 | 1.95 | 0 | 0.92 | 1.00 | 0.84 | 0.46 | 0.77 | 0.65 | 0 | 0.82 | 2.77 |
| 5.55 | 0 | 0 | 2.20 | 1.06 | 0.11 | 2.02 | 0 | 0 | 1.61 | 0.96 | 1.39 | 0 | 1.15 | 0.68 | 0.82 | 0.54 | 0.97 | 0.79 | 0 | 0.72 | 2.49 |
| 5.65 | 0 | 0 | 3.59 | 1.09 | 0.16 | 1.57 | 0 | 0 | 1.63 | 0.71 | 1.58 | 0 | 1.32 | 0.22 | 0.74 | 0.63 | 1.16 | 0.92 | 0 | 0.58 | 1.98 |
| 5.75 | 0 | 0 | 4.05 | 1.07 | 0 | 1.44 | 0 | 0 | 1.66 | 0.63 | 1.42 | 0 | 1.36 | 0.21 | 0.60 | 0.75 | 1.24 | 1.05 | 0 | 0.53 | 1.65 |
| 5.85 | 0 | 0 | 2.95 | 1.04 | 0.15 | 1.23 | 0 | 0 | 1.83 | 0.71 | 1.36 | 0 | 1.57 | 0.30 | 0.77 | 0.87 | 1.29 | 1.11 | 0 | 0.47 | 1.25 |
| 5.95 | 0 | 0 | 2.51 | 1.06 | 0.05 | 0.60 | 0 | 0 | 1.85 | 0.30 | 1.15 | 0 | 1.56 | 0.10 | 0.96 | 1.00 | 1.36 | 1.22 | 0 | 0.54 | 1.10 |

At 550 K:

| r (Å) | Mg–Mg | Mg–Fe | Mg–Zn | Mg–Br | Mg–Ag | Mg–Ba | Fe–Fe | Fe–Zn | Fe–Br | Fe–Ag | Fe–Ba | Zn–Zn | Zn–Br | Zn–Ag | Zn–Ba | Br–Br | Br–Ag | Br–Ba | Ag–Ag | Ag–Ba | Ba–Ba |
| --- | --- | --- | --- | --- | --- | --- | --- | --- | --- | --- | --- | --- | --- | --- | --- | --- | --- | --- | --- | --- | --- |
| 2.05 | 0 | 0 | 0 | 0 | 0 | 0 | 0 | 0 | 0.02 | 0 | 0 | 0 | 0 | 0 | 0 | 0 | 0 | 0 | 0 | 0 | 0 |
| 2.15 | 0 | 0 | 0 | 0 | 0 | 0 | 0 | 0 | 0.31 | 0 | 0 | 0 | 0.02 | 0 | 0 | 0 | 0 | 0 | 0 | 0 | 0 |
| 2.25 | 0 | 0 | 0 | 0.08 | 0 | 0 | 0 | 0 | 3.19 | 0 | 0 | 0 | 1.66 | 0 | 0 | 0 | 0.02 | 0 | 0 | 0 | 0 |
| 2.35 | 0 | 0 | 0 | 0.94 | 0 | 0 | 0 | 0 | 6.77 | 0 | 0 | 0 | 7.53 | 0 | 0 | 0 | 0.14 | 0 | 0 | 0 | 0 |
| 2.45 | 0 | 0 | 0 | 4.41 | 0 | 0 | 0 | 0 | 7.79 | 0 | 0 | 0 | 8.69 | 0 | 0 | 0 | 1.45 | 0 | 0 | 0 | 0 |
| 2.55 | 0 | 0 | 0 | 7.63 | 0 | 0 | 0 | 0 | 6.71 | 0 | 0 | 0 | 4.79 | 0 | 0 | 0 | 4.10 | 0 | 0 | 0 | 0 |
| 2.65 | 0 | 0 | 0 | 7.10 | 0 | 0 | 0 | 0 | 3.96 | 0 | 0 | 0 | 1.92 | 0 | 0 | 0 | 4.30 | 0 | 0 | 0 | 0 |
| 2.75 | 0 | 0 | 0 | 3.84 | 0 | 0 | 0 | 0 | 1.52 | 0 | 0 | 0 | 0.68 | 0 | 0 | 0 | 2.77 | 0 | 0 | 0 | 0 |
| 2.85 | 0 | 0 | 0 | 2.12 | 0 | 0 | 0 | 0 | 0.57 | 0 | 0 | 0 | 0.27 | 0 | 0 | 0 | 1.94 | 0.05 | 0 | 0 | 0 |
| 2.95 | 0 | 0 | 0 | 1.18 | 0 | 0 | 0 | 0 | 0.19 | 0 | 0 | 0 | 0.26 | 0 | 0 | 0 | 1.71 | 0.46 | 0 | 0 | 0 |
| 3.05 | 0 | 0 | 0 | 0.71 | 0 | 0 | 0 | 0 | 0.09 | 0 | 0 | 0 | 0.18 | 0 | 0 | 0.01 | 1.59 | 1.83 | 0 | 0 | 0 |
| 3.15 | 0 | 0 | 0 | 0.50 | 0.36 | 0 | 0 | 0 | 0.11 | 0 | 0 | 0 | 0.34 | 0 | 0 | 0.08 | 1.20 | 3.73 | 0 | 0 | 0 |
| 3.25 | 0 | 0 | 0 | 0.44 | 0.17 | 0 | 0 | 0 | 0.12 | 0 | 0 | 0 | 0.31 | 0 | 0 | 0.28 | 1.00 | 4.88 | 0 | 0 | 0 |
| 3.35 | 0 | 0 | 0 | 0.45 | 1.42 | 0 | 0 | 0 | 0.13 | 0 | 0 | 0 | 0.45 | 0 | 0 | 0.76 | 0.98 | 4.71 | 0 | 0 | 0 |
| 3.45 | 0 | 0 | 0 | 0.39 | 1.04 | 0 | 0 | 0 | 0.14 | 0 | 0 | 0 | 0.56 | 0 | 0 | 1.35 | 0.98 | 3.98 | 0 | 0.03 | 0 |
| 3.55 | 0 | 0 | 0 | 0.32 | 2.51 | 0 | 0 | 0 | 0.18 | 0 | 0 | 0 | 0.71 | 0.28 | 0 | 2.15 | 0.96 | 3.08 | 0 | 0.08 | 0 |
| 3.65 | 0 | 0 | 0 | 0.26 | 4.63 | 0 | 0 | 0 | 0.24 | 0.13 | 0 | 0 | 0.72 | 0 | 0.05 | 2.73 | 0.75 | 2.20 | 0 | 0.32 | 0 |
| 3.75 | 0 | 0 | 0 | 0.17 | 5.40 | 0.05 | 0 | 0 | 0.26 | 0 | 0.02 | 0 | 0.65 | 0.25 | 0.10 | 2.92 | 0.85 | 1.57 | 0 | 0.60 | 0 |
| 3.85 | 0 | 0 | 0 | 0.18 | 5.72 | 0.05 | 0 | 0 | 0.29 | 0.23 | 0 | 0 | 0.77 | 0.59 | 0.26 | 2.97 | 0.90 | 1.05 | 0 | 0.85 | 0 |
| 3.95 | 0 | 0.11 | 0.11 | 0.17 | 5.88 | 0.20 | 0 | 0 | 0.36 | 0.11 | 0 | 0 | 0.68 | 0.45 | 0.61 | 2.62 | 0.68 | 0.71 | 0 | 1.58 | 0 |
| 4.05 | 0 | 0 | 0 | 0.10 | 4.52 | 0.30 | 0 | 0 | 0.30 | 0.64 | 0.04 | 0 | 0.78 | 0.53 | 1.37 | 2.24 | 0.68 | 0.58 | 0 | 1.20 | 0.01 |
| 4.15 | 0 | 0.51 | 0 | 0.24 | 5.33 | 0.67 | 0 | 0 | 0.29 | 0.31 | 0.18 | 0 | 0.85 | 0.61 | 2.02 | 1.83 | 0.70 | 0.41 | 0 | 1.96 | 0 |
| 4.25 | 0 | 0.98 | 0.20 | 0.27 | 3.41 | 1.23 | 0 | 0 | 0.45 | 0.78 | 0.37 | 0 | 0.81 | 0.78 | 2.97 | 1.44 | 0.68 | 0.36 | 0 | 2.56 | 0.05 |
| 4.35 | 0 | 2.24 | 0.65 | 0.36 | 2.24 | 1.94 | 0 | 0 | 0.52 | 1.30 | 1.25 | 0 | 0.81 | 1.39 | 3.34 | 1.18 | 0.76 | 0.31 | 0 | 2.57 | 0.06 |
| 4.45 | 0 | 3.10 | 1.15 | 0.63 | 0.98 | 2.55 | 0 | 0 | 0.72 | 1.42 | 2.03 | 0 | 0.77 | 1.96 | 3.54 | 1.00 | 0.88 | 0.29 | 0 | 2.47 | 0.23 |
| 4.55 | 0 | 4.68 | 1.62 | 0.83 | 0.60 | 3.13 | 0 | 0 | 0.78 | 1.62 | 3.05 | 0 | 0.82 | 1.96 | 2.79 | 0.76 | 0.81 | 0.30 | 0 | 2.35 | 0.46 |
| 4.65 | 0 | 5.78 | 1.95 | 1.12 | 0.33 | 3.16 | 0 | 0 | 0.92 | 1.80 | 4.33 | 0 | 0.72 | 3.02 | 2.67 | 0.60 | 0.77 | 0.29 | 0 | 2.49 | 0.59 |
| 4.75 | 0 | 5.01 | 2.81 | 1.19 | 0.15 | 3.24 | 0 | 0 | 0.95 | 1.80 | 4.45 | 0 | 0.65 | 2.65 | 1.95 | 0.51 | 0.83 | 0.36 | 0 | 2.46 | 0.95 |
| 4.85 | 0 | 4.51 | 3.22 | 1.24 | 0 | 3.03 | 0 | 0 | 1.05 | 1.87 | 3.87 | 0 | 0.67 | 2.78 | 2.28 | 0.49 | 0.70 | 0.33 | 0 | 2.35 | 1.35 |
| 4.95 | 0 | 2.53 | 3.95 | 1.48 | 0 | 2.22 | 0 | 0 | 1.25 | 3.17 | 3.02 | 0 | 0.62 | 2.30 | 2.43 | 0.46 | 0.68 | 0.37 | 0 | 1.80 | 1.63 |
| 5.05 | 0 | 1.17 | 4.08 | 1.28 | 0 | 2.06 | 0 | 0 | 1.07 | 2.36 | 2.77 | 0 | 0.63 | 1.52 | 2.46 | 0.46 | 0.73 | 0.40 | 0 | 2.40 | 2.24 |
| 5.15 | 0 | 0.40 | 3.06 | 1.35 | 0.07 | 1.53 | 0 | 0 | 0.93 | 1.80 | 1.90 | 0 | 0.65 | 1.80 | 2.31 | 0.45 | 0.59 | 0.45 | 0 | 1.90 | 2.54 |
| 5.25 | 0 | 0.45 | 2.49 | 1.34 | 0 | 1.79 | 0 | 0 | 0.85 | 1.21 | 1.77 | 0 | 0.75 | 1.92 | 2.05 | 0.42 | 0.65 | 0.50 | 0 | 1.68 | 2.42 |
| 5.35 | 0 | 0.12 | 2.34 | 1.30 | 0.06 | 1.76 | 0 | 0 | 0.94 | 1.60 | 1.48 | 0 | 0.87 | 1.42 | 1.80 | 0.43 | 0.67 | 0.57 | 0 | 1.21 | 2.66 |
| 5.45 | 0 | 0 | 1.96 | 1.15 | 0 | 1.82 | 0 | 0 | 1.18 | 1.55 | 1.58 | 0 | 0.89 | 1.13 | 1.31 | 0.49 | 0.77 | 0.66 | 0 | 0.97 | 2.57 |
| 5.55 | 0 | 0 | 2.17 | 1.20 | 0 | 1.96 | 0 | 0 | 1.34 | 1.20 | 1.36 | 0 | 1.11 | 0.46 | 0.94 | 0.52 | 0.93 | 0.78 | 0 | 0.78 | 2.54 |
| 5.65 | 0 | 0 | 2.76 | 0.98 | 0 | 1.74 | 0 | 0 | 1.64 | 0.66 | 1.50 | 0 | 1.18 | 0.33 | 0.85 | 0.61 | 1.12 | 0.87 | 0 | 0.77 | 2.00 |
| 5.75 | 0 | 0 | 3.14 | 1.24 | 0.05 | 1.54 | 0 | 0 | 1.64 | 0.91 | 1.42 | 0 | 1.34 | 0.37 | 0.66 | 0.72 | 1.19 | 0.98 | 0 | 0.50 | 1.70 |
| 5.85 | 0 | 0 | 3.04 | 1.08 | 0.21 | 1.01 | 0 | 0 | 1.59 | 0.31 | 1.05 | 0 | 1.48 | 0.31 | 0.88 | 0.84 | 1.30 | 1.16 | 0 | 0.52 | 1.43 |
| 5.95 | 0 | 0 | 2.24 | 1.07 | 0.20 | 0.66 | 0 | 0 | 1.58 | 0.40 | 1.33 | 0 | 1.54 | 0.20 | 0.84 | 0.98 | 1.41 | 1.18 | 0 | 0.69 | 1.07 |

At 650 K:

| r (Å) | Mg–Mg | Mg–Fe | Mg–Zn | Mg–Br | Mg–Ag | Mg–Ba | Fe–Fe | Fe–Zn | Fe–Br | Fe–Ag | Fe–Ba | Zn–Zn | Zn–Br | Zn–Ag | Zn–Ba | Br–Br | Br–Ag | Br–Ba | Ag–Ag | Ag–Ba | Ba–Ba |
| --- | --- | --- | --- | --- | --- | --- | --- | --- | --- | --- | --- | --- | --- | --- | --- | --- | --- | --- | --- | --- | --- |
| 2.15 | 0 | 0 | 0 | 0 | 0 | 0 | 0 | 0 | 0.36 | 0 | 0 | 0 | 0.15 | 0 | 0 | 0 | 0 | 0 | 0 | 0 | 0 |
| 2.25 | 0 | 0 | 0 | 0.13 | 0 | 0 | 0 | 0 | 3.54 | 0 | 0 | 0 | 2.27 | 0 | 0 | 0 | 0 | 0 | 0 | 0 | 0 |
| 2.35 | 0 | 0 | 0 | 1.39 | 0 | 0 | 0 | 0 | 7.21 | 0 | 0 | 0 | 7.01 | 0 | 0 | 0 | 0.20 | 0 | 0 | 0 | 0 |
| 2.45 | 0 | 0 | 0 | 4.80 | 0 | 0 | 0 | 0 | 7.65 | 0 | 0 | 0 | 8.25 | 0 | 0 | 0 | 1.52 | 0 | 0 | 0 | 0 |
| 2.55 | 0 | 0 | 0 | 7.04 | 0 | 0 | 0 | 0 | 6.16 | 0 | 0 | 0 | 5.09 | 0 | 0 | 0 | 3.44 | 0 | 0 | 0 | 0 |
| 2.65 | 0 | 0 | 0 | 6.34 | 0 | 0 | 0 | 0 | 3.31 | 0 | 0 | 0 | 1.88 | 0 | 0 | 0 | 4.30 | 0 | 0 | 0 | 0 |
| 2.75 | 0 | 0 | 0 | 3.98 | 0 | 0 | 0 | 0 | 1.84 | 0 | 0 | 0 | 0.82 | 0 | 0 | 0 | 3.06 | 0 | 0 | 0 | 0 |
| 2.85 | 0 | 0 | 0 | 2.13 | 0 | 0 | 0 | 0 | 0.69 | 0 | 0 | 0 | 0.53 | 0 | 0 | 0 | 2.48 | 0.08 | 0 | 0 | 0 |
| 2.95 | 0 | 0 | 0 | 1.30 | 0 | 0 | 0 | 0 | 0.30 | 0 | 0 | 0 | 0.27 | 0 | 0 | 0 | 1.55 | 0.54 | 0 | 0 | 0 |
| 3.05 | 0 | 0 | 0 | 0.83 | 0.19 | 0 | 0 | 0 | 0.30 | 0 | 0 | 0 | 0.29 | 0 | 0 | 0.02 | 1.51 | 1.93 | 0 | 0 | 0 |
| 3.15 | 0 | 0 | 0 | 0.35 | 0.18 | 0 | 0 | 0 | 0.13 | 0 | 0 | 0 | 0.20 | 0 | 0 | 0.11 | 1.08 | 3.70 | 0 | 0.04 | 0 |
| 3.25 | 0 | 0 | 0 | 0.49 | 0.84 | 0 | 0 | 0 | 0.12 | 0 | 0 | 0 | 0.38 | 0 | 0 | 0.36 | 0.94 | 4.63 | 0 | 0 | 0 |
| 3.35 | 0 | 0 | 0 | 0.47 | 1.42 | 0 | 0 | 0 | 0.12 | 0 | 0 | 0 | 0.45 | 0.16 | 0 | 0.84 | 0.84 | 4.62 | 0 | 0.03 | 0 |
| 3.45 | 0 | 0 | 0 | 0.38 | 1.79 | 0 | 0 | 0 | 0.15 | 0 | 0 | 0 | 0.44 | 0.15 | 0 | 1.40 | 1.09 | 3.90 | 0 | 0.15 | 0 |
| 3.55 | 0 | 0 | 0 | 0.32 | 2.98 | 0 | 0 | 0 | 0.16 | 0 | 0 | 0 | 0.58 | 0.43 | 0 | 2.06 | 0.91 | 2.94 | 0 | 0.17 | 0 |
| 3.65 | 0 | 0 | 0 | 0.25 | 3.21 | 0 | 0 | 0 | 0.19 | 0 | 0 | 0 | 0.62 | 0 | 0.03 | 2.56 | 0.79 | 2.16 | 0 | 0.27 | 0 |
| 3.75 | 0 | 0 | 0 | 0.30 | 4.96 | 0 | 0 | 0 | 0.23 | 0.39 | 0 | 0 | 0.78 | 0.25 | 0.10 | 2.86 | 0.82 | 1.59 | 0 | 0.68 | 0 |
| 3.85 | 0 | 0 | 0 | 0.23 | 4.33 | 0.05 | 0 | 0 | 0.26 | 0.12 | 0 | 0 | 0.66 | 0.60 | 0.26 | 2.81 | 0.90 | 1.20 | 0 | 0.86 | 0 |
| 3.95 | 0 | 0.11 | 0 | 0.21 | 4.92 | 0.11 | 0 | 0 | 0.29 | 0.23 | 0.05 | 0 | 0.83 | 0.79 | 0.64 | 2.49 | 0.82 | 0.83 | 0 | 1.23 | 0 |
| 4.05 | 0 | 0.22 | 0 | 0.18 | 4.57 | 0.35 | 0 | 0 | 0.30 | 0.66 | 0.17 | 0 | 0.72 | 0.87 | 1.15 | 2.22 | 0.95 | 0.61 | 0 | 1.63 | 0 |
| 4.15 | 0 | 0.62 | 0 | 0.31 | 4.35 | 0.43 | 0 | 0 | 0.40 | 0.41 | 0.39 | 0 | 0.66 | 1.25 | 2.40 | 1.76 | 0.89 | 0.52 | 0 | 1.74 | 0 |
| 4.25 | 0 | 1.96 | 0.30 | 0.36 | 3.46 | 1.24 | 0 | 0 | 0.49 | 0.69 | 0.57 | 0 | 0.72 | 1.67 | 2.57 | 1.49 | 0.72 | 0.40 | 0 | 2.35 | 0.02 |
| 4.35 | 0 | 2.08 | 0.56 | 0.43 | 2.82 | 2.17 | 0 | 0 | 0.57 | 1.42 | 1.34 | 0 | 0.82 | 2.46 | 2.88 | 1.26 | 0.75 | 0.34 | 0 | 2.21 | 0.08 |
| 4.45 | 0 | 3.51 | 0.72 | 0.68 | 2.88 | 2.34 | 0 | 0 | 0.64 | 0.99 | 2.27 | 0 | 0.86 | 2.34 | 3.64 | 1.02 | 0.64 | 0.30 | 0 | 2.61 | 0.15 |
| 4.55 | 0 | 4.22 | 1.12 | 0.80 | 0.86 | 2.81 | 0 | 0 | 0.75 | 1.04 | 3.15 | 0 | 0.85 | 2.59 | 3.09 | 0.81 | 0.73 | 0.29 | 0 | 2.88 | 0.32 |
| 4.65 | 0 | 4.96 | 2.15 | 1.01 | 0.33 | 3.29 | 0 | 0 | 0.73 | 1.41 | 3.53 | 0 | 0.72 | 1.64 | 2.53 | 0.70 | 0.73 | 0.31 | 0 | 2.54 | 0.69 |
| 4.75 | 0 | 4.36 | 1.81 | 1.13 | 0 | 3.07 | 0 | 0 | 0.91 | 1.34 | 3.79 | 0 | 0.74 | 1.82 | 2.61 | 0.55 | 0.68 | 0.33 | 0 | 2.38 | 1.00 |
| 4.85 | 0 | 4.10 | 3.18 | 1.19 | 0.30 | 2.68 | 0 | 0 | 0.98 | 1.74 | 3.31 | 0 | 0.71 | 2.27 | 2.02 | 0.52 | 0.75 | 0.35 | 0 | 2.54 | 1.25 |
| 4.95 | 0 | 2.55 | 3.07 | 1.19 | 0.15 | 2.55 | 0 | 0 | 1.05 | 1.89 | 2.97 | 0 | 0.65 | 2.33 | 2.33 | 0.52 | 0.60 | 0.37 | 0 | 2.26 | 1.53 |
| 5.05 | 0 | 1.33 | 3.43 | 1.32 | 0 | 2.31 | 0 | 0 | 1.17 | 1.40 | 2.52 | 0 | 0.72 | 1.61 | 2.06 | 0.48 | 0.64 | 0.43 | 0 | 1.87 | 2.03 |
| 5.15 | 0 | 0.68 | 3.29 | 1.22 | 0 | 1.84 | 0 | 0 | 0.95 | 1.41 | 2.12 | 0 | 0.67 | 2.15 | 2.11 | 0.47 | 0.64 | 0.46 | 0 | 1.93 | 2.22 |
| 5.25 | 0 | 0.58 | 2.79 | 1.22 | 0 | 1.86 | 0 | 0 | 1.07 | 1.55 | 2.10 | 0 | 0.81 | 1.55 | 2.08 | 0.45 | 0.69 | 0.52 | 0 | 1.61 | 2.31 |
| 5.35 | 0 | 0.19 | 3.18 | 1.31 | 0.06 | 2.02 | 0 | 0 | 1.04 | 1.50 | 1.82 | 0 | 0.90 | 1.00 | 1.73 | 0.47 | 0.75 | 0.56 | 0 | 1.26 | 2.83 |
| 5.45 | 0 | 0.12 | 3.24 | 1.27 | 0.24 | 1.72 | 0 | 0 | 1.20 | 1.62 | 1.87 | 0 | 0.97 | 0.72 | 1.41 | 0.51 | 0.87 | 0.68 | 0 | 0.96 | 2.60 |
| 5.55 | 0 | 0.12 | 2.44 | 1.14 | 0 | 1.92 | 0 | 0 | 1.29 | 1.68 | 1.37 | 0 | 1.08 | 0.40 | 1.35 | 0.54 | 0.91 | 0.76 | 0 | 0.85 | 2.27 |
| 5.65 | 0 | 0.17 | 2.85 | 1.21 | 0.06 | 1.85 | 0 | 0 | 1.51 | 1.29 | 1.57 | 0 | 1.08 | 0.62 | 0.81 | 0.61 | 0.98 | 0.85 | 0 | 0.65 | 2.16 |
| 5.75 | 0 | 0 | 3.02 | 1.21 | 0.11 | 1.19 | 0 | 0 | 1.76 | 0.65 | 1.55 | 0 | 1.33 | 0.38 | 0.99 | 0.73 | 1.22 | 0.94 | 0 | 0.52 | 1.70 |
| 5.85 | 0 | 0.05 | 2.98 | 1.14 | 0.21 | 0.98 | 0 | 0 | 1.64 | 1.04 | 1.37 | 0 | 1.47 | 0.21 | 1.04 | 0.84 | 1.30 | 1.06 | 0 | 0.49 | 1.47 |
| 5.95 | 0 | 0 | 2.82 | 0.94 | 0.10 | 0.71 | 0 | 0.05 | 1.70 | 1.06 | 1.04 | 0 | 1.37 | 0.20 | 0.94 | 0.96 | 1.34 | 1.14 | 0 | 0.49 | 1.41 |

At 775 K:

| r (Å) | Mg–Mg | Mg–Fe | Mg–Zn | Mg–Br | Mg–Ag | Mg–Ba | Fe–Fe | Fe–Zn | Fe–Br | Fe–Ag | Fe–Ba | Zn–Zn | Zn–Br | Zn–Ag | Zn–Ba | Br–Br | Br–Ag | Br–Ba | Ag–Ag | Ag–Ba | Ba–Ba |
| --- | --- | --- | --- | --- | --- | --- | --- | --- | --- | --- | --- | --- | --- | --- | --- | --- | --- | --- | --- | --- | --- |
| 2.05 | 0 | 0 | 0 | 0 | 0 | 0 | 0 | 0 | 0.02 | 0 | 0 | 0 | 0 | 0 | 0 | 0 | 0 | 0 | 0 | 0 | 0 |
| 2.15 | 0 | 0 | 0 | 0.02 | 0 | 0 | 0 | 0 | 0.43 | 0 | 0 | 0 | 0.17 | 0 | 0 | 0 | 0 | 0 | 0 | 0 | 0 |
| 2.25 | 0 | 0 | 0 | 0.20 | 0 | 0 | 0 | 0 | 3.75 | 0 | 0 | 0 | 2.56 | 0 | 0 | 0 | 0.04 | 0 | 0 | 0 | 0 |
| 2.35 | 0 | 0 | 0 | 2.02 | 0 | 0 | 0 | 0 | 7.55 | 0 | 0 | 0 | 7.59 | 0 | 0 | 0 | 0.34 | 0 | 0 | 0 | 0 |
| 2.45 | 0 | 0 | 0 | 5.07 | 0 | 0 | 0 | 0 | 7.38 | 0 | 0 | 0 | 7.13 | 0 | 0 | 0 | 1.76 | 0 | 0 | 0 | 0 |
| 2.55 | 0 | 0 | 0 | 6.83 | 0 | 0 | 0 | 0 | 5.70 | 0 | 0 | 0 | 4.55 | 0 | 0 | 0 | 3.21 | 0 | 0 | 0 | 0 |
| 2.65 | 0 | 0 | 0 | 5.66 | 0 | 0 | 0 | 0 | 3.54 | 0 | 0 | 0 | 2.38 | 0 | 0 | 0 | 3.68 | 0 | 0 | 0 | 0 |
| 2.75 | 0 | 0 | 0 | 3.46 | 0 | 0 | 0 | 0 | 1.71 | 0 | 0 | 0 | 0.96 | 0 | 0 | 0 | 3.45 | 0.01 | 0 | 0 | 0 |
| 2.85 | 0 | 0 | 0 | 2.12 | 0 | 0 | 0 | 0 | 0.80 | 0 | 0 | 0 | 0.76 | 0 | 0 | 0 | 2.68 | 0.15 | 0 | 0 | 0 |
| 2.95 | 0 | 0 | 0 | 1.15 | 0.82 | 0 | 0 | 0 | 0.50 | 0 | 0 | 0 | 0.38 | 0 | 0 | 0.01 | 1.79 | 0.90 | 0 | 0 | 0 |
| 3.05 | 0 | 0 | 0 | 0.78 | 0.19 | 0 | 0 | 0 | 0.27 | 0 | 0 | 0 | 0.37 | 0.19 | 0 | 0.04 | 1.48 | 2.13 | 0 | 0 | 0 |
| 3.15 | 0 | 0 | 0 | 0.48 | 0.55 | 0 | 0 | 0 | 0.16 | 0 | 0 | 0 | 0.33 | 0 | 0 | 0.17 | 1.05 | 3.52 | 0 | 0 | 0 |
| 3.25 | 0 | 0 | 0 | 0.44 | 1.55 | 0 | 0 | 0 | 0.21 | 0 | 0 | 0 | 0.32 | 0 | 0 | 0.42 | 1.06 | 4.30 | 0 | 0.03 | 0 |
| 3.35 | 0 | 0.33 | 0 | 0.27 | 1.94 | 0 | 0 | 0 | 0.21 | 0.16 | 0 | 0 | 0.38 | 0.49 | 0 | 0.84 | 1.03 | 4.29 | 0 | 0.03 | 0 |
| 3.45 | 0 | 0 | 0 | 0.36 | 1.68 | 0 | 0 | 0 | 0.14 | 0.16 | 0 | 0 | 0.45 | 0 | 0.03 | 1.40 | 0.88 | 3.51 | 0 | 0.30 | 0 |
| 3.55 | 0 | 0.29 | 0.15 | 0.39 | 2.17 | 0 | 0 | 0 | 0.22 | 0.15 | 0 | 0 | 0.43 | 0 | 0.03 | 1.94 | 0.77 | 2.79 | 0 | 0.23 | 0 |
| 3.65 | 0 | 0.41 | 0.13 | 0.41 | 3.41 | 0 | 0 | 0 | 0.24 | 0.27 | 0 | 0 | 0.56 | 0.13 | 0.05 | 2.44 | 0.74 | 2.24 | 0 | 0.57 | 0 |
| 3.75 | 0 | 1.04 | 0.26 | 0.27 | 4.64 | 0.03 | 0 | 0 | 0.26 | 0.38 | 0 | 0 | 0.68 | 0.65 | 0.08 | 2.62 | 0.79 | 1.68 | 0 | 0.65 | 0 |
| 3.85 | 0 | 0.74 | 0.12 | 0.33 | 3.32 | 0.07 | 0 | 0 | 0.15 | 0.49 | 0 | 0 | 0.66 | 0.25 | 0.44 | 2.64 | 0.76 | 1.27 | 0 | 1.30 | 0 |
| 3.95 | 0 | 0.12 | 0.35 | 0.42 | 4.20 | 0.23 | 0 | 0 | 0.19 | 0 | 0.07 | 0 | 0.69 | 1.05 | 0.79 | 2.46 | 0.75 | 0.90 | 0 | 1.54 | 0 |
| 4.05 | 0 | 0.78 | 0 | 0.49 | 3.55 | 0.60 | 0 | 0 | 0.36 | 0.22 | 0.22 | 0 | 0.77 | 1.33 | 1.31 | 2.17 | 0.76 | 0.75 | 0 | 1.51 | 0 |
| 4.15 | 0 | 1.79 | 0.63 | 0.37 | 4.45 | 0.76 | 0 | 0 | 0.25 | 0.64 | 0.51 | 0 | 0.79 | 1.48 | 1.71 | 1.84 | 0.81 | 0.58 | 0 | 2.33 | 0 |
| 4.25 | 0 | 1.71 | 0.50 | 0.49 | 4.03 | 1.17 | 0 | 0 | 0.41 | 0.91 | 1.03 | 0 | 0.77 | 1.32 | 2.50 | 1.54 | 0.77 | 0.55 | 0 | 1.92 | 0.03 |
| 4.35 | 0 | 1.36 | 1.05 | 0.51 | 3.29 | 1.33 | 0 | 0 | 0.49 | 0.77 | 1.25 | 0 | 0.84 | 0.96 | 2.69 | 1.34 | 0.67 | 0.43 | 0 | 2.50 | 0.08 |
| 4.45 | 0 | 2.95 | 0.46 | 0.68 | 1.94 | 1.99 | 0 | 0 | 0.59 | 0.83 | 2.11 | 0 | 0.87 | 2.12 | 3.02 | 1.02 | 0.69 | 0.37 | 0 | 2.36 | 0.18 |
| 4.55 | 0 | 4.39 | 1.32 | 0.82 | 1.51 | 1.95 | 0 | 0 | 0.75 | 0.79 | 2.81 | 0 | 0.79 | 1.85 | 3.29 | 0.88 | 0.74 | 0.35 | 0 | 2.27 | 0.45 |
| 4.65 | 0 | 4.05 | 1.77 | 0.93 | 0.51 | 2.27 | 0 | 0 | 0.94 | 1.09 | 2.78 | 0 | 0.75 | 2.95 | 3.07 | 0.75 | 0.77 | 0.35 | 0 | 2.18 | 0.58 |
| 4.75 | 0 | 3.47 | 1.61 | 1.03 | 0.40 | 2.73 | 0 | 0 | 0.87 | 2.18 | 3.68 | 0 | 0.72 | 1.30 | 3.01 | 0.68 | 0.73 | 0.35 | 0 | 2.62 | 0.89 |
| 4.85 | 0 | 3.18 | 2.86 | 1.05 | 0.54 | 2.46 | 0 | 0 | 0.95 | 0.85 | 3.67 | 0 | 0.78 | 2.17 | 2.63 | 0.59 | 0.71 | 0.35 | 0 | 2.34 | 1.04 |
| 4.95 | 0 | 2.31 | 2.38 | 0.98 | 0.23 | 2.75 | 0 | 0 | 0.98 | 1.05 | 2.87 | 0 | 0.69 | 1.27 | 2.14 | 0.58 | 0.71 | 0.39 | 0 | 2.07 | 1.69 |
| 5.05 | 0 | 1.22 | 2.78 | 1.27 | 0.14 | 2.29 | 0 | 0 | 1.08 | 1.57 | 2.72 | 0 | 0.65 | 1.28 | 2.16 | 0.52 | 0.72 | 0.42 | 0 | 2.00 | 1.71 |
| 5.15 | 0 | 0.48 | 2.13 | 1.21 | 0.14 | 1.87 | 0 | 0 | 1.06 | 1.72 | 2.29 | 0 | 0.73 | 1.23 | 2.13 | 0.49 | 0.80 | 0.47 | 0 | 1.80 | 1.89 |
| 5.25 | 0 | 1.06 | 3.30 | 1.28 | 0.20 | 2.18 | 0 | 0 | 1.14 | 1.26 | 2.07 | 0 | 0.80 | 1.32 | 1.80 | 0.49 | 0.72 | 0.50 | 0 | 1.45 | 2.30 |
| 5.35 | 0 | 0.51 | 2.80 | 1.23 | 0.25 | 1.96 | 0 | 0 | 1.12 | 1.21 | 1.64 | 0 | 0.93 | 1.40 | 1.76 | 0.48 | 0.73 | 0.57 | 0 | 1.36 | 2.35 |
| 5.45 | 0 | 0.61 | 2.63 | 1.08 | 0 | 1.90 | 0 | 0 | 1.20 | 1.78 | 1.73 | 0 | 1.01 | 0.86 | 1.37 | 0.50 | 0.89 | 0.66 | 0 | 1.21 | 2.39 |
| 5.55 | 0 | 0.35 | 2.95 | 1.12 | 0 | 2.01 | 0 | 0 | 1.39 | 1.24 | 1.50 | 0 | 1.08 | 1.00 | 1.15 | 0.55 | 0.92 | 0.76 | 0 | 0.95 | 2.23 |
| 5.65 | 0 | 0.17 | 1.94 | 1.18 | 0.23 | 1.76 | 0 | 0.06 | 1.57 | 1.31 | 1.63 | 0 | 1.20 | 0.91 | 0.98 | 0.62 | 1.08 | 0.87 | 0 | 0.78 | 2.27 |
| 5.75 | 0 | 0.17 | 3.26 | 1.29 | 0 | 1.43 | 0 | 0.11 | 1.53 | 0.99 | 1.38 | 0 | 1.24 | 0.60 | 1.15 | 0.71 | 1.17 | 0.87 | 0 | 0.63 | 2.00 |
| 5.85 | 0 | 0 | 2.03 | 1.23 | 0.16 | 1.18 | 0 | 0.05 | 1.57 | 1.01 | 1.34 | 0 | 1.29 | 0.59 | 0.92 | 0.80 | 1.14 | 1.01 | 0 | 0.58 | 1.67 |
| 5.95 | 0 | 0 | 2.11 | 1.13 | 0.31 | 0.92 | 0 | 0.10 | 1.57 | 1.03 | 1.08 | 0 | 1.38 | 0.36 | 0.83 | 0.94 | 1.24 | 1.08 | 0 | 0.67 | 1.66 |

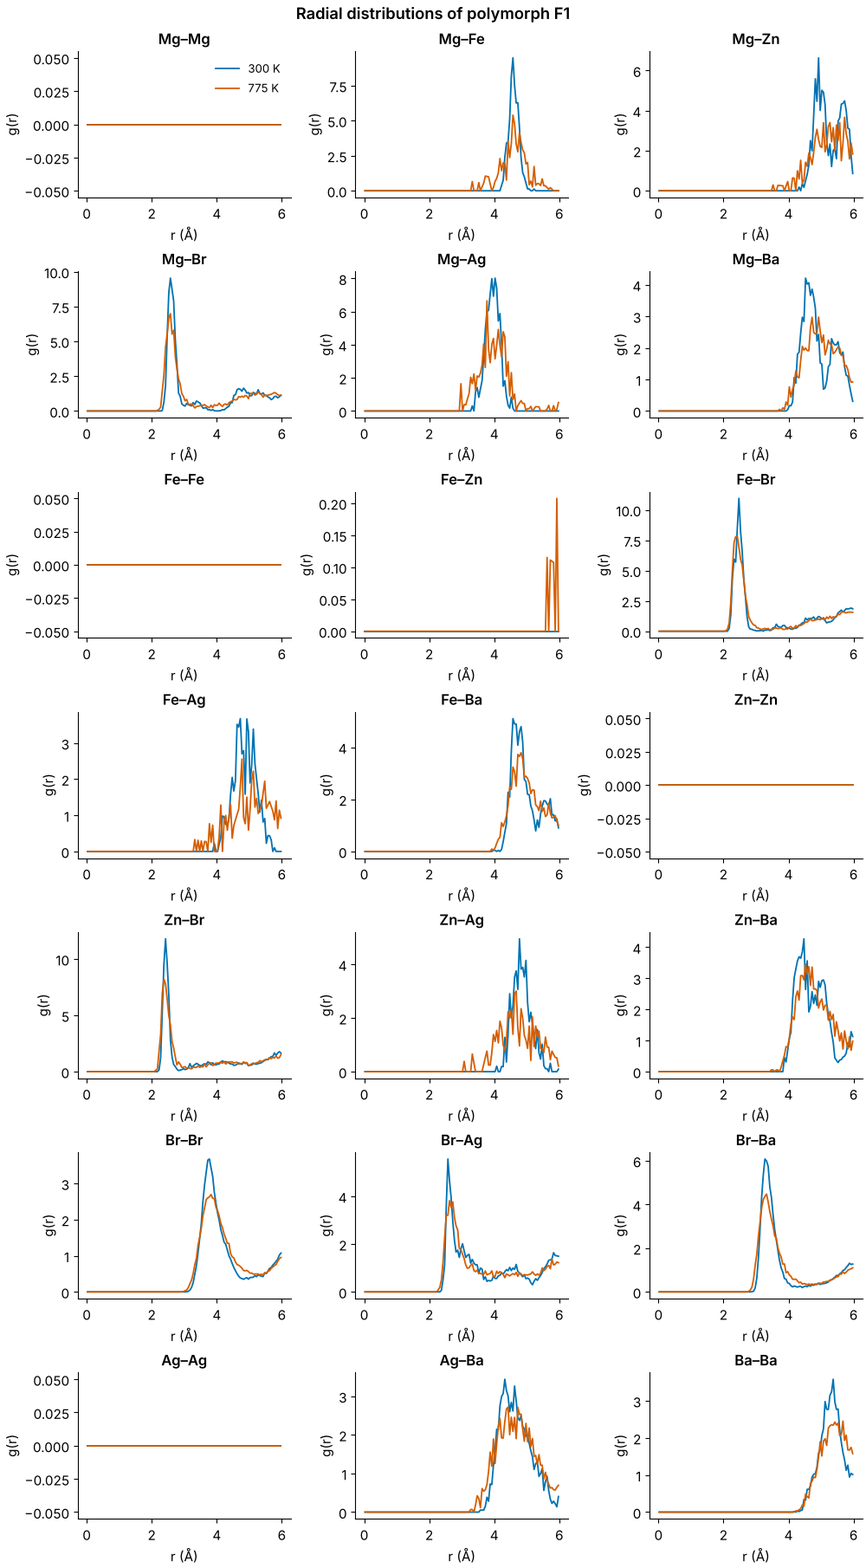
The radial distribution of each pair of elements in polymorph F1, at 300 and 775 K.

The number of neighbours is the integral of 4πr²ρ g(r) out to the minimum after the first peak, on the finer steps. A peak under 0.8 doesn't count, and a pair is left out unless g(r), smoothed, then falls to under 1 and under 0.6 of the peak within the range gathered.

| T (K) | Pair | Peak (Å) | Height | Minimum (Å) | Of the second round the first | Of the first round the second |
| --- | --- | --- | --- | --- | --- | --- |
| 300 | Mg–Fe | 4.58 | 9.5 | 5.40 | 1.00 | 1.00 |
| 425 | Mg–Fe | 4.62 | 8.8 | 5.45 | 1.00 | 1.00 |
| 550 | Mg–Fe | 4.67 | 6.1 | 5.50 | 1.00 | 1.00 |
| 775 | Mg–Fe | 3.73 | 1.1 | 3.95 | 0.05 | 0.05 |
| 300 | Mg–Br | 2.58 | 9.5 | 4.05 | 6.00 | 0.33 |
| 425 | Mg–Br | 2.58 | 8.5 | 4.00 | 5.98 | 0.33 |
| 550 | Mg–Br | 2.62 | 8.1 | 4.05 | 5.99 | 0.33 |
| 650 | Mg–Br | 2.58 | 7.3 | 4.00 | 5.93 | 0.33 |
| 775 | Mg–Br | 2.58 | 7.0 | 3.80 | 5.51 | 0.31 |
| 300 | Mg–Ag | 4.03 | 8.0 | 4.75 | 1.00 | 1.00 |
| 425 | Mg–Ag | 3.88 | 7.2 | 5.05 | 1.00 | 1.00 |
| 550 | Mg–Ag | 3.83 | 6.5 | 4.95 | 1.00 | 1.00 |
| 650 | Mg–Ag | 3.93 | 5.6 | 5.15 | 1.00 | 1.00 |
| 775 | Mg–Ag | 3.78 | 6.6 | 5.55 | 1.01 | 1.01 |
| 300 | Mg–Ba | 4.53 | 4.2 | 5.15 | 4.03 | 0.81 |
| 300 | Fe–Br | 2.48 | 11.0 | 3.15 | 5.03 | 0.28 |
| 425 | Fe–Br | 2.48 | 8.5 | 3.10 | 5.01 | 0.28 |
| 550 | Fe–Br | 2.43 | 8.3 | 3.20 | 5.03 | 0.28 |
| 650 | Fe–Br | 2.38 | 8.2 | 3.30 | 5.05 | 0.28 |
| 775 | Fe–Br | 2.43 | 7.8 | 3.45 | 5.09 | 0.28 |
| 300 | Zn–Br | 2.43 | 11.8 | 2.90 | 4.04 | 0.22 |
| 425 | Zn–Br | 2.43 | 9.2 | 3.10 | 4.21 | 0.23 |
| 550 | Zn–Br | 2.38 | 9.3 | 3.05 | 4.09 | 0.23 |
| 650 | Zn–Br | 2.43 | 9.4 | 3.15 | 4.20 | 0.23 |
| 775 | Zn–Br | 2.38 | 8.2 | 3.20 | 4.24 | 0.24 |
| 425 | Zn–Ag | 4.83 | 3.4 | 5.75 | 0.95 | 0.95 |
| 425 | Zn–Ba | 4.42 | 3.6 | 5.75 | 6.34 | 1.27 |
| 650 | Zn–Ba | 4.42 | 3.9 | 5.70 | 6.11 | 1.22 |
| 300 | Br–Br | 3.78 | 3.7 | 4.85 | 10.60 | 10.60 |
| 425 | Br–Br | 3.78 | 3.2 | 5.20 | 11.53 | 11.53 |
| 550 | Br–Br | 3.83 | 3.0 | 5.30 | 11.80 | 11.80 |
| 650 | Br–Br | 3.78 | 2.9 | 5.25 | 11.58 | 11.58 |
| 775 | Br–Br | 3.83 | 2.7 | 5.35 | 11.82 | 11.82 |
| 300 | Br–Ag | 2.58 | 5.6 | 3.85 | 0.33 | 5.88 |
| 425 | Br–Ag | 2.58 | 4.5 | 4.05 | 0.35 | 6.36 |
| 550 | Br–Ag | 2.62 | 4.8 | 4.05 | 0.35 | 6.27 |
| 650 | Br–Ag | 2.68 | 4.4 | 4.50 | 0.44 | 7.90 |
| 775 | Br–Ag | 2.62 | 3.8 | 4.40 | 0.40 | 7.23 |
| 300 | Br–Ba | 3.28 | 6.1 | 4.45 | 2.64 | 9.49 |
| 425 | Br–Ba | 3.33 | 5.5 | 4.40 | 2.60 | 9.36 |
| 550 | Br–Ba | 3.28 | 5.1 | 4.50 | 2.62 | 9.42 |
| 650 | Br–Ba | 3.33 | 4.8 | 4.55 | 2.63 | 9.46 |
| 775 | Br–Ba | 3.33 | 4.5 | 4.70 | 2.68 | 9.65 |
| 425 | Ag–Ba | 4.67 | 3.2 | 5.85 | 5.83 | 1.17 |
| 550 | Ag–Ba | 4.23 | 2.8 | 5.85 | 5.81 | 1.16 |
| 775 | Ag–Ba | 4.42 | 2.7 | 5.85 | 5.73 | 1.15 |

### Vibrational spectra

Each element's spectrum is the power of the Fourier transform of its velocities, in overlapping windows of 4 ps, with the frequencies corrected for the time step. For comparison the 648 harmonic modes of the same box were found at 0 K by finite displacements, up to 9.0 THz, and none is imaginary beyond 0.3i THz. The difference between the two is from expansion and anharmonic motion.

The spectrum of Mg in 1/THz, smoothed by a Gaussian of σ = 0.15 THz, up to 10.1 THz and without the empty rows:

| THz | Harmonic | 300 K | 425 K | 550 K | 650 K | 775 K |
| --- | --- | --- | --- | --- | --- | --- |
| 0.12 | 0.003 | 0.001 | 0.002 | 0.003 | 0.004 | 0.009 |
| 0.38 | 0.004 | 0.006 | 0.012 | 0.012 | 0.014 | 0.021 |
| 0.62 | 0.017 | 0.016 | 0.026 | 0.027 | 0.031 | 0.037 |
| 0.88 | 0.033 | 0.029 | 0.037 | 0.040 | 0.043 | 0.047 |
| 1.12 | 0.044 | 0.036 | 0.041 | 0.044 | 0.045 | 0.049 |
| 1.38 | 0.042 | 0.037 | 0.041 | 0.044 | 0.047 | 0.051 |
| 1.62 | 0.048 | 0.041 | 0.043 | 0.047 | 0.048 | 0.052 |
| 1.88 | 0.045 | 0.045 | 0.044 | 0.052 | 0.050 | 0.054 |
| 2.12 | 0.045 | 0.044 | 0.046 | 0.053 | 0.052 | 0.058 |
| 2.38 | 0.044 | 0.043 | 0.051 | 0.055 | 0.053 | 0.061 |
| 2.62 | 0.040 | 0.050 | 0.056 | 0.062 | 0.056 | 0.066 |
| 2.88 | 0.058 | 0.063 | 0.056 | 0.069 | 0.061 | 0.069 |
| 3.12 | 0.060 | 0.066 | 0.052 | 0.068 | 0.061 | 0.064 |
| 3.38 | 0.055 | 0.054 | 0.050 | 0.060 | 0.057 | 0.057 |
| 3.62 | 0.043 | 0.037 | 0.044 | 0.050 | 0.050 | 0.051 |
| 3.88 | 0.031 | 0.027 | 0.033 | 0.044 | 0.043 | 0.046 |
| 4.12 | 0.014 | 0.023 | 0.025 | 0.041 | 0.037 | 0.045 |
| 4.38 | 0.014 | 0.021 | 0.024 | 0.035 | 0.038 | 0.048 |
| 4.62 | 0.012 | 0.017 | 0.028 | 0.034 | 0.043 | 0.052 |
| 4.88 | 0.001 | 0.016 | 0.033 | 0.039 | 0.048 | 0.057 |
| 5.12 | 0.001 | 0.022 | 0.040 | 0.049 | 0.061 | 0.069 |
| 5.38 | 0.003 | 0.032 | 0.047 | 0.064 | 0.079 | 0.089 |
| 5.62 | 0.008 | 0.044 | 0.058 | 0.077 | 0.092 | 0.105 |
| 5.88 | 0.011 | 0.055 | 0.081 | 0.095 | 0.113 | 0.121 |
| 6.12 | 0.002 | 0.077 | 0.124 | 0.134 | 0.147 | 0.148 |
| 6.38 | 0.007 | 0.133 | 0.175 | 0.193 | 0.187 | 0.175 |
| 6.62 | 0.081 | 0.205 | 0.224 | 0.241 | 0.224 | 0.203 |
| 6.88 | 0.194 | 0.283 | 0.291 | 0.259 | 0.244 | 0.212 |
| 7.12 | 0.289 | 0.357 | 0.372 | 0.281 | 0.260 | 0.197 |
| 7.38 | 0.431 | 0.403 | 0.402 | 0.316 | 0.268 | 0.186 |
| 7.62 | 0.324 | 0.501 | 0.369 | 0.305 | 0.248 | 0.186 |
| 7.88 | 0.995 | 0.469 | 0.282 | 0.242 | 0.212 | 0.180 |
| 8.12 | 0.887 | 0.254 | 0.177 | 0.179 | 0.183 | 0.156 |
| 8.38 | 0.089 | 0.113 | 0.112 | 0.126 | 0.151 | 0.129 |
| 8.62 | 0.003 | 0.073 | 0.083 | 0.087 | 0.119 | 0.110 |
| 8.88 | 0.012 | 0.055 | 0.070 | 0.070 | 0.091 | 0.096 |
| 9.12 | 0.007 | 0.040 | 0.057 | 0.061 | 0.068 | 0.081 |
| 9.38 | 0.000 | 0.029 | 0.044 | 0.053 | 0.053 | 0.070 |
| 9.62 | 0.000 | 0.024 | 0.035 | 0.044 | 0.043 | 0.066 |
| 9.88 | 0.000 | 0.022 | 0.029 | 0.036 | 0.037 | 0.061 |
| 10.12 | 0.000 | 0.020 | 0.024 | 0.028 | 0.031 | 0.056 |

The spectrum of Fe in 1/THz, smoothed by a Gaussian of σ = 0.15 THz, up to 10.1 THz and without the empty rows:

| THz | Harmonic | 300 K | 425 K | 550 K | 650 K | 775 K |
| --- | --- | --- | --- | --- | --- | --- |
| 0.12 | 0.006 | 0.002 | 0.004 | 0.004 | 0.006 | 0.010 |
| 0.38 | 0.007 | 0.009 | 0.018 | 0.019 | 0.024 | 0.033 |
| 0.62 | 0.027 | 0.026 | 0.044 | 0.047 | 0.054 | 0.068 |
| 0.88 | 0.057 | 0.053 | 0.072 | 0.069 | 0.083 | 0.092 |
| 1.12 | 0.078 | 0.081 | 0.095 | 0.086 | 0.095 | 0.099 |
| 1.38 | 0.097 | 0.100 | 0.106 | 0.095 | 0.095 | 0.099 |
| 1.62 | 0.108 | 0.101 | 0.102 | 0.093 | 0.088 | 0.092 |
| 1.88 | 0.093 | 0.083 | 0.087 | 0.091 | 0.077 | 0.086 |
| 2.12 | 0.084 | 0.069 | 0.073 | 0.084 | 0.069 | 0.083 |
| 2.38 | 0.082 | 0.064 | 0.073 | 0.081 | 0.069 | 0.083 |
| 2.62 | 0.063 | 0.068 | 0.085 | 0.084 | 0.080 | 0.091 |
| 2.88 | 0.072 | 0.082 | 0.097 | 0.093 | 0.096 | 0.107 |
| 3.12 | 0.098 | 0.098 | 0.110 | 0.109 | 0.109 | 0.121 |
| 3.38 | 0.115 | 0.114 | 0.126 | 0.123 | 0.118 | 0.118 |
| 3.62 | 0.134 | 0.111 | 0.124 | 0.113 | 0.107 | 0.093 |
| 3.88 | 0.109 | 0.082 | 0.091 | 0.081 | 0.076 | 0.067 |
| 4.12 | 0.053 | 0.049 | 0.054 | 0.052 | 0.053 | 0.052 |
| 4.38 | 0.023 | 0.028 | 0.034 | 0.035 | 0.043 | 0.046 |
| 4.62 | 0.014 | 0.022 | 0.029 | 0.030 | 0.044 | 0.047 |
| 4.88 | 0.002 | 0.026 | 0.032 | 0.037 | 0.051 | 0.052 |
| 5.12 | 0.008 | 0.042 | 0.040 | 0.046 | 0.059 | 0.058 |
| 5.38 | 0.041 | 0.050 | 0.045 | 0.050 | 0.067 | 0.072 |
| 5.62 | 0.025 | 0.048 | 0.053 | 0.057 | 0.082 | 0.088 |
| 5.88 | 0.008 | 0.058 | 0.082 | 0.084 | 0.104 | 0.108 |
| 6.12 | 0.002 | 0.104 | 0.140 | 0.119 | 0.132 | 0.135 |
| 6.38 | 0.026 | 0.211 | 0.227 | 0.161 | 0.168 | 0.146 |
| 6.62 | 0.347 | 0.318 | 0.261 | 0.196 | 0.196 | 0.137 |
| 6.88 | 0.601 | 0.328 | 0.230 | 0.205 | 0.195 | 0.141 |
| 7.12 | 0.306 | 0.263 | 0.193 | 0.195 | 0.168 | 0.160 |
| 7.38 | 0.226 | 0.188 | 0.158 | 0.158 | 0.144 | 0.170 |
| 7.62 | 0.124 | 0.128 | 0.123 | 0.112 | 0.129 | 0.160 |
| 7.88 | 0.071 | 0.087 | 0.093 | 0.100 | 0.126 | 0.150 |
| 8.12 | 0.077 | 0.078 | 0.089 | 0.110 | 0.145 | 0.154 |
| 8.38 | 0.011 | 0.135 | 0.136 | 0.148 | 0.174 | 0.156 |
| 8.62 | 0.101 | 0.235 | 0.210 | 0.225 | 0.178 | 0.151 |
| 8.88 | 0.486 | 0.218 | 0.193 | 0.231 | 0.143 | 0.132 |
| 9.12 | 0.205 | 0.104 | 0.102 | 0.146 | 0.103 | 0.095 |
| 9.38 | 0.008 | 0.036 | 0.043 | 0.070 | 0.067 | 0.060 |
| 9.62 | 0.000 | 0.018 | 0.026 | 0.035 | 0.038 | 0.038 |
| 9.88 | 0.000 | 0.013 | 0.020 | 0.021 | 0.025 | 0.025 |
| 10.12 | 0.000 | 0.011 | 0.014 | 0.016 | 0.019 | 0.017 |

The spectrum of Zn in 1/THz, smoothed by a Gaussian of σ = 0.15 THz, up to 10.1 THz and without the empty rows:

| THz | Harmonic | 300 K | 425 K | 550 K | 650 K | 775 K |
| --- | --- | --- | --- | --- | --- | --- |
| 0.12 | 0.008 | 0.005 | 0.010 | 0.009 | 0.012 | 0.022 |
| 0.38 | 0.017 | 0.025 | 0.044 | 0.032 | 0.043 | 0.063 |
| 0.62 | 0.044 | 0.058 | 0.085 | 0.069 | 0.091 | 0.114 |
| 0.88 | 0.075 | 0.092 | 0.123 | 0.115 | 0.133 | 0.154 |
| 1.12 | 0.139 | 0.131 | 0.176 | 0.176 | 0.167 | 0.186 |
| 1.38 | 0.210 | 0.176 | 0.203 | 0.225 | 0.196 | 0.198 |
| 1.62 | 0.222 | 0.193 | 0.191 | 0.219 | 0.204 | 0.201 |
| 1.88 | 0.184 | 0.191 | 0.183 | 0.206 | 0.205 | 0.207 |
| 2.12 | 0.190 | 0.207 | 0.197 | 0.214 | 0.217 | 0.198 |
| 2.38 | 0.214 | 0.202 | 0.199 | 0.203 | 0.208 | 0.179 |
| 2.62 | 0.170 | 0.160 | 0.168 | 0.168 | 0.165 | 0.154 |
| 2.88 | 0.119 | 0.119 | 0.127 | 0.128 | 0.131 | 0.129 |
| 3.12 | 0.091 | 0.098 | 0.098 | 0.095 | 0.106 | 0.104 |
| 3.38 | 0.077 | 0.081 | 0.078 | 0.072 | 0.078 | 0.084 |
| 3.62 | 0.046 | 0.061 | 0.061 | 0.056 | 0.061 | 0.070 |
| 3.88 | 0.031 | 0.047 | 0.048 | 0.047 | 0.052 | 0.061 |
| 4.12 | 0.025 | 0.036 | 0.040 | 0.047 | 0.052 | 0.059 |
| 4.38 | 0.010 | 0.034 | 0.041 | 0.052 | 0.059 | 0.063 |
| 4.62 | 0.003 | 0.052 | 0.049 | 0.070 | 0.075 | 0.073 |
| 4.88 | 0.005 | 0.098 | 0.085 | 0.101 | 0.101 | 0.090 |
| 5.12 | 0.057 | 0.155 | 0.145 | 0.134 | 0.134 | 0.106 |
| 5.38 | 0.182 | 0.224 | 0.196 | 0.162 | 0.161 | 0.122 |
| 5.62 | 0.487 | 0.255 | 0.204 | 0.173 | 0.156 | 0.136 |
| 5.88 | 0.430 | 0.180 | 0.160 | 0.156 | 0.136 | 0.137 |
| 6.12 | 0.068 | 0.090 | 0.112 | 0.127 | 0.129 | 0.133 |
| 6.38 | 0.002 | 0.072 | 0.113 | 0.120 | 0.136 | 0.136 |
| 6.62 | 0.005 | 0.153 | 0.155 | 0.156 | 0.158 | 0.154 |
| 6.88 | 0.074 | 0.268 | 0.192 | 0.172 | 0.162 | 0.160 |
| 7.12 | 0.445 | 0.235 | 0.179 | 0.136 | 0.122 | 0.130 |
| 7.38 | 0.299 | 0.116 | 0.115 | 0.094 | 0.084 | 0.087 |
| 7.62 | 0.039 | 0.057 | 0.057 | 0.065 | 0.061 | 0.057 |
| 7.88 | 0.010 | 0.031 | 0.032 | 0.044 | 0.041 | 0.041 |
| 8.12 | 0.010 | 0.016 | 0.022 | 0.028 | 0.027 | 0.030 |
| 8.38 | 0.001 | 0.010 | 0.015 | 0.019 | 0.019 | 0.022 |
| 8.62 | 0.000 | 0.008 | 0.012 | 0.013 | 0.014 | 0.017 |
| 8.88 | 0.002 | 0.006 | 0.010 | 0.010 | 0.011 | 0.014 |
| 9.12 | 0.001 | 0.004 | 0.007 | 0.007 | 0.009 | 0.011 |
| 9.38 | 0.000 | 0.003 | 0.005 | 0.006 | 0.007 | 0.009 |
| 9.62 | 0.000 | 0.003 | 0.004 | 0.006 | 0.006 | 0.007 |
| 9.88 | 0.000 | 0.003 | 0.004 | 0.005 | 0.005 | 0.006 |
| 10.12 | 0.000 | 0.003 | 0.005 | 0.005 | 0.005 | 0.006 |

The spectrum of Br in 1/THz, smoothed by a Gaussian of σ = 0.15 THz, up to 10.1 THz and without the empty rows:

| THz | Harmonic | 300 K | 425 K | 550 K | 650 K | 775 K |
| --- | --- | --- | --- | --- | --- | --- |
| 0.12 | 0.009 | 0.004 | 0.008 | 0.008 | 0.011 | 0.017 |
| 0.38 | 0.015 | 0.022 | 0.038 | 0.037 | 0.044 | 0.055 |
| 0.62 | 0.060 | 0.063 | 0.093 | 0.090 | 0.105 | 0.117 |
| 0.88 | 0.119 | 0.119 | 0.150 | 0.146 | 0.165 | 0.176 |
| 1.12 | 0.162 | 0.167 | 0.200 | 0.197 | 0.202 | 0.220 |
| 1.38 | 0.199 | 0.209 | 0.237 | 0.235 | 0.230 | 0.246 |
| 1.62 | 0.240 | 0.244 | 0.255 | 0.256 | 0.254 | 0.260 |
| 1.88 | 0.245 | 0.264 | 0.259 | 0.277 | 0.271 | 0.269 |
| 2.12 | 0.267 | 0.289 | 0.271 | 0.292 | 0.277 | 0.267 |
| 2.38 | 0.312 | 0.299 | 0.287 | 0.291 | 0.273 | 0.267 |
| 2.62 | 0.297 | 0.277 | 0.286 | 0.281 | 0.269 | 0.269 |
| 2.88 | 0.260 | 0.258 | 0.270 | 0.264 | 0.267 | 0.266 |
| 3.12 | 0.259 | 0.260 | 0.251 | 0.252 | 0.262 | 0.255 |
| 3.38 | 0.269 | 0.259 | 0.245 | 0.242 | 0.249 | 0.233 |
| 3.62 | 0.254 | 0.243 | 0.238 | 0.223 | 0.226 | 0.202 |
| 3.88 | 0.244 | 0.217 | 0.200 | 0.189 | 0.182 | 0.164 |
| 4.12 | 0.206 | 0.168 | 0.140 | 0.138 | 0.130 | 0.124 |
| 4.38 | 0.121 | 0.102 | 0.089 | 0.089 | 0.089 | 0.094 |
| 4.62 | 0.058 | 0.058 | 0.060 | 0.064 | 0.068 | 0.074 |
| 4.88 | 0.009 | 0.055 | 0.058 | 0.060 | 0.064 | 0.065 |
| 5.12 | 0.046 | 0.080 | 0.067 | 0.064 | 0.063 | 0.060 |
| 5.38 | 0.082 | 0.083 | 0.060 | 0.057 | 0.053 | 0.050 |
| 5.62 | 0.067 | 0.053 | 0.041 | 0.040 | 0.038 | 0.037 |
| 5.88 | 0.048 | 0.026 | 0.026 | 0.028 | 0.028 | 0.029 |
| 6.12 | 0.007 | 0.015 | 0.019 | 0.021 | 0.022 | 0.023 |
| 6.38 | 0.001 | 0.015 | 0.018 | 0.018 | 0.019 | 0.020 |
| 6.62 | 0.011 | 0.020 | 0.019 | 0.019 | 0.019 | 0.018 |
| 6.88 | 0.022 | 0.024 | 0.018 | 0.018 | 0.017 | 0.016 |
| 7.12 | 0.027 | 0.021 | 0.017 | 0.015 | 0.014 | 0.014 |
| 7.38 | 0.021 | 0.014 | 0.013 | 0.012 | 0.011 | 0.012 |
| 7.62 | 0.008 | 0.011 | 0.010 | 0.009 | 0.009 | 0.010 |
| 7.88 | 0.010 | 0.009 | 0.007 | 0.008 | 0.008 | 0.009 |
| 8.12 | 0.010 | 0.006 | 0.006 | 0.007 | 0.008 | 0.008 |
| 8.38 | 0.001 | 0.006 | 0.006 | 0.007 | 0.008 | 0.008 |
| 8.62 | 0.004 | 0.010 | 0.008 | 0.009 | 0.008 | 0.007 |
| 8.88 | 0.017 | 0.009 | 0.008 | 0.009 | 0.006 | 0.006 |
| 9.12 | 0.007 | 0.004 | 0.004 | 0.006 | 0.005 | 0.005 |
| 9.38 | 0.000 | 0.002 | 0.002 | 0.003 | 0.003 | 0.003 |
| 9.62 | 0.000 | 0.001 | 0.001 | 0.002 | 0.002 | 0.002 |
| 9.88 | 0.000 | 0.001 | 0.001 | 0.001 | 0.002 | 0.002 |
| 10.12 | 0.000 | 0.001 | 0.001 | 0.001 | 0.001 | 0.002 |

The spectrum of Ag in 1/THz, smoothed by a Gaussian of σ = 0.15 THz, up to 10.1 THz and without the empty rows:

| THz | Harmonic | 300 K | 425 K | 550 K | 650 K | 775 K |
| --- | --- | --- | --- | --- | --- | --- |
| 0.12 | 0.024 | 0.053 | 0.083 | 0.084 | 0.089 | 0.117 |
| 0.38 | 0.288 | 0.277 | 0.384 | 0.320 | 0.333 | 0.334 |
| 0.62 | 0.751 | 0.579 | 0.701 | 0.602 | 0.625 | 0.553 |
| 0.88 | 0.742 | 0.695 | 0.715 | 0.679 | 0.718 | 0.600 |
| 1.12 | 0.719 | 0.577 | 0.517 | 0.559 | 0.544 | 0.492 |
| 1.38 | 0.354 | 0.362 | 0.306 | 0.368 | 0.313 | 0.335 |
| 1.62 | 0.169 | 0.203 | 0.181 | 0.217 | 0.205 | 0.214 |
| 1.88 | 0.077 | 0.122 | 0.117 | 0.136 | 0.143 | 0.148 |
| 2.12 | 0.045 | 0.087 | 0.080 | 0.096 | 0.096 | 0.110 |
| 2.38 | 0.034 | 0.066 | 0.060 | 0.069 | 0.068 | 0.083 |
| 2.62 | 0.023 | 0.048 | 0.051 | 0.053 | 0.052 | 0.070 |
| 2.88 | 0.014 | 0.037 | 0.045 | 0.044 | 0.045 | 0.065 |
| 3.12 | 0.009 | 0.031 | 0.038 | 0.041 | 0.044 | 0.060 |
| 3.38 | 0.007 | 0.027 | 0.034 | 0.039 | 0.043 | 0.054 |
| 3.62 | 0.006 | 0.025 | 0.033 | 0.035 | 0.046 | 0.051 |
| 3.88 | 0.006 | 0.023 | 0.031 | 0.031 | 0.047 | 0.051 |
| 4.12 | 0.006 | 0.021 | 0.031 | 0.031 | 0.047 | 0.055 |
| 4.38 | 0.004 | 0.021 | 0.036 | 0.036 | 0.047 | 0.063 |
| 4.62 | 0.002 | 0.028 | 0.048 | 0.045 | 0.057 | 0.072 |
| 4.88 | 0.000 | 0.054 | 0.077 | 0.058 | 0.071 | 0.076 |
| 5.12 | 0.002 | 0.119 | 0.100 | 0.083 | 0.077 | 0.072 |
| 5.38 | 0.027 | 0.190 | 0.097 | 0.097 | 0.073 | 0.064 |
| 5.62 | 0.231 | 0.161 | 0.074 | 0.083 | 0.058 | 0.054 |
| 5.88 | 0.391 | 0.073 | 0.044 | 0.057 | 0.036 | 0.040 |
| 6.12 | 0.052 | 0.031 | 0.025 | 0.033 | 0.021 | 0.027 |
| 6.38 | 0.001 | 0.017 | 0.017 | 0.019 | 0.014 | 0.021 |
| 6.62 | 0.001 | 0.011 | 0.012 | 0.013 | 0.012 | 0.017 |
| 6.88 | 0.002 | 0.008 | 0.008 | 0.010 | 0.010 | 0.012 |
| 7.12 | 0.001 | 0.007 | 0.006 | 0.007 | 0.008 | 0.008 |
| 7.38 | 0.001 | 0.005 | 0.005 | 0.006 | 0.006 | 0.008 |
| 7.62 | 0.001 | 0.004 | 0.004 | 0.005 | 0.004 | 0.007 |
| 7.88 | 0.000 | 0.003 | 0.003 | 0.004 | 0.004 | 0.005 |
| 8.12 | 0.001 | 0.003 | 0.003 | 0.003 | 0.004 | 0.004 |
| 8.38 | 0.000 | 0.002 | 0.002 | 0.003 | 0.003 | 0.003 |
| 8.62 | 0.000 | 0.002 | 0.002 | 0.002 | 0.003 | 0.003 |
| 8.88 | 0.000 | 0.003 | 0.002 | 0.002 | 0.002 | 0.003 |
| 9.12 | 0.000 | 0.003 | 0.002 | 0.002 | 0.002 | 0.003 |
| 9.38 | 0.000 | 0.003 | 0.002 | 0.002 | 0.002 | 0.002 |
| 9.62 | 0.000 | 0.002 | 0.001 | 0.002 | 0.001 | 0.002 |
| 9.88 | 0.000 | 0.001 | 0.001 | 0.001 | 0.001 | 0.002 |
| 10.12 | 0.000 | 0.001 | 0.001 | 0.001 | 0.001 | 0.001 |

The spectrum of Ba in 1/THz, smoothed by a Gaussian of σ = 0.15 THz, up to 10.1 THz and without the empty rows:

| THz | Harmonic | 300 K | 425 K | 550 K | 650 K | 775 K |
| --- | --- | --- | --- | --- | --- | --- |
| 0.12 | 0.016 | 0.009 | 0.016 | 0.019 | 0.024 | 0.033 |
| 0.38 | 0.032 | 0.047 | 0.074 | 0.069 | 0.081 | 0.111 |
| 0.62 | 0.123 | 0.123 | 0.165 | 0.157 | 0.181 | 0.216 |
| 0.88 | 0.211 | 0.219 | 0.255 | 0.254 | 0.281 | 0.294 |
| 1.12 | 0.283 | 0.316 | 0.343 | 0.348 | 0.361 | 0.359 |
| 1.38 | 0.375 | 0.387 | 0.409 | 0.412 | 0.418 | 0.392 |
| 1.62 | 0.420 | 0.416 | 0.413 | 0.410 | 0.415 | 0.372 |
| 1.88 | 0.388 | 0.392 | 0.368 | 0.371 | 0.365 | 0.341 |
| 2.12 | 0.315 | 0.347 | 0.323 | 0.323 | 0.317 | 0.302 |
| 2.38 | 0.283 | 0.307 | 0.290 | 0.276 | 0.271 | 0.261 |
| 2.62 | 0.275 | 0.252 | 0.256 | 0.246 | 0.231 | 0.231 |
| 2.88 | 0.232 | 0.214 | 0.212 | 0.218 | 0.201 | 0.204 |
| 3.12 | 0.214 | 0.198 | 0.171 | 0.183 | 0.175 | 0.183 |
| 3.38 | 0.191 | 0.181 | 0.154 | 0.157 | 0.152 | 0.155 |
| 3.62 | 0.176 | 0.157 | 0.143 | 0.140 | 0.132 | 0.126 |
| 3.88 | 0.155 | 0.132 | 0.121 | 0.122 | 0.110 | 0.103 |
| 4.12 | 0.135 | 0.108 | 0.092 | 0.093 | 0.081 | 0.079 |
| 4.38 | 0.098 | 0.069 | 0.059 | 0.057 | 0.052 | 0.056 |
| 4.62 | 0.038 | 0.034 | 0.033 | 0.034 | 0.032 | 0.039 |
| 4.88 | 0.003 | 0.019 | 0.021 | 0.023 | 0.022 | 0.028 |
| 5.12 | 0.002 | 0.014 | 0.015 | 0.016 | 0.017 | 0.021 |
| 5.38 | 0.003 | 0.011 | 0.012 | 0.013 | 0.014 | 0.016 |
| 5.62 | 0.003 | 0.008 | 0.009 | 0.010 | 0.011 | 0.012 |
| 5.88 | 0.002 | 0.006 | 0.007 | 0.007 | 0.009 | 0.010 |
| 6.12 | 0.000 | 0.004 | 0.006 | 0.006 | 0.007 | 0.008 |
| 6.38 | 0.000 | 0.004 | 0.005 | 0.005 | 0.006 | 0.007 |
| 6.62 | 0.001 | 0.004 | 0.004 | 0.005 | 0.005 | 0.006 |
| 6.88 | 0.002 | 0.004 | 0.004 | 0.004 | 0.004 | 0.005 |
| 7.12 | 0.002 | 0.003 | 0.003 | 0.003 | 0.003 | 0.004 |
| 7.38 | 0.002 | 0.002 | 0.003 | 0.003 | 0.003 | 0.003 |
| 7.62 | 0.001 | 0.002 | 0.002 | 0.002 | 0.002 | 0.002 |
| 7.88 | 0.002 | 0.002 | 0.001 | 0.001 | 0.002 | 0.002 |
| 8.12 | 0.002 | 0.001 | 0.001 | 0.001 | 0.001 | 0.002 |
| 8.38 | 0.000 | 0.001 | 0.001 | 0.001 | 0.001 | 0.001 |
| 8.62 | 0.000 | 0.000 | 0.001 | 0.001 | 0.001 | 0.001 |
| 8.88 | 0.000 | 0.000 | 0.000 | 0.001 | 0.001 | 0.001 |
| 9.12 | 0.000 | 0.000 | 0.000 | 0.000 | 0.000 | 0.001 |

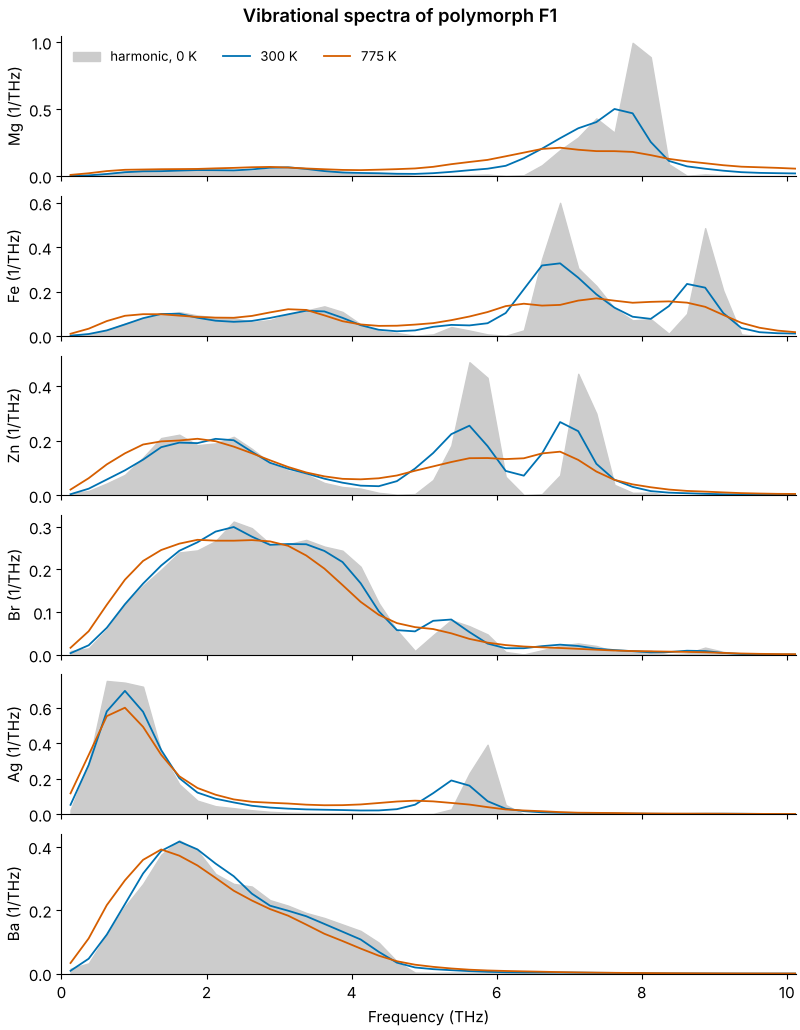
Each element's vibrational spectrum in polymorph F1, from its velocities at 300 and 775 K, over the harmonic spectrum of the same box at 0 K (grey). Each curve has an area of 1.

Each element's mean frequency is the first moment of its spectrum before smoothing, from 0.2 THz to a quarter above the highest harmonic mode. Broad tails count in it, so it can rise while the peaks fall. The table has it in THz, with the error from the scatter between parts of the run, and its change from the harmonic one.

| Element | Harmonic | 300 K | 425 K | 550 K | 650 K | 775 K |
| --- | --- | --- | --- | --- | --- | --- |
| Mg | 6.84 | 6.67 ± 0.07 (−2.4%) | 6.51 ± 0.02 (−4.8%) | 6.36 ± 0.06 (−7.0%) | 6.37 ± 0.03 (−6.9%) | 6.29 ± 0.09 (−8.0%) |
| Fe | 5.91 | 5.89 ± 0.09 (−0.3%) | 5.66 ± 0.05 (−4.2%) | 5.79 ± 0.12 (−2.0%) | 5.70 ± 0.05 (−3.4%) | 5.55 ± 0.04 (−6.1%) |
| Zn | 4.34 | 4.30 ± 0.09 (−0.9%) | 4.12 ± 0.09 (−5.0%) | 4.07 ± 0.09 (−6.3%) | 4.02 ± 0.11 (−7.4%) | 3.96 ± 0.09 (−8.6%) |
| Br | 3.00 | 3.00 ± 0.03 (+0.1%) | 2.87 ± 0.02 (−4.2%) | 2.87 ± 0.03 (−4.1%) | 2.85 ± 0.02 (−4.9%) | 2.80 ± 0.01 (−6.4%) |
| Ag | 1.87 | 2.01 ± 0.09 (+7.4%) | 1.78 ± 0.04 (−5.2%) | 1.84 ± 0.09 (−1.5%) | 1.79 ± 0.03 (−4.3%) | 1.93 ± 0.04 (+2.9%) |
| Ba | 2.28 | 2.26 ± 0.01 (−0.7%) | 2.18 ± 0.03 (−4.3%) | 2.19 ± 0.02 (−3.8%) | 2.14 ± 0.03 (−6.0%) | 2.15 ± 0.01 (−5.9%) |

Further known sources of error: the dynamics' short sampling or drift.

## The melt of Ba5MgZnFeAgBr18

Classical molecular dynamics of the melt in a learned interatomic potential, with diffusion from mean squared displacements and viscosity from the Green–Kubo relation. A melt has no memory of a polymorph, so this holds for the composition. The box holds 216 atoms for 82 ps, so the melt cannot part into two liquids or lose a gas as a real one might, and diffusion in so small a box is somewhat too slow. The nuclei are classical, and the potential has no explicit electrons.

A box of 216 atoms was melted at 1433 K and drawn out into a cube. Copies were run at 1.05, 1.2 and 1.35 times 830 K, from which a slab of polymorph F1 showed signs of melting beside its melt in the runs on the crystal. The melting point may lie well below that. Each settled for 12 ps and was measured for 20 ps at zero pressure, and then ran for 50 ps at its mean volume with a weak thermostat. The time step was 3 fs.

A run is left out if it swelled to over 2.5 times the volume of the crystal at rest, as when something boils off, or if its volume drifted steadily by over 6% from the first three tenths of the measured stretch to the last three. So is any run hotter than one that swelled.

| T (K) | Volume over the crystal's | Drift (%) | Kept |
| --- | --- | --- | --- |
| 870 | 1.25 ± 0.02 | -1.3 | yes |
| 1000 | 1.29 ± 0.01 | -0.1 | yes |
| 1120 | 1.31 ± 0.01 | -0.5 | yes |

### Density and heat capacity

The enthalpy is measured from the crystal at rest, whose volume is 30.49 Å³ per atom. Errors are from five blocks, and are doubled, since a melt's blocks are correlated. The density is 1.66054 × 88.085/V, where 88.085 is the mean atomic mass.

| T set (K) | T found (K) | Enthalpy (meV/atom) | V (Å³/atom) | Density (g/cm³) |
| --- | --- | --- | --- | --- |
| 870 | 868 | 299.9 ± 9.1 | 38.09 ± 0.55 | 3.840 ± 0.055 |
| 1000 | 990 | 345.9 ± 2.4 | 39.19 ± 0.21 | 3.732 ± 0.020 |
| 1120 | 1106 | 387.5 ± 5.1 | 40.05 ± 0.10 | 3.652 ± 0.009 |

A melt that is still settling, or boiling, shows a drift. These are successive tenths of each measured stretch, as the enthalpy and V.

| Tenth | 870 K | 1000 K | 1120 K |
| --- | --- | --- | --- |
| 1 | 317.9, 38.82 | 346.0, 38.94 | 400.6, 40.52 |
| 2 | 312.1, 39.03 | 349.9, 39.12 | 382.1, 39.85 |
| 3 | 299.9, 38.11 | 342.5, 38.96 | 389.5, 40.13 |
| 4 | 290.6, 37.89 | 347.7, 39.29 | 392.6, 40.13 |
| 5 | 288.6, 37.40 | 345.1, 39.65 | 387.1, 39.70 |
| 6 | 286.4, 37.25 | 342.1, 39.55 | 396.4, 40.09 |
| 7 | 297.5, 37.89 | 341.5, 39.57 | 385.7, 40.14 |
| 8 | 308.8, 38.95 | 345.2, 38.65 | 384.6, 39.80 |
| 9 | 301.1, 37.73 | 352.3, 39.27 | 376.2, 39.80 |
| 10 | 295.9, 37.82 | 346.6, 38.93 | 380.8, 40.31 |

A straight line's slope is Σ (T − T̄) y / Σ (T − T̄)², with the temperatures found, and its error is from the points' errors or their scatter, whichever is larger. With y = ln V the expansion is 5.98/28328 = 211 ± 62 × 10⁻⁶/K, and with y the enthalpy the heat capacity is 10437/28328 = 0.3684 meV/K per atom, or 4.28 ± 0.51 k.

### Structure

g(r) is the density of one element's atoms at a distance r from another's, over their mean density. It was gathered in steps of 0.05 Å, and is printed in steps of 0.1 Å from the first that isn't empty.

At 870 K:

| r (Å) | Mg–Mg | Mg–Fe | Mg–Zn | Mg–Br | Mg–Ag | Mg–Ba | Fe–Fe | Fe–Zn | Fe–Br | Fe–Ag | Fe–Ba | Zn–Zn | Zn–Br | Zn–Ag | Zn–Ba | Br–Br | Br–Ag | Br–Ba | Ag–Ag | Ag–Ba | Ba–Ba |
| --- | --- | --- | --- | --- | --- | --- | --- | --- | --- | --- | --- | --- | --- | --- | --- | --- | --- | --- | --- | --- | --- |
| 2.05 | 0 | 0 | 0 | 0 | 0 | 0 | 0 | 0 | 0.04 | 0 | 0 | 0 | 0.01 | 0 | 0 | 0 | 0 | 0 | 0 | 0 | 0 |
| 2.15 | 0 | 0 | 0 | 0.06 | 0 | 0 | 0 | 0 | 1.14 | 0 | 0 | 0 | 0.70 | 0 | 0 | 0 | 0 | 0 | 0 | 0 | 0 |
| 2.25 | 0 | 0 | 0 | 0.84 | 0 | 0 | 0 | 0 | 6.32 | 0 | 0 | 0 | 4.17 | 0 | 0 | 0.03 | 0.03 | 0 | 0 | 0 | 0 |
| 2.35 | 0 | 0 | 0 | 3.41 | 0 | 0 | 0 | 0 | 9.60 | 0 | 0 | 0 | 8.35 | 0 | 0 | 0.05 | 0.54 | 0 | 0 | 0 | 0 |
| 2.45 | 0 | 0 | 0 | 7.00 | 0 | 0 | 0 | 0 | 7.50 | 0 | 0 | 0 | 7.83 | 0 | 0 | 0.02 | 2.05 | 0 | 0 | 0 | 0 |
| 2.55 | 0 | 0 | 0 | 7.12 | 0 | 0 | 0 | 0 | 4.02 | 0 | 0 | 0 | 4.74 | 0 | 0 | 0.01 | 3.72 | 0 | 0.24 | 0 | 0 |
| 2.65 | 0 | 0 | 0 | 5.28 | 0.11 | 0 | 0 | 0 | 1.71 | 0 | 0 | 0 | 2.31 | 0.23 | 0 | 0.01 | 4.23 | 0 | 1.13 | 0 | 0 |
| 2.75 | 0 | 0 | 0 | 2.83 | 0 | 0 | 0 | 0 | 0.86 | 0.31 | 0 | 0 | 1.13 | 0 | 0 | 0.01 | 3.72 | 0.03 | 0.85 | 0 | 0 |
| 2.85 | 0 | 0 | 0 | 1.58 | 0.10 | 0 | 0 | 0 | 0.34 | 0.30 | 0 | 0 | 0.46 | 0.30 | 0 | 0.01 | 2.68 | 0.36 | 1.39 | 0 | 0 |
| 2.95 | 0 | 0 | 0 | 0.83 | 0.18 | 0 | 0 | 0 | 0.17 | 0.18 | 0 | 0 | 0.27 | 0.28 | 0 | 0.01 | 2.05 | 1.47 | 2.59 | 0 | 0 |
| 3.05 | 0 | 0 | 0.09 | 0.57 | 0.26 | 0 | 0 | 0 | 0.13 | 0.60 | 0 | 0.34 | 0.23 | 0.26 | 0 | 0.04 | 1.67 | 3.04 | 2.60 | 0 | 0 |
| 3.15 | 0.16 | 0.16 | 0.16 | 0.37 | 0.24 | 0 | 0 | 0.32 | 0.09 | 0.98 | 0 | 0 | 0.17 | 0.74 | 0 | 0.12 | 1.26 | 4.46 | 1.29 | 0.02 | 0 |
| 3.25 | 0.15 | 0.08 | 0.53 | 0.27 | 0.99 | 0 | 0 | 0.08 | 0.08 | 1.07 | 0 | 0.31 | 0.13 | 0.68 | 0.02 | 0.32 | 1.00 | 4.57 | 2.14 | 0.14 | 0 |
| 3.35 | 0.29 | 0.07 | 0.22 | 0.25 | 0.72 | 0 | 0.14 | 0.07 | 0.13 | 1.08 | 0 | 0.57 | 0.14 | 1.08 | 0.04 | 0.63 | 0.75 | 4.07 | 1.86 | 0.17 | 0 |
| 3.45 | 0.41 | 0.27 | 0.68 | 0.27 | 1.42 | 0.05 | 0 | 0.27 | 0.09 | 1.34 | 0.08 | 1.08 | 0.20 | 0.88 | 0.11 | 1.01 | 0.71 | 3.22 | 2.84 | 0.24 | 0 |
| 3.55 | 0.77 | 0.45 | 0.90 | 0.34 | 1.16 | 0.05 | 0.38 | 0.26 | 0.16 | 1.28 | 0.05 | 1.53 | 0.21 | 0.96 | 0.15 | 1.50 | 0.69 | 2.30 | 1.28 | 0.38 | 0 |
| 3.65 | 0.73 | 0.72 | 0.78 | 0.26 | 2.17 | 0.10 | 0.24 | 0.18 | 0.14 | 1.39 | 0.21 | 1.08 | 0.28 | 0.90 | 0.40 | 1.84 | 0.63 | 1.70 | 2.17 | 0.55 | 0 |
| 3.75 | 0.69 | 0.63 | 0.86 | 0.25 | 1.60 | 0.32 | 0.12 | 0.17 | 0.23 | 1.94 | 0.37 | 1.26 | 0.32 | 1.25 | 0.65 | 2.19 | 0.61 | 1.27 | 2.29 | 0.72 | 0 |
| 3.85 | 0.55 | 0.54 | 0.71 | 0.33 | 1.31 | 0.53 | 0.65 | 0.22 | 0.23 | 1.09 | 0.61 | 1.41 | 0.35 | 1.52 | 0.86 | 2.37 | 0.64 | 0.96 | 1.95 | 0.94 | 0 |
| 3.95 | 0.82 | 0.78 | 1.24 | 0.40 | 1.60 | 0.82 | 0 | 0.41 | 0.28 | 2.22 | 0.88 | 1.24 | 0.47 | 1.60 | 1.53 | 2.29 | 0.70 | 0.77 | 2.58 | 1.17 | 0 |
| 4.05 | 0.59 | 0.44 | 1.08 | 0.43 | 2.01 | 1.23 | 0 | 0.54 | 0.34 | 1.87 | 1.07 | 0.89 | 0.54 | 1.42 | 1.70 | 2.05 | 0.64 | 0.62 | 2.65 | 1.06 | 0.03 |
| 4.15 | 0.66 | 0.47 | 1.26 | 0.42 | 1.59 | 1.60 | 0.37 | 0.38 | 0.47 | 1.50 | 1.29 | 1.22 | 0.64 | 0.98 | 1.82 | 1.85 | 0.65 | 0.53 | 1.60 | 1.40 | 0.10 |
| 4.25 | 0.80 | 0.44 | 1.02 | 0.55 | 1.73 | 1.94 | 0.44 | 0.31 | 0.60 | 1.47 | 1.43 | 0.71 | 0.58 | 1.47 | 2.25 | 1.66 | 0.67 | 0.46 | 2.58 | 1.65 | 0.14 |
| 4.35 | 1.45 | 0.76 | 1.02 | 0.54 | 1.53 | 2.02 | 0.60 | 0.73 | 0.66 | 1.58 | 1.54 | 0.25 | 0.68 | 1.41 | 2.01 | 1.45 | 0.68 | 0.44 | 1.78 | 1.72 | 0.32 |
| 4.45 | 1.38 | 0.65 | 1.26 | 0.58 | 1.42 | 2.29 | 0.49 | 0.73 | 0.73 | 1.67 | 1.28 | 0.57 | 0.75 | 1.59 | 1.91 | 1.31 | 0.63 | 0.42 | 2.20 | 1.73 | 0.46 |
| 4.55 | 0.86 | 0.62 | 0.94 | 0.66 | 1.91 | 2.39 | 0.16 | 0.74 | 0.73 | 1.40 | 1.22 | 0.23 | 0.75 | 0.86 | 2.09 | 1.10 | 0.75 | 0.42 | 1.56 | 1.51 | 0.63 |
| 4.65 | 0.89 | 0.33 | 1.04 | 0.69 | 1.19 | 2.47 | 0.22 | 0.33 | 0.78 | 1.23 | 1.15 | 0.45 | 0.87 | 1.53 | 1.82 | 1.01 | 0.66 | 0.42 | 1.94 | 1.59 | 1.06 |
| 4.75 | 0.64 | 0.47 | 0.86 | 0.76 | 1.28 | 2.03 | 0.85 | 0.64 | 0.83 | 1.10 | 1.40 | 0.14 | 0.91 | 1.14 | 1.94 | 0.92 | 0.79 | 0.43 | 1.85 | 1.64 | 1.43 |
| 4.85 | 0.55 | 0.65 | 0.69 | 0.84 | 1.27 | 2.25 | 0.89 | 0.62 | 1.00 | 1.20 | 1.36 | 0.41 | 0.99 | 1.13 | 1.77 | 0.84 | 0.75 | 0.45 | 1.44 | 1.76 | 1.78 |
| 4.95 | 0.65 | 0.46 | 0.62 | 0.81 | 1.31 | 1.76 | 0.66 | 0.53 | 0.90 | 1.02 | 1.12 | 0.46 | 0.95 | 1.22 | 2.02 | 0.78 | 0.83 | 0.49 | 1.58 | 1.52 | 1.96 |
| 5.05 | 0.44 | 0.82 | 0.73 | 0.91 | 1.36 | 1.60 | 0.95 | 0.60 | 1.08 | 0.85 | 1.14 | 0.25 | 1.07 | 1.23 | 1.81 | 0.75 | 0.85 | 0.52 | 1.52 | 1.48 | 2.27 |
| 5.15 | 0.30 | 1.03 | 0.64 | 0.88 | 0.82 | 1.72 | 0.91 | 0.55 | 1.01 | 1.34 | 1.15 | 0.30 | 1.08 | 0.79 | 1.69 | 0.71 | 0.94 | 0.55 | 1.46 | 1.41 | 2.22 |
| 5.25 | 0.23 | 0.59 | 0.55 | 1.02 | 1.26 | 1.58 | 1.46 | 0.88 | 1.08 | 0.91 | 1.10 | 0.35 | 1.18 | 0.85 | 1.75 | 0.70 | 0.90 | 0.60 | 1.17 | 1.48 | 2.22 |
| 5.35 | 0.17 | 0.65 | 0.34 | 1.08 | 0.98 | 1.38 | 0.84 | 0.76 | 1.21 | 0.71 | 1.14 | 0.17 | 1.16 | 0.93 | 1.50 | 0.68 | 0.92 | 0.64 | 0.90 | 1.29 | 2.20 |
| 5.45 | 0.43 | 0.73 | 0.52 | 1.13 | 1.27 | 1.25 | 2.01 | 0.95 | 1.23 | 0.95 | 0.96 | 0.38 | 1.14 | 0.79 | 1.52 | 0.69 | 0.98 | 0.69 | 1.09 | 1.37 | 2.10 |
| 5.55 | 0.47 | 0.57 | 0.52 | 1.12 | 1.00 | 1.27 | 1.88 | 0.94 | 1.37 | 0.52 | 0.88 | 0.63 | 1.30 | 0.44 | 1.25 | 0.71 | 1.11 | 0.75 | 0.68 | 1.05 | 1.94 |
| 5.65 | 0.60 | 0.78 | 0.78 | 1.22 | 1.01 | 1.29 | 1.51 | 1.03 | 1.30 | 0.66 | 0.87 | 0.25 | 1.30 | 0.55 | 1.23 | 0.70 | 1.10 | 0.82 | 1.32 | 1.24 | 1.88 |
| 5.75 | 0.54 | 1.05 | 0.41 | 1.16 | 0.93 | 1.12 | 2.00 | 1.19 | 1.39 | 0.75 | 0.78 | 0.64 | 1.34 | 0.68 | 1.12 | 0.77 | 1.19 | 0.88 | 0.78 | 1.06 | 1.69 |
| 5.85 | 0.42 | 1.04 | 0.68 | 1.28 | 0.94 | 1.07 | 1.46 | 0.80 | 1.24 | 0.73 | 0.67 | 0.56 | 1.36 | 0.97 | 0.97 | 0.81 | 1.21 | 0.95 | 0.80 | 1.14 | 1.66 |
| 5.95 | 0.59 | 0.93 | 0.77 | 1.48 | 1.37 | 0.75 | 1.86 | 0.75 | 1.33 | 0.77 | 0.60 | 0.59 | 1.36 | 0.82 | 0.85 | 0.90 | 1.31 | 1.01 | 0.41 | 0.97 | 1.54 |

At 1000 K:

| r (Å) | Mg–Mg | Mg–Fe | Mg–Zn | Mg–Br | Mg–Ag | Mg–Ba | Fe–Fe | Fe–Zn | Fe–Br | Fe–Ag | Fe–Ba | Zn–Zn | Zn–Br | Zn–Ag | Zn–Ba | Br–Br | Br–Ag | Br–Ba | Ag–Ag | Ag–Ba | Ba–Ba |
| --- | --- | --- | --- | --- | --- | --- | --- | --- | --- | --- | --- | --- | --- | --- | --- | --- | --- | --- | --- | --- | --- |
| 2.05 | 0 | 0 | 0 | 0 | 0 | 0 | 0 | 0 | 0.05 | 0 | 0 | 0 | 0.01 | 0 | 0 | 0 | 0 | 0 | 0 | 0 | 0 |
| 2.15 | 0 | 0 | 0 | 0.07 | 0 | 0 | 0 | 0 | 1.34 | 0 | 0 | 0 | 0.82 | 0 | 0 | 0 | 0 | 0 | 0 | 0 | 0 |
| 2.25 | 0 | 0 | 0 | 0.93 | 0 | 0 | 0 | 0 | 7.42 | 0 | 0 | 0 | 4.63 | 0 | 0 | 0 | 0.05 | 0 | 0 | 0 | 0 |
| 2.35 | 0 | 0 | 0 | 4.01 | 0 | 0 | 0 | 0 | 11.36 | 0 | 0 | 0 | 8.50 | 0 | 0 | 0 | 0.73 | 0 | 0 | 0 | 0 |
| 2.45 | 0 | 0 | 0 | 7.22 | 0 | 0 | 0 | 0 | 7.85 | 0 | 0 | 0 | 7.32 | 0 | 0 | 0 | 2.44 | 0 | 0 | 0 | 0 |
| 2.55 | 0 | 0 | 0 | 6.86 | 0 | 0 | 0 | 0 | 3.42 | 0.13 | 0 | 0 | 4.70 | 0 | 0 | 0 | 3.87 | 0 | 0 | 0 | 0 |
| 2.65 | 0 | 0 | 0 | 5.01 | 0 | 0 | 0 | 0 | 1.32 | 0 | 0 | 0 | 2.38 | 0.24 | 0 | 0 | 4.13 | 0 | 0.46 | 0 | 0 |
| 2.75 | 0 | 0 | 0 | 2.66 | 0.11 | 0 | 0 | 0 | 0.56 | 0.33 | 0 | 0 | 1.19 | 0.22 | 0 | 0 | 3.42 | 0.09 | 0.22 | 0 | 0 |
| 2.85 | 0 | 0 | 0 | 1.57 | 0.20 | 0 | 0 | 0 | 0.24 | 0.40 | 0 | 0 | 0.53 | 0.10 | 0 | 0 | 2.67 | 0.55 | 0.41 | 0 | 0 |
| 2.95 | 0 | 0 | 0 | 0.92 | 0.38 | 0 | 0 | 0 | 0.14 | 0.09 | 0 | 0 | 0.32 | 0.19 | 0 | 0.01 | 1.83 | 1.70 | 0.56 | 0 | 0 |
| 3.05 | 0 | 0 | 0.09 | 0.55 | 0.26 | 0 | 0 | 0 | 0.09 | 0.18 | 0 | 0.36 | 0.29 | 0.53 | 0 | 0.05 | 1.48 | 3.19 | 0.89 | 0.02 | 0 |
| 3.15 | 0 | 0 | 0.08 | 0.40 | 0.58 | 0 | 0 | 0 | 0.09 | 0.17 | 0 | 0 | 0.16 | 0.84 | 0.02 | 0.17 | 1.18 | 4.20 | 1.00 | 0.02 | 0 |
| 3.25 | 0.16 | 0 | 0.16 | 0.30 | 1.10 | 0 | 0 | 0 | 0.08 | 0.87 | 0 | 0.32 | 0.18 | 0.70 | 0.02 | 0.40 | 1.10 | 4.41 | 0.94 | 0.23 | 0 |
| 3.35 | 0.15 | 0 | 0.30 | 0.25 | 0.96 | 0.03 | 0 | 0 | 0.09 | 0.81 | 0.01 | 0 | 0.22 | 0.66 | 0.10 | 0.70 | 0.75 | 3.82 | 1.61 | 0.25 | 0 |
| 3.45 | 0.14 | 0 | 0.07 | 0.27 | 1.33 | 0.03 | 0 | 0 | 0.08 | 1.04 | 0.03 | 0.42 | 0.19 | 0.56 | 0.30 | 1.14 | 0.75 | 3.02 | 1.40 | 0.46 | 0 |
| 3.55 | 0 | 0 | 0.66 | 0.26 | 1.90 | 0.04 | 0 | 0 | 0.11 | 1.12 | 0.12 | 0.13 | 0.26 | 1.12 | 0.34 | 1.55 | 0.78 | 2.20 | 0.78 | 0.53 | 0 |
| 3.65 | 0 | 0.06 | 0.69 | 0.29 | 1.74 | 0.35 | 0 | 0 | 0.17 | 1.18 | 0.14 | 0.37 | 0.28 | 1.37 | 0.60 | 1.89 | 0.67 | 1.68 | 1.24 | 0.71 | 0 |
| 3.75 | 0.24 | 0 | 0.82 | 0.29 | 2.30 | 0.42 | 0 | 0.12 | 0.19 | 1.47 | 0.25 | 0.24 | 0.33 | 1.12 | 1.02 | 2.10 | 0.67 | 1.32 | 0.82 | 0.91 | 0 |
| 3.85 | 0.11 | 0.06 | 1.23 | 0.30 | 1.68 | 0.70 | 0 | 0.11 | 0.24 | 1.23 | 0.57 | 0.23 | 0.38 | 1.84 | 1.35 | 2.15 | 0.64 | 1.00 | 1.45 | 0.88 | 0 |
| 3.95 | 0.42 | 0.21 | 1.01 | 0.35 | 1.49 | 1.01 | 0 | 0.16 | 0.32 | 1.22 | 0.63 | 0.42 | 0.54 | 0.69 | 1.65 | 2.12 | 0.61 | 0.79 | 0.64 | 1.20 | 0.03 |
| 4.05 | 0.20 | 0 | 1.01 | 0.35 | 1.92 | 1.35 | 0 | 0.20 | 0.38 | 1.57 | 1.04 | 0.81 | 0.45 | 1.12 | 1.93 | 2.00 | 0.67 | 0.67 | 0.70 | 1.48 | 0.03 |
| 4.15 | 0.10 | 0.05 | 0.91 | 0.40 | 1.63 | 1.61 | 0.10 | 0.10 | 0.49 | 1.34 | 1.15 | 0.58 | 0.54 | 1.06 | 1.83 | 1.84 | 0.65 | 0.57 | 1.73 | 1.57 | 0.08 |
| 4.25 | 0 | 0.37 | 0.96 | 0.53 | 1.47 | 2.07 | 0.09 | 0.09 | 0.45 | 1.65 | 1.28 | 0.46 | 0.66 | 1.43 | 2.31 | 1.62 | 0.68 | 0.50 | 1.01 | 1.69 | 0.23 |
| 4.35 | 0.09 | 0.26 | 1.23 | 0.58 | 2.02 | 2.30 | 0.18 | 0.13 | 0.62 | 1.66 | 1.38 | 0.87 | 0.62 | 1.49 | 2.16 | 1.41 | 0.67 | 0.48 | 1.32 | 1.63 | 0.28 |
| 4.45 | 0.25 | 0.17 | 1.05 | 0.56 | 1.42 | 2.31 | 0.25 | 0.42 | 0.68 | 1.76 | 1.38 | 0.25 | 0.68 | 1.21 | 1.88 | 1.27 | 0.71 | 0.42 | 0.84 | 1.69 | 0.51 |
| 4.55 | 0.32 | 0.36 | 0.92 | 0.60 | 1.56 | 2.23 | 0.32 | 0.36 | 0.77 | 1.40 | 1.47 | 0.16 | 0.79 | 0.92 | 2.18 | 1.13 | 0.70 | 0.46 | 1.36 | 1.82 | 0.72 |
| 4.65 | 0.08 | 0.46 | 1.18 | 0.65 | 1.30 | 2.15 | 0.23 | 0.46 | 0.82 | 1.65 | 1.50 | 0.92 | 0.80 | 0.96 | 1.85 | 1.05 | 0.73 | 0.45 | 1.38 | 1.82 | 0.93 |
| 4.75 | 0.07 | 0.37 | 0.62 | 0.67 | 1.50 | 2.09 | 0.22 | 0.18 | 0.94 | 1.17 | 1.47 | 0.66 | 0.88 | 1.07 | 1.89 | 0.93 | 0.77 | 0.46 | 0.59 | 1.62 | 1.36 |
| 4.85 | 0.21 | 0.60 | 0.91 | 0.80 | 1.34 | 1.81 | 0.35 | 0.56 | 0.97 | 1.59 | 1.64 | 0.42 | 0.93 | 0.99 | 1.93 | 0.87 | 0.76 | 0.46 | 0.63 | 1.57 | 1.47 |
| 4.95 | 0.27 | 0.47 | 1.02 | 0.93 | 1.25 | 2.02 | 0.61 | 0.57 | 1.05 | 1.42 | 1.29 | 0.41 | 0.85 | 0.58 | 1.85 | 0.80 | 0.82 | 0.50 | 1.56 | 1.55 | 1.53 |
| 5.05 | 0.19 | 0.71 | 0.39 | 0.81 | 1.01 | 2.13 | 0.78 | 0.55 | 1.05 | 1.11 | 1.43 | 0.39 | 0.98 | 0.81 | 1.68 | 0.78 | 0.77 | 0.55 | 1.04 | 1.44 | 1.74 |
| 5.15 | 0.13 | 0.66 | 0.69 | 0.92 | 1.00 | 1.74 | 0.81 | 0.50 | 1.05 | 1.22 | 1.46 | 0.44 | 1.02 | 0.62 | 1.51 | 0.76 | 0.86 | 0.57 | 0.75 | 1.43 | 1.94 |
| 5.25 | 0.36 | 0.42 | 0.87 | 1.02 | 1.29 | 1.64 | 0.54 | 0.54 | 1.20 | 1.08 | 1.35 | 0.72 | 1.02 | 0.60 | 1.58 | 0.72 | 0.92 | 0.60 | 0.60 | 1.56 | 2.04 |
| 5.35 | 0.29 | 0.75 | 0.64 | 1.03 | 0.93 | 1.63 | 1.04 | 0.69 | 1.21 | 1.02 | 1.25 | 0.58 | 1.13 | 0.64 | 1.46 | 0.70 | 0.93 | 0.65 | 0.58 | 1.27 | 1.90 |
| 5.45 | 0.28 | 0.87 | 0.72 | 1.07 | 0.86 | 1.48 | 1.06 | 0.89 | 1.24 | 0.89 | 1.24 | 0.78 | 1.23 | 0.84 | 1.28 | 0.71 | 1.06 | 0.71 | 0.89 | 1.48 | 1.93 |
| 5.55 | 0.16 | 0.81 | 0.86 | 1.15 | 0.81 | 1.29 | 1.29 | 0.78 | 1.25 | 0.67 | 1.15 | 0.86 | 1.27 | 0.94 | 1.07 | 0.70 | 1.03 | 0.76 | 0.75 | 1.15 | 1.66 |
| 5.65 | 0 | 1.32 | 0.65 | 1.15 | 0.91 | 1.42 | 1.45 | 0.91 | 1.38 | 0.83 | 1.12 | 0.99 | 1.27 | 0.78 | 1.01 | 0.75 | 1.16 | 0.84 | 0.73 | 1.23 | 1.83 |
| 5.75 | 0.05 | 0.93 | 0.90 | 1.30 | 0.93 | 1.00 | 0.95 | 1.08 | 1.33 | 0.98 | 0.92 | 1.00 | 1.26 | 0.85 | 0.90 | 0.79 | 1.15 | 0.90 | 0.75 | 1.07 | 1.63 |
| 5.85 | 0.29 | 1.48 | 0.92 | 1.22 | 1.07 | 1.01 | 1.26 | 1.33 | 1.29 | 1.09 | 0.92 | 0.73 | 1.27 | 0.75 | 0.88 | 0.84 | 1.13 | 0.97 | 0.53 | 1.06 | 1.50 |
| 5.95 | 0.19 | 1.17 | 1.00 | 1.29 | 0.75 | 0.79 | 1.08 | 0.98 | 1.26 | 0.94 | 1.04 | 0.94 | 1.34 | 0.59 | 0.82 | 0.88 | 1.25 | 1.01 | 0.51 | 0.90 | 1.58 |

At 1120 K:

| r (Å) | Mg–Mg | Mg–Fe | Mg–Zn | Mg–Br | Mg–Ag | Mg–Ba | Fe–Fe | Fe–Zn | Fe–Br | Fe–Ag | Fe–Ba | Zn–Zn | Zn–Br | Zn–Ag | Zn–Ba | Br–Br | Br–Ag | Br–Ba | Ag–Ag | Ag–Ba | Ba–Ba |
| --- | --- | --- | --- | --- | --- | --- | --- | --- | --- | --- | --- | --- | --- | --- | --- | --- | --- | --- | --- | --- | --- |
| 2.05 | 0 | 0 | 0 | 0 | 0 | 0 | 0 | 0 | 0.08 | 0 | 0 | 0 | 0.05 | 0 | 0 | 0 | 0 | 0 | 0 | 0 | 0 |
| 2.15 | 0 | 0 | 0 | 0.15 | 0 | 0 | 0 | 0 | 1.88 | 0 | 0 | 0 | 0.80 | 0 | 0 | 0 | 0 | 0 | 0 | 0 | 0 |
| 2.25 | 0 | 0 | 0 | 1.00 | 0 | 0 | 0 | 0 | 7.78 | 0 | 0 | 0 | 4.42 | 0 | 0 | 0 | 0.06 | 0 | 0 | 0 | 0 |
| 2.35 | 0 | 0 | 0 | 4.10 | 0 | 0 | 0 | 0 | 10.76 | 0 | 0 | 0 | 8.25 | 0.16 | 0 | 0 | 0.80 | 0 | 0 | 0 | 0 |
| 2.45 | 0 | 0 | 0 | 6.73 | 0 | 0 | 0 | 0 | 7.50 | 0 | 0 | 0 | 7.71 | 0 | 0 | 0 | 2.50 | 0 | 0 | 0 | 0 |
| 2.55 | 0 | 0 | 0 | 6.98 | 0 | 0 | 0 | 0 | 3.47 | 0 | 0 | 0 | 4.87 | 0.13 | 0 | 0 | 3.64 | 0 | 0.52 | 0 | 0 |
| 2.65 | 0 | 0 | 0 | 4.92 | 0 | 0 | 0 | 0 | 1.52 | 0 | 0 | 0 | 2.39 | 0.12 | 0 | 0 | 4.26 | 0.01 | 0.72 | 0 | 0 |
| 2.75 | 0 | 0 | 0 | 2.94 | 0.11 | 0 | 0 | 0 | 0.56 | 0.22 | 0 | 0 | 1.17 | 0.22 | 0 | 0 | 3.37 | 0.12 | 1.55 | 0 | 0 |
| 2.85 | 0 | 0 | 0 | 1.50 | 0.21 | 0 | 0 | 0 | 0.27 | 0.31 | 0 | 0.21 | 0.66 | 0.31 | 0 | 0.01 | 2.64 | 0.71 | 1.04 | 0 | 0 |
| 2.95 | 0 | 0 | 0 | 1.04 | 0.29 | 0 | 0 | 0 | 0.11 | 0.29 | 0 | 0.40 | 0.40 | 0.78 | 0 | 0.03 | 1.98 | 1.91 | 1.17 | 0 | 0 |
| 3.05 | 0 | 0.09 | 0.09 | 0.80 | 0.55 | 0 | 0 | 0 | 0.09 | 0.54 | 0 | 0.36 | 0.25 | 0.82 | 0 | 0.08 | 1.60 | 3.37 | 1.28 | 0.02 | 0 |
| 3.15 | 0.51 | 0 | 0.08 | 0.45 | 0.68 | 0 | 0 | 0.09 | 0.08 | 0.85 | 0 | 0.68 | 0.20 | 1.03 | 0.03 | 0.21 | 1.20 | 4.19 | 1.02 | 0.14 | 0 |
| 3.25 | 0.64 | 0.16 | 0.40 | 0.48 | 0.24 | 0.02 | 0 | 0.16 | 0.11 | 0.48 | 0 | 0.64 | 0.20 | 1.04 | 0.05 | 0.42 | 0.94 | 4.14 | 1.60 | 0.27 | 0 |
| 3.35 | 0.30 | 0 | 0.15 | 0.35 | 0.76 | 0 | 0 | 0.15 | 0.08 | 0.45 | 0 | 0.75 | 0.18 | 2.03 | 0.14 | 0.77 | 0.87 | 3.54 | 0.90 | 0.36 | 0 |
| 3.45 | 1.42 | 0 | 0.21 | 0.30 | 1.35 | 0.06 | 0 | 0.14 | 0.15 | 1.35 | 0.10 | 0.99 | 0.20 | 1.64 | 0.14 | 1.11 | 0.86 | 2.83 | 1.29 | 0.44 | 0 |
| 3.55 | 0.68 | 0.20 | 0.40 | 0.32 | 1.21 | 0.11 | 0 | 0.07 | 0.15 | 1.08 | 0.19 | 0.40 | 0.29 | 2.08 | 0.48 | 1.54 | 0.70 | 2.20 | 1.08 | 0.60 | 0 |
| 3.65 | 1.65 | 0.06 | 0.06 | 0.30 | 0.76 | 0.27 | 0 | 0.26 | 0.18 | 1.01 | 0.13 | 0.63 | 0.29 | 1.46 | 0.48 | 1.78 | 0.68 | 1.72 | 2.28 | 0.83 | 0.01 |
| 3.75 | 1.45 | 0.30 | 0.30 | 0.31 | 1.74 | 0.43 | 0 | 0.36 | 0.25 | 0.91 | 0.43 | 0.84 | 0.30 | 1.87 | 0.85 | 2.01 | 0.65 | 1.25 | 1.68 | 0.94 | 0 |
| 3.85 | 2.16 | 0.40 | 0.75 | 0.31 | 1.42 | 0.74 | 0 | 0.23 | 0.26 | 0.68 | 0.56 | 0.91 | 0.35 | 2.17 | 1.36 | 2.12 | 0.63 | 1.00 | 1.83 | 1.18 | 0.04 |
| 3.95 | 1.73 | 0.54 | 0.38 | 0.38 | 1.79 | 0.88 | 0 | 0.16 | 0.34 | 0.71 | 0.80 | 0.98 | 0.40 | 1.85 | 1.16 | 2.05 | 0.68 | 0.82 | 1.51 | 1.26 | 0.04 |
| 4.05 | 1.85 | 0.67 | 0.36 | 0.42 | 1.45 | 1.14 | 0 | 0.26 | 0.35 | 1.24 | 1.01 | 1.34 | 0.44 | 1.76 | 1.64 | 1.94 | 0.63 | 0.71 | 1.55 | 1.63 | 0.07 |
| 4.15 | 2.07 | 0.49 | 0.44 | 0.36 | 1.73 | 1.56 | 0.30 | 0.34 | 0.48 | 0.74 | 1.29 | 1.47 | 0.51 | 1.63 | 1.85 | 1.76 | 0.66 | 0.60 | 1.38 | 1.55 | 0.11 |
| 4.25 | 1.50 | 0.70 | 0.61 | 0.52 | 1.64 | 1.48 | 0.28 | 0.33 | 0.58 | 0.70 | 1.20 | 1.03 | 0.54 | 1.68 | 1.82 | 1.58 | 0.63 | 0.53 | 1.22 | 1.40 | 0.25 |
| 4.35 | 1.80 | 0.68 | 0.63 | 0.62 | 1.48 | 2.00 | 0.27 | 0.36 | 0.61 | 1.12 | 1.27 | 1.61 | 0.59 | 1.70 | 1.85 | 1.44 | 0.69 | 0.51 | 1.25 | 1.57 | 0.42 |
| 4.45 | 1.37 | 0.51 | 0.51 | 0.54 | 1.41 | 2.06 | 0.26 | 0.30 | 0.65 | 0.64 | 1.55 | 0.68 | 0.69 | 1.45 | 1.88 | 1.28 | 0.78 | 0.45 | 1.79 | 1.55 | 0.59 |
| 4.55 | 1.31 | 0.57 | 0.74 | 0.62 | 1.19 | 2.11 | 0.24 | 0.29 | 0.77 | 0.86 | 1.31 | 0.49 | 0.75 | 1.80 | 1.80 | 1.17 | 0.68 | 0.48 | 2.05 | 1.60 | 0.81 |
| 4.65 | 1.40 | 0.82 | 0.35 | 0.64 | 1.10 | 2.15 | 0.39 | 0.39 | 0.88 | 1.26 | 1.34 | 1.10 | 0.76 | 1.84 | 1.68 | 1.04 | 0.74 | 0.48 | 1.57 | 1.61 | 1.07 |
| 4.75 | 1.05 | 0.75 | 0.49 | 0.78 | 1.09 | 1.98 | 0.30 | 0.22 | 0.82 | 1.09 | 1.48 | 0.75 | 0.83 | 1.46 | 1.87 | 0.97 | 0.68 | 0.48 | 1.36 | 1.67 | 1.30 |
| 4.85 | 1.37 | 0.93 | 0.54 | 0.78 | 1.51 | 1.94 | 0.29 | 0.18 | 0.94 | 0.94 | 1.13 | 1.01 | 0.86 | 1.30 | 1.68 | 0.89 | 0.74 | 0.49 | 0.93 | 1.66 | 1.57 |
| 4.95 | 0.69 | 0.76 | 0.55 | 0.89 | 1.11 | 1.87 | 0.41 | 0.31 | 1.03 | 0.90 | 1.45 | 0.69 | 0.93 | 1.10 | 1.50 | 0.86 | 0.79 | 0.52 | 0.90 | 1.66 | 1.66 |
| 5.05 | 0.66 | 0.83 | 0.63 | 0.87 | 1.13 | 1.57 | 0.59 | 0.56 | 1.03 | 1.03 | 1.32 | 0.66 | 0.96 | 1.33 | 1.46 | 0.80 | 0.80 | 0.57 | 0.93 | 1.39 | 1.77 |
| 5.15 | 1.16 | 0.71 | 0.45 | 0.90 | 0.99 | 1.69 | 0.64 | 0.45 | 1.13 | 0.83 | 1.24 | 0.32 | 1.01 | 0.80 | 1.45 | 0.78 | 0.93 | 0.59 | 1.28 | 1.47 | 1.91 |
| 5.25 | 0.43 | 0.62 | 0.65 | 1.02 | 1.38 | 1.53 | 0.74 | 0.71 | 1.23 | 0.83 | 1.27 | 0.61 | 1.01 | 0.74 | 1.37 | 0.75 | 0.92 | 0.63 | 1.23 | 1.34 | 1.98 |
| 5.35 | 0.65 | 0.80 | 0.44 | 1.13 | 1.01 | 1.54 | 1.06 | 0.77 | 1.17 | 0.89 | 1.42 | 0.71 | 1.09 | 0.88 | 1.10 | 0.75 | 0.97 | 0.66 | 1.42 | 1.42 | 1.88 |
| 5.45 | 0.85 | 0.80 | 0.63 | 1.16 | 0.86 | 1.35 | 0.85 | 0.86 | 1.27 | 0.86 | 1.29 | 0.74 | 1.16 | 0.74 | 1.23 | 0.75 | 0.97 | 0.69 | 0.91 | 1.22 | 1.89 |
| 5.55 | 0.39 | 1.07 | 0.74 | 1.14 | 0.77 | 1.40 | 1.37 | 0.74 | 1.29 | 0.61 | 1.28 | 0.49 | 1.23 | 0.97 | 0.98 | 0.75 | 0.98 | 0.79 | 0.94 | 1.34 | 1.81 |
| 5.65 | 0.32 | 1.14 | 0.61 | 1.28 | 0.45 | 1.36 | 1.38 | 0.77 | 1.27 | 1.06 | 0.93 | 0.95 | 1.31 | 1.03 | 1.00 | 0.78 | 1.10 | 0.83 | 1.33 | 1.27 | 1.77 |
| 5.75 | 0.51 | 1.13 | 0.67 | 1.33 | 0.72 | 1.13 | 1.07 | 1.05 | 1.36 | 0.77 | 1.01 | 1.08 | 1.17 | 0.69 | 0.84 | 0.79 | 1.15 | 0.86 | 1.02 | 0.96 | 1.65 |
| 5.85 | 0.49 | 1.24 | 0.82 | 1.23 | 0.52 | 0.97 | 0.99 | 1.01 | 1.23 | 0.59 | 0.94 | 0.59 | 1.32 | 0.87 | 0.88 | 0.83 | 1.11 | 0.95 | 0.59 | 0.95 | 1.60 |
| 5.95 | 0.48 | 1.08 | 0.74 | 1.28 | 0.72 | 0.75 | 1.15 | 1.13 | 1.26 | 0.84 | 1.00 | 1.20 | 1.22 | 0.76 | 0.76 | 0.88 | 1.21 | 0.99 | 0.76 | 0.87 | 1.55 |

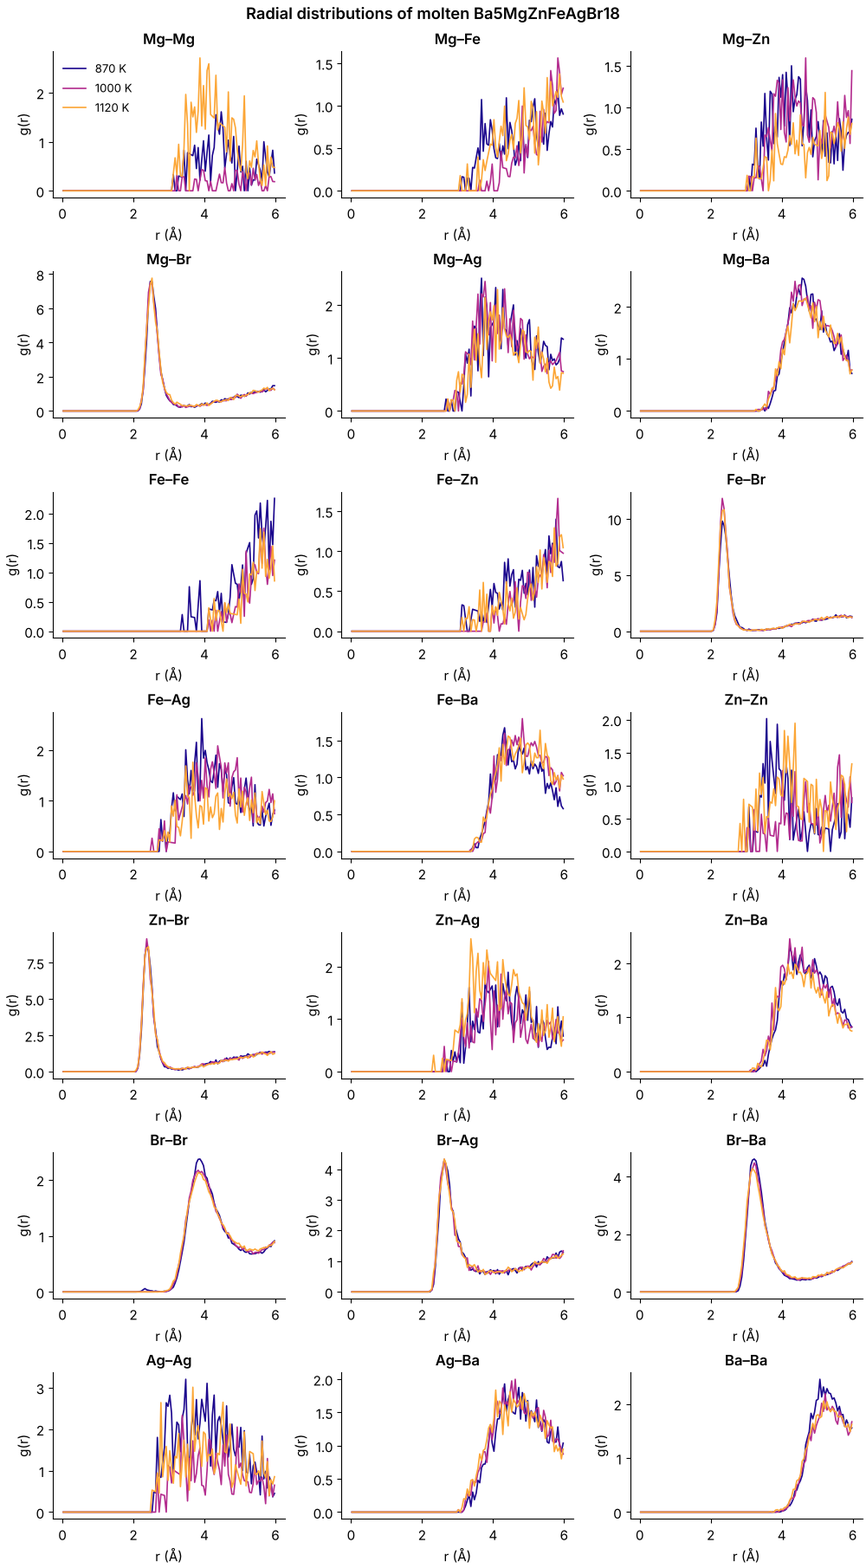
The radial distribution of each pair of elements in molten Ba5MgZnFeAgBr18, at 870, 1000 and 1120 K.

The number of neighbours is the integral of 4πr²ρ g(r) out to the minimum after the first peak, on the finer steps. A peak under 0.8 doesn't count, and a pair is left out unless g(r), smoothed, then falls to under 1 and under 0.6 of the peak within the range gathered.

| T (K) | Pair | Peak (Å) | Height | Minimum (Å) | Of the second round the first | Of the first round the second |
| --- | --- | --- | --- | --- | --- | --- |
| 870 | Mg–Mg | 4.48 | 1.6 | 5.35 | 0.32 | 0.32 |
| 1120 | Mg–Mg | 4.12 | 2.6 | 5.00 | 0.50 | 0.50 |
| 870 | Mg–Zn | 4.12 | 1.4 | 5.40 | 0.41 | 0.41 |
| 1000 | Mg–Zn | 3.88 | 1.3 | 5.10 | 0.33 | 0.33 |
| 870 | Mg–Br | 2.48 | 7.6 | 3.35 | 4.47 | 0.25 |
| 1000 | Mg–Br | 2.48 | 7.5 | 3.50 | 4.48 | 0.25 |
| 1120 | Mg–Br | 2.53 | 7.8 | 3.70 | 4.70 | 0.26 |
| 1000 | Mg–Ag | 3.78 | 2.4 | 5.50 | 0.75 | 0.75 |
| 1120 | Mg–Ag | 4.03 | 2.0 | 5.70 | 0.70 | 0.70 |
| 870 | Fe–Br | 2.33 | 9.8 | 3.25 | 4.11 | 0.23 |
| 1000 | Fe–Br | 2.33 | 11.8 | 3.40 | 4.20 | 0.23 |
| 1120 | Fe–Br | 2.38 | 10.8 | 3.15 | 4.07 | 0.23 |
| 870 | Fe–Ag | 3.93 | 2.6 | 5.60 | 0.73 | 0.73 |
| 1000 | Fe–Ag | 4.38 | 2.1 | 5.60 | 0.72 | 0.72 |
| 870 | Zn–Zn | 3.58 | 2.0 | 5.40 | 0.31 | 0.31 |
| 1120 | Zn–Zn | 4.08 | 1.8 | 4.55 | 0.25 | 0.25 |
| 870 | Zn–Br | 2.38 | 8.7 | 3.30 | 4.05 | 0.23 |
| 1000 | Zn–Br | 2.38 | 9.1 | 3.25 | 4.00 | 0.22 |
| 1120 | Zn–Br | 2.43 | 8.6 | 3.30 | 3.99 | 0.22 |
| 870 | Br–Br | 3.88 | 2.4 | 5.40 | 11.00 | 11.00 |
| 1000 | Br–Br | 3.83 | 2.2 | 5.45 | 10.92 | 10.92 |
| 1120 | Br–Br | 3.83 | 2.1 | 5.50 | 10.96 | 10.96 |
| 870 | Br–Ag | 2.62 | 4.3 | 3.80 | 0.27 | 4.81 |
| 1000 | Br–Ag | 2.62 | 4.3 | 3.95 | 0.28 | 4.98 |
| 1120 | Br–Ag | 2.62 | 4.3 | 3.85 | 0.26 | 4.72 |
| 870 | Br–Ba | 3.23 | 4.6 | 4.55 | 2.23 | 8.02 |
| 1000 | Br–Ba | 3.23 | 4.5 | 4.50 | 2.14 | 7.69 |
| 1120 | Br–Ba | 3.18 | 4.3 | 4.50 | 2.09 | 7.52 |
| 1000 | Ag–Ag | 3.38 | 2.3 | 4.00 | 0.17 | 0.17 |

The same integral, out to about a covalent bond's length, shows bonds between elements that were given negative nominal charges, which those charges don't allow for. The crystal's are counted for as many atoms. All runs began from one melt, so any beyond the crystal's may have formed while that was made.

| T (K) | Pair | Within (Å) | Bonds in the box |
| --- | --- | --- | --- |
| crystal at rest | Br–Br | 2.75 | 0.0 |
| 870 | Br–Br | 2.75 | 1.2 |

### Diffusion

The mean squared displacement of Mg, in Å²:

| Time (ps) | 870 K | 1000 K | 1120 K |
| --- | --- | --- | --- |
| 0.1 | 0.24 | 0.26 | 0.32 |
| 0.2 | 0.47 | 0.52 | 0.62 |
| 0.3 | 0.64 | 0.72 | 0.85 |
| 0.4 | 0.77 | 0.89 | 1.07 |
| 0.7 | 1.07 | 1.33 | 1.67 |
| 1.2 | 1.42 | 1.94 | 2.44 |
| 1.9 | 1.81 | 2.74 | 3.36 |
| 3.1 | 2.48 | 3.93 | 4.90 |
| 5.0 | 3.44 | 5.68 | 7.41 |
| 7.5 | 4.66 | 7.85 | 10.58 |
| 10.0 | 6.01 | 9.75 | 14.29 |
| 12.5 | 7.16 | 11.16 | 17.41 |
| 15.0 | 8.13 | 13.46 | 22.17 |
| 17.5 | 9.24 | 14.67 | 25.85 |
| 20.0 | 10.82 | 16.57 | 29.80 |

The mean squared displacement of Fe, in Å²:

| Time (ps) | 870 K | 1000 K | 1120 K |
| --- | --- | --- | --- |
| 0.1 | 0.15 | 0.15 | 0.17 |
| 0.2 | 0.35 | 0.37 | 0.43 |
| 0.3 | 0.50 | 0.55 | 0.63 |
| 0.4 | 0.63 | 0.73 | 0.84 |
| 0.7 | 1.02 | 1.23 | 1.45 |
| 1.2 | 1.42 | 1.77 | 2.23 |
| 1.9 | 1.80 | 2.28 | 3.10 |
| 3.1 | 2.35 | 3.05 | 4.51 |
| 5.0 | 3.21 | 4.39 | 6.76 |
| 7.5 | 4.19 | 6.09 | 10.07 |
| 10.0 | 4.85 | 7.42 | 12.95 |
| 12.5 | 5.61 | 8.53 | 15.43 |
| 15.0 | 6.43 | 10.32 | 18.21 |
| 17.5 | 7.96 | 11.83 | 20.17 |
| 20.0 | 8.96 | 13.38 | 22.91 |

The mean squared displacement of Zn, in Å²:

| Time (ps) | 870 K | 1000 K | 1120 K |
| --- | --- | --- | --- |
| 0.1 | 0.18 | 0.20 | 0.22 |
| 0.2 | 0.41 | 0.47 | 0.52 |
| 0.3 | 0.60 | 0.68 | 0.76 |
| 0.4 | 0.73 | 0.84 | 0.97 |
| 0.7 | 1.05 | 1.31 | 1.53 |
| 1.2 | 1.42 | 1.94 | 2.32 |
| 1.9 | 1.85 | 2.64 | 3.35 |
| 3.1 | 2.51 | 3.73 | 5.13 |
| 5.0 | 3.30 | 5.20 | 7.72 |
| 7.5 | 4.42 | 7.00 | 11.73 |
| 10.0 | 5.40 | 8.71 | 15.64 |
| 12.5 | 6.32 | 10.50 | 18.97 |
| 15.0 | 7.60 | 12.09 | 22.28 |
| 17.5 | 8.83 | 13.17 | 25.10 |
| 20.0 | 9.52 | 15.08 | 28.12 |

The mean squared displacement of Br, in Å²:

| Time (ps) | 870 K | 1000 K | 1120 K |
| --- | --- | --- | --- |
| 0.1 | 0.20 | 0.23 | 0.26 |
| 0.2 | 0.50 | 0.59 | 0.67 |
| 0.3 | 0.72 | 0.87 | 1.00 |
| 0.4 | 0.91 | 1.12 | 1.31 |
| 0.7 | 1.33 | 1.72 | 2.10 |
| 1.2 | 1.81 | 2.51 | 3.18 |
| 1.9 | 2.34 | 3.42 | 4.50 |
| 3.1 | 3.17 | 4.84 | 6.68 |
| 5.0 | 4.43 | 6.91 | 9.98 |
| 7.5 | 6.06 | 9.57 | 14.40 |
| 10.0 | 7.59 | 12.03 | 18.53 |
| 12.5 | 9.05 | 14.61 | 22.32 |
| 15.0 | 10.51 | 17.19 | 26.51 |
| 17.5 | 12.18 | 19.45 | 30.59 |
| 20.0 | 13.91 | 22.01 | 34.04 |

The mean squared displacement of Ag, in Å²:

| Time (ps) | 870 K | 1000 K | 1120 K |
| --- | --- | --- | --- |
| 0.1 | 0.17 | 0.18 | 0.22 |
| 0.2 | 0.54 | 0.58 | 0.72 |
| 0.3 | 1.01 | 1.08 | 1.35 |
| 0.4 | 1.49 | 1.59 | 2.01 |
| 0.7 | 2.70 | 2.87 | 3.74 |
| 1.2 | 4.03 | 4.38 | 5.99 |
| 1.9 | 5.57 | 6.17 | 8.95 |
| 3.1 | 8.03 | 9.42 | 13.65 |
| 5.0 | 11.51 | 14.96 | 19.97 |
| 7.5 | 16.26 | 22.51 | 30.58 |
| 10.0 | 20.43 | 28.89 | 40.99 |
| 12.5 | 24.39 | 35.68 | 50.59 |
| 15.0 | 28.89 | 43.90 | 60.18 |
| 17.5 | 32.25 | 51.10 | 70.03 |
| 20.0 | 35.05 | 59.28 | 78.68 |

The mean squared displacement of Ba, in Å²:

| Time (ps) | 870 K | 1000 K | 1120 K |
| --- | --- | --- | --- |
| 0.1 | 0.13 | 0.14 | 0.16 |
| 0.2 | 0.33 | 0.39 | 0.43 |
| 0.3 | 0.51 | 0.61 | 0.68 |
| 0.4 | 0.65 | 0.80 | 0.91 |
| 0.7 | 0.95 | 1.23 | 1.46 |
| 1.2 | 1.29 | 1.79 | 2.25 |
| 1.9 | 1.69 | 2.44 | 3.24 |
| 3.1 | 2.28 | 3.43 | 4.91 |
| 5.0 | 3.25 | 4.82 | 7.58 |
| 7.5 | 4.52 | 6.66 | 11.49 |
| 10.0 | 5.71 | 8.54 | 15.16 |
| 12.5 | 6.92 | 10.30 | 18.92 |
| 15.0 | 8.01 | 12.21 | 22.88 |
| 17.5 | 9.06 | 13.88 | 26.54 |
| 20.0 | 9.94 | 15.67 | 30.25 |

D is a sixth of the slope between a tenth and four tenths of the run, with an error from resampling the atoms. The table has it in 10⁻⁵ cm²/s, which is a tenth of an Å²/ps.

| Element | 870 K | 1000 K | 1120 K |
| --- | --- | --- | --- |
| Mg | 0.79 ± 0.21 | 1.19 ± 0.35 | 2.51 ± 1.12 |
| Fe | 0.63 ± 0.13 | 0.98 ± 0.13 | 1.76 ± 0.22 |
| Zn | 0.70 ± 0.11 | 1.08 ± 0.37 | 2.25 ± 0.40 |
| Br | 1.03 ± 0.10 | 1.67 ± 0.09 | 2.67 ± 0.13 |
| Ag | 2.64 ± 0.73 | 4.87 ± 0.77 | 6.51 ± 1.15 |
| Ba | 0.75 ± 0.08 | 1.20 ± 0.16 | 2.51 ± 0.30 |

### Ionic conductivity

If the ions moved independently with their nominal charges, σ would be Σ N q² D / (V kT), which is 16.02 S/cm when q is in e, D in Å²/ps, V in Å³ and kT in eV. At 870 K that is 16.02 × (8 × 2² × 0.0794 + 8 × 2² × 0.0626 + 8 × 2² × 0.0705 + 144 × 1² × 0.1035 + 8 × 2² × 0.2638 + 40 × 2² × 0.0747)/(8227 × 0.0750) = 1.09 S/cm. Ions that are bound in a complex move together and carry less. So the second value uses the growth of the squared total dipole, Σ q r, between 1 and 3 ps, in the place of 6 t Σ N q² D. Its error is from five blocks.

| T (K) | Independent (S/cm) | Dipole's growth over 6 t V (e²/Å ps) | Together (S/cm) |
| --- | --- | --- | --- |
| 870 | 1.09 ± 0.08 | 8.14e-3 ± 1.91e-3 | 1.74 ± 0.41 |
| 1000 | 1.52 ± 0.09 | 5.11e-3 ± 1.09e-3 | 0.95 ± 0.20 |
| 1120 | 2.31 ± 0.14 | 1.15e-2 ± 1.95e-3 | 1.91 ± 0.32 |

### Viscosity

The viscosity is V/kT times the integral of a shear stress's correlation with itself. Five independent shear stresses were followed, each in two halves of the run, and the error is the standard error of those ten. The table has the integral in mPa s against its upper limit.

| Limit (ps) | 870 K | 1000 K | 1120 K |
| --- | --- | --- | --- |
| 0.2 | 1.11 ± 0.06 | 1.14 ± 0.06 | 0.95 ± 0.05 |
| 0.4 | 1.53 ± 0.12 | 1.61 ± 0.10 | 1.32 ± 0.09 |
| 0.6 | 1.89 ± 0.18 | 1.98 ± 0.14 | 1.50 ± 0.14 |
| 0.8 | 2.16 ± 0.23 | 2.32 ± 0.18 | 1.66 ± 0.18 |
| 1.0 | 2.45 ± 0.25 | 2.57 ± 0.23 | 1.80 ± 0.23 |
| 1.2 | 2.63 ± 0.28 | 2.77 ± 0.26 | 1.94 ± 0.26 |
| 1.4 | 2.73 ± 0.31 | 2.97 ± 0.29 | 2.06 ± 0.28 |
| 1.6 | 2.87 ± 0.34 | 3.13 ± 0.32 | 2.20 ± 0.30 |
| 1.8 | 3.03 ± 0.37 | 3.23 ± 0.35 | 2.31 ± 0.33 |
| 2.0 | 3.14 ± 0.38 | 3.37 ± 0.37 | 2.35 ± 0.34 |
| 2.2 | 3.23 ± 0.39 | 3.48 ± 0.42 | 2.33 ± 0.37 |
| 2.4 | 3.34 ± 0.43 | 3.56 ± 0.46 | 2.32 ± 0.39 |
| 2.6 | 3.44 ± 0.47 | 3.65 ± 0.47 | 2.31 ± 0.41 |
| 2.8 | 3.55 ± 0.49 | 3.71 ± 0.51 | 2.28 ± 0.44 |
| 3.0 | 3.68 ± 0.51 | 3.83 ± 0.54 | 2.33 ± 0.43 |
| 3.2 | 3.74 ± 0.53 | 3.88 ± 0.58 | 2.39 ± 0.45 |
| 3.4 | 3.76 ± 0.55 | 3.92 ± 0.65 | 2.47 ± 0.44 |
| 3.6 | 3.71 ± 0.56 | 3.93 ± 0.70 | 2.46 ± 0.43 |
| 3.8 | 3.70 ± 0.56 | 3.99 ± 0.74 | 2.44 ± 0.42 |
| 4.0 | 3.67 ± 0.57 | 4.09 ± 0.80 | 2.37 ± 0.42 |

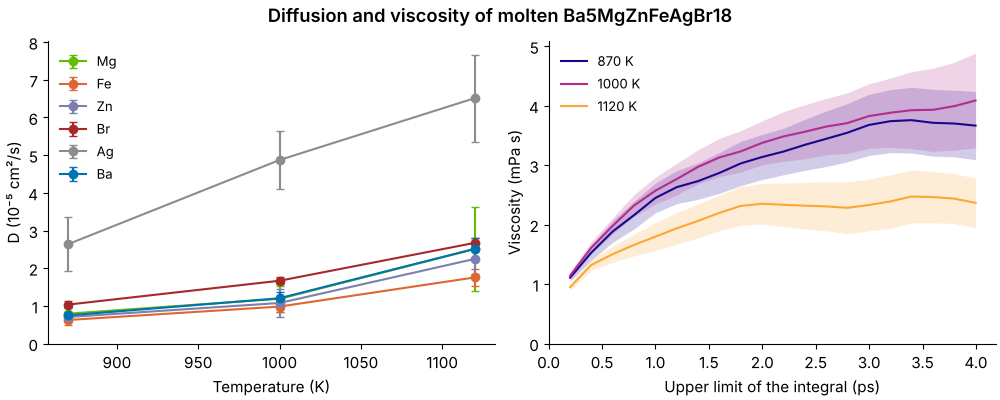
Each element's diffusion coefficient in molten Ba5MgZnFeAgBr18 against temperature (left), and the Green–Kubo integral of its shear stress with its standard error (right). Its noise grows with the limit, so a viscosity is read from the first stretch that rises by under 15%, if there is one, and leaves out any later drift.

Noise grows with the limit, so the value taken is the mean over the first stretch, from 0.6, 1, 1.4 or 2 ps to twice that, in which the integral rises by under 15%. Half that stretch's change is added to its error in quadrature. Failing such a stretch the last is used, and gives only a lower limit if the rise is larger than the error. At 870 K it is 3.54 ± 0.56 mPa s, from 2 to 4 ps. At 1000 K it is 3.77 ± 0.67 mPa s, from 2 to 4 ps. At 1120 K it is 2.27 ± 0.37 mPa s, from 1.4 to 2.8 ps.

